# Simulated properties of In2Ni3Si3, polymorph S26 (part 1 of 2)

The nominal charges in In2Ni3Si3 are In +3, Ni +2 and Si -4. A structure search gave the polymorphs and their orderings their names. “The learned potential” is the interatomic potential of that search. Our DFT code, like VASP, is a plane-wave DFT code. These logs supplement a report on the compound, whose other calculations supply the inputs that aren't derived here.

S26, an ordered state, as partly relaxed in r²SCAN+rVV10 with no U, in fractional coordinates:
P1; a 3.748, b 4.743, c 55.093, α 92.2, β 90.8, γ 90.1
In 0.336 0.042 0.230
In 0.840 0.504 0.244
In 0.979 0.745 0.557
In 0.112 0.244 0.473
In 0.874 0.261 0.421
In 0.795 0.827 0.035
In 0.302 0.310 0.052
In 0.422 0.746 0.441
In 0.248 0.403 0.758
In 0.752 0.863 0.772
In 0.746 0.745 0.501
In 0.801 0.328 0.001
In 0.785 0.576 0.949
In 0.355 0.246 0.527
In 0.529 0.253 0.581
In 0.291 0.036 0.965
Si 0.354 0.583 0.319
Si 0.823 0.962 0.155
Si 0.326 0.430 0.179
Si 0.849 0.113 0.295
Si 0.346 0.822 0.275
Si 0.830 0.722 0.200
Si 0.818 0.419 0.128
Si 0.359 0.127 0.347
Si 0.863 0.606 0.370
Si 0.313 0.941 0.104
Si 0.809 0.655 0.082
Si 0.366 0.892 0.392
Si 0.266 0.945 0.847
Si 0.731 0.325 0.684
Si 0.239 0.792 0.706
Si 0.762 0.475 0.823
Si 0.258 0.182 0.802
Si 0.740 0.086 0.728
Si 0.724 0.796 0.657
Si 0.271 0.488 0.874
Si 0.775 0.963 0.898
Si 0.042 0.273 0.634
Si 0.035 0.761 0.608
Si 0.279 0.249 0.919
Ni 0.849 0.620 0.291
Ni 0.326 0.923 0.183
Ni 0.856 0.356 0.333
Ni 0.856 0.856 0.332
Ni 0.830 0.241 0.198
Ni 0.346 0.303 0.276
Ni 0.313 0.454 0.101
Ni 0.863 0.093 0.373
Ni 0.320 0.188 0.141
Ni 0.321 0.689 0.142
Ni 0.366 0.408 0.387
Ni 0.810 0.139 0.087
Ni 0.762 0.981 0.819
Ni 0.236 0.287 0.711
Ni 0.768 0.717 0.860
Ni 0.768 0.218 0.860
Ni 0.742 0.605 0.726
Ni 0.258 0.664 0.804
Ni 0.537 0.019 0.623
Ni 0.775 0.451 0.901
Ni 0.227 0.547 0.669
Ni 0.227 0.048 0.670
Ni 0.278 0.766 0.915
Ni 0.538 0.523 0.623
In has 0 to 6 Si at 2.71–3.48 Å (uncounted ones from 3.42); Ni has 5 or 6 Si at 2.28–2.66 Å; Si–Si contacts of 2.56–2.58 Å; Ni–Ni contacts of 2.35 Å.
By those neighbours, the In polyhedra share corners, edges and faces with one another and form isolated groups, chains and sheets; the Ni polyhedra share corners, edges and faces with one another and form sheets. All the bonds between cations and anions together form isolated groups and sheets.

A calculation below may use another cell or other axes, or relax the structure again.

## Magnetism of In2Ni3Si3, polymorph S26

These runs look for the magnetic ground state. They fix a Hubbard U, try several fillings of the open shells, and go on to compare spin orders where there are any to compare.

Starting structure, polymorph S26, from a relaxation in r²SCAN+rVV10 that didn't meet its tolerances
atoms  volume (Å³ an atom)
64     15.291

Our DFT code, linear response in r²SCAN+U, polymorph S26, in a first state, with U in = Ni 4.0 eV, cell repeated 1×1×1
Crystal: 64 atoms, lattice volume = 978.597 Å³
Ni (atom 24 and its equivalents): n₀ = 9.0125, χ₀ = -0.3009 eV⁻¹, χ = -0.0708 eV⁻¹, U = 10.807 eV
Ni (atom 25 and its equivalents): n₀ = 9.0144, χ₀ = -0.2996 eV⁻¹, χ = -0.0708 eV⁻¹, U = 10.782 eV
Ni (atom 26 and its equivalents): n₀ = 9.0138, χ₀ = -0.2743 eV⁻¹, χ = -0.0696 eV⁻¹, U = 10.729 eV
Ni (atom 27 and its equivalents): n₀ = 9.0162, χ₀ = -0.3160 eV⁻¹, χ = -0.0732 eV⁻¹, U = 10.495 eV
Ni (atom 28 and its equivalents): n₀ = 9.0537, χ₀ = -0.3081 eV⁻¹, χ = -0.0723 eV⁻¹, U = 10.587 eV
Ni (atom 29 and its equivalents): n₀ = 9.0540, χ₀ = -0.3071 eV⁻¹, χ = -0.0724 eV⁻¹, U = 10.564 eV
Ni (atom 30 and its equivalents): n₀ = 9.0138, χ₀ = -0.3058 eV⁻¹, χ = -0.0716 eV⁻¹, U = 10.699 eV
Ni (atom 31 and its equivalents): n₀ = 9.0134, χ₀ = -0.3044 eV⁻¹, χ = -0.0717 eV⁻¹, U = 10.662 eV
(the other sites' lines are left out, though they count in each element's mean)

Our DFT code, linear response in r²SCAN+U, polymorph S26, in the lowest state of the search below, with U in = Ni 10.56 eV, cell repeated 1×1×1
Crystal: 64 atoms, lattice volume = 978.597 Å³
Ni (atom 24 and its equivalents): n₀ = 8.8025, χ₀ = -0.1135 eV⁻¹, χ = -0.0543 eV⁻¹, U = 9.591 eV
Ni (atom 25 and its equivalents): n₀ = 9.1901, χ₀ = -0.1933 eV⁻¹, χ = -0.0575 eV⁻¹, U = 12.206 eV
Ni (atom 26 and its equivalents): n₀ = 9.1762, χ₀ = -0.1924 eV⁻¹, χ = -0.0578 eV⁻¹, U = 12.118 eV
Ni (atom 27 and its equivalents): n₀ = 8.7506, χ₀ = -0.0842 eV⁻¹, χ = -0.0422 eV⁻¹, U = 11.820 eV
Ni (atom 28 and its equivalents): n₀ = 9.2324, χ₀ = -0.1945 eV⁻¹, χ = -0.0583 eV⁻¹, U = 12.004 eV
Ni (atom 29 and its equivalents): n₀ = 8.7551, χ₀ = -0.0758 eV⁻¹, χ = -0.0385 eV⁻¹, U = 12.782 eV
Ni (atom 30 and its equivalents): n₀ = 9.1994, χ₀ = -0.2007 eV⁻¹, χ = -0.0575 eV⁻¹, U = 12.416 eV
Ni (atom 31 and its equivalents): n₀ = 8.8039, χ₀ = -0.1139 eV⁻¹, χ = -0.0551 eV⁻¹, U = 9.369 eV
(the other sites' lines are left out, though they count in each element's mean)



Occupation-matrix control in r²SCAN+U, polymorph S26, Ni with 9 electrons on fifteen of the cell's many Ni ions, over which the whole cell's energy is shared, while the others start as they last ended: 5 of 5 starts converged (the shell has 5 high-spin fillings), and the lowest 5 are listed
start                                  above lowest (eV an ion)  gap (eV)  moments (μB)
↑ z2 xz yz x2-y2 xy, ↓ z2 xz yz xy     0.0000                    0.00      Si |m| 0.00 to 0.10 Ni |m| 0.00 to 0.97
↑ z2 xz yz x2-y2 xy, ↓ z2 yz x2-y2 xy  0.0032                    0.00      Ni |m| 0.00 to 0.96
↑ z2 xz yz x2-y2 xy, ↓ z2 xz yz x2-y2  0.0053                    0.00      Si |m| 0.00 to 0.11 Ni |m| 0.00 to 0.95
↑ z2 xz yz x2-y2 xy, ↓ xz yz x2-y2 xy  0.0073                    0.00      Ni |m| 0.01 to 0.97
↑ z2 xz yz x2-y2 xy, ↓ z2 xz x2-y2 xy  0.0183                    0.00      Ni |m| 0.00 to 0.96

Occupation-matrix control in r²SCAN+U, polymorph S26, Ni with 8 electrons on nine of the cell's many Ni ions, over which the whole cell's energy is shared, while the others start as they last ended: 11 of 12 starts converged (the shell has 10 high-spin fillings), and the lowest 10 are listed
start                               above lowest (eV an ion)  gap (eV)  moments (μB)
↑ z2 xz x2-y2 xy, ↓ z2 xz x2-y2 xy  0.0000                    0.00      Ni |m| 0.00 to 0.96
↑ z2 xz yz x2-y2 xy, ↓ z2 xz x2-y2  0.0189                    0.00      Ni |m| 0.00 to 0.96
↑ z2 xz yz x2-y2 xy, ↓ z2 yz x2-y2  0.0189                    0.00      Ni |m| 0.00 to 0.96
↑ z2 xz yz x2-y2 xy, ↓ z2 x2-y2 xy  0.0189                    0.00      Ni |m| 0.00 to 0.96
↑ z2 xz yz x2-y2 xy, ↓ z2 xz yz     0.0365                    0.00      Si |m| 0.00 to 0.14 Ni |m| 0.01 to 0.95
↑ z2 xz yz x2-y2 xy, ↓ xz yz xy     0.0420                    0.00      Si |m| 0.00 to 0.14 Ni |m| 0.01 to 0.95
↑ z2 xz yz x2-y2 xy, ↓ yz x2-y2 xy  0.0431                    0.00      Si |m| 0.00 to 0.17 Ni |m| 0.01 to 0.94
↑ z2 xz yz x2-y2 xy, ↓ z2 yz xy     0.0536                    0.00      Si |m| 0.00 to 0.17 Ni |m| 0.01 to 0.95
↑ z2 xz yz x2-y2 xy, ↓ xz x2-y2 xy  0.0623                    0.00      Si |m| 0.00 to 0.17 Ni |m| 0.00 to 0.93
↑ z2 xz yz x2-y2, ↓ z2 xz yz x2-y2  0.0727                    0.00      Ni |m| 0.00 to 0.96

Our DFT code, U-ramping in r²SCAN+U, polymorph S26 (some columns)
ramp step   1: up U = 0.0000 eV  F+E_penalty+E_count = -245431.93182416 eV  (n_scf = 32, accepted)
ramp step   2: up U = 0.2500 eV  F+E_penalty+E_count = -245429.06193108 eV  (n_scf = 19, accepted)
ramp step   3: up U = 0.5000 eV  F+E_penalty+E_count = -245426.20915094 eV  (n_scf = 19, accepted)
ramp step   4: up U = 1.0000 eV  F+E_penalty+E_count = -245420.55481869 eV  (n_scf = 20, accepted)
ramp step   5: up U = 1.5000 eV  F+E_penalty+E_count = -245414.96859792 eV  (n_scf = 20, accepted)
ramp step   6: up U = 2.2500 eV  F+E_penalty+E_count = -245406.71651337 eV  (n_scf = 22, accepted)
ramp step   7: up U = 3.0000 eV  F+E_penalty+E_count = -245398.61695428 eV  (n_scf = 22, accepted)
ramp step   8: up U = 3.7500 eV  F+E_penalty+E_count = -245390.67049681 eV  (n_scf = 23, accepted)
ramp step   9: up U = 4.5000 eV  F+E_penalty+E_count = -245382.87768689 eV  (n_scf = 25, accepted)
ramp step  10: up U = 5.2500 eV  F+E_penalty+E_count = -245375.23710897 eV  (n_scf = 20, accepted)
ramp step  11: up U = 6.0000 eV  F+E_penalty+E_count = -245367.74504154 eV  (n_scf = 19, accepted)
ramp step  12: up U = 6.7500 eV  F+E_penalty+E_count = -245360.39927489 eV  (n_scf = 19, accepted)
ramp step  13: up U = 7.5000 eV  F+E_penalty+E_count = -245353.19832540 eV  (n_scf = 19, accepted)
ramp step  14: up U = 8.2500 eV  F+E_penalty+E_count = -245346.14068961 eV  (n_scf = 28, accepted)
(the later steps, up to the full U, are left out; the next table has where the ramp ended)

The routes to the ground state at that U, polymorph S26. Each is named for its start, which the run is free to leave. The fillings tried have the nominal charge's count of electrons, or one within an electron of it. Where none of them beat the state that the search began with, an element's lowest filling is that state's
route                          E (eV)         gap (eV)  moments (μB)
lowest of all                  -245327.30001  0.0       Si |m| 0.00 to 0.10 Ni |m| 0.00 to 0.96
each element's lowest filling  -245327.30001  0.0       Si |m| 0.00 to 0.10 Ni |m| 0.00 to 0.96
Our code's search              -245325.27709  0.0       Ni |m| 0.00 to 0.00
U-ramping                      -245325.27709  0.0       Ni |m| 0.00 to 0.00

Unlike fillings after relaxation of the cell and atoms in r²SCAN+U+D4, polymorph S26. The spin orders are calculated on filling 1
state      atoms  volume (Å³ an atom)  space group  E (eV)         gap (eV)  moments (μB)
filling 1  64     17.204               P1           -245347.15097  0.0       Ni |m| 0.00 to 0.98
filling 2  64     17.118               P1           -245347.05138  0.0       Ni |m| 0.00 to 0.98
filling 3  64     17.149               P1           -245346.2373   0.0       Ni |m| 0.00 to 0.98

The same in HSE06+D4, polymorph S26
state      E (eV)         gap (eV)  moments (μB)
filling 1  -245035.08938  0.0       Ni |m| 0.00 to 0.98
filling 2  -245035.64785  0.0       Ni |m| 0.00 to 0.97
filling 3  -245036.76851  0.0       Ni |m| 0.00 to 0.95

The primitive cell to which the supercells and wavevectors below refer, and its spins, polymorph S26
a =   3.9503  -0.0112   0.0970  (Å; length 3.952)
b =  -0.0186   4.7358  -0.3917  (Å; length 4.752)
c =   0.7322  -6.5215  59.4122  (Å; length 59.774)
element  fractional position   moment (μB)
Ni       0.7367 0.8670 0.2862  +0.97
Ni       0.9559 0.0521 0.3294  +0.98
Ni       0.2320 0.5797 0.2683  +0.97
Ni       0.9790 0.3479 0.3708  +0.97
Ni       0.3395 0.7459 0.1420  +0.97
Ni       0.4797 0.6320 0.3924  +0.97
Ni       0.7209 0.1176 0.0864  +0.98
Ni       0.4843 0.0840 0.7043  +0.98
Ni       0.8506 0.9657 0.8691  +0.98
Ni       0.9838 0.3752 0.7270  +0.97
Ni       0.8995 0.5623 0.8084  +0.98
Ni       0.5386 0.1588 0.6261  +0.98
Ni       0.7990 0.2753 0.9103  +0.98
Ni       0.4241 0.7797 0.6613  +0.98
Ni       0.2947 0.5622 0.9301  +0.97
Ni       0.5659 0.6369 0.6059  +0.98

Collinear spin orders in r²SCAN+U, polymorph S26: the lowest 14 of 33, each against parallel spins in its own supercell (rows of the matrix on the primitive cell)
supercell    spins             above parallel (meV a primitive cell)  gap (eV)
100/010/001  uuuududdudduuduu  -4.733                                 0.00
100/010/001  ddddududdddudddu  -3.773                                 0.00
100/010/001  dddduduuuduudduu  -1.844                                 0.00
100/010/001  uuuuuuduuuuduuud  1.194                                  0.00
100/010/001  uuuuuuuududddudd  1.444                                  0.00
100/010/001  ddddudduuuuduuud  2.085                                  0.00
100/010/001  uuuudddddduduudd  2.352                                  0.00
100/010/001  uuuuddduuuuuuudd  2.819                                  0.00
100/010/001  uuuuuuuduuuudddu  5.003                                  0.00
100/010/001  uuuudduddududddd  6.613                                  0.00
100/010/001  duduuuuudddudddu  7.018                                  0.00
100/010/001  ududddudddduuddd  7.074                                  0.00
100/010/001  ddududuuduuddudu  7.989                                  0.00
100/010/001  duuuuuuudduududd  9.367                                  0.00

The order that is called the lowest from here on, polymorph S26
uuuududdudduuduu in 100/010/001

Orders of polymorph S26 that are left out of that ranking and of the fit
supercell    spins             above parallel (meV a primitive cell)  why
100/010/001  duddddduuududddd  8.870                                  A shell's filling changed, in it or in its cell's parallel start.
100/010/001  uuududduududdddu  6.310                                  A shell's filling changed, in it or in its cell's parallel start.
100/010/001  ddduududdduuuduu  2.340                                  A shell's filling changed, in it or in its cell's parallel start.
100/010/001  udddddudududdddd  10.749                                 A shell's filling changed, in it or in its cell's parallel start.
100/010/001  duudddddddduuuuu  17.040                                 A shell's filling changed, in it or in its cell's parallel start.

Heisenberg fit, E = −Σ J s·s′ over pairs of unit spins within 13.5 Å, polymorph S26: 33 orders, rms energy 12.461 meV, rms miss of an order that is left out 3.334 meV
pair   distance (Å)  pairs a cell  J (meV)         error (meV)
Ni–Ni  2.48–2.66     11            0.039           0.189
Ni–Ni  2.71–2.77     3             0.418           0.321
Ni–Ni  3.04–3.04     1             not determined
Ni–Ni  3.28–3.30     2             -0.648          0.367
Ni–Ni  3.77–3.95     18            0.337           0.142
Ni–Ni  4.02–4.19     2             not determined
Ni–Ni  4.25–4.38     9             0.287           0.208
Ni–Ni  4.46–4.66     10            0.160           0.175
Ni–Ni  4.67–4.86     30            0.128           0.121
Ni–Ni  4.87–5.05     9             0.265           0.132
Ni–Ni  5.10–5.26     5             not determined
Ni–Ni  5.40–5.53     5             not determined
Ni–Ni  5.67–5.87     10            not determined
Ni–Ni  5.91–6.09     4             not determined
Ni–Ni  6.12–6.32     55            not determined
Ni–Ni  6.32–6.49     11            not determined
Ni–Ni  6.55–6.73     9             not determined
Ni–Ni  6.75–6.95     6             not determined
Ni–Ni  6.96–7.16     16            not determined
Ni–Ni  7.17–7.37     17            not determined
Ni–Ni  7.38–7.57     15            not determined
Ni–Ni  7.60–7.78     14            not determined
Ni–Ni  7.81–7.98     37            not determined
Ni–Ni  8.02–8.21     22            not determined
Ni–Ni  8.22–8.42     15            not determined
Ni–Ni  8.43–8.62     21            not determined
Ni–Ni  8.63–8.82     24            not determined
Ni–Ni  8.84–9.04     13            not determined
Ni–Ni  9.04–9.22     28            not determined
Ni–Ni  9.24–9.44     36            not determined
Ni–Ni  9.44–9.64     40            not determined
Ni–Ni  9.65–9.84     18            not determined
Ni–Ni  9.85–10.05    29            not determined
Ni–Ni  10.06–10.25   34            not determined
Ni–Ni  10.26–10.44   59            not determined
Ni–Ni  10.46–10.65   31            not determined
Ni–Ni  10.66–10.86   22            not determined
Ni–Ni  10.87–11.07   41            not determined
Ni–Ni  11.07–11.25   20            not determined
Ni–Ni  11.28–11.47   22            not determined
Ni–Ni  11.48–11.68   29            not determined
Ni–Ni  11.68–11.88   44            not determined
Ni–Ni  11.89–12.08   30            not determined
Ni–Ni  12.10–12.29   46            not determined
Ni–Ni  12.30–12.49   79            not determined
Ni–Ni  12.50–12.69   30            not determined
Ni–Ni  12.70–12.89   75            not determined
Ni–Ni  12.90–13.10   40            not determined
Ni–Ni  13.11–13.31   51            not determined
Ni–Ni  13.32–13.50   49            not determined

Classical Monte Carlo on the fitted couplings, without anisotropy, polymorph S26. Those that aren't determined keep the damped fit's own values. The order parameter m is the root of the spins' share in their strongest wavevector, and the other columns are the largest cell's. χ is from the net moment's mean square with nothing subtracted, so in a cell with a net moment it grows with the cell
T (K)  m, 1536 spins  m, 3840 spins  m, 7168 spins  C (k_B a spin)  χ (μB/T a spin)  net moment / saturation  wavevector
1.12   0.729          0.800          0.766          1.16            67.9             0.222                    0 0 0.5
1.49   0.767          0.704          0.706          0.99            92               0.292                    0 0 0.5
1.98   0.707          0.695          0.673          1.30            76.1             0.313                    0 0 0
2.45   0.690          0.658          0.740          1.11            23.4             0.190                    0 0 0.5
3.25   0.657          0.631          0.675          1.01            53.6             0.336                    0 0 0
4.31   0.621          0.622          0.578          1.40            21.6             0.245                    0 0 0
5.33   0.556          0.529          0.502          1.52            19.2             0.254                    0 0 0.5
7.07   0.438          0.406          0.419          1.94            1.37             0.075                    0 0 0.5
9.39   0.285          0.231          0.202          0.96            1.01             0.075                    0 0 0.5
11.6   0.199          0.140          0.109          0.37            0.141            0.031                    0 0.071 0.5
15.4   0.182          0.121          0.092          0.17            0.0385           0.018                    0.062 0 0

Peaks in that Monte Carlo, polymorph S26
spins  peak of m's variance (K)  maximum of smoothed C (K)  its height (k_B a spin)
1536   4.91                      5.72                       1.58
3840   1.29                      7.59                       1.44
7168   3.61                      7.07                       1.67
peak of m's variance for 8 sets of couplings drawn from the fit's errors, each cooled through half as many temperatures, 1536 spins (K): 1.86, 3.27, 2.72, 2.51, 0.67, 2.21, 1.35, 3.67
their standard deviation (K): 0.99
m at the lowest temperature (0.389 K), from the smallest cell to the largest: 0.738, 0.826, 0.731
the largest cell's strongest wavevector at the 33 temperatures below the peak: 0 0 0 at 19; 0 0 0.5 at 14
its highest m there: 0.936
m stays large well above the peak of its variance, so that peak may lie below the temperature at which the order is lost
changes of that wavevector where m > 0.7: 0.85–0.91 K, [0.0, 0.0, 0.0] to [0.0, 0.0, 0.5]; 0.98–1.05 K, [0.0, 0.0, 0.5] to [0.0, 0.0, 0.0]; 1.05–1.12 K, [0.0, 0.0, 0.0] to [0.0, 0.0, 0.5]; 1.49–1.6 K, [0.0, 0.0, 0.5] to [0.0, 0.0, 0.0]; 1.84–2.0 K, [0.0, 0.0, 0.0] to [0.0, 0.0, 0.5]

The lowest order after its own relaxation in r²SCAN+U+D4, polymorph S26
state         atoms  volume (Å³ an atom)  space group  E (eV)         gap (eV)  moments (μB)
lowest order  64     17.203               P1           -245347.16237  0.0       Ni |m| 0.00 to 0.98

The calculations on polymorph S26 stopped here
The hybrid's relaxation didn't end.

### Limits

An order is the lowest only among the collinear ones that were tried, and on the one state of the open shells that they started from. Any temperature is for classical spins with fitted couplings. For an open f shell that isn't half filled, those leave out the shell's large anisotropy, and the temperature is no prediction.

## Charges and bonding of In2Ni3Si3 in polymorph S26

It is one ordered structure, in space group P1.

Bader's analysis divides space at the surfaces across which the electron density has no gradient, so that each nucleus has a basin. The basins were found in the density of all electrons, rebuilt from the projector-augmented waves, with the weights of Yu and Trinkle in critic2. The smooth valence density was then added up in them, since a grid can't resolve the cusps at the nuclei.

The cell has 64 atoms, and these vectors in Å, which fix the axes x, y and z and all fractional coordinates: a₁ = (3.7478, -0.0010, -0.0028); a₂ = (-0.0064, 4.7434, -0.0062); a₃ = (-0.7121, -2.0492, 55.0506). The density is that of r²SCAN+rVV10 in VASP at 600 eV, on a 9×7×1 mesh of k-points, and is tabulated on a grid of 64×80×960 points.

```
       N       E                     dE             d eps       ncg     rms          rms(c)
DAV:   1    -0.136978187167E+04   -0.13698E+04   -0.22373E+02 53616   0.592E+02    0.140E+02
DAV:   2    -0.196873359420E+04   -0.59895E+03   -0.16414E+03 35200   0.119E+03    0.219E+02
DAV:   3    -0.146834264919E+04    0.50039E+03   -0.32762E+03 46788   0.876E+02    0.163E+02
DAV:   4    -0.116585985903E+04    0.30248E+03   -0.83641E+02 45880   0.509E+02    0.921E+01
DAV:   5    -0.991346685642E+03    0.17451E+03   -0.37213E+02 46844   0.384E+02    0.638E+01
DAV:   6    -0.902796995379E+03    0.88550E+02   -0.32892E+02 51384   0.364E+02    0.815E+01
DAV:   7    -0.897733477288E+03    0.50635E+01   -0.17209E+02 53224   0.192E+02    0.656E+01
DAV:   8    -0.890216621791E+03    0.75169E+01   -0.10551E+02 51208   0.161E+02    0.359E+01
DAV:   9    -0.888925077944E+03    0.12915E+01   -0.57174E+01 47392   0.145E+02    0.238E+01
DAV:  10    -0.883980784613E+03    0.49443E+01   -0.19311E+01 50180   0.945E+01    0.186E+01
DAV:  11    -0.881036971446E+03    0.29438E+01   -0.92431E+00 44336   0.849E+01    0.111E+01
DAV:  12    -0.880588628129E+03    0.44834E+00   -0.80589E+00 51984   0.625E+01    0.857E+00
DAV:  13    -0.879649524641E+03    0.93910E+00   -0.37423E+00 51664   0.392E+01    0.301E+00
DAV:  14    -0.879783394205E+03   -0.13387E+00   -0.14001E+00 49368   0.236E+01    0.349E+00
DAV:  15    -0.879759327294E+03    0.24067E-01   -0.51104E-01 37880   0.192E+01    0.220E+00
DAV:  16    -0.879778493338E+03   -0.19166E-01   -0.35817E-01 51528   0.155E+01    0.204E+00
DAV:  17    -0.879755295090E+03    0.23198E-01   -0.19674E-01 43832   0.136E+01    0.114E+00
DAV:  18    -0.879756007968E+03   -0.71288E-03   -0.70202E-02 51800   0.513E+00    0.861E-01
DAV:  19    -0.879754159298E+03    0.18487E-02   -0.24441E-02 47984   0.368E+00    0.582E-01
DAV:  20    -0.879752344168E+03    0.18151E-02   -0.12298E-02 50000   0.217E+00    0.369E-01
DAV:  21    -0.879751935050E+03    0.40912E-03   -0.59097E-03 50464   0.190E+00    0.263E-01
DAV:  22    -0.879751898693E+03    0.36357E-04   -0.31838E-03 44776   0.130E+00    0.188E-01
DAV:  23    -0.879752368389E+03   -0.46970E-03   -0.30868E-03 44744   0.144E+00    0.258E-01
DAV:  24    -0.879751940585E+03    0.42780E-03   -0.10502E-03 41216   0.650E-01    0.163E-01
DAV:  25    -0.879751721977E+03    0.21861E-03   -0.41915E-04 38304   0.371E-01    0.781E-02
DAV:  26    -0.879751695657E+03    0.26320E-04   -0.12857E-04 29416   0.253E-01    0.638E-02
DAV:  27    -0.879751648331E+03    0.47326E-04   -0.75503E-05 23056   0.270E-01    0.232E-02
DAV:  28    -0.879751649583E+03   -0.12524E-05   -0.13642E-04 27496   0.194E-01
   1 F= -.87975165E+03 E0= -.87969773E+03  d E =-.107834E+00
```

This is critic2's table, with the atoms in order of atomic number. Volumes are in bohr³, each of 0.14818 Å³. The last column has the valence electrons in each basin, and the columns cp, ncp and mult, which label the sites, aren't used. Nor are Pop and Lap, the sums of the whole density and its Laplacian, which the cusps spoil.

```
* Integrated atomic properties
# Integrable properties 1 to 4
# Id   cp   ncp   Name  Z   mult     Volume            Pop             Lap          electrons
  1    1    1      Si   14  --   8.22357250E+01  1.34107448E+01  8.74538855E-02  3.51056639E+00
  2    2    2      Si   14  --   8.22819524E+01  1.35566053E+01 -2.44625928E-02  3.51267410E+00
  3    3    3      Si   14  --   8.32409236E+01  1.33159788E+01  8.88629646E-02  3.48208321E+00
  4    4    4      Si   14  --   8.33431839E+01  1.33630951E+01 -1.66719946E-01  3.48720149E+00
  5    5    5      Si   14  --   9.43370864E+01  1.38233959E+01  9.80130017E-02  3.84987102E+00
  6    6    6      Si   14  --   9.44223436E+01  1.38076848E+01  1.32639803E+00  3.84867197E+00
  7    7    7      Si   14  --   8.16879107E+01  1.32577416E+01 -1.79057066E-01  3.50172587E+00
  8    8    8      Si   14  --   8.17001224E+01  1.36347588E+01  2.05582394E-02  3.50654345E+00
  9    9    9      Si   14  --   8.25198369E+01  1.33781766E+01  6.13352864E-02  3.45952821E+00
  10   10   10     Si   14  --   8.31315995E+01  1.36618550E+01  2.19835776E-01  3.47062078E+00
  11   11   11     Si   14  --   9.96787613E+01  1.37960057E+01  3.53201610E-01  3.89020929E+00
  12   12   12     Si   14  --   1.01827989E+02  1.37213764E+01 -1.23163341E-01  3.87610977E+00
  13   13   13     Si   14  --   8.22829365E+01  1.34447276E+01 -3.81815021E-02  3.51227214E+00
  14   14   14     Si   14  --   7.99426050E+01  1.36290635E+01  1.19261539E-02  3.51771096E+00
  15   15   15     Si   14  --   8.22056950E+01  1.33479875E+01  2.70358674E-01  3.45809667E+00
  16   16   16     Si   14  --   8.34033339E+01  1.36419277E+01 -3.35937957E-01  3.48669340E+00
  17   17   17     Si   14  --   9.44415569E+01  1.36215993E+01  1.07741693E-01  3.85181166E+00
  18   18   18     Si   14  --   9.41937730E+01  1.36910867E+01 -4.48040505E-01  3.84863117E+00
  19   19   19     Si   14  --   7.81706846E+01  1.33269983E+01  1.22460316E-01  3.40786729E+00
  20   20   20     Si   14  --   8.14723691E+01  1.34290350E+01 -9.81576254E-03  3.50075524E+00
  21   21   21     Si   14  --   8.27410297E+01  1.34838062E+01 -2.90173807E-02  3.46068168E+00
  22   22   22     Si   14  --   8.07808105E+01  1.34295763E+01 -2.50472154E-02  3.47962059E+00
  23   23   23     Si   14  --   1.08254354E+02  1.38882151E+01  7.73745077E-02  3.81426484E+00
  24   24   24     Si   14  --   9.91815288E+01  1.38852183E+01 -9.51225612E-02  3.90635991E+00
  25   25   25     Ni   28  --   7.73159325E+01  2.73622145E+01  1.76462418E-01  1.85420359E+01
  26   26   26     Ni   28  --   7.74286214E+01  2.82056231E+01 -3.50286159E-02  1.85442826E+01
  27   27   27     Ni   28  --   7.78317558E+01  2.77390168E+01 -6.86020820E-01  1.86083278E+01
  28   28   28     Ni   28  --   7.67001577E+01  2.77262608E+01 -3.47231589E-03  1.83374218E+01
  29   29   29     Ni   28  --   8.76276045E+01  3.04972376E+01 -1.24589080E+00  1.84978541E+01
  30   30   30     Ni   28  --   8.75958037E+01  3.05120387E+01 -2.05638658E-01  1.84939118E+01
  31   31   31     Ni   28  --   7.79598699E+01  2.82315741E+01 -9.67727843E-02  1.85320665E+01
  32   32   32     Ni   28  --   7.79500376E+01  2.75418683E+01  3.37368909E-01  1.85381909E+01
  33   33   33     Ni   28  --   7.79792773E+01  2.79018096E+01 -2.33151217E-01  1.86123924E+01
  34   34   34     Ni   28  --   7.67062709E+01  2.79941470E+01  7.59103296E-03  1.83363119E+01
  35   35   35     Ni   28  --   8.97065408E+01  2.76101834E+01 -5.63974964E-01  1.85428311E+01
  36   36   36     Ni   28  --   8.96141402E+01  3.03610987E+01 -3.66882747E-01  1.85105467E+01
  37   37   37     Ni   28  --   7.73929174E+01  2.73905172E+01  8.04649608E-01  1.85435469E+01
  38   38   38     Ni   28  --   7.72748688E+01  2.89563144E+01 -1.85744144E-01  1.85571170E+01
  39   39   39     Ni   28  --   7.79224313E+01  2.85635342E+01 -2.24497310E-01  1.86140346E+01
  40   40   40     Ni   28  --   7.66809213E+01  2.76317971E+01  3.41849486E-02  1.83359330E+01
  41   41   41     Ni   28  --   8.75565958E+01  2.73359935E+01 -1.19303020E-01  1.85062759E+01
  42   42   42     Ni   28  --   8.75536622E+01  2.77265269E+01 -5.48459376E-01  1.84936667E+01
  43   43   43     Ni   28  --   8.47062080E+01  2.76156101E+01  7.68162792E-02  1.85613307E+01
  44   44   44     Ni   28  --   7.78065859E+01  2.81935899E+01  1.40661328E-01  1.85380361E+01
  45   45   45     Ni   28  --   7.89978682E+01  2.76359207E+01 -8.60917354E-02  1.85600915E+01
  46   46   46     Ni   28  --   7.84483771E+01  2.80000927E+01 -6.47517474E-02  1.84380870E+01
  47   47   47     Ni   28  --   8.90376945E+01  2.75974967E+01 -5.27370114E-02  1.85137753E+01
  48   48   48     Ni   28  --   8.41923307E+01  2.80899424E+01  2.75260875E-03  1.85404226E+01
  49   49   49     In   49  --   1.28361794E+02  4.69086419E+01 -3.99419375E-02  1.26348147E+01
  50   50   50     In   49  --   1.28356760E+02  4.69899515E+01  6.17967182E-02  1.26370587E+01
  51   51   51     In   49  --   1.78998889E+02  4.73281125E+01 -6.63328262E-02  1.30146026E+01
  52   52   52     In   49  --   1.79681081E+02  4.72667528E+01  6.56912535E-02  1.29373122E+01
  53   53   53     In   49  --   1.48187911E+02  5.32382660E+01  7.57937335E-01  1.27547748E+01
  54   54   54     In   49  --   1.78911894E+02  4.89430956E+01 -6.85061791E-02  1.29257843E+01
  55   55   55     In   49  --   1.49696304E+02  4.72150218E+01  1.64989410E-01  1.27481479E+01
  56   56   56     In   49  --   1.76172374E+02  4.89629618E+01  7.72647066E-02  1.29350561E+01
  57   57   57     In   49  --   1.28265816E+02  4.72791277E+01  3.59967756E-01  1.26403771E+01
  58   58   58     In   49  --   1.27947179E+02  5.32804945E+01  2.35588045E-01  1.26290107E+01
  59   59   59     In   49  --   1.83965902E+02  4.72618287E+01 -4.42056732E-03  1.29562884E+01
  60   60   60     In   49  --   1.85991736E+02  4.88966179E+01  2.18701736E-01  1.28816837E+01
  61   61   61     In   49  --   1.50874542E+02  4.72280630E+01  1.39941584E-01  1.27575698E+01
  62   62   62     In   49  --   1.78468347E+02  4.74445128E+01 -2.01423555E-02  1.29603762E+01
  63   63   63     In   49  --   1.56329889E+02  4.77011247E+01 -7.32423940E-02  1.27302385E+01
  64   64   64     In   49  --   1.74216735E+02  4.77396927E+01 -4.23164606E-02  1.29178504E+01
------------------------------------------------------------------------------------------------
  Sum                            6.60389174E+03  1.77565133E+03 -1.31365960E-11  7.36000008E+02
```

critic2 took 22.6 s, reading the grids included, with 16 threads (AMD EPYC).

The basins hold 736.000 of the cell's 736 valence electrons, and fill 978.60 of its 978.60 Å³. An atom's charge is the valence count that the calculation gives it, less the electrons N in its basin. Its radius is that of a sphere of the basin's volume.

| Site | Atoms | Fractional position | Valence | N | Charge (e) | Volume (Å³) | Radius (Å) |
| --- | --- | --- | --- | --- | --- | --- | --- |
| In1 | 1 | 0.336 0.042 0.230 | 13 | 12.635 | +0.365 | 19.02 | 1.66 |
| In2 | 1 | 0.840 0.504 0.244 | 13 | 12.637 | +0.363 | 19.02 | 1.66 |
| In3 | 1 | 0.979 0.745 0.557 | 13 | 13.015 | -0.015 | 26.52 | 1.85 |
| In4 | 1 | 0.112 0.244 0.473 | 13 | 12.937 | +0.063 | 26.63 | 1.85 |
| In5 | 1 | 0.874 0.261 0.421 | 13 | 12.755 | +0.245 | 21.96 | 1.74 |
| In6 | 1 | 0.795 0.827 0.035 | 13 | 12.926 | +0.074 | 26.51 | 1.85 |
| In7 | 1 | 0.302 0.310 0.052 | 13 | 12.748 | +0.252 | 22.18 | 1.74 |
| In8 | 1 | 0.422 0.746 0.441 | 13 | 12.935 | +0.065 | 26.11 | 1.84 |
| In9 | 1 | 0.248 0.403 0.758 | 13 | 12.640 | +0.360 | 19.01 | 1.66 |
| In10 | 1 | 0.752 0.863 0.772 | 13 | 12.629 | +0.371 | 18.96 | 1.65 |
| In11 | 1 | 0.746 0.745 0.501 | 13 | 12.956 | +0.044 | 27.26 | 1.87 |
| In12 | 1 | 0.801 0.328 0.001 | 13 | 12.882 | +0.118 | 27.56 | 1.87 |
| In13 | 1 | 0.785 0.576 0.949 | 13 | 12.758 | +0.242 | 22.36 | 1.75 |
| In14 | 1 | 0.355 0.246 0.527 | 13 | 12.960 | +0.040 | 26.45 | 1.85 |
| In15 | 1 | 0.529 0.253 0.581 | 13 | 12.730 | +0.270 | 23.17 | 1.77 |
| In16 | 1 | 0.291 0.036 0.965 | 13 | 12.918 | +0.082 | 25.82 | 1.83 |
| Si1 | 1 | 0.354 0.583 0.319 | 4 | 3.511 | +0.489 | 12.19 | 1.43 |
| Si2 | 1 | 0.823 0.962 0.155 | 4 | 3.513 | +0.487 | 12.19 | 1.43 |
| Si3 | 1 | 0.326 0.430 0.179 | 4 | 3.482 | +0.518 | 12.34 | 1.43 |
| Si4 | 1 | 0.849 0.113 0.295 | 4 | 3.487 | +0.513 | 12.35 | 1.43 |
| Si5 | 1 | 0.346 0.822 0.275 | 4 | 3.850 | +0.150 | 13.98 | 1.49 |
| Si6 | 1 | 0.830 0.722 0.200 | 4 | 3.849 | +0.151 | 13.99 | 1.49 |
| Si7 | 1 | 0.818 0.419 0.128 | 4 | 3.502 | +0.498 | 12.10 | 1.42 |
| Si8 | 1 | 0.359 0.127 0.347 | 4 | 3.506 | +0.494 | 12.11 | 1.42 |
| Si9 | 1 | 0.863 0.606 0.370 | 4 | 3.459 | +0.541 | 12.23 | 1.43 |
| Si10 | 1 | 0.313 0.941 0.104 | 4 | 3.471 | +0.529 | 12.32 | 1.43 |
| Si11 | 1 | 0.809 0.655 0.082 | 4 | 3.890 | +0.110 | 14.77 | 1.52 |
| Si12 | 1 | 0.366 0.892 0.392 | 4 | 3.876 | +0.124 | 15.09 | 1.53 |
| Si13 | 1 | 0.266 0.945 0.847 | 4 | 3.512 | +0.488 | 12.19 | 1.43 |
| Si14 | 1 | 0.731 0.325 0.684 | 4 | 3.518 | +0.482 | 11.85 | 1.41 |
| Si15 | 1 | 0.239 0.792 0.706 | 4 | 3.458 | +0.542 | 12.18 | 1.43 |
| Si16 | 1 | 0.762 0.475 0.823 | 4 | 3.487 | +0.513 | 12.36 | 1.43 |
| Si17 | 1 | 0.258 0.182 0.802 | 4 | 3.852 | +0.148 | 13.99 | 1.49 |
| Si18 | 1 | 0.740 0.086 0.728 | 4 | 3.849 | +0.151 | 13.96 | 1.49 |
| Si19 | 1 | 0.724 0.796 0.657 | 4 | 3.408 | +0.592 | 11.58 | 1.40 |
| Si20 | 1 | 0.271 0.488 0.874 | 4 | 3.501 | +0.499 | 12.07 | 1.42 |
| Si21 | 1 | 0.775 0.963 0.898 | 4 | 3.461 | +0.539 | 12.26 | 1.43 |
| Si22 | 1 | 0.042 0.273 0.634 | 4 | 3.480 | +0.520 | 11.97 | 1.42 |
| Si23 | 1 | 0.035 0.761 0.608 | 4 | 3.814 | +0.186 | 16.04 | 1.56 |
| Si24 | 1 | 0.279 0.249 0.919 | 4 | 3.906 | +0.094 | 14.70 | 1.52 |
| Ni1 | 1 | 0.849 0.620 0.291 | 18 | 18.542 | -0.542 | 11.46 | 1.40 |
| Ni2 | 1 | 0.326 0.923 0.183 | 18 | 18.544 | -0.544 | 11.47 | 1.40 |
| Ni3 | 1 | 0.856 0.356 0.333 | 18 | 18.608 | -0.608 | 11.53 | 1.40 |
| Ni4 | 1 | 0.856 0.856 0.332 | 18 | 18.337 | -0.337 | 11.37 | 1.39 |
| Ni5 | 1 | 0.830 0.241 0.198 | 18 | 18.498 | -0.498 | 12.99 | 1.46 |
| Ni6 | 1 | 0.346 0.303 0.276 | 18 | 18.494 | -0.494 | 12.98 | 1.46 |
| Ni7 | 1 | 0.313 0.454 0.101 | 18 | 18.532 | -0.532 | 11.55 | 1.40 |
| Ni8 | 1 | 0.863 0.093 0.373 | 18 | 18.538 | -0.538 | 11.55 | 1.40 |
| Ni9 | 1 | 0.320 0.188 0.141 | 18 | 18.612 | -0.612 | 11.56 | 1.40 |
| Ni10 | 1 | 0.321 0.689 0.142 | 18 | 18.336 | -0.336 | 11.37 | 1.39 |
| Ni11 | 1 | 0.366 0.408 0.387 | 18 | 18.543 | -0.543 | 13.29 | 1.47 |
| Ni12 | 1 | 0.810 0.139 0.087 | 18 | 18.511 | -0.511 | 13.28 | 1.47 |
| Ni13 | 1 | 0.762 0.981 0.819 | 18 | 18.544 | -0.544 | 11.47 | 1.40 |
| Ni14 | 1 | 0.236 0.287 0.711 | 18 | 18.557 | -0.557 | 11.45 | 1.40 |
| Ni15 | 1 | 0.768 0.717 0.860 | 18 | 18.614 | -0.614 | 11.55 | 1.40 |
| Ni16 | 1 | 0.768 0.218 0.860 | 18 | 18.336 | -0.336 | 11.36 | 1.39 |
| Ni17 | 1 | 0.742 0.605 0.726 | 18 | 18.506 | -0.506 | 12.97 | 1.46 |
| Ni18 | 1 | 0.258 0.664 0.804 | 18 | 18.494 | -0.494 | 12.97 | 1.46 |
| Ni19 | 1 | 0.537 0.019 0.623 | 18 | 18.561 | -0.561 | 12.55 | 1.44 |
| Ni20 | 1 | 0.775 0.451 0.901 | 18 | 18.538 | -0.538 | 11.53 | 1.40 |
| Ni21 | 1 | 0.227 0.547 0.669 | 18 | 18.560 | -0.560 | 11.71 | 1.41 |
| Ni22 | 1 | 0.227 0.048 0.670 | 18 | 18.438 | -0.438 | 11.62 | 1.41 |
| Ni23 | 1 | 0.278 0.766 0.915 | 18 | 18.514 | -0.514 | 13.19 | 1.47 |
| Ni24 | 1 | 0.538 0.523 0.623 | 18 | 18.540 | -0.540 | 12.48 | 1.44 |

For an error bar the charges were found again in r²SCAN with lighter settings: 500 eV, a 6×5×1 mesh, a grid of 54×72×768 points and no rVV10.

```
* Integrated atomic properties
# Integrable properties 1 to 4
# Id   cp   ncp   Name  Z   mult     Volume            Pop             Lap          electrons
  1    1    1      Si   14  --   8.26848615E+01  1.42937042E+01 -1.19807887E-01  3.53963744E+00
  2    2    2      Si   14  --   8.27001828E+01  1.32273797E+01  1.90766353E-02  3.53990884E+00
  3    3    3      Si   14  --   8.42462082E+01  1.34291943E+01 -1.95426250E-01  3.52435032E+00
  4    4    4      Si   14  --   8.43249210E+01  1.38540124E+01 -1.31236970E-01  3.52777510E+00
  5    5    5      Si   14  --   9.54167049E+01  1.40434331E+01  3.82219331E-01  3.89256093E+00
  6    6    6      Si   14  --   9.54562674E+01  1.40423647E+01  3.68106066E-01  3.88947064E+00
  7    7    7      Si   14  --   8.21907100E+01  1.43562672E+01 -8.61267232E-02  3.53144756E+00
  8    8    8      Si   14  --   8.22115870E+01  1.35548897E+01 -1.32835646E-03  3.53679584E+00
  9    9    9      Si   14  --   8.36100451E+01  1.33027806E+01  1.68925112E-01  3.50526618E+00
  10   10   10     Si   14  --   8.42417856E+01  1.40880234E+01 -2.78954249E-01  3.51684333E+00
  11   11   11     Si   14  --   1.00392691E+02  1.37317180E+01  1.35216243E-01  3.92319437E+00
  12   12   12     Si   14  --   1.02614108E+02  1.41605257E+01  3.28058639E-01  3.91072271E+00
  13   13   13     Si   14  --   8.27289392E+01  1.35993342E+01 -6.09598137E-02  3.54112074E+00
  14   14   14     Si   14  --   8.03041450E+01  1.31600471E+01 -5.08322346E-02  3.54658064E+00
  15   15   15     Si   14  --   8.31702552E+01  1.34907639E+01  3.48797822E-02  3.49732648E+00
  16   16   16     Si   14  --   8.43795350E+01  1.39818767E+01 -1.60060845E-01  3.52738729E+00
  17   17   17     Si   14  --   9.54662362E+01  1.42816823E+01  2.55572724E-01  3.89218076E+00
  18   18   18     Si   14  --   9.51974628E+01  1.43044915E+01  1.39855103E-01  3.88790253E+00
  19   19   19     Si   14  --   7.88897072E+01  1.37475924E+01 -4.43878514E-02  3.44350285E+00
  20   20   20     Si   14  --   8.19450409E+01  1.32194258E+01 -6.99067670E-02  3.52940761E+00
  21   21   21     Si   14  --   8.39174115E+01  1.32373572E+01 -9.46698245E-02  3.50892170E+00
  22   22   22     Si   14  --   8.16900466E+01  1.32409322E+01 -4.43415198E-02  3.51775965E+00
  23   23   23     Si   14  --   1.08166425E+02  1.44689331E+01 -1.32496783E-01  3.82371951E+00
  24   24   24     Si   14  --   1.00102276E+02  1.56907481E+01  1.49893092E+00  3.94451613E+00
  25   25   25     Ni   28  --   7.64941842E+01  2.77024210E+01  8.53797174E-02  1.85011594E+01
  26   26   26     Ni   28  --   7.66187804E+01  2.70265193E+01  1.61108452E-01  1.85040714E+01
  27   27   27     Ni   28  --   7.70303555E+01  2.72969064E+01  3.69152354E-01  1.85698558E+01
  28   28   28     Ni   28  --   7.61695756E+01  2.78406375E+01 -8.49392696E-02  1.83087291E+01
  29   29   29     Ni   28  --   8.74152111E+01  2.89177401E+01 -1.00899243E-01  1.84809774E+01
  30   30   30     Ni   28  --   8.73708943E+01  2.87318193E+01 -2.72707079E-01  1.84763429E+01
  31   31   31     Ni   28  --   7.72156438E+01  2.75865218E+01  2.68147491E-01  1.84931698E+01
  32   32   32     Ni   28  --   7.72198619E+01  2.72122108E+01 -5.71574170E-01  1.85002215E+01
  33   33   33     Ni   28  --   7.71741762E+01  2.71640943E+01  1.69260742E-01  1.85741259E+01
  34   34   34     Ni   28  --   7.61869162E+01  2.73215605E+01 -6.86636316E-02  1.83082172E+01
  35   35   35     Ni   28  --   8.94002587E+01  2.71725596E+01  5.31795237E-01  1.85190494E+01
  36   36   36     Ni   28  --   8.94090027E+01  2.74447824E+01  7.48422547E-03  1.84908192E+01
  37   37   37     Ni   28  --   7.65684335E+01  2.84928874E+01 -7.27004689E-01  1.85026938E+01
  38   38   38     Ni   28  --   7.64750948E+01  2.82248313E+01 -4.54957217E-01  1.85173010E+01
  39   39   39     Ni   28  --   7.71263155E+01  2.73587250E+01  3.45715406E-01  1.85755021E+01
  40   40   40     Ni   28  --   7.61390684E+01  2.68507595E+01  1.87576211E-01  1.83070944E+01
  41   41   41     Ni   28  --   8.72746424E+01  2.73157138E+01  3.26544666E-01  1.84866057E+01
  42   42   42     Ni   28  --   8.73280032E+01  2.79843744E+01  6.56045186E-02  1.84758181E+01
  43   43   43     Ni   28  --   8.44546301E+01  2.79923002E+01  4.49169096E-01  1.85374374E+01
  44   44   44     Ni   28  --   7.70450626E+01  2.78497586E+01 -4.06346616E-01  1.84990694E+01
  45   45   45     Ni   28  --   7.83552409E+01  2.76113712E+01  1.45570528E-01  1.85270517E+01
  46   46   46     Ni   28  --   7.79370390E+01  2.71777013E+01  1.32059605E-02  1.84100075E+01
  47   47   47     Ni   28  --   8.87217688E+01  3.13986966E+01 -1.26731402E+00  1.84914720E+01
  48   48   48     Ni   28  --   8.39965443E+01  2.74433705E+01  1.29581314E-01  1.85192758E+01
  49   49   49     In   49  --   1.27539969E+02  4.70018101E+01 -2.18706491E-01  1.26140068E+01
  50   50   50     In   49  --   1.27558972E+02  4.66396030E+01 -1.29306689E-01  1.26173693E+01
  51   51   51     In   49  --   1.79126520E+02  4.75470359E+01  7.60866593E-02  1.30169200E+01
  52   52   52     In   49  --   1.79275638E+02  4.71184288E+01  1.30047512E-01  1.29320436E+01
  53   53   53     In   49  --   1.47579818E+02  5.04030894E+01 -2.92161549E-01  1.27413859E+01
  54   54   54     In   49  --   1.79858879E+02  4.72113249E+01 -7.54131427E-02  1.29325944E+01
  55   55   55     In   49  --   1.49248847E+02  4.68913505E+01 -1.07439341E-01  1.27374945E+01
  56   56   56     In   49  --   1.76269440E+02  4.90063368E+01 -4.86380189E-01  1.29333369E+01
  57   57   57     In   49  --   1.27451845E+02  4.74858083E+01  6.72561122E-02  1.26213339E+01
  58   58   58     In   49  --   1.27235855E+02  4.74463199E+01  1.31490392E-01  1.26122938E+01
  59   59   59     In   49  --   1.84323447E+02  4.69544291E+01  1.02133882E-01  1.29642580E+01
  60   60   60     In   49  --   1.84213932E+02  4.72312889E+01 -2.67303724E-01  1.28634842E+01
  61   61   61     In   49  --   1.50669085E+02  4.68499815E+01  4.88760455E-01  1.27442694E+01
  62   62   62     In   49  --   1.78083810E+02  4.85972313E+01  4.50671450E-02  1.29529211E+01
  63   63   63     In   49  --   1.56086588E+02  4.70547271E+01 -6.76170052E-01  1.27265381E+01
  64   64   64     In   49  --   1.74194836E+02  4.67803978E+01  5.08445485E-02  1.29153743E+01
------------------------------------------------------------------------------------------------
  Sum                            6.60389174E+03  1.75984490E+03 -8.49278980E-13  7.35999991E+02
```

critic2 took 10.1 s, reading the grids included, with 16 threads (Intel(R) Xeon(R) Processor).

The error bar is the size of the change in each element's mean. It covers the settings, but neither the functional nor the choice of how to divide space.

| Element | First run (e) | Lighter settings (e) | ± |
| --- | --- | --- | --- |
| In | +0.184 | +0.192 | 0.008 |
| Si | +0.390 | +0.354 | 0.036 |
| Ni | -0.512 | -0.482 | 0.030 |

Hirshfeld's rule divides space otherwise. It shares the density at each point among the atoms in proportion to their free, neutral densities, and usually gives smaller charges. Here it was applied to the smooth valence density of the first run.

```
* Integrated atomic properties
# Integrable properties 1 to 4
# Id   cp   ncp   Name  Z   mult     Volume            Pop             Lap          electrons
  1    1    1      Si   14  --   8.60405497E+01  1.37341827E+01  1.96501599E+00  3.90100831E+00
  2    2    2      Si   14  --   8.60632901E+01  1.38781895E+01  1.97406370E+00  3.90113144E+00
  3    3    3      Si   14  --   8.90346338E+01  1.36985565E+01  1.90375262E+00  3.92754347E+00
  4    4    4      Si   14  --   8.90472034E+01  1.37410824E+01  1.89785442E+00  3.92804998E+00
  5    5    5      Si   14  --   9.35457240E+01  1.39316179E+01  1.59176642E+00  4.00417152E+00
  6    6    6      Si   14  --   9.36694268E+01  1.39173386E+01  1.59889715E+00  4.00429634E+00
  7    7    7      Si   14  --   8.57690702E+01  1.35916814E+01  2.01126491E+00  3.90403260E+00
  8    8    8      Si   14  --   8.56980197E+01  1.39653122E+01  2.00601742E+00  3.90557446E+00
  9    9    9      Si   14  --   8.91257467E+01  1.37890849E+01  1.91320492E+00  3.93438707E+00
  10   10   10     Si   14  --   8.94150917E+01  1.40617546E+01  1.93231666E+00  3.93425434E+00
  11   11   11     Si   14  --   9.78391211E+01  1.38672162E+01  1.48198799E+00  4.00491025E+00
  12   12   12     Si   14  --   9.96586641E+01  1.38024218E+01  1.42450902E+00  4.00046781E+00
  13   13   13     Si   14  --   8.60539728E+01  1.37663743E+01  1.96581956E+00  3.90084661E+00
  14   14   14     Si   14  --   8.38280753E+01  1.39462347E+01  1.97196444E+00  3.90186141E+00
  15   15   15     Si   14  --   8.84596247E+01  1.37496538E+01  1.89084633E+00  3.92262897E+00
  16   16   16     Si   14  --   8.91029317E+01  1.40198643E+01  1.88341960E+00  3.92742552E+00
  17   17   17     Si   14  --   9.36041241E+01  1.37280841E+01  1.56832369E+00  4.00426535E+00
  18   18   18     Si   14  --   9.33854620E+01  1.38025703E+01  1.58300763E+00  4.00610300E+00
  19   19   19     Si   14  --   8.49570745E+01  1.37856493E+01  2.05688317E+00  3.93705830E+00
  20   20   20     Si   14  --   8.55909750E+01  1.37646125E+01  2.01588350E+00  3.90486805E+00
  21   21   21     Si   14  --   8.91395733E+01  1.38927046E+01  1.91672063E+00  3.93367097E+00
  22   22   22     Si   14  --   8.73046977E+01  1.38375402E+01  2.02852780E+00  3.95665119E+00
  23   23   23     Si   14  --   1.06456713E+02  1.40061242E+01  1.44507460E+00  3.97671430E+00
  24   24   24     Si   14  --   9.68304294E+01  1.39462561E+01  1.47592845E+00  4.01102533E+00
  25   25   25     Ni   28  --   7.34264883E+01  2.69879154E+01 -1.82279987E+00  1.80994889E+01
  26   26   26     Ni   28  --   7.34823996E+01  2.78294229E+01 -1.84607580E+00  1.80998808E+01
  27   27   27     Ni   28  --   7.20298065E+01  2.72912047E+01 -2.05049318E+00  1.80891948E+01
  28   28   28     Ni   28  --   7.48486154E+01  2.75361709E+01 -1.74344878E+00  1.80891626E+01
  29   29   29     Ni   28  --   8.28554896E+01  3.02021294E+01 -1.66849481E+00  1.81415010E+01
  30   30   30     Ni   28  --   8.28993532E+01  3.02211110E+01 -1.66671721E+00  1.81417689E+01
  31   31   31     Ni   28  --   7.40766611E+01  2.78669130E+01 -1.82508291E+00  1.81013943E+01
  32   32   32     Ni   28  --   7.39826902E+01  2.71722017E+01 -1.82019692E+00  1.81020944E+01
  33   33   33     Ni   28  --   7.20805380E+01  2.74502868E+01 -2.05304363E+00  1.80895287E+01
  34   34   34     Ni   28  --   7.48765567E+01  2.78048720E+01 -1.74379954E+00  1.80889957E+01
  35   35   35     Ni   28  --   8.41233041E+01  2.72668226E+01 -1.64393338E+00  1.81384596E+01
  36   36   36     Ni   28  --   8.45284014E+01  3.00448103E+01 -1.70409045E+00  1.81344429E+01
  37   37   37     Ni   28  --   7.34648082E+01  2.70150145E+01 -1.83294484E+00  1.80998333E+01
  38   38   38     Ni   28  --   7.31378467E+01  2.85684147E+01 -1.91073922E+00  1.80997583E+01
  39   39   39     Ni   28  --   7.20060972E+01  2.81102161E+01 -2.08394267E+00  1.80892187E+01
  40   40   40     Ni   28  --   7.48419364E+01  2.74424540E+01 -1.73229480E+00  1.80885547E+01
  41   41   41     Ni   28  --   8.25894252E+01  2.70327348E+01 -1.60207121E+00  1.81410927E+01
  42   42   42     Ni   28  --   8.28711673E+01  2.74361209E+01 -1.59002722E+00  1.81420677E+01
  43   43   43     Ni   28  --   7.96937515E+01  2.72362744E+01 -1.77329947E+00  1.81167571E+01
  44   44   44     Ni   28  --   7.38412455E+01  2.78219729E+01 -1.83934757E+00  1.81000115E+01
  45   45   45     Ni   28  --   7.33024998E+01  2.72195116E+01 -1.97886043E+00  1.80754431E+01
  46   46   46     Ni   28  --   7.44965344E+01  2.77011959E+01 -1.85828207E+00  1.80766844E+01
  47   47   47     Ni   28  --   8.39596325E+01  2.72769378E+01 -1.64594555E+00  1.81327998E+01
  48   48   48     Ni   28  --   7.96042441E+01  2.77300555E+01 -1.77336144E+00  1.81162187E+01
  49   49   49     In   49  --   1.32080835E+02  4.70863916E+01 -3.73031369E-02  1.28318798E+01
  50   50   50     In   49  --   1.32017979E+02  4.71660440E+01 -4.48097380E-02  1.28323984E+01
  51   51   51     In   49  --   1.76400572E+02  4.72987697E+01 -1.15987569E-01  1.29853974E+01
  52   52   52     In   49  --   1.82505812E+02  4.73154122E+01  3.36577085E-02  1.29859120E+01
  53   53   53     In   49  --   1.50499846E+02  5.33573487E+01  1.60412730E-02  1.28883001E+01
  54   54   54     In   49  --   1.78398067E+02  4.89759210E+01 -7.10888837E-02  1.29600698E+01
  55   55   55     In   49  --   1.52313199E+02  4.73419647E+01  2.78890445E-02  1.28878354E+01
  56   56   56     In   49  --   1.75561875E+02  4.89930114E+01 -6.49177590E-02  1.29660201E+01
  57   57   57     In   49  --   1.31855017E+02  4.74536400E+01 -5.61353944E-02  1.28341219E+01
  58   58   58     In   49  --   1.31853271E+02  5.34627703E+01 -7.05204350E-02  1.28306531E+01
  59   59   59     In   49  --   1.85674200E+02  4.72941617E+01  1.58193962E-02  1.29886290E+01
  60   60   60     In   49  --   1.91225226E+02  4.89837766E+01  5.36812690E-02  1.29687547E+01
  61   61   61     In   49  --   1.53279636E+02  4.73493978E+01  1.41291094E-04  1.28911322E+01
  62   62   62     In   49  --   1.80400630E+02  4.74781398E+01  1.97208775E-02  1.29939263E+01
  63   63   63     In   49  --   1.59434829E+02  4.78248889E+01  6.86957964E-02  1.28664242E+01
  64   64   64     In   49  --   1.73751057E+02  4.77808254E+01 -6.86413912E-02  1.29612546E+01
------------------------------------------------------------------------------------------------
  Sum                            6.60389174E+03  1.77565133E+03 -5.64132616E-10  7.36000008E+02
```

critic2 took 58.2 s, reading the grids included, with 16 threads (AMD EPYC).

| Element | Valence | Mean N | Hirshfeld charge (e) | Bader charge (e) |
| --- | --- | --- | --- | --- |
| In | 13 | 12.917 | +0.083 | +0.184 |
| Si | 4 | 3.947 | +0.053 | +0.390 |
| Ni | 18 | 18.108 | -0.108 | -0.512 |

The nominal charges are oxidation states that were assumed with the composition, and not calculated, so they need not be this structure's. Against them the mean Bader charges are In +0.18 for +3 (6%), Si +0.39 for -4 (the opposite sign) and Ni -0.51 for +2 (the opposite sign).

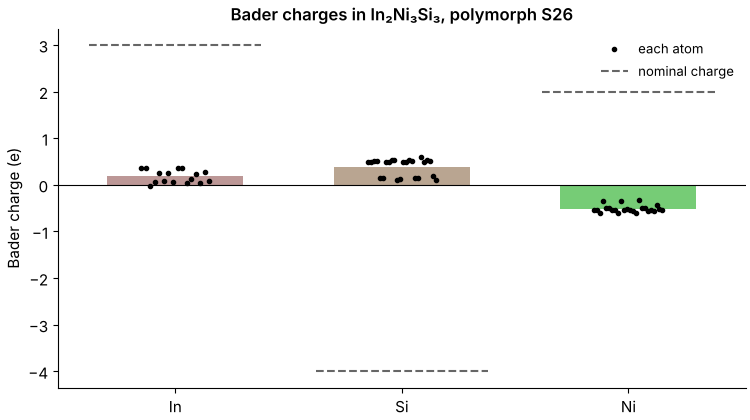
The Bader charge of each atom (dots) and each element's mean (bars), with the assumed nominal charges (dashed).

Neighbours are pairs with no third atom in the sphere that they span, and within 1.2 times either atom's nearest distance, with each distance scaled by the two covalent radii. A contact with under a fifth of the density of the densest one between the same elements is left out, as is one whose line dips twice. Along each pair's straight line the density of all electrons was interpolated, and its least value found. That lies close to the bond critical point of an unbent bond. It is low where closed shells touch, and higher where electrons are shared. Its place divides the distance into two radii.

| Pair | Distance (Å) | In the cell | Least density (e/Å³) | First radius (Å) | Second radius (Å) |
| --- | --- | --- | --- | --- | --- |
| Si18–Ni17 | 2.276 | 1 | 0.511 | 1.07 | 1.21 |
| Si5–Ni6 | 2.280 | 1 | 0.507 | 1.07 | 1.21 |
| Si6–Ni5 | 2.281 | 1 | 0.506 | 1.07 | 1.21 |
| Si17–Ni18 | 2.284 | 1 | 0.504 | 1.07 | 1.21 |
| Si22–Ni19 | 2.288 | 1 | 0.489 | 1.08 | 1.21 |
| Si24–Ni23 | 2.292 | 1 | 0.499 | 1.08 | 1.21 |
| Si22–Ni24 | 2.297 | 1 | 0.483 | 1.08 | 1.22 |
| Si11–Ni12 | 2.298 | 1 | 0.495 | 1.10 | 1.19 |
| Si12–Ni11 | 2.298 | 1 | 0.496 | 1.10 | 1.19 |
| Si22–Ni19 | 2.302 | 1 | 0.498 | 1.10 | 1.20 |
| Si1–Ni3 | 2.304 | 1 | 0.482 | 1.08 | 1.22 |
| Si1–Ni3 | 2.305 | 1 | 0.481 | 1.08 | 1.22 |
| Si13–Ni15 | 2.307 | 2 | 0.480 | 1.11 | 1.20 |
| Si18–Ni14 | 2.307 | 1 | 0.486 | 1.08 | 1.22 |
| Si2–Ni9 | 2.308 | 2 | 0.479 | 1.11 | 1.20 |
| Si9–Ni8 | 2.309 | 1 | 0.481 | 1.06 | 1.25 |
| Si5–Ni1 | 2.310 | 1 | 0.484 | 1.09 | 1.22 |
| Si19–Ni22 | 2.310 | 1 | 0.474 | 1.09 | 1.22 |
| Si6–Ni2 | 2.311 | 1 | 0.483 | 1.09 | 1.22 |
| Si7–Ni9 | 2.311 | 1 | 0.475 | 1.09 | 1.22 |
| Si17–Ni13 | 2.311 | 1 | 0.483 | 1.09 | 1.22 |
| Si19–Ni22 | 2.311 | 1 | 0.490 | 1.11 | 1.20 |
| Si22–Ni24 | 2.311 | 1 | 0.492 | 1.11 | 1.20 |
| Si7–Ni9 | 2.312 | 1 | 0.474 | 1.09 | 1.23 |
| Si10–Ni7 | 2.312 | 1 | 0.478 | 1.06 | 1.25 |
| Si20–Ni15 | 2.312 | 2 | 0.474 | 1.09 | 1.23 |
| Si5–Ni1 | 2.313 | 1 | 0.481 | 1.09 | 1.23 |
| Si8–Ni3 | 2.313 | 1 | 0.473 | 1.09 | 1.23 |
| Si17–Ni13 | 2.313 | 1 | 0.481 | 1.09 | 1.23 |
| Si19–Ni21 | 2.313 | 1 | 0.472 | 1.09 | 1.23 |
| Si6–Ni2 | 2.314 | 1 | 0.481 | 1.09 | 1.23 |
| Si8–Ni3 | 2.314 | 1 | 0.473 | 1.09 | 1.23 |
| Si4–Ni3 | 2.316 | 1 | 0.470 | 1.09 | 1.23 |
| Si16–Ni15 | 2.316 | 1 | 0.469 | 1.09 | 1.23 |
| Si19–Ni19 | 2.316 | 1 | 0.464 | 1.07 | 1.25 |
| Si21–Ni20 | 2.316 | 1 | 0.477 | 1.09 | 1.23 |
| Si21–Ni23 | 2.316 | 2 | 0.489 | 1.09 | 1.23 |
| Si3–Ni9 | 2.317 | 1 | 0.469 | 1.09 | 1.23 |
| Si9–Ni11 | 2.317 | 2 | 0.487 | 1.09 | 1.23 |
| Si14–Ni21 | 2.317 | 1 | 0.471 | 1.11 | 1.20 |
| Si18–Ni14 | 2.317 | 1 | 0.479 | 1.09 | 1.23 |
| Si10–Ni12 | 2.320 | 1 | 0.485 | 1.09 | 1.23 |
| Si14–Ni21 | 2.321 | 1 | 0.475 | 1.11 | 1.21 |
| Si10–Ni12 | 2.322 | 1 | 0.484 | 1.09 | 1.23 |
| Si19–Ni21 | 2.322 | 1 | 0.482 | 1.11 | 1.21 |
| Si21–Ni15 | 2.325 | 1 | 0.460 | 1.09 | 1.23 |
| Si15–Ni21 | 2.327 | 1 | 0.462 | 1.09 | 1.23 |
| Si10–Ni9 | 2.328 | 1 | 0.459 | 1.09 | 1.23 |
| Si9–Ni3 | 2.335 | 1 | 0.454 | 1.12 | 1.21 |
| Si3–Ni2 | 2.341 | 1 | 0.461 | 1.10 | 1.24 |
| Si15–Ni17 | 2.342 | 1 | 0.472 | 1.10 | 1.24 |
| Si16–Ni13 | 2.343 | 1 | 0.460 | 1.10 | 1.24 |
| Si24–Ni20 | 2.343 | 1 | 0.462 | 1.10 | 1.24 |
| Si4–Ni1 | 2.344 | 1 | 0.459 | 1.10 | 1.24 |
| Si11–Ni7 | 2.346 | 1 | 0.461 | 1.13 | 1.22 |
| Si15–Ni17 | 2.346 | 1 | 0.470 | 1.10 | 1.24 |
| Si19–Ni24 | 2.346 | 1 | 0.446 | 1.10 | 1.24 |
| Si24–Ni20 | 2.346 | 1 | 0.459 | 1.13 | 1.22 |
| Si3–Ni5 | 2.348 | 2 | 0.468 | 1.10 | 1.24 |
| Si11–Ni7 | 2.348 | 1 | 0.459 | 1.13 | 1.22 |
| Si4–Ni6 | 2.349 | 2 | 0.467 | 1.10 | 1.24 |
| Si16–Ni18 | 2.349 | 1 | 0.467 | 1.10 | 1.24 |
| Si12–Ni8 | 2.350 | 1 | 0.458 | 1.13 | 1.22 |
| Si16–Ni18 | 2.350 | 1 | 0.466 | 1.10 | 1.25 |
| Si12–Ni8 | 2.351 | 1 | 0.456 | 1.13 | 1.22 |
| Si15–Ni14 | 2.353 | 1 | 0.456 | 1.11 | 1.25 |
| Si23–Ni24 | 2.353 | 1 | 0.454 | 1.13 | 1.22 |
| Si23–Ni24 | 2.354 | 1 | 0.462 | 1.15 | 1.20 |
| Si23–Ni19 | 2.359 | 1 | 0.460 | 1.16 | 1.20 |
| Si23–Ni19 | 2.370 | 1 | 0.443 | 1.16 | 1.21 |
| Si1–Ni4 | 2.378 | 1 | 0.435 | 1.17 | 1.21 |
| Si2–Ni10 | 2.378 | 1 | 0.434 | 1.17 | 1.21 |
| Si13–Ni16 | 2.378 | 1 | 0.434 | 1.17 | 1.21 |
| Si7–Ni10 | 2.383 | 1 | 0.431 | 1.17 | 1.22 |
| Si1–Ni4 | 2.384 | 1 | 0.430 | 1.17 | 1.22 |
| Si13–Ni16 | 2.384 | 1 | 0.431 | 1.17 | 1.22 |
| Si20–Ni16 | 2.384 | 1 | 0.431 | 1.17 | 1.22 |
| Si7–Ni10 | 2.385 | 1 | 0.430 | 1.17 | 1.22 |
| Si8–Ni4 | 2.386 | 1 | 0.429 | 1.17 | 1.22 |
| Si22–Ni22 | 2.387 | 1 | 0.420 | 1.15 | 1.24 |
| Si2–Ni10 | 2.388 | 1 | 0.428 | 1.17 | 1.22 |
| Si20–Ni16 | 2.389 | 1 | 0.428 | 1.17 | 1.22 |
| Si8–Ni8 | 2.390 | 1 | 0.416 | 1.15 | 1.24 |
| Si8–Ni4 | 2.390 | 1 | 0.427 | 1.17 | 1.22 |
| Si14–Ni14 | 2.393 | 1 | 0.415 | 1.15 | 1.24 |
| Si14–Ni14 | 2.394 | 1 | 0.411 | 1.15 | 1.24 |
| Si20–Ni20 | 2.395 | 1 | 0.414 | 1.15 | 1.25 |
| Si8–Ni8 | 2.397 | 1 | 0.412 | 1.15 | 1.25 |
| Si7–Ni7 | 2.399 | 1 | 0.411 | 1.15 | 1.25 |
| Si22–Ni21 | 2.399 | 1 | 0.410 | 1.15 | 1.25 |
| Si7–Ni7 | 2.401 | 1 | 0.410 | 1.15 | 1.25 |
| Si20–Ni20 | 2.401 | 1 | 0.410 | 1.15 | 1.25 |
| Si15–Ni22 | 2.404 | 1 | 0.424 | 1.18 | 1.23 |
| Si14–Ni22 | 2.405 | 1 | 0.418 | 1.18 | 1.23 |
| Si14–Ni22 | 2.406 | 1 | 0.424 | 1.20 | 1.20 |
| Si2–Ni2 | 2.413 | 1 | 0.404 | 1.16 | 1.25 |
| Si13–Ni13 | 2.413 | 1 | 0.404 | 1.16 | 1.25 |
| Si3–Ni10 | 2.414 | 1 | 0.422 | 1.18 | 1.23 |
| Si4–Ni4 | 2.414 | 1 | 0.422 | 1.18 | 1.23 |
| Si16–Ni16 | 2.414 | 1 | 0.421 | 1.18 | 1.23 |
| Si15–Ni14 | 2.415 | 1 | 0.392 | 1.18 | 1.23 |
| Si1–Ni1 | 2.416 | 1 | 0.402 | 1.16 | 1.26 |
| Si4–Ni1 | 2.420 | 1 | 0.388 | 1.19 | 1.23 |
| Si13–Ni13 | 2.421 | 1 | 0.399 | 1.16 | 1.26 |
| Si16–Ni13 | 2.421 | 1 | 0.388 | 1.19 | 1.23 |
| Si1–Ni1 | 2.422 | 1 | 0.399 | 1.16 | 1.26 |
| Si2–Ni2 | 2.424 | 1 | 0.397 | 1.16 | 1.26 |
| Si3–Ni2 | 2.425 | 1 | 0.385 | 1.19 | 1.24 |
| Si9–Ni4 | 2.431 | 1 | 0.410 | 1.19 | 1.24 |
| Si21–Ni16 | 2.439 | 1 | 0.406 | 1.22 | 1.22 |
| Si10–Ni10 | 2.440 | 1 | 0.406 | 1.22 | 1.22 |
| Si21–Ni20 | 2.442 | 1 | 0.377 | 1.22 | 1.22 |
| Si10–Ni7 | 2.445 | 1 | 0.375 | 1.22 | 1.22 |
| Si9–Ni8 | 2.449 | 1 | 0.373 | 1.22 | 1.22 |
| Si17–Ni18 | 2.463 | 1 | 0.370 | 1.23 | 1.23 |
| Si5–Ni6 | 2.466 | 1 | 0.368 | 1.23 | 1.23 |
| Si6–Ni5 | 2.466 | 1 | 0.369 | 1.23 | 1.23 |
| Si11–Ni12 | 2.467 | 1 | 0.370 | 1.23 | 1.23 |
| Si12–Ni11 | 2.471 | 1 | 0.367 | 1.24 | 1.24 |
| Si18–Ni17 | 2.472 | 1 | 0.365 | 1.24 | 1.24 |
| Si24–Ni23 | 2.474 | 1 | 0.366 | 1.24 | 1.24 |
| Si20–Ni23 | 2.559 | 1 | 0.323 | 1.23 | 1.33 |
| Si8–Ni11 | 2.566 | 1 | 0.319 | 1.23 | 1.33 |
| Si7–Ni12 | 2.575 | 1 | 0.315 | 1.24 | 1.34 |
| Si14–Ni17 | 2.610 | 1 | 0.301 | 1.28 | 1.33 |
| Si2–Ni5 | 2.643 | 1 | 0.287 | 1.30 | 1.35 |
| Si1–Ni6 | 2.658 | 1 | 0.281 | 1.30 | 1.36 |
| Si13–Ni18 | 2.658 | 1 | 0.281 | 1.30 | 1.36 |
| Si4–Si5 | 2.564 | 1 | 0.387 | 1.26 | 1.31 |
| Si16–Si17 | 2.569 | 1 | 0.385 | 1.26 | 1.31 |
| Si3–Si6 | 2.570 | 1 | 0.385 | 1.26 | 1.31 |
| Si21–Si24 | 2.571 | 1 | 0.384 | 1.29 | 1.29 |
| Si4–Si5 | 2.572 | 1 | 0.384 | 1.26 | 1.31 |
| Si10–Si11 | 2.573 | 1 | 0.383 | 1.29 | 1.29 |
| Si15–Si18 | 2.575 | 1 | 0.383 | 1.26 | 1.31 |
| Si16–Si17 | 2.575 | 1 | 0.382 | 1.26 | 1.31 |
| Si21–Si24 | 2.576 | 1 | 0.382 | 1.29 | 1.29 |
| Si3–Si6 | 2.577 | 1 | 0.382 | 1.26 | 1.31 |
| Si10–Si11 | 2.578 | 1 | 0.381 | 1.29 | 1.29 |
| Si12–Si9 | 2.581 | 1 | 0.379 | 1.29 | 1.29 |
| Si12–Si9 | 2.588 | 1 | 0.376 | 1.29 | 1.29 |
| Si15–Si18 | 2.593 | 1 | 0.374 | 1.27 | 1.32 |
| Ni19–Ni24 | 2.350 | 1 | 0.423 | 1.18 | 1.18 |
| Ni21–Ni22 | 2.369 | 1 | 0.406 | 1.18 | 1.18 |
| Ni15–Ni16 | 2.370 | 1 | 0.406 | 1.19 | 1.19 |
| Ni3–Ni4 | 2.371 | 1 | 0.405 | 1.19 | 1.19 |
| Ni10–Ni9 | 2.371 | 1 | 0.405 | 1.19 | 1.19 |
| Ni10–Ni9 | 2.372 | 1 | 0.404 | 1.19 | 1.19 |
| Ni3–Ni4 | 2.373 | 1 | 0.404 | 1.19 | 1.19 |
| Ni15–Ni16 | 2.374 | 1 | 0.403 | 1.19 | 1.19 |
| Ni21–Ni22 | 2.375 | 1 | 0.410 | 1.19 | 1.19 |
| Ni19–Ni24 | 2.393 | 1 | 0.404 | 1.20 | 1.20 |
| Ni1–Ni4 | 2.481 | 1 | 0.339 | 1.24 | 1.24 |
| Ni10–Ni2 | 2.481 | 1 | 0.339 | 1.24 | 1.24 |
| Ni13–Ni16 | 2.481 | 1 | 0.339 | 1.24 | 1.24 |
| Ni16–Ni20 | 2.482 | 1 | 0.340 | 1.24 | 1.24 |
| Ni4–Ni8 | 2.485 | 1 | 0.339 | 1.24 | 1.24 |
| Ni10–Ni7 | 2.485 | 1 | 0.339 | 1.24 | 1.24 |
| Ni14–Ni22 | 2.494 | 1 | 0.332 | 1.25 | 1.25 |
| Ni20–Ni23 | 2.496 | 1 | 0.334 | 1.25 | 1.25 |
| Ni12–Ni7 | 2.498 | 1 | 0.333 | 1.25 | 1.25 |
| Ni20–Ni23 | 2.499 | 1 | 0.333 | 1.25 | 1.25 |
| Ni11–Ni8 | 2.501 | 1 | 0.332 | 1.25 | 1.25 |
| Ni12–Ni7 | 2.501 | 1 | 0.332 | 1.25 | 1.25 |
| Ni11–Ni8 | 2.503 | 1 | 0.332 | 1.25 | 1.25 |
| Ni14–Ni17 | 2.518 | 1 | 0.326 | 1.26 | 1.26 |
| Ni2–Ni5 | 2.522 | 1 | 0.323 | 1.26 | 1.26 |
| Ni2–Ni5 | 2.524 | 1 | 0.322 | 1.26 | 1.26 |
| Ni1–Ni6 | 2.525 | 1 | 0.322 | 1.26 | 1.26 |
| Ni13–Ni18 | 2.525 | 1 | 0.321 | 1.26 | 1.26 |
| Ni1–Ni6 | 2.526 | 1 | 0.321 | 1.26 | 1.26 |
| Ni13–Ni18 | 2.527 | 1 | 0.321 | 1.26 | 1.26 |
| Ni14–Ni17 | 2.532 | 1 | 0.320 | 1.27 | 1.27 |
| Ni3–Ni8 | 2.611 | 1 | 0.294 | 1.33 | 1.28 |
| Ni7–Ni9 | 2.612 | 1 | 0.293 | 1.28 | 1.33 |
| Ni15–Ni20 | 2.618 | 1 | 0.292 | 1.34 | 1.28 |
| Ni1–Ni3 | 2.635 | 1 | 0.287 | 1.29 | 1.34 |
| Ni13–Ni15 | 2.637 | 1 | 0.286 | 1.29 | 1.34 |
| Ni2–Ni9 | 2.648 | 1 | 0.283 | 1.30 | 1.35 |
| Ni14–Ni21 | 2.652 | 1 | 0.283 | 1.30 | 1.35 |
| Ni21–Ni24 | 2.798 | 1 | 0.236 | 1.40 | 1.40 |
| In2–Si6 | 2.707 | 1 | 0.334 | 1.38 | 1.33 |
| In10–Si18 | 2.709 | 1 | 0.332 | 1.38 | 1.33 |
| In9–Si17 | 2.711 | 1 | 0.332 | 1.38 | 1.33 |
| In1–Si5 | 2.718 | 1 | 0.329 | 1.39 | 1.33 |
| In16–Si24 | 2.774 | 1 | 0.298 | 1.39 | 1.39 |
| In6–Si11 | 2.785 | 1 | 0.295 | 1.39 | 1.39 |
| In3–Si23 | 2.820 | 1 | 0.285 | 1.44 | 1.38 |
| In8–Si12 | 2.853 | 1 | 0.264 | 1.43 | 1.43 |
| In9–Si18 | 2.885 | 1 | 0.248 | 1.44 | 1.44 |
| In9–Si18 | 2.892 | 1 | 0.247 | 1.45 | 1.45 |
| In2–Si5 | 2.896 | 1 | 0.245 | 1.45 | 1.45 |
| In1–Si6 | 2.897 | 1 | 0.244 | 1.45 | 1.45 |
| In2–Si5 | 2.898 | 1 | 0.244 | 1.45 | 1.45 |
| In10–Si17 | 2.898 | 1 | 0.244 | 1.45 | 1.45 |
| In1–Si6 | 2.900 | 1 | 0.243 | 1.45 | 1.45 |
| In10–Si17 | 2.900 | 1 | 0.244 | 1.45 | 1.45 |
| In13–Si24 | 2.914 | 2 | 0.233 | 1.46 | 1.46 |
| In7–Si11 | 2.953 | 2 | 0.221 | 1.48 | 1.48 |
| In5–Si12 | 2.978 | 1 | 0.217 | 1.46 | 1.52 |
| In5–Si12 | 2.982 | 1 | 0.215 | 1.46 | 1.52 |
| In15–Ni19 | 2.620 | 1 | 0.309 | 1.36 | 1.26 |
| In9–Ni14 | 2.622 | 1 | 0.310 | 1.34 | 1.28 |
| In2–Ni1 | 2.627 | 1 | 0.308 | 1.34 | 1.29 |
| In1–Ni2 | 2.628 | 1 | 0.307 | 1.34 | 1.29 |
| In15–Ni24 | 2.630 | 1 | 0.304 | 1.37 | 1.26 |
| In10–Ni13 | 2.632 | 1 | 0.305 | 1.34 | 1.29 |
| In5–Ni8 | 2.697 | 1 | 0.272 | 1.38 | 1.32 |
| In13–Ni20 | 2.701 | 1 | 0.273 | 1.38 | 1.32 |
| In7–Ni7 | 2.719 | 1 | 0.264 | 1.39 | 1.33 |
| In5–Ni11 | 2.732 | 1 | 0.254 | 1.39 | 1.34 |
| In5–Ni11 | 2.739 | 1 | 0.250 | 1.42 | 1.31 |
| In10–Ni18 | 2.754 | 1 | 0.251 | 1.43 | 1.32 |
| In10–Ni18 | 2.756 | 1 | 0.250 | 1.43 | 1.32 |
| In2–Ni6 | 2.757 | 1 | 0.250 | 1.43 | 1.32 |
| In2–Ni6 | 2.758 | 1 | 0.249 | 1.43 | 1.32 |
| In1–Ni5 | 2.760 | 2 | 0.248 | 1.44 | 1.32 |
| In9–Ni17 | 2.767 | 1 | 0.246 | 1.41 | 1.36 |
| In9–Ni17 | 2.770 | 1 | 0.245 | 1.44 | 1.33 |
| In1–Ni6 | 2.786 | 1 | 0.251 | 1.45 | 1.34 |
| In9–Ni18 | 2.786 | 1 | 0.251 | 1.45 | 1.34 |
| In10–Ni17 | 2.786 | 1 | 0.251 | 1.45 | 1.34 |
| In7–Ni12 | 2.797 | 1 | 0.228 | 1.43 | 1.37 |
| In2–Ni5 | 2.801 | 1 | 0.247 | 1.46 | 1.34 |
| In7–Ni12 | 2.801 | 1 | 0.227 | 1.43 | 1.37 |
| In13–Ni23 | 2.834 | 1 | 0.218 | 1.45 | 1.39 |
| In13–Ni23 | 2.839 | 1 | 0.216 | 1.45 | 1.39 |
| In16–Ni23 | 3.012 | 1 | 0.184 | 1.57 | 1.45 |
| In6–Ni12 | 3.171 | 1 | 0.156 | 1.65 | 1.52 |
| In8–Ni11 | 3.337 | 1 | 0.135 | 1.70 | 1.64 |
| In12–In6 | 2.950 | 1 | 0.247 | 1.48 | 1.48 |
| In10–In9 | 2.960 | 1 | 0.229 | 1.48 | 1.48 |
| In10–In9 | 2.962 | 1 | 0.228 | 1.48 | 1.48 |
| In1–In2 | 2.965 | 1 | 0.227 | 1.48 | 1.48 |
| In1–In2 | 2.966 | 1 | 0.226 | 1.48 | 1.48 |
| In13–In16 | 2.982 | 1 | 0.222 | 1.49 | 1.49 |
| In13–In16 | 2.986 | 1 | 0.221 | 1.49 | 1.49 |
| In14–In15 | 2.990 | 1 | 0.222 | 1.47 | 1.52 |
| In12–In16 | 3.002 | 1 | 0.217 | 1.50 | 1.50 |
| In12–In16 | 3.014 | 1 | 0.212 | 1.51 | 1.51 |
| In4–In5 | 3.032 | 1 | 0.208 | 1.49 | 1.55 |
| In5–In8 | 3.058 | 1 | 0.196 | 1.53 | 1.53 |
| In12–In6 | 3.071 | 1 | 0.201 | 1.50 | 1.57 |
| In6–In7 | 3.086 | 1 | 0.189 | 1.54 | 1.54 |
| In11–In4 | 3.092 | 1 | 0.194 | 1.55 | 1.55 |
| In6–In7 | 3.098 | 1 | 0.185 | 1.55 | 1.55 |
| In14–In4 | 3.099 | 1 | 0.182 | 1.55 | 1.55 |
| In12–In13 | 3.115 | 1 | 0.186 | 1.53 | 1.59 |
| In4–In8 | 3.124 | 1 | 0.183 | 1.56 | 1.56 |
| In11–In14 | 3.124 | 1 | 0.183 | 1.56 | 1.56 |
| In14–In3 | 3.167 | 1 | 0.170 | 1.58 | 1.58 |
| In11–In4 | 3.171 | 1 | 0.170 | 1.59 | 1.59 |
| In15–In3 | 3.191 | 1 | 0.160 | 1.60 | 1.60 |
| In11–In14 | 3.201 | 1 | 0.160 | 1.60 | 1.60 |
| In15–In3 | 3.201 | 1 | 0.157 | 1.60 | 1.60 |
| In11–In3 | 3.216 | 1 | 0.159 | 1.58 | 1.64 |
| In5–In8 | 3.223 | 1 | 0.156 | 1.61 | 1.61 |
| In4–In8 | 3.238 | 1 | 0.155 | 1.62 | 1.62 |
| In5–In8 | 3.250 | 1 | 0.145 | 1.66 | 1.59 |
| In6–In7 | 3.253 | 1 | 0.151 | 1.63 | 1.63 |
| In14–In3 | 3.262 | 1 | 0.146 | 1.63 | 1.63 |
| In6–In7 | 3.273 | 1 | 0.147 | 1.64 | 1.64 |
| In1–In2 | 3.288 | 1 | 0.152 | 1.64 | 1.64 |
| In10–In9 | 3.291 | 1 | 0.151 | 1.65 | 1.65 |
| In1–In2 | 3.296 | 1 | 0.150 | 1.65 | 1.65 |
| In10–In9 | 3.298 | 1 | 0.151 | 1.65 | 1.65 |
| In13–In16 | 3.313 | 1 | 0.141 | 1.66 | 1.66 |
| In13–In16 | 3.326 | 1 | 0.139 | 1.66 | 1.66 |
| In15–In3 | 3.379 | 1 | 0.123 | 1.69 | 1.69 |
| In12–In7 | 3.381 | 1 | 0.123 | 1.69 | 1.69 |
| In15–In3 | 3.397 | 1 | 0.120 | 1.70 | 1.70 |
| In5–In8 | 3.414 | 1 | 0.121 | 1.71 | 1.71 |
| In12–In7 | 3.418 | 1 | 0.117 | 1.71 | 1.71 |
| In11–In8 | 3.460 | 1 | 0.110 | 1.70 | 1.76 |
| In11–In14 | 3.559 | 1 | 0.097 | 1.78 | 1.78 |
| In11–In4 | 3.624 | 1 | 0.088 | 1.81 | 1.81 |
| In11–In14 | 3.634 | 1 | 0.088 | 1.82 | 1.82 |
| In14–In3 | 3.648 | 1 | 0.091 | 1.82 | 1.82 |
| In11–In4 | 3.699 | 1 | 0.081 | 1.85 | 1.85 |
| In14–In3 | 3.739 | 1 | 0.082 | 1.87 | 1.87 |
| In3–In3 | 3.748 | 1 | 0.074 | 1.87 | 1.87 |

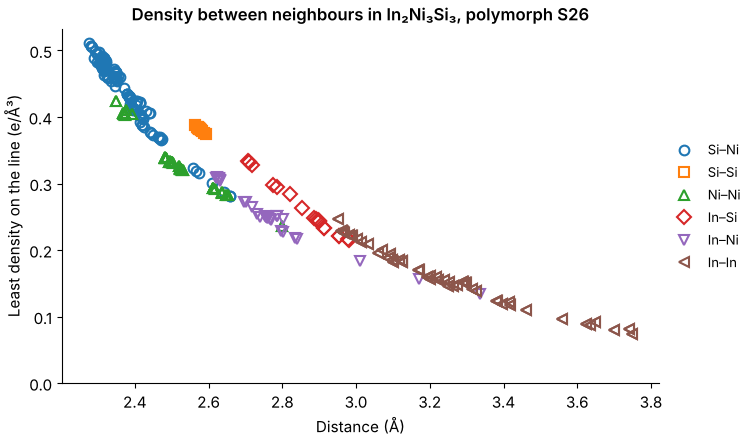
The least electron density on the straight line between each pair of neighbours, against their distance.

This is the density in e/Å³ along the densest contact of each pair of elements, against the share of the way from the first atom to the second.

| Share | Si–Ni, 2.28 Å | Si–Si, 2.56 Å | Ni–Ni, 2.35 Å | In–Si, 2.71 Å | In–Ni, 2.62 Å | In–In, 2.95 Å |
| --- | --- | --- | --- | --- | --- | --- |
| 0.15 | 12 | 7.2 | 24.2 | 20 | 21.1 | 16.9 |
| 0.20 | 3.21 | 1.72 | 9.96 | 9.39 | 10.5 | 6.73 |
| 0.25 | 1.1 | 0.664 | 3.85 | 3.65 | 4.24 | 2.4 |
| 0.30 | 0.643 | 0.479 | 1.64 | 1.48 | 1.73 | 0.975 |
| 0.35 | 0.553 | 0.434 | 0.853 | 0.728 | 0.813 | 0.501 |
| 0.40 | 0.527 | 0.408 | 0.559 | 0.458 | 0.475 | 0.329 |
| 0.45 | 0.513 | 0.392 | 0.451 | 0.362 | 0.349 | 0.264 |
| 0.50 | 0.515 | 0.387 | 0.423 | 0.334 | 0.311 | 0.247 |
| 0.55 | 0.556 | 0.396 | 0.451 | 0.341 | 0.322 | 0.265 |
| 0.60 | 0.689 | 0.416 | 0.559 | 0.366 | 0.387 | 0.331 |
| 0.65 | 1.05 | 0.446 | 0.853 | 0.403 | 0.565 | 0.502 |
| 0.70 | 1.99 | 0.492 | 1.64 | 0.451 | 1.04 | 0.975 |
| 0.75 | 4.56 | 0.674 | 3.85 | 0.578 | 2.41 | 2.4 |
| 0.80 | 11.4 | 1.72 | 9.96 | 1.31 | 6.6 | 6.73 |
| 0.85 | 26.2 | 7.2 | 24.2 | 5.6 | 18.6 | 16.9 |

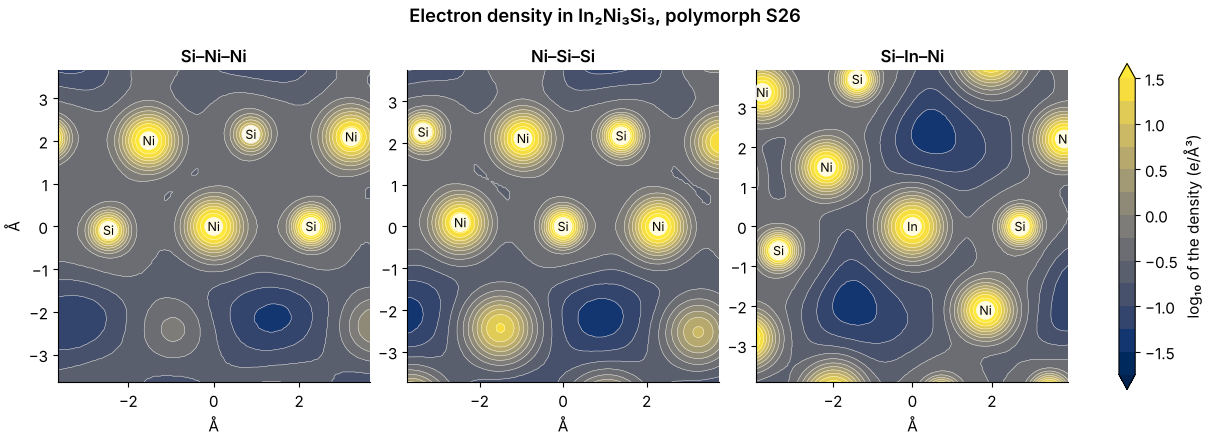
The density of all electrons in planes through Si–Ni–Ni, Ni–Si–Si and Si–In–Ni, with contours a quarter of a decade apart. Atoms within 0.35 Å of a plane are labelled.

The electron localisation function, ELF, is near 1 where electrons pair, 0.5 in a uniform gas, and near 0 between closed shells. It was found from the smooth valence orbitals on a grid of 24×28×336 points, so it is only qualitative near a nucleus, and means nothing inside the cores. These are its values along the same lines.

| Share | Si–Ni | Si–Si | Ni–Ni | In–Si | In–Ni | In–In |
| --- | --- | --- | --- | --- | --- | --- |
| 0.25 | 0.58 | 0.53 | 0.34 | 0.17 | 0.15 | 0.22 |
| 0.30 | 0.69 | 0.65 | 0.23 | 0.25 | 0.23 | 0.28 |
| 0.35 | 0.74 | 0.70 | 0.17 | 0.26 | 0.24 | 0.26 |
| 0.40 | 0.73 | 0.71 | 0.18 | 0.26 | 0.21 | 0.30 |
| 0.45 | 0.66 | 0.71 | 0.25 | 0.37 | 0.22 | 0.41 |
| 0.50 | 0.51 | 0.71 | 0.29 | 0.55 | 0.27 | 0.47 |
| 0.55 | 0.33 | 0.71 | 0.25 | 0.69 | 0.26 | 0.42 |
| 0.60 | 0.22 | 0.72 | 0.18 | 0.76 | 0.21 | 0.30 |
| 0.65 | 0.21 | 0.71 | 0.17 | 0.78 | 0.18 | 0.26 |
| 0.70 | 0.27 | 0.66 | 0.23 | 0.76 | 0.22 | 0.27 |
| 0.75 | 0.38 | 0.54 | 0.34 | 0.66 | 0.31 | 0.22 |

| Pair | Mean ELF where the density is least |
| --- | --- |
| Si–Ni | 0.56 |
| Si–Si | 0.70 |
| Ni–Ni | 0.26 |
| In–Si | 0.46 |
| In–Ni | 0.27 |
| In–In | 0.32 |

Only the outer shell of Si counts in this ELF, which raises it beside that element even where a bond is ionic. A high value there doesn't show covalent bonding.

Its maxima above 0.6 that lie over 0.45 Å from every nucleus mark bonding pairs, lone pairs, or the closed outer shell of an anion or a cation. One this close to a heavy atom can lie inside its core. In a void with almost no density the function is unreliable. Those over 0.5 Å beyond the nearest atom's covalent radius aren't listed. This is the highest beside each site.

| Nearest site | ELF | Fractional position | Distance (Å) | Next nearest | Its distance (Å) |
| --- | --- | --- | --- | --- | --- |
| Si23 | 0.84 | 0.000 0.750 0.592 | 0.88 | In3 | 1.95 |
| Si12 | 0.83 | 0.375 0.857 0.408 | 0.90 | In8 | 1.96 |
| Si11 | 0.82 | 0.792 0.679 0.065 | 0.95 | In6 | 1.86 |
| Si24 | 0.82 | 0.292 0.214 0.935 | 0.86 | In16 | 1.93 |
| Si22 | 0.82 | 0.833 0.286 0.628 | 0.84 | Ni24 | 1.61 |
| Si19 | 0.81 | 0.958 0.786 0.661 | 0.90 | Ni21 | 1.59 |
| Si16 | 0.80 | 0.750 0.464 0.839 | 0.89 | Ni15 | 1.64 |
| Si3 | 0.80 | 0.333 0.429 0.164 | 0.83 | Ni9 | 1.64 |
| Si9 | 0.79 | 0.875 0.607 0.354 | 0.87 | Ni3 | 1.65 |
| Si4 | 0.79 | 0.833 0.107 0.312 | 0.95 | Ni3 | 1.59 |
| Si18 | 0.79 | 0.750 0.036 0.744 | 0.95 | In10 | 1.78 |
| Si21 | 0.79 | 0.792 0.964 0.881 | 0.93 | Ni15 | 1.60 |
| Si6 | 0.79 | 0.833 0.679 0.217 | 1.00 | In2 | 1.73 |
| Si10 | 0.79 | 0.333 0.929 0.119 | 0.83 | Ni9 | 1.71 |
| Si17 | 0.79 | 0.250 0.250 0.786 | 0.99 | In9 | 1.73 |
| Si5 | 0.78 | 0.333 0.893 0.259 | 0.94 | In1 | 1.78 |
| Si15 | 0.78 | 0.042 0.750 0.714 | 0.89 | Ni17 | 1.48 |
| Si14 | 0.76 | 0.542 0.286 0.676 | 0.86 | Ni22 | 1.65 |
| Si7 | 0.74 | 0.667 0.536 0.134 | 0.86 | Ni10 | 1.54 |
| Si20 | 0.74 | 0.083 0.393 0.869 | 0.87 | Ni16 | 1.51 |
| Si1 | 0.74 | 0.500 0.714 0.324 | 0.87 | Ni4 | 1.54 |
| Si13 | 0.74 | 0.417 0.071 0.851 | 0.85 | Ni16 | 1.55 |
| Si2 | 0.74 | 0.667 0.857 0.149 | 0.84 | Ni10 | 1.56 |
| Si8 | 0.74 | 0.208 0.000 0.339 | 0.90 | Ni4 | 1.52 |

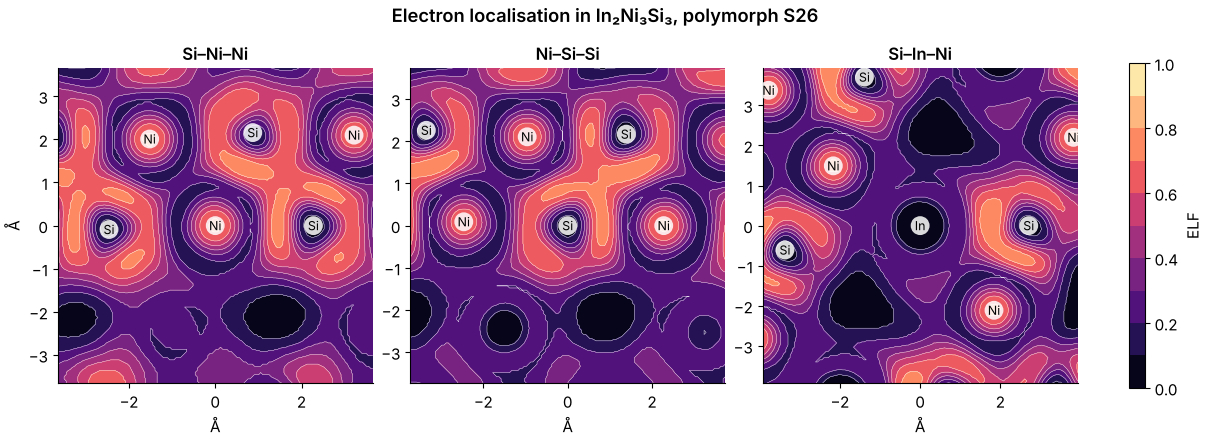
The electron localisation function of the valence electrons in planes through Si–Ni–Ni, Ni–Si–Si and Si–In–Ni. Atoms within 0.35 Å of a plane are labelled, and values inside their cores mean nothing. Any specks or ragged edges where the density is low are numerical noise.

VASP averages an electron's electrostatic energy in the smooth density over a small sphere round each nucleus. Between atoms of one element, a lower energy tends to bind the core electrons more tightly. It isn't a core level, which also feels exchange and correlation, and the true shape of the atom's own shells inside its sphere. So calculated core levels can split by more or less. These are VASP's values in eV, with the atoms in order of atomic number.

```
 average (electrostatic) potential at core
       1 -84.9161       2 -84.9187       3 -84.7942       4 -84.7854       5 -84.9340
       6 -84.9349       7 -84.8600       8 -84.8498       9 -84.6806      10 -84.6549
      11 -84.7063      12 -84.7054      13 -84.9195      14 -84.9342      15 -84.8578
      16 -84.7954      17 -84.9400      18 -84.9338      19 -84.5189      20 -84.8616
      21 -84.6517      22 -84.4377      23 -84.5448      24 -84.6735      25 -85.9926
      26 -85.9915      27 -85.8808      28 -85.6408      29 -85.6407      30 -85.6345
      31 -85.8279      32 -85.8322      33 -85.8819      34 -85.6512      35 -85.5231
      36 -85.4744      37 -85.9918      38 -86.0174      39 -85.8867      40 -85.6554
      41 -85.6599      42 -85.6396      43 -85.6960      44 -85.8519      45 -85.8838
      46 -85.7676      47 -85.4793      48 -85.6656      49 -76.4365      50 -76.4391
      51 -76.0798      52 -76.1589      53 -76.1408      54 -76.1136      55 -76.1201
      56 -76.0507      57 -76.4350      58 -76.4514      59 -76.1174      60 -76.1581
      61 -76.1450      62 -76.1715      63 -76.1676      64 -76.0739
```

| Site | Energy at the core (eV) | Below the element's mean (eV) | Madelung potential of the Bader charges (V) | Of the nominal charges (V) |
| --- | --- | --- | --- | --- |
| In1 | -76.436 | +0.23 | -2.86 | -181.80 |
| In2 | -76.439 | +0.24 | -2.89 | -169.52 |
| In3 | -76.080 | -0.12 | +3.79 | +364.09 |
| In4 | -76.159 | -0.04 | +4.71 | +440.32 |
| In5 | -76.141 | -0.06 | -0.88 | +275.37 |
| In6 | -76.114 | -0.09 | +3.81 | +2.87 |
| In7 | -76.120 | -0.08 | +0.34 | -35.44 |
| In8 | -76.051 | -0.15 | +3.06 | +355.79 |
| In9 | -76.435 | +0.23 | -2.14 | -174.35 |
| In10 | -76.451 | +0.25 | -2.25 | -186.15 |
| In11 | -76.117 | -0.09 | +5.03 | +461.97 |
| In12 | -76.158 | -0.05 | +4.78 | +37.22 |
| In13 | -76.145 | -0.06 | +0.26 | -35.40 |
| In14 | -76.171 | -0.03 | +4.70 | +440.94 |
| In15 | -76.168 | -0.04 | -0.64 | +274.06 |
| In16 | -76.074 | -0.13 | +3.50 | +0.50 |
| Si1 | -84.916 | +0.13 | -8.90 | -58.24 |
| Si2 | -84.919 | +0.13 | -8.28 | -197.76 |
| Si3 | -84.794 | +0.01 | -7.78 | -192.10 |
| Si4 | -84.785 | 0.00 | -8.17 | -92.59 |
| Si5 | -84.934 | +0.15 | -3.13 | -105.55 |
| Si6 | -84.935 | +0.15 | -2.86 | -169.50 |
| Si7 | -84.860 | +0.08 | -8.39 | -174.99 |
| Si8 | -84.850 | +0.07 | -9.18 | +12.08 |
| Si9 | -84.681 | -0.10 | -8.83 | +95.00 |
| Si10 | -84.655 | -0.13 | -7.75 | -131.54 |
| Si11 | -84.706 | -0.08 | -2.02 | -73.74 |
| Si12 | -84.705 | -0.08 | -3.20 | +190.51 |
| Si13 | -84.919 | +0.14 | -8.11 | -199.96 |
| Si14 | -84.934 | +0.15 | -7.80 | -65.09 |
| Si15 | -84.858 | +0.07 | -7.31 | -98.31 |
| Si16 | -84.795 | +0.01 | -7.43 | -194.90 |
| Si17 | -84.940 | +0.16 | -2.38 | -173.08 |
| Si18 | -84.934 | +0.15 | -2.21 | -111.09 |
| Si19 | -84.519 | -0.26 | -8.85 | +1.45 |
| Si20 | -84.862 | +0.08 | -8.39 | -176.29 |
| Si21 | -84.652 | -0.13 | -7.96 | -132.47 |
| Si22 | -84.438 | -0.35 | -8.31 | +88.59 |
| Si23 | -84.545 | -0.24 | -3.52 | +198.90 |
| Si24 | -84.674 | -0.11 | -2.07 | -74.12 |
| Ni1 | -85.993 | +0.24 | +1.97 | -152.81 |
| Ni2 | -85.992 | +0.23 | +2.39 | -245.43 |
| Ni3 | -85.881 | +0.12 | +1.91 | -88.30 |
| Ni4 | -85.641 | -0.12 | -0.63 | -87.71 |
| Ni5 | -85.641 | -0.12 | +3.06 | -224.36 |
| Ni6 | -85.635 | -0.12 | +2.75 | -157.45 |
| Ni7 | -85.828 | +0.07 | +2.37 | -180.12 |
| Ni8 | -85.832 | +0.08 | +1.45 | +52.12 |
| Ni9 | -85.882 | +0.12 | +2.66 | -251.29 |
| Ni10 | -85.651 | -0.11 | +0.06 | -250.18 |
| Ni11 | -85.523 | -0.23 | +2.61 | +116.54 |
| Ni12 | -85.474 | -0.28 | +3.38 | -139.22 |
| Ni13 | -85.992 | +0.23 | +2.72 | -248.51 |
| Ni14 | -86.017 | +0.26 | +3.12 | -158.83 |
| Ni15 | -85.887 | +0.13 | +2.78 | -253.21 |
| Ni16 | -85.655 | -0.10 | +0.15 | -251.99 |
| Ni17 | -85.660 | -0.10 | +3.85 | -163.22 |
| Ni18 | -85.640 | -0.12 | +3.48 | -227.44 |
| Ni19 | -85.696 | -0.06 | +2.74 | +75.03 |
| Ni20 | -85.852 | +0.09 | +2.29 | -180.70 |
| Ni21 | -85.884 | +0.13 | +2.63 | -91.75 |
| Ni22 | -85.768 | +0.01 | +1.50 | -92.87 |
| Ni23 | -85.479 | -0.28 | +3.22 | -140.05 |
| Ni24 | -85.666 | -0.09 | +2.45 | +73.79 |

The Madelung potentials are Ewald sums over point charges at the other nuclei. A higher one binds electrons more tightly, but it leaves out the atom's own charge and the shapes of its neighbours, so it need not follow small shifts. Their energy, E = ½ Σ qV, is -0.80 eV per atom with the Bader charges and 50.11 with the nominal ones.

## Vibrations at the zone centre, in DFT: polymorph S26 of In2Ni3Si3

### The relaxed cell

Frequencies are curvatures of the energy at its minimum, and a low one moves a lot with a small error in the structure. So the cell and the atoms were relaxed again with the settings that give the forces: r²SCAN+rVV10 in our DFT code, with projector-augmented waves up to 500 eV and a mesh of 9×8×1 k-points through Γ. All the runs here are without spin polarisation or spin–orbit coupling, so what follows holds for the unpolarised crystal only. Our DFT code's steps follow, between which the energy can also shift slightly as the basis follows the cell. The aim was forces under 0.004 eV/Å and stresses under 0.01 GPa.

| Step | Energy above the lowest (meV/atom) | Largest force component (eV/Å) | Pressure (GPa) |
| --- | --- | --- | --- |
| 1 | 2.354 | 0.1116 | -0.051 |
| 2 | 1.837 | 0.0631 | 0.007 |
| 3 | 1.780 | 0.0321 | -0.060 |
| 4 | 1.402 | 0.0530 | -0.064 |
| 5 | 0.968 | 0.0778 | 0.011 |
| 6 | 0.366 | 0.1317 | 0.131 |
| 7 | 0.077 | 0.0351 | 0.034 |
| 8 | 0.007 | 0.0211 | 0.005 |
| 9 | 0.000 | 0.0053 | -0.002 |
| 10 | 0.000 | 0.0011 | 0.000 |

The volume went from 15.291 to 15.249 Å³ per atom. The total energy at rest is -3833.8696 eV per atom, which compares only with runs of the same build and settings. The space group is P1 and the point group 1. The primitive cell that it returned, averaged over that symmetry, has these vectors, as rows in Å. They fix the Cartesian axes x, y and z of every tensor below:

```
 3.7629   0.0012  -0.0703
-0.0062   4.7273  -0.1048
-1.7885  -3.3316  54.9705
```

| Atom | Fractional coordinates in the primitive cell |
| --- | --- |
| Si1 | 0.53817 0.76069 0.32060 |
| Si2 | 0.91482 1.03329 0.15579 |
| Si3 | 0.43271 0.52140 0.17975 |
| Si4 | 1.02009 0.27293 0.29665 |
| Si5 | 0.50472 0.96814 0.27589 |
| Si6 | 0.94817 0.82660 0.20055 |
| Si7 | 0.89442 0.48318 0.12839 |
| Si8 | 0.55861 0.31166 0.34805 |
| Si9 | 1.07612 0.80301 0.37168 |
| Si10 | 0.37663 0.99021 0.10453 |
| Si11 | 0.86062 0.68958 0.08294 |
| Si12 | 0.59219 1.10352 0.39335 |
| Si13 | 0.18429 0.87062 0.84619 |
| Si14 | 0.55558 0.15563 0.68259 |
| Si15 | 0.07864 0.63297 0.70509 |
| Si16 | 0.66654 0.38258 0.82230 |
| Si17 | 0.15109 0.07744 0.80145 |
| Si18 | 0.59214 -0.06144 0.72626 |
| Si19 | 0.53295 0.61265 0.65591 |
| Si20 | 0.20480 0.42225 0.87371 |
| Si21 | 0.72257 0.91188 0.89742 |
| Si22 | -0.17898 0.07961 0.63210 |
| Si23 | -0.20118 0.55531 0.60596 |
| Si24 | 0.23849 0.21269 0.91885 |
| Ni1 | 1.01732 0.77649 0.29274 |
| Ni2 | 0.43554 1.01818 0.18367 |
| Ni3 | 1.04829 0.53663 0.33413 |
| Ni4 | 1.04803 1.03657 0.33385 |
| Ni5 | 0.94716 0.34317 0.19906 |
| Ni6 | 0.50569 0.45147 0.27740 |
| Ni7 | 0.37447 0.49975 0.10141 |
| Ni8 | 1.07843 0.29344 0.37514 |
| Ni9 | 0.40469 0.25757 0.14220 |
| Ni10 | 0.40499 0.75778 0.14261 |
| Ni11 | 0.58901 0.61667 0.38900 |
| Ni12 | 0.86365 0.17734 0.08716 |
| Ni13 | 0.66379 0.88611 0.81840 |
| Ni14 | 0.07848 0.13106 0.70953 |
| Ni15 | 0.69448 0.64634 0.85978 |
| Ni16 | 0.69416 0.14640 0.85953 |
| Ni17 | 0.59238 0.45653 0.72453 |
| Ni18 | 0.15213 0.56127 0.80298 |
| Ni19 | 0.31054 -0.17848 0.62189 |
| Ni20 | 0.72491 0.40369 0.90075 |
| Ni21 | 0.04322 0.36992 0.66730 |
| Ni22 | 0.04133 -0.12842 0.66808 |
| Ni23 | 0.23559 0.72622 0.91485 |
| Ni24 | 0.31151 0.32710 0.62185 |
| In1 | 0.47084 0.16318 0.23089 |
| In2 | 0.98203 0.63134 0.24557 |
| In3 | 0.73153 0.59283 0.55475 |
| In4 | 0.16325 0.29844 0.47414 |
| In5 | 1.11522 0.45900 0.42271 |
| In6 | 0.82428 0.83532 0.03510 |
| In7 | 0.33796 0.32681 0.05288 |
| In8 | 0.63160 0.92505 0.44070 |
| In9 | 0.11712 0.27381 0.75660 |
| In10 | 0.62850 0.74080 0.77115 |
| In11 | 0.68615 0.75287 0.49757 |
| In12 | 0.80075 0.31638 0.00131 |
| In13 | 0.76154 0.55220 0.94948 |
| In14 | 0.21435 0.16079 0.52752 |
| In15 | 0.25168 0.04951 0.57958 |
| In16 | 0.27339 0.02402 0.96497 |

On the 9×8×1 k-mesh, r²SCAN+rVV10 gives this structure no gap. The levels are filled as a metal's, with a Gaussian smearing of 0.1 eV, and the frequencies can depend on both that width and the mesh. The response to an electric field wasn't calculated, as that is done here only for gaps above 0.3 eV.

### Displaced cells and force constants

Each atom that symmetry doesn't relate to an earlier one was moved by 0.015 Å, in as many directions as its site's symmetry needs, and in both senses unless symmetry turns one into the other. That takes 384 cells, where there would be 384 without symmetry. Our DFT code returned these energies in eV (at zero smearing) and forces along x, y and z in eV/Å, with the shifts in Å:

```
at rest; energy -245367.656198
Si1 0.00006 -0.00001 0.00021
Si2 0.00003 -0.00010 0.00008
Si3 -0.00013 0.00003 0.00000
Si4 0.00022 0.00011 -0.00008
Si5 -0.00009 0.00010 -0.00039
Si6 0.00014 -0.00021 -0.00006
Si7 -0.00010 0.00009 -0.00005
Si8 -0.00013 0.00006 0.00036
Si9 0.00014 -0.00037 -0.00021
Si10 -0.00002 -0.00009 -0.00006
Si11 0.00016 0.00004 0.00025
Si12 -0.00045 0.00036 -0.00026
Si13 -0.00002 0.00026 -0.00003
Si14 -0.00001 -0.00014 -0.00009
Si15 -0.00023 0.00008 -0.00006
Si16 0.00020 -0.00007 0.00009
Si17 -0.00003 0.00007 0.00013
Si18 0.00000 -0.00004 -0.00028
Si19 0.00002 -0.00032 -0.00017
Si20 -0.00002 -0.00021 0.00011
Si21 -0.00008 0.00016 0.00010
Si22 0.00013 -0.00024 -0.00016
Si23 0.00002 -0.00023 0.00040
Si24 -0.00005 -0.00001 -0.00003
Ni1 -0.00014 0.00009 0.00007
Ni2 0.00030 0.00001 -0.00005
Ni3 -0.00018 0.00000 0.00000
Ni4 0.00012 -0.00003 -0.00043
Ni5 -0.00011 -0.00001 0.00004
Ni6 0.00003 0.00009 0.00017
Ni7 0.00017 0.00000 -0.00024
Ni8 -0.00037 0.00021 -0.00029
Ni9 0.00003 0.00006 -0.00007
Ni10 -0.00042 -0.00006 -0.00003
Ni11 0.00037 -0.00004 0.00002
Ni12 0.00014 0.00000 -0.00003
Ni13 -0.00025 -0.00007 0.00002
Ni14 0.00018 -0.00024 0.00054
Ni15 -0.00008 -0.00003 -0.00002
Ni16 0.00045 -0.00001 -0.00014
Ni17 -0.00013 -0.00014 -0.00009
Ni18 0.00020 -0.00001 -0.00004
Ni19 -0.00004 0.00045 -0.00032
Ni20 -0.00012 0.00019 0.00034
Ni21 -0.00029 0.00010 0.00004
Ni22 -0.00005 0.00029 -0.00035
Ni23 -0.00010 -0.00005 0.00001
Ni24 0.00009 0.00001 -0.00016
In1 0.00008 0.00032 0.00004
In2 -0.00015 -0.00036 0.00006
In3 0.00017 -0.00041 -0.00029
In4 0.00001 0.00006 -0.00008
In5 0.00081 -0.00013 0.00033
In6 -0.00002 -0.00013 -0.00026
In7 -0.00006 -0.00013 0.00013
In8 -0.00043 -0.00005 0.00037
In9 0.00006 0.00039 -0.00012
In10 -0.00008 -0.00039 -0.00002
In11 0.00022 -0.00011 0.00027
In12 0.00007 0.00015 -0.00027
In13 0.00011 0.00018 0.00006
In14 -0.00010 0.00010 -0.00024
In15 -0.00017 0.00059 0.00110
In16 -0.00008 -0.00023 0.00012

Si1 moved by 0.01500 0.00000 -0.00028; energy -245367.654682
Si1 -0.20360 -0.00029 0.00327
Si2 -0.00002 -0.00010 0.00007
Si3 -0.00015 0.00004 0.00001
Si4 0.00483 0.00013 -0.00023
Si5 0.00324 0.00012 -0.00049
Si6 0.00050 -0.00020 -0.00008
Si7 -0.00009 0.00009 -0.00004
Si8 0.01954 0.00018 0.00015
Si9 0.00118 -0.00037 -0.00016
Si10 0.00000 -0.00009 -0.00006
Si11 0.00018 0.00005 0.00026
Si12 0.00067 0.00037 -0.00029
Si13 -0.00002 0.00025 -0.00003
Si14 -0.00002 -0.00013 -0.00009
Si15 -0.00025 0.00008 -0.00007
Si16 0.00021 -0.00008 0.00011
Si17 -0.00003 0.00008 0.00012
Si18 0.00002 -0.00002 -0.00028
Si19 0.00000 -0.00034 -0.00015
Si20 -0.00003 -0.00020 0.00011
Si21 -0.00007 0.00016 0.00011
Si22 0.00011 -0.00020 -0.00019
Si23 0.00003 -0.00025 0.00039
Si24 -0.00007 -0.00001 -0.00003
Ni1 0.03422 0.00018 -0.00195
Ni2 0.00034 0.00001 -0.00003
Ni3 0.08128 -0.00162 -0.00036
Ni4 0.05330 0.00163 -0.00053
Ni5 -0.00011 -0.00001 0.00005
Ni6 0.00187 0.00009 0.00010
Ni7 0.00017 0.00000 -0.00024
Ni8 0.00064 0.00018 -0.00029
Ni9 0.00003 0.00006 -0.00008
Ni10 -0.00035 -0.00006 -0.00004
Ni11 0.00098 -0.00003 -0.00004
Ni12 0.00015 -0.00001 -0.00003
Ni13 -0.00025 -0.00007 0.00000
Ni14 0.00020 -0.00024 0.00055
Ni15 -0.00008 -0.00003 -0.00002
Ni16 0.00045 -0.00001 -0.00014
Ni17 -0.00015 -0.00014 -0.00009
Ni18 0.00019 0.00001 -0.00004
Ni19 -0.00002 0.00044 -0.00033
Ni20 -0.00012 0.00018 0.00034
Ni21 -0.00028 0.00008 0.00007
Ni22 -0.00007 0.00032 -0.00038
Ni23 -0.00008 -0.00005 0.00001
Ni24 0.00008 0.00002 -0.00014
In1 0.00018 0.00031 0.00005
In2 0.00030 -0.00035 0.00003
In3 0.00018 -0.00041 -0.00030
In4 0.00011 0.00005 -0.00007
In5 0.00120 -0.00013 0.00032
In6 0.00001 -0.00013 -0.00026
In7 -0.00009 -0.00013 0.00013
In8 -0.00045 -0.00004 0.00038
In9 0.00007 0.00037 -0.00011
In10 -0.00008 -0.00039 -0.00002
In11 0.00014 -0.00012 0.00027
In12 0.00006 0.00015 -0.00027
In13 0.00012 0.00018 0.00006
In14 -0.00009 0.00010 -0.00024
In15 -0.00015 0.00059 0.00109
In16 -0.00008 -0.00023 0.00011

Si1 moved by -0.01500 0.00000 0.00028; energy -245367.654660
Si1 0.20369 0.00070 -0.00434
Si2 0.00008 -0.00010 0.00010
Si3 -0.00012 0.00003 0.00000
Si4 -0.00440 0.00007 -0.00008
Si5 -0.00343 0.00014 -0.00031
Si6 -0.00023 -0.00020 -0.00005
Si7 -0.00011 0.00009 -0.00006
Si8 -0.01979 0.00005 0.00083
Si9 -0.00090 -0.00036 -0.00017
Si10 -0.00003 -0.00008 -0.00005
Si11 0.00015 0.00003 0.00023
Si12 -0.00158 0.00037 -0.00027
Si13 -0.00002 0.00027 -0.00004
Si14 0.00000 -0.00014 -0.00009
Si15 -0.00021 0.00008 -0.00005
Si16 0.00019 -0.00007 0.00008
Si17 -0.00002 0.00006 0.00015
Si18 -0.00003 -0.00006 -0.00028
Si19 0.00005 -0.00029 -0.00018
Si20 -0.00002 -0.00023 0.00010
Si21 -0.00008 0.00016 0.00009
Si22 0.00014 -0.00028 -0.00014
Si23 0.00002 -0.00022 0.00042
Si24 -0.00002 -0.00001 -0.00002
Ni1 -0.03455 0.00018 -0.00056
Ni2 0.00026 0.00001 -0.00008
Ni3 -0.08160 -0.00204 0.00294
Ni4 -0.05304 0.00124 0.00126
Ni5 -0.00010 0.00000 0.00004
Ni6 -0.00180 0.00006 0.00012
Ni7 0.00016 0.00000 -0.00024
Ni8 -0.00138 0.00020 -0.00031
Ni9 0.00004 0.00006 -0.00007
Ni10 -0.00049 -0.00006 -0.00002
Ni11 -0.00025 -0.00002 0.00002
Ni12 0.00014 0.00001 -0.00003
Ni13 -0.00025 -0.00007 0.00003
Ni14 0.00015 -0.00024 0.00053
Ni15 -0.00008 -0.00004 -0.00002
Ni16 0.00045 0.00000 -0.00013
Ni17 -0.00012 -0.00013 -0.00009
Ni18 0.00020 -0.00002 -0.00003
Ni19 -0.00006 0.00047 -0.00031
Ni20 -0.00012 0.00020 0.00034
Ni21 -0.00030 0.00012 0.00001
Ni22 -0.00004 0.00026 -0.00034
Ni23 -0.00011 -0.00005 0.00001
Ni24 0.00010 0.00000 -0.00018
In1 -0.00002 0.00033 0.00006
In2 -0.00061 -0.00038 0.00004
In3 0.00017 -0.00041 -0.00027
In4 -0.00009 0.00006 -0.00008
In5 0.00041 -0.00012 0.00034
In6 -0.00004 -0.00012 -0.00025
In7 -0.00003 -0.00013 0.00013
In8 -0.00042 -0.00007 0.00038
In9 0.00005 0.00040 -0.00014
In10 -0.00008 -0.00039 -0.00002
In11 0.00031 -0.00009 0.00027
In12 0.00008 0.00014 -0.00027
In13 0.00010 0.00018 0.00007
In14 -0.00011 0.00011 -0.00025
In15 -0.00019 0.00060 0.00111
In16 -0.00008 -0.00023 0.00012

Si1 moved by -0.00002 0.01500 -0.00033; energy -245367.655506
Si1 0.00035 -0.08703 0.03098
Si2 0.00003 -0.00019 -0.00004
Si3 -0.00013 0.00011 0.00018
Si4 0.00019 0.01072 -0.00090
Si5 -0.00023 0.00357 -0.00768
Si6 0.00015 -0.00051 0.00046
Si7 -0.00010 0.00020 0.00006
Si8 -0.00028 0.01993 -0.00747
Si9 0.00013 -0.00204 -0.00043
Si10 -0.00001 -0.00008 0.00002
Si11 0.00016 0.00017 0.00032
Si12 -0.00043 0.00019 -0.00128
Si13 -0.00002 0.00027 -0.00005
Si14 0.00001 -0.00011 -0.00012
Si15 -0.00028 0.00009 -0.00009
Si16 0.00020 -0.00009 0.00008
Si17 -0.00003 0.00005 0.00014
Si18 -0.00001 -0.00005 -0.00023
Si19 0.00008 -0.00026 -0.00009
Si20 -0.00003 -0.00021 0.00009
Si21 -0.00006 0.00015 0.00010
Si22 0.00009 -0.00022 -0.00014
Si23 0.00002 -0.00031 0.00057
Si24 -0.00005 0.00000 -0.00003
Ni1 -0.00005 0.00254 0.00142
Ni2 0.00031 -0.00001 0.00054
Ni3 -0.00040 0.02867 -0.01671
Ni4 0.00045 0.02626 0.00855
Ni5 -0.00014 0.00006 -0.00110
Ni6 -0.00008 -0.00222 -0.00666
Ni7 0.00016 -0.00004 -0.00031
Ni8 -0.00035 0.00001 -0.00048
Ni9 0.00004 0.00004 0.00012
Ni10 -0.00042 -0.00019 -0.00019
Ni11 0.00032 0.00044 -0.00029
Ni12 0.00015 -0.00008 -0.00009
Ni13 -0.00024 -0.00006 0.00005
Ni14 0.00016 -0.00022 0.00057
Ni15 -0.00010 -0.00006 -0.00003
Ni16 0.00047 0.00005 -0.00013
Ni17 -0.00011 -0.00014 -0.00017
Ni18 0.00020 -0.00001 -0.00004
Ni19 -0.00004 0.00042 -0.00036
Ni20 -0.00013 0.00019 0.00028
Ni21 -0.00029 0.00006 0.00010
Ni22 -0.00004 0.00026 -0.00052
Ni23 -0.00009 -0.00008 0.00004
Ni24 0.00006 0.00006 -0.00019
In1 0.00007 0.00161 -0.00040
In2 -0.00015 -0.00164 -0.00011
In3 0.00016 -0.00035 -0.00054
In4 0.00003 0.00003 0.00035
In5 0.00081 -0.00016 0.00073
In6 -0.00001 -0.00006 -0.00019
In7 -0.00007 -0.00019 0.00017
In8 -0.00046 -0.00013 0.00038
In9 0.00007 0.00038 -0.00012
In10 -0.00009 -0.00038 -0.00004
In11 0.00024 0.00006 0.00045
In12 0.00007 0.00013 -0.00032
In13 0.00011 0.00019 0.00007
In14 -0.00013 -0.00008 -0.00050
In15 -0.00015 0.00058 0.00110
In16 -0.00008 -0.00024 0.00011

Si1 moved by 0.00002 -0.01500 0.00033; energy -245367.655572
Si1 -0.00028 0.08695 -0.03272
Si2 0.00003 0.00000 0.00021
Si3 -0.00013 -0.00005 -0.00018
Si4 0.00024 -0.01050 0.00048
Si5 0.00004 -0.00332 0.00675
Si6 0.00012 0.00010 -0.00059
Si7 -0.00010 -0.00002 -0.00017
Si8 0.00004 -0.01999 0.00921
Si9 0.00016 0.00136 0.00006
Si10 -0.00002 -0.00009 -0.00014
Si11 0.00017 -0.00009 0.00018
Si12 -0.00047 0.00046 0.00075
Si13 -0.00002 0.00024 -0.00001
Si14 -0.00003 -0.00016 -0.00007
Si15 -0.00018 0.00007 -0.00004
Si16 0.00020 -0.00005 0.00010
Si17 -0.00002 0.00009 0.00013
Si18 0.00000 -0.00002 -0.00034
Si19 -0.00003 -0.00037 -0.00024
Si20 -0.00002 -0.00022 0.00012
Si21 -0.00009 0.00017 0.00010
Si22 0.00016 -0.00027 -0.00019
Si23 0.00002 -0.00016 0.00023
Si24 -0.00004 -0.00002 -0.00002
Ni1 -0.00023 -0.00228 -0.00115
Ni2 0.00029 0.00002 -0.00065
Ni3 0.00005 -0.02910 0.01742
Ni4 -0.00020 -0.02562 -0.00870
Ni5 -0.00007 -0.00007 0.00119
Ni6 0.00015 0.00229 0.00691
Ni7 0.00018 0.00005 -0.00015
Ni8 -0.00039 0.00039 -0.00012
Ni9 0.00002 0.00008 -0.00026
Ni10 -0.00042 0.00006 0.00013
Ni11 0.00042 -0.00053 0.00036
Ni12 0.00014 0.00008 0.00004
Ni13 -0.00025 -0.00007 -0.00002
Ni14 0.00019 -0.00026 0.00052
Ni15 -0.00007 -0.00001 -0.00002
Ni16 0.00043 -0.00006 -0.00014
Ni17 -0.00015 -0.00013 0.00000
Ni18 0.00020 0.00000 -0.00003
Ni19 -0.00003 0.00049 -0.00028
Ni20 -0.00012 0.00019 0.00040
Ni21 -0.00028 0.00014 -0.00003
Ni22 -0.00007 0.00032 -0.00019
Ni23 -0.00010 -0.00003 -0.00002
Ni24 0.00011 -0.00003 -0.00013
In1 0.00009 -0.00095 0.00050
In2 -0.00015 0.00092 0.00022
In3 0.00018 -0.00047 -0.00003
In4 0.00000 0.00008 -0.00051
In5 0.00080 -0.00009 -0.00007
In6 -0.00002 -0.00019 -0.00032
In7 -0.00005 -0.00007 0.00009
In8 -0.00041 0.00002 0.00037
In9 0.00005 0.00039 -0.00013
In10 -0.00008 -0.00040 0.00000
In11 0.00020 -0.00029 0.00009
In12 0.00008 0.00016 -0.00022
In13 0.00010 0.00017 0.00005
In14 -0.00007 0.00029 0.00001
In15 -0.00018 0.00060 0.00111
In16 -0.00008 -0.00023 0.00013

Si1 moved by -0.00049 -0.00091 0.01496; energy -245367.655435
Si1 0.00883 0.03511 -0.09302
Si2 0.00004 -0.00013 0.00074
Si3 -0.00012 -0.00003 0.00057
Si4 -0.00013 -0.00351 -0.00710
Si5 0.00019 -0.00878 0.02283
Si6 0.00012 0.00010 -0.00056
Si7 -0.00011 0.00001 -0.00018
Si8 -0.00099 -0.00998 0.00752
Si9 0.00030 -0.00003 0.01070
Si10 -0.00002 -0.00003 -0.00006
Si11 0.00019 -0.00006 0.00037
Si12 -0.00047 0.00106 0.00150
Si13 -0.00001 0.00023 -0.00002
Si14 0.00000 -0.00017 -0.00006
Si15 -0.00023 0.00010 -0.00010
Si16 0.00020 -0.00008 0.00009
Si17 -0.00003 0.00009 0.00008
Si18 -0.00001 -0.00003 -0.00029
Si19 0.00002 -0.00031 -0.00019
Si20 -0.00003 -0.00022 0.00007
Si21 -0.00008 0.00016 0.00010
Si22 0.00007 -0.00005 -0.00008
Si23 0.00005 -0.00022 0.00029
Si24 -0.00004 0.00003 -0.00005
Ni1 -0.00135 -0.00431 0.02371
Ni2 0.00027 0.00006 -0.00128
Ni3 -0.00428 -0.01610 0.01455
Ni4 -0.00236 0.00644 0.01259
Ni5 -0.00013 -0.00008 -0.00071
Ni6 -0.00009 0.00011 -0.00098
Ni7 0.00017 -0.00008 -0.00020
Ni8 -0.00038 0.00134 0.00272
Ni9 0.00003 0.00009 -0.00041
Ni10 -0.00042 0.00008 -0.00018
Ni11 0.00035 0.00020 0.00072
Ni12 0.00014 0.00015 -0.00007
Ni13 -0.00026 -0.00009 -0.00003
Ni14 0.00024 -0.00022 0.00064
Ni15 -0.00007 -0.00002 -0.00001
Ni16 0.00043 0.00000 -0.00013
Ni17 -0.00013 -0.00017 -0.00005
Ni18 0.00021 -0.00001 -0.00003
Ni19 -0.00004 0.00046 -0.00037
Ni20 -0.00012 0.00019 0.00037
Ni21 -0.00031 0.00012 -0.00008
Ni22 0.00001 0.00019 -0.00048
Ni23 -0.00011 -0.00006 0.00004
Ni24 0.00000 -0.00004 -0.00010
In1 0.00011 -0.00101 0.00172
In2 -0.00014 0.00003 0.00321
In3 0.00017 -0.00046 -0.00008
In4 -0.00001 0.00026 -0.00057
In5 0.00081 -0.00031 0.00125
In6 -0.00001 -0.00010 -0.00027
In7 -0.00007 -0.00008 0.00037
In8 -0.00045 -0.00037 0.00019
In9 0.00007 0.00037 -0.00005
In10 -0.00008 -0.00040 0.00002
In11 0.00023 -0.00008 0.00009
In12 0.00007 0.00007 -0.00031
In13 0.00011 0.00013 0.00007
In14 -0.00009 0.00004 -0.00004
In15 -0.00018 0.00058 0.00085
In16 -0.00009 -0.00020 0.00014

Si1 moved by 0.00049 0.00091 -0.01496; energy -245367.655505
Si1 -0.00850 -0.03479 0.09621
Si2 0.00002 -0.00006 -0.00054
Si3 -0.00015 0.00010 -0.00054
Si4 0.00058 0.00382 0.00713
Si5 -0.00039 0.00952 -0.02459
Si6 0.00015 -0.00053 0.00047
Si7 -0.00010 0.00018 0.00007
Si8 0.00073 0.00951 -0.00662
Si9 -0.00002 -0.00063 -0.01097
Si10 -0.00001 -0.00015 -0.00006
Si11 0.00014 0.00013 0.00013
Si12 -0.00043 -0.00029 -0.00205
Si13 -0.00004 0.00028 -0.00005
Si14 -0.00002 -0.00009 -0.00012
Si15 -0.00023 0.00006 -0.00003
Si16 0.00020 -0.00007 0.00010
Si17 -0.00002 0.00005 0.00019
Si18 0.00001 -0.00005 -0.00028
Si19 0.00003 -0.00033 -0.00014
Si20 -0.00002 -0.00021 0.00015
Si21 -0.00007 0.00016 0.00010
Si22 0.00018 -0.00043 -0.00024
Si23 0.00000 -0.00024 0.00053
Si24 -0.00005 -0.00006 0.00000
Ni1 0.00133 0.00466 -0.02489
Ni2 0.00033 -0.00005 0.00113
Ni3 0.00362 0.01576 -0.01476
Ni4 0.00244 -0.00643 -0.01350
Ni5 -0.00009 0.00007 0.00077
Ni6 0.00015 -0.00032 0.00056
Ni7 0.00016 0.00008 -0.00026
Ni8 -0.00036 -0.00091 -0.00314
Ni9 0.00004 0.00002 0.00026
Ni10 -0.00042 -0.00021 0.00009
Ni11 0.00039 -0.00029 -0.00064
Ni12 0.00014 -0.00014 0.00001
Ni13 -0.00024 -0.00005 0.00006
Ni14 0.00011 -0.00026 0.00044
Ni15 -0.00010 -0.00004 -0.00004
Ni16 0.00047 -0.00001 -0.00015
Ni17 -0.00014 -0.00011 -0.00012
Ni18 0.00018 -0.00001 -0.00005
Ni19 -0.00003 0.00045 -0.00027
Ni20 -0.00012 0.00019 0.00032
Ni21 -0.00026 0.00008 0.00014
Ni22 -0.00012 0.00039 -0.00023
Ni23 -0.00008 -0.00005 -0.00002
Ni24 0.00017 0.00006 -0.00022
In1 0.00005 0.00169 -0.00166
In2 -0.00017 -0.00076 -0.00318
In3 0.00017 -0.00035 -0.00050
In4 0.00004 -0.00014 0.00042
In5 0.00081 0.00006 -0.00065
In6 -0.00002 -0.00016 -0.00024
In7 -0.00005 -0.00018 -0.00011
In8 -0.00041 0.00025 0.00056
In9 0.00005 0.00040 -0.00019
In10 -0.00009 -0.00039 -0.00006
In11 0.00021 -0.00015 0.00045
In12 0.00008 0.00023 -0.00024
In13 0.00011 0.00024 0.00005
In14 -0.00011 0.00017 -0.00044
In15 -0.00016 0.00059 0.00134
In16 -0.00007 -0.00027 0.00010

Si2 moved by 0.01500 0.00000 -0.00028; energy -245367.654673
Si1 0.00001 0.00000 0.00020
Si2 -0.20283 -0.00069 0.00448
Si3 0.00449 0.00005 -0.00001
Si4 0.00019 0.00010 -0.00008
Si5 0.00031 0.00009 -0.00040
Si6 0.00337 -0.00025 -0.00013
Si7 0.01955 0.00006 -0.00053
Si8 -0.00014 0.00005 0.00036
Si9 0.00016 -0.00036 -0.00022
Si10 0.00114 -0.00008 -0.00011
Si11 0.00116 0.00003 0.00024
Si12 -0.00048 0.00036 -0.00025
Si13 -0.00003 0.00026 -0.00004
Si14 0.00000 -0.00014 -0.00008
Si15 -0.00023 0.00008 -0.00006
Si16 0.00020 -0.00007 0.00008
Si17 -0.00002 0.00007 0.00015
Si18 0.00001 -0.00005 -0.00026
Si19 0.00002 -0.00029 -0.00018
Si20 -0.00003 -0.00022 0.00011
Si21 -0.00010 0.00016 0.00010
Si22 0.00013 -0.00026 -0.00017
Si23 0.00002 -0.00023 0.00041
Si24 -0.00002 -0.00001 -0.00003
Ni1 -0.00006 0.00008 0.00007
Ni2 0.03435 -0.00010 0.00073
Ni3 -0.00018 0.00000 0.00000
Ni4 0.00019 -0.00002 -0.00043
Ni5 0.00178 0.00002 0.00008
Ni6 0.00002 0.00009 0.00017
Ni7 0.00112 0.00003 -0.00024
Ni8 -0.00038 0.00023 -0.00028
Ni9 0.08035 0.00202 -0.00294
Ni10 0.05350 -0.00132 -0.00174
Ni11 0.00039 -0.00005 0.00002
Ni12 0.00085 -0.00001 -0.00002
Ni13 -0.00024 -0.00007 0.00001
Ni14 0.00018 -0.00023 0.00053
Ni15 -0.00007 -0.00003 -0.00001
Ni16 0.00044 -0.00001 -0.00014
Ni17 -0.00014 -0.00014 -0.00010
Ni18 0.00021 -0.00002 -0.00004
Ni19 -0.00004 0.00045 -0.00031
Ni20 -0.00011 0.00020 0.00035
Ni21 -0.00030 0.00010 0.00005
Ni22 -0.00005 0.00029 -0.00036
Ni23 -0.00010 -0.00006 0.00000
Ni24 0.00010 0.00001 -0.00015
In1 0.00064 0.00033 0.00006
In2 -0.00010 -0.00035 0.00005
In3 0.00017 -0.00040 -0.00029
In4 0.00003 0.00005 -0.00008
In5 0.00080 -0.00012 0.00033
In6 0.00000 -0.00011 -0.00025
In7 0.00023 -0.00014 0.00012
In8 -0.00043 -0.00005 0.00038
In9 0.00005 0.00040 -0.00012
In10 -0.00008 -0.00040 -0.00002
In11 0.00022 -0.00010 0.00027
In12 0.00005 0.00014 -0.00027
In13 0.00009 0.00018 0.00006
In14 -0.00011 0.00010 -0.00025
In15 -0.00017 0.00059 0.00110
In16 -0.00010 -0.00023 0.00011

Si2 moved by -0.01500 0.00000 0.00028; energy -245367.654683
Si1 0.00011 -0.00001 0.00021
Si2 0.20292 0.00012 -0.00284
Si3 -0.00475 0.00003 0.00016
Si4 0.00025 0.00012 -0.00009
Si5 -0.00050 0.00009 -0.00038
Si6 -0.00310 -0.00024 0.00001
Si7 -0.01975 0.00001 0.00015
Si8 -0.00011 0.00006 0.00035
Si9 0.00012 -0.00037 -0.00020
Si10 -0.00118 -0.00009 -0.00008
Si11 -0.00083 0.00003 0.00030
Si12 -0.00043 0.00036 -0.00027
Si13 -0.00002 0.00025 -0.00003
Si14 -0.00001 -0.00013 -0.00010
Si15 -0.00023 0.00008 -0.00007
Si16 0.00020 -0.00008 0.00010
Si17 -0.00003 0.00007 0.00012
Si18 -0.00001 -0.00003 -0.00030
Si19 0.00003 -0.00034 -0.00015
Si20 -0.00002 -0.00021 0.00011
Si21 -0.00005 0.00016 0.00010
Si22 0.00012 -0.00022 -0.00016
Si23 0.00002 -0.00023 0.00040
Si24 -0.00008 -0.00001 -0.00003
Ni1 -0.00022 0.00009 0.00008
Ni2 -0.03370 -0.00007 0.00184
Ni3 -0.00018 0.00000 0.00001
Ni4 0.00004 -0.00004 -0.00042
Ni5 -0.00199 0.00000 0.00013
Ni6 0.00004 0.00009 0.00017
Ni7 -0.00079 0.00002 -0.00021
Ni8 -0.00036 0.00021 -0.00029
Ni9 -0.08033 0.00172 0.00022
Ni10 -0.05437 -0.00177 0.00007
Ni11 0.00034 -0.00004 0.00002
Ni12 -0.00056 -0.00001 0.00001
Ni13 -0.00026 -0.00007 0.00002
Ni14 0.00018 -0.00025 0.00056
Ni15 -0.00009 -0.00003 -0.00003
Ni16 0.00046 0.00000 -0.00013
Ni17 -0.00012 -0.00013 -0.00007
Ni18 0.00019 0.00000 -0.00003
Ni19 -0.00004 0.00045 -0.00032
Ni20 -0.00014 0.00018 0.00034
Ni21 -0.00028 0.00010 0.00003
Ni22 -0.00006 0.00029 -0.00035
Ni23 -0.00009 -0.00005 0.00002
Ni24 0.00008 0.00001 -0.00016
In1 -0.00048 0.00033 0.00007
In2 -0.00020 -0.00036 0.00006
In3 0.00017 -0.00041 -0.00029
In4 0.00000 0.00006 -0.00007
In5 0.00081 -0.00013 0.00033
In6 -0.00003 -0.00013 -0.00026
In7 -0.00035 -0.00012 0.00014
In8 -0.00044 -0.00006 0.00037
In9 0.00006 0.00038 -0.00012
In10 -0.00009 -0.00039 -0.00002
In11 0.00021 -0.00011 0.00027
In12 0.00009 0.00015 -0.00027
In13 0.00012 0.00018 0.00006
In14 -0.00008 0.00010 -0.00024
In15 -0.00017 0.00060 0.00110
In16 -0.00006 -0.00023 0.00012

Si2 moved by -0.00002 0.01500 -0.00033; energy -245367.655558
Si1 0.00006 -0.00010 0.00014
Si2 0.00048 -0.08573 0.03430
Si3 -0.00015 0.01046 -0.00045
Si4 0.00023 0.00019 0.00006
Si5 -0.00010 -0.00026 0.00011
Si6 -0.00001 0.00350 -0.00707
Si7 -0.00029 0.01889 -0.00990
Si8 -0.00013 0.00013 0.00055
Si9 0.00013 -0.00037 -0.00014
Si10 -0.00002 -0.00158 -0.00022
Si11 0.00018 -0.00022 -0.00048
Si12 -0.00043 0.00047 -0.00019
Si13 -0.00001 0.00023 -0.00004
Si14 -0.00002 -0.00015 -0.00013
Si15 -0.00022 0.00008 -0.00006
Si16 0.00019 -0.00008 0.00007
Si17 -0.00001 0.00009 0.00016
Si18 0.00001 -0.00003 -0.00032
Si19 0.00002 -0.00033 -0.00015
Si20 -0.00002 -0.00018 0.00009
Si21 -0.00010 0.00013 -0.00005
Si22 0.00014 -0.00023 -0.00014
Si23 0.00002 -0.00024 0.00039
Si24 -0.00005 -0.00013 0.00003
Ni1 -0.00012 -0.00002 0.00057
Ni2 0.00032 0.00191 0.00094
Ni3 -0.00018 -0.00002 0.00015
Ni4 0.00010 -0.00013 -0.00057
Ni5 -0.00021 -0.00257 -0.00727
Ni6 0.00002 0.00022 -0.00085
Ni7 0.00015 -0.00028 -0.00058
Ni8 -0.00037 0.00023 -0.00046
Ni9 -0.00020 0.02955 -0.01700
Ni10 -0.00016 0.02571 0.00816
Ni11 0.00037 -0.00013 -0.00006
Ni12 0.00012 0.00057 -0.00058
Ni13 -0.00027 -0.00011 -0.00006
Ni14 0.00018 -0.00024 0.00058
Ni15 -0.00007 -0.00003 -0.00001
Ni16 0.00044 -0.00003 -0.00008
Ni17 -0.00014 -0.00013 -0.00004
Ni18 0.00019 0.00003 -0.00006
Ni19 -0.00004 0.00047 -0.00031
Ni20 -0.00013 0.00024 0.00047
Ni21 -0.00030 0.00009 0.00001
Ni22 -0.00003 0.00031 -0.00033
Ni23 -0.00009 0.00001 0.00008
Ni24 0.00009 0.00001 -0.00016
In1 0.00009 -0.00113 -0.00016
In2 -0.00016 0.00083 -0.00051
In3 0.00016 -0.00040 -0.00029
In4 0.00002 0.00013 -0.00014
In5 0.00080 -0.00017 0.00043
In6 -0.00002 0.00003 -0.00025
In7 -0.00004 -0.00032 0.00106
In8 -0.00044 -0.00001 0.00032
In9 0.00005 0.00038 -0.00016
In10 -0.00007 -0.00040 0.00000
In11 0.00023 -0.00011 0.00031
In12 0.00006 0.00031 -0.00057
In13 0.00011 0.00031 -0.00002
In14 -0.00011 0.00006 -0.00022
In15 -0.00017 0.00060 0.00111
In16 -0.00008 -0.00027 -0.00003

Si2 moved by 0.00002 -0.01500 0.00033; energy -245367.655543
Si1 0.00006 0.00009 0.00025
Si2 -0.00037 0.08584 -0.03202
Si3 -0.00011 -0.01043 0.00070
Si4 0.00021 0.00003 -0.00023
Si5 -0.00009 0.00045 -0.00091
Si6 0.00028 -0.00397 0.00710
Si7 0.00007 -0.01873 0.00876
Si8 -0.00013 -0.00001 0.00019
Si9 0.00015 -0.00036 -0.00027
Si10 -0.00001 0.00136 0.00010
Si11 0.00015 0.00037 0.00098
Si12 -0.00047 0.00026 -0.00033
Si13 -0.00003 0.00029 -0.00002
Si14 0.00000 -0.00012 -0.00006
Si15 -0.00024 0.00008 -0.00007
Si16 0.00021 -0.00007 0.00012
Si17 -0.00004 0.00005 0.00011
Si18 -0.00002 -0.00005 -0.00025
Si19 0.00003 -0.00030 -0.00018
Si20 -0.00003 -0.00026 0.00012
Si21 -0.00006 0.00019 0.00025
Si22 0.00011 -0.00025 -0.00019
Si23 0.00002 -0.00023 0.00042
Si24 -0.00004 0.00012 -0.00009
Ni1 -0.00016 0.00019 -0.00042
Ni2 0.00029 -0.00200 -0.00118
Ni3 -0.00018 0.00002 -0.00015
Ni4 0.00013 0.00008 -0.00029
Ni5 0.00000 0.00265 0.00746
Ni6 0.00005 -0.00005 0.00120
Ni7 0.00018 0.00031 0.00008
Ni8 -0.00037 0.00019 -0.00013
Ni9 0.00025 -0.02899 0.01616
Ni10 -0.00070 -0.02650 -0.00892
Ni11 0.00036 0.00005 0.00009
Ni12 0.00016 -0.00055 0.00049
Ni13 -0.00023 -0.00002 0.00009
Ni14 0.00017 -0.00024 0.00051
Ni15 -0.00010 -0.00004 -0.00003
Ni16 0.00046 0.00001 -0.00020
Ni17 -0.00013 -0.00014 -0.00013
Ni18 0.00021 -0.00004 -0.00002
Ni19 -0.00003 0.00044 -0.00033
Ni20 -0.00011 0.00015 0.00022
Ni21 -0.00027 0.00011 0.00006
Ni22 -0.00008 0.00027 -0.00038
Ni23 -0.00010 -0.00011 -0.00007
Ni24 0.00009 0.00002 -0.00016
In1 0.00007 0.00177 0.00027
In2 -0.00014 -0.00156 0.00061
In3 0.00018 -0.00042 -0.00028
In4 0.00000 -0.00002 -0.00001
In5 0.00081 -0.00008 0.00023
In6 -0.00001 -0.00028 -0.00025
In7 -0.00008 0.00005 -0.00078
In8 -0.00042 -0.00010 0.00042
In9 0.00007 0.00039 -0.00008
In10 -0.00009 -0.00039 -0.00004
In11 0.00021 -0.00010 0.00023
In12 0.00009 -0.00001 0.00002
In13 0.00010 0.00005 0.00015
In14 -0.00008 0.00015 -0.00027
In15 -0.00017 0.00058 0.00109
In16 -0.00008 -0.00019 0.00027

Si2 moved by -0.00049 -0.00091 0.01496; energy -245367.655589
Si1 0.00006 -0.00012 0.00081
Si2 0.00842 0.03591 -0.09556
Si3 -0.00049 -0.00392 -0.00727
Si4 0.00025 0.00004 0.00050
Si5 -0.00014 0.00040 -0.00104
Si6 0.00041 -0.00958 0.02413
Si7 -0.00099 -0.01027 0.00613
Si8 -0.00013 0.00009 0.00042
Si9 0.00013 -0.00030 -0.00017
Si10 0.00015 0.00020 0.01079
Si11 0.00013 0.00061 0.00179
Si12 -0.00044 0.00024 -0.00005
Si13 -0.00003 0.00032 -0.00003
Si14 0.00003 -0.00019 -0.00011
Si15 -0.00025 0.00009 -0.00008
Si16 0.00020 -0.00016 0.00009
Si17 -0.00003 0.00012 0.00015
Si18 0.00001 -0.00001 -0.00024
Si19 0.00001 -0.00024 -0.00016
Si20 -0.00001 -0.00024 0.00025
Si21 -0.00007 0.00015 0.00006
Si22 0.00013 -0.00027 -0.00016
Si23 0.00002 -0.00026 0.00042
Si24 -0.00006 -0.00011 -0.00012
Ni1 -0.00018 0.00014 -0.00106
Ni2 -0.00105 -0.00475 0.02452
Ni3 -0.00019 0.00006 -0.00037
Ni4 0.00011 0.00014 -0.00058
Ni5 -0.00021 0.00008 -0.00045
Ni6 0.00001 0.00012 -0.00055
Ni7 0.00018 0.00130 0.00301
Ni8 -0.00036 0.00007 -0.00040
Ni9 -0.00370 -0.01558 0.01464
Ni10 -0.00275 0.00648 0.01340
Ni11 0.00038 0.00006 -0.00006
Ni12 0.00011 0.00019 0.00076
Ni13 -0.00025 -0.00011 -0.00003
Ni14 0.00016 -0.00021 0.00056
Ni15 -0.00009 0.00003 -0.00024
Ni16 0.00046 0.00000 -0.00010
Ni17 -0.00013 -0.00017 -0.00011
Ni18 0.00019 -0.00004 -0.00003
Ni19 -0.00006 0.00043 -0.00036
Ni20 -0.00013 0.00018 0.00023
Ni21 -0.00029 0.00012 0.00002
Ni22 -0.00006 0.00028 -0.00038
Ni23 -0.00008 -0.00001 0.00019
Ni24 0.00011 0.00004 -0.00013
In1 0.00011 0.00081 0.00328
In2 -0.00012 -0.00175 0.00174
In3 0.00017 -0.00044 -0.00036
In4 0.00001 0.00009 -0.00011
In5 0.00081 -0.00014 0.00051
In6 -0.00002 -0.00035 -0.00021
In7 -0.00006 -0.00034 0.00065
In8 -0.00042 0.00000 0.00027
In9 0.00007 0.00036 -0.00011
In10 -0.00008 -0.00035 0.00002
In11 0.00021 -0.00014 0.00038
In12 0.00007 0.00029 -0.00033
In13 0.00011 0.00001 0.00001
In14 -0.00010 0.00009 -0.00023
In15 -0.00018 0.00066 0.00115
In16 -0.00007 -0.00012 0.00025

Si2 moved by 0.00049 0.00091 -0.01496; energy -245367.655357
Si1 0.00006 0.00009 -0.00046
Si2 -0.00857 -0.03648 0.09283
Si3 0.00022 0.00387 0.00704
Si4 0.00019 0.00018 -0.00070
Si5 -0.00005 -0.00019 0.00023
Si6 -0.00013 0.00866 -0.02330
Si7 0.00079 0.01109 -0.00630
Si8 -0.00013 0.00003 0.00030
Si9 0.00015 -0.00042 -0.00023
Si10 -0.00018 -0.00046 -0.01103
Si11 0.00020 -0.00056 -0.00126
Si12 -0.00046 0.00049 -0.00047
Si13 -0.00001 0.00020 -0.00004
Si14 -0.00004 -0.00008 -0.00007
Si15 -0.00020 0.00007 -0.00005
Si16 0.00020 0.00002 0.00010
Si17 -0.00002 0.00002 0.00012
Si18 -0.00002 -0.00006 -0.00032
Si19 0.00003 -0.00040 -0.00017
Si20 -0.00003 -0.00020 -0.00002
Si21 -0.00008 0.00017 0.00014
Si22 0.00012 -0.00021 -0.00017
Si23 0.00002 -0.00020 0.00039
Si24 -0.00003 0.00010 0.00006
Ni1 -0.00010 0.00004 0.00127
Ni2 0.00140 0.00461 -0.02330
Ni3 -0.00017 -0.00005 0.00039
Ni4 0.00012 -0.00020 -0.00025
Ni5 0.00000 0.00027 0.00131
Ni6 0.00006 0.00006 0.00093
Ni7 0.00015 -0.00133 -0.00372
Ni8 -0.00038 0.00036 -0.00019
Ni9 0.00406 0.01603 -0.01456
Ni10 0.00206 -0.00664 -0.01339
Ni11 0.00035 -0.00015 0.00010
Ni12 0.00017 -0.00018 -0.00085
Ni13 -0.00025 -0.00002 0.00007
Ni14 0.00019 -0.00027 0.00052
Ni15 -0.00007 -0.00009 0.00019
Ni16 0.00044 -0.00002 -0.00019
Ni17 -0.00013 -0.00010 -0.00006
Ni18 0.00021 0.00003 -0.00005
Ni19 -0.00001 0.00048 -0.00028
Ni20 -0.00012 0.00021 0.00044
Ni21 -0.00029 0.00007 0.00005
Ni22 -0.00005 0.00029 -0.00033
Ni23 -0.00011 -0.00010 -0.00018
Ni24 0.00007 -0.00001 -0.00019
In1 0.00005 -0.00015 -0.00314
In2 -0.00019 0.00099 -0.00162
In3 0.00017 -0.00038 -0.00021
In4 0.00002 0.00003 -0.00004
In5 0.00080 -0.00011 0.00013
In6 -0.00001 0.00008 -0.00029
In7 -0.00006 0.00008 -0.00032
In8 -0.00044 -0.00012 0.00047
In9 0.00005 0.00041 -0.00013
In10 -0.00008 -0.00043 -0.00006
In11 0.00023 -0.00008 0.00016
In12 0.00008 0.00002 -0.00019
In13 0.00011 0.00034 0.00012
In14 -0.00010 0.00012 -0.00026
In15 -0.00015 0.00052 0.00105
In16 -0.00009 -0.00033 0.00000

Si3 moved by 0.01500 0.00000 -0.00028; energy -245367.655363
Si1 0.00004 -0.00001 0.00021
Si2 0.00465 -0.00013 0.00006
Si3 -0.11106 0.00013 -0.00033
Si4 0.00016 0.00011 -0.00008
Si5 -0.00041 0.00010 -0.00039
Si6 0.03801 0.00088 -0.00007
Si7 0.00090 0.00010 -0.00007
Si8 -0.00012 0.00006 0.00035
Si9 0.00015 -0.00036 -0.00020
Si10 -0.00010 -0.00008 -0.00003
Si11 0.00019 0.00003 0.00024
Si12 -0.00045 0.00036 -0.00026
Si13 -0.00001 0.00026 -0.00003
Si14 0.00000 -0.00015 -0.00010
Si15 -0.00024 0.00008 -0.00006
Si16 0.00022 -0.00007 0.00010
Si17 -0.00001 0.00007 0.00013
Si18 0.00001 -0.00004 -0.00029
Si19 0.00002 -0.00030 -0.00016
Si20 0.00000 -0.00022 0.00011
Si21 -0.00008 0.00016 0.00010
Si22 0.00012 -0.00025 -0.00016
Si23 0.00002 -0.00022 0.00040
Si24 -0.00008 -0.00001 -0.00003
Ni1 -0.00016 0.00008 0.00008
Ni2 -0.00601 -0.00015 0.00012
Ni3 -0.00025 0.00000 0.00001
Ni4 0.00012 -0.00003 -0.00043
Ni5 0.05940 -0.00098 0.00023
Ni6 0.00065 0.00009 0.00014
Ni7 0.00211 -0.00001 -0.00022
Ni8 -0.00035 0.00022 -0.00030
Ni9 0.00215 0.00008 0.00004
Ni10 0.00687 -0.00008 -0.00009
Ni11 0.00036 -0.00004 0.00002
Ni12 0.00009 0.00001 -0.00004
Ni13 -0.00026 -0.00008 0.00002
Ni14 0.00018 -0.00024 0.00055
Ni15 -0.00011 -0.00003 -0.00003
Ni16 0.00047 0.00000 -0.00014
Ni17 -0.00013 -0.00014 -0.00009
Ni18 0.00017 0.00000 -0.00004
Ni19 -0.00004 0.00045 -0.00032
Ni20 -0.00014 0.00019 0.00034
Ni21 -0.00028 0.00010 0.00003
Ni22 -0.00006 0.00029 -0.00036
Ni23 -0.00008 -0.00006 0.00002
Ni24 0.00009 0.00001 -0.00015
In1 0.00236 0.00029 -0.00004
In2 0.00057 -0.00036 0.00007
In3 0.00016 -0.00041 -0.00028
In4 0.00001 0.00007 -0.00008
In5 0.00081 -0.00013 0.00033
In6 -0.00004 -0.00013 -0.00025
In7 -0.00018 -0.00012 0.00014
In8 -0.00043 -0.00006 0.00038
In9 0.00007 0.00038 -0.00012
In10 -0.00009 -0.00038 -0.00002
In11 0.00023 -0.00013 0.00028
In12 0.00006 0.00015 -0.00027
In13 0.00012 0.00017 0.00006
In14 -0.00010 0.00011 -0.00024
In15 -0.00017 0.00059 0.00110
In16 -0.00010 -0.00022 0.00013

Si3 moved by -0.01500 0.00000 0.00028; energy -245367.655369
Si1 0.00008 0.00000 0.00021
Si2 -0.00459 -0.00013 0.00020
Si3 0.11071 0.00060 -0.00445
Si4 0.00028 0.00010 -0.00008
Si5 0.00022 0.00009 -0.00040
Si6 -0.03772 0.00052 0.00122
Si7 -0.00111 0.00009 -0.00006
Si8 -0.00014 0.00006 0.00037
Si9 0.00013 -0.00037 -0.00022
Si10 0.00007 -0.00008 -0.00002
Si11 0.00013 0.00005 0.00024
Si12 -0.00045 0.00036 -0.00026
Si13 -0.00004 0.00025 -0.00003
Si14 -0.00002 -0.00012 -0.00008
Si15 -0.00022 0.00007 -0.00007
Si16 0.00018 -0.00007 0.00009
Si17 -0.00004 0.00008 0.00014
Si18 -0.00001 -0.00004 -0.00028
Si19 0.00002 -0.00034 -0.00017
Si20 -0.00005 -0.00021 0.00010
Si21 -0.00007 0.00016 0.00010
Si22 0.00013 -0.00023 -0.00017
Si23 0.00002 -0.00024 0.00040
Si24 -0.00002 -0.00001 -0.00003
Ni1 -0.00013 0.00009 0.00006
Ni2 0.00662 -0.00011 -0.00015
Ni3 -0.00012 0.00001 -0.00002
Ni4 0.00012 -0.00003 -0.00043
Ni5 -0.05956 -0.00114 0.00257
Ni6 -0.00058 0.00009 0.00018
Ni7 -0.00177 0.00001 -0.00017
Ni8 -0.00039 0.00021 -0.00028
Ni9 -0.00208 0.00011 0.00017
Ni10 -0.00771 -0.00010 0.00021
Ni11 0.00037 -0.00004 0.00002
Ni12 0.00020 -0.00001 -0.00002
Ni13 -0.00024 -0.00006 0.00001
Ni14 0.00018 -0.00025 0.00054
Ni15 -0.00006 -0.00003 -0.00002
Ni16 0.00043 -0.00001 -0.00014
Ni17 -0.00014 -0.00013 -0.00008
Ni18 0.00023 -0.00001 -0.00004
Ni19 -0.00004 0.00045 -0.00032
Ni20 -0.00011 0.00019 0.00035
Ni21 -0.00029 0.00010 0.00004
Ni22 -0.00005 0.00029 -0.00035
Ni23 -0.00012 -0.00005 0.00000
Ni24 0.00009 0.00002 -0.00016
In1 -0.00220 0.00028 0.00008
In2 -0.00087 -0.00034 0.00009
In3 0.00019 -0.00041 -0.00029
In4 0.00001 0.00004 -0.00007
In5 0.00081 -0.00012 0.00033
In6 0.00001 -0.00013 -0.00025
In7 0.00006 -0.00013 0.00012
In8 -0.00043 -0.00005 0.00037
In9 0.00005 0.00040 -0.00012
In10 -0.00007 -0.00040 -0.00001
In11 0.00021 -0.00009 0.00027
In12 0.00008 0.00015 -0.00028
In13 0.00009 0.00019 0.00006
In14 -0.00009 0.00010 -0.00024
In15 -0.00016 0.00059 0.00110
In16 -0.00006 -0.00025 0.00011

Si3 moved by -0.00002 0.01500 -0.00033; energy -245367.654879
Si1 0.00006 0.00006 0.00014
Si2 -0.00002 0.01026 -0.00307
Si3 -0.00019 -0.17254 0.00152
Si4 0.00021 -0.00005 -0.00010
Si5 -0.00009 0.00034 -0.00152
Si6 0.00063 0.02303 0.01898
Si7 -0.00009 -0.00149 -0.00007
Si8 -0.00013 0.00000 0.00024
Si9 0.00015 -0.00038 -0.00021
Si10 0.00001 0.00366 0.00172
Si11 0.00016 0.00012 0.00019
Si12 -0.00047 0.00029 -0.00039
Si13 -0.00003 0.00027 -0.00005
Si14 0.00001 -0.00013 -0.00011
Si15 -0.00025 0.00010 -0.00007
Si16 0.00020 -0.00008 0.00005
Si17 -0.00003 0.00004 0.00014
Si18 -0.00001 -0.00007 -0.00031
Si19 0.00003 -0.00032 -0.00015
Si20 -0.00004 -0.00023 0.00014
Si21 -0.00006 0.00016 0.00011
Si22 0.00010 -0.00025 -0.00015
Si23 0.00003 -0.00022 0.00042
Si24 -0.00005 0.00005 -0.00002
Ni1 -0.00015 0.00027 -0.00047
Ni2 0.00020 0.08262 -0.00238
Ni3 -0.00019 -0.00007 -0.00015
Ni4 0.00012 0.00017 -0.00021
Ni5 -0.00047 0.02143 -0.02136
Ni6 0.00003 0.00042 0.00053
Ni7 0.00017 0.00142 -0.00029
Ni8 -0.00037 0.00022 -0.00023
Ni9 0.00042 0.01231 0.02119
Ni10 -0.00068 0.01217 -0.01290
Ni11 0.00037 0.00004 0.00008
Ni12 0.00014 -0.00018 -0.00012
Ni13 -0.00024 -0.00005 0.00006
Ni14 0.00018 -0.00023 0.00054
Ni15 -0.00009 -0.00005 -0.00003
Ni16 0.00046 0.00001 -0.00018
Ni17 -0.00012 -0.00013 -0.00007
Ni18 0.00020 -0.00001 -0.00002
Ni19 -0.00004 0.00043 -0.00033
Ni20 -0.00011 0.00015 0.00028
Ni21 -0.00028 0.00010 0.00005
Ni22 -0.00008 0.00028 -0.00036
Ni23 -0.00009 -0.00008 0.00009
Ni24 0.00010 0.00002 -0.00017
In1 0.00004 0.00666 -0.00127
In2 -0.00017 -0.00056 -0.00048
In3 0.00017 -0.00039 -0.00031
In4 0.00001 0.00002 -0.00009
In5 0.00081 -0.00011 0.00030
In6 -0.00001 -0.00001 -0.00019
In7 -0.00007 0.00000 -0.00016
In8 -0.00043 -0.00007 0.00038
In9 0.00007 0.00039 -0.00013
In10 -0.00009 -0.00039 -0.00001
In11 0.00021 -0.00011 0.00026
In12 0.00008 0.00012 -0.00028
In13 0.00010 0.00013 0.00016
In14 -0.00010 0.00008 -0.00027
In15 -0.00016 0.00058 0.00109
In16 -0.00008 -0.00020 -0.00001

Si3 moved by 0.00002 -0.01500 0.00033; energy -245367.654945
Si1 0.00006 -0.00008 0.00029
Si2 0.00008 -0.01052 0.00316
Si3 -0.00009 0.17077 -0.00202
Si4 0.00023 0.00026 -0.00007
Si5 -0.00009 -0.00012 0.00073
Si6 -0.00035 -0.02322 -0.01854
Si7 -0.00011 0.00174 0.00005
Si8 -0.00013 0.00012 0.00047
Si9 0.00013 -0.00035 -0.00021
Si10 -0.00005 -0.00384 -0.00186
Si11 0.00017 -0.00002 0.00030
Si12 -0.00043 0.00044 -0.00013
Si13 -0.00002 0.00024 -0.00001
Si14 -0.00003 -0.00014 -0.00007
Si15 -0.00021 0.00006 -0.00005
Si16 0.00020 -0.00007 0.00014
Si17 -0.00002 0.00010 0.00013
Si18 0.00001 -0.00001 -0.00026
Si19 0.00002 -0.00032 -0.00018
Si20 -0.00001 -0.00020 0.00007
Si21 -0.00009 0.00016 0.00009
Si22 0.00015 -0.00023 -0.00018
Si23 0.00001 -0.00025 0.00038
Si24 -0.00005 -0.00007 -0.00003
Ni1 -0.00013 -0.00010 0.00059
Ni2 0.00042 -0.08112 0.00298
Ni3 -0.00017 0.00008 0.00015
Ni4 0.00011 -0.00023 -0.00065
Ni5 0.00027 -0.02159 0.02213
Ni6 0.00004 -0.00023 -0.00018
Ni7 0.00017 -0.00142 -0.00013
Ni8 -0.00037 0.00020 -0.00035
Ni9 -0.00037 -0.01222 -0.02214
Ni10 -0.00018 -0.01204 0.01205
Ni11 0.00036 -0.00013 -0.00005
Ni12 0.00015 0.00018 0.00008
Ni13 -0.00026 -0.00009 -0.00003
Ni14 0.00017 -0.00026 0.00054
Ni15 -0.00007 -0.00002 -0.00002
Ni16 0.00044 -0.00002 -0.00009
Ni17 -0.00015 -0.00015 -0.00010
Ni18 0.00019 0.00000 -0.00005
Ni19 -0.00003 0.00048 -0.00031
Ni20 -0.00013 0.00023 0.00040
Ni21 -0.00029 0.00010 0.00003
Ni22 -0.00003 0.00029 -0.00035
Ni23 -0.00010 -0.00003 -0.00006
Ni24 0.00009 0.00000 -0.00015
In1 0.00012 -0.00596 0.00148
In2 -0.00013 -0.00017 0.00059
In3 0.00017 -0.00043 -0.00027
In4 0.00002 0.00010 -0.00007
In5 0.00080 -0.00014 0.00035
In6 -0.00002 -0.00024 -0.00033
In7 -0.00005 -0.00026 0.00041
In8 -0.00044 -0.00004 0.00037
In9 0.00005 0.00038 -0.00011
In10 -0.00008 -0.00039 -0.00003
In11 0.00023 -0.00011 0.00028
In12 0.00006 0.00018 -0.00028
In13 0.00011 0.00024 -0.00004
In14 -0.00010 0.00012 -0.00022
In15 -0.00017 0.00061 0.00111
In16 -0.00008 -0.00026 0.00025

Si3 moved by -0.00049 -0.00091 0.01496; energy -245367.655086
Si1 0.00007 0.00018 0.00077
Si2 -0.00033 -0.00147 -0.00684
Si3 0.00301 0.00934 -0.14860
Si4 0.00022 0.00011 0.00011
Si5 -0.00002 -0.00017 0.00220
Si6 -0.00153 0.01259 0.01307
Si7 0.00004 -0.00024 0.01045
Si8 -0.00013 0.00012 0.00037
Si9 0.00014 -0.00033 -0.00035
Si10 0.00019 0.00173 0.01011
Si11 0.00018 -0.00032 0.00133
Si12 -0.00045 0.00020 -0.00017
Si13 -0.00002 0.00023 0.00001
Si14 -0.00001 -0.00014 -0.00011
Si15 -0.00021 0.00010 -0.00008
Si16 0.00020 -0.00013 0.00007
Si17 -0.00003 0.00008 0.00010
Si18 0.00001 -0.00007 -0.00029
Si19 0.00002 -0.00032 -0.00015
Si20 -0.00002 -0.00016 0.00023
Si21 -0.00009 0.00012 -0.00004
Si22 0.00009 -0.00026 -0.00016
Si23 0.00003 -0.00025 0.00037
Si24 -0.00004 0.00000 -0.00006
Ni1 -0.00016 0.00074 -0.00066
Ni2 0.00076 -0.00745 0.00712
Ni3 -0.00018 -0.00004 0.00001
Ni4 0.00011 -0.00018 -0.00104
Ni5 -0.00281 -0.02076 0.03001
Ni6 -0.00003 -0.00025 -0.00112
Ni7 0.00011 0.00027 0.00173
Ni8 -0.00037 0.00027 -0.00002
Ni9 0.00067 0.01813 0.04227
Ni10 -0.00035 -0.01117 0.02371
Ni11 0.00037 0.00005 -0.00018
Ni12 0.00013 -0.00045 -0.00063
Ni13 -0.00026 -0.00004 -0.00007
Ni14 0.00019 -0.00024 0.00054
Ni15 -0.00008 -0.00003 -0.00015
Ni16 0.00045 0.00002 -0.00014
Ni17 -0.00014 -0.00014 -0.00003
Ni18 0.00020 0.00001 0.00001
Ni19 -0.00006 0.00047 -0.00033
Ni20 -0.00012 0.00010 0.00019
Ni21 -0.00029 0.00012 0.00002
Ni22 -0.00003 0.00028 -0.00037
Ni23 -0.00010 -0.00010 0.00025
Ni24 0.00009 0.00000 -0.00014
In1 0.00011 -0.00159 0.00900
In2 -0.00008 0.00100 0.00591
In3 0.00017 -0.00044 -0.00035
In4 0.00001 0.00013 -0.00012
In5 0.00080 -0.00014 0.00047
In6 -0.00002 -0.00015 -0.00012
In7 -0.00005 0.00011 0.00044
In8 -0.00042 -0.00001 0.00038
In9 0.00005 0.00036 -0.00012
In10 -0.00008 -0.00036 0.00002
In11 0.00022 -0.00019 0.00032
In12 0.00007 0.00019 -0.00010
In13 0.00012 0.00013 0.00009
In14 -0.00008 0.00011 -0.00023
In15 -0.00018 0.00062 0.00109
In16 -0.00008 -0.00033 0.00002

Si3 moved by 0.00049 0.00091 -0.01496; energy -245367.655040
Si1 0.00004 -0.00020 -0.00037
Si2 0.00040 0.00125 0.00716
Si3 -0.00269 -0.00826 0.15348
Si4 0.00022 0.00010 -0.00029
Si5 -0.00017 0.00038 -0.00295
Si6 0.00167 -0.01265 -0.01334
Si7 -0.00024 0.00041 -0.01067
Si8 -0.00012 0.00000 0.00034
Si9 0.00014 -0.00040 -0.00007
Si10 -0.00022 -0.00193 -0.01052
Si11 0.00015 0.00038 -0.00081
Si12 -0.00045 0.00052 -0.00036
Si13 -0.00002 0.00028 -0.00008
Si14 0.00000 -0.00013 -0.00007
Si15 -0.00024 0.00005 -0.00005
Si16 0.00020 -0.00002 0.00012
Si17 -0.00003 0.00006 0.00017
Si18 -0.00001 -0.00001 -0.00027
Si19 0.00002 -0.00031 -0.00018
Si20 -0.00003 -0.00027 -0.00001
Si21 -0.00007 0.00019 0.00024
Si22 0.00017 -0.00022 -0.00016
Si23 0.00001 -0.00021 0.00044
Si24 -0.00005 -0.00002 0.00000
Ni1 -0.00012 -0.00055 0.00088
Ni2 -0.00017 0.00729 -0.00758
Ni3 -0.00018 0.00005 0.00000
Ni4 0.00012 0.00011 0.00019
Ni5 0.00230 0.01998 -0.02941
Ni6 0.00010 0.00043 0.00145
Ni7 0.00023 -0.00026 -0.00221
Ni8 -0.00037 0.00016 -0.00056
Ni9 -0.00069 -0.01985 -0.04522
Ni10 -0.00055 0.01252 -0.02603
Ni11 0.00036 -0.00014 0.00022
Ni12 0.00016 0.00048 0.00059
Ni13 -0.00024 -0.00009 0.00010
Ni14 0.00016 -0.00024 0.00055
Ni15 -0.00008 -0.00003 0.00010
Ni16 0.00045 -0.00003 -0.00013
Ni17 -0.00013 -0.00013 -0.00015
Ni18 0.00019 -0.00002 -0.00008
Ni19 -0.00002 0.00044 -0.00031
Ni20 -0.00012 0.00028 0.00049
Ni21 -0.00029 0.00008 0.00005
Ni22 -0.00008 0.00030 -0.00034
Ni23 -0.00009 -0.00001 -0.00022
Ni24 0.00009 0.00002 -0.00018
In1 0.00005 0.00213 -0.00879
In2 -0.00023 -0.00169 -0.00565
In3 0.00017 -0.00038 -0.00022
In4 0.00001 -0.00001 -0.00003
In5 0.00082 -0.00011 0.00018
In6 -0.00002 -0.00010 -0.00039
In7 -0.00007 -0.00037 -0.00013
In8 -0.00045 -0.00011 0.00037
In9 0.00007 0.00042 -0.00012
In10 -0.00009 -0.00042 -0.00006
In11 0.00022 -0.00003 0.00022
In12 0.00008 0.00010 -0.00046
In13 0.00010 0.00022 0.00004
In14 -0.00012 0.00010 -0.00026
In15 -0.00015 0.00057 0.00111
In16 -0.00009 -0.00013 0.00023

Si4 moved by 0.01500 0.00000 -0.00028; energy -245367.655362
Si1 0.00468 0.00002 0.00008
Si2 0.00000 -0.00009 0.00009
Si3 -0.00019 0.00003 0.00000
Si4 -0.11104 -0.00048 0.00431
Si5 0.03816 -0.00060 -0.00166
Si6 -0.00015 -0.00020 -0.00006
Si7 -0.00010 0.00009 -0.00006
Si8 0.00096 0.00006 0.00036
Si9 0.00024 -0.00038 -0.00025
Si10 -0.00003 -0.00008 -0.00005
Si11 0.00016 0.00004 0.00023
Si12 -0.00050 0.00037 -0.00024
Si13 -0.00002 0.00027 -0.00004
Si14 -0.00001 -0.00014 -0.00010
Si15 -0.00020 0.00008 -0.00006
Si16 0.00020 -0.00007 0.00009
Si17 -0.00003 0.00006 0.00013
Si18 -0.00005 -0.00005 -0.00027
Si19 0.00005 -0.00033 -0.00016
Si20 -0.00002 -0.00022 0.00010
Si21 -0.00008 0.00016 0.00009
Si22 0.00013 -0.00022 -0.00015
Si23 0.00003 -0.00024 0.00043
Si24 -0.00003 -0.00001 -0.00002
Ni1 -0.00641 0.00022 0.00019
Ni2 0.00033 0.00001 -0.00007
Ni3 0.00160 -0.00006 -0.00020
Ni4 0.00741 0.00001 -0.00067
Ni5 0.00050 0.00000 0.00005
Ni6 0.05976 0.00123 -0.00238
Ni7 0.00017 0.00001 -0.00023
Ni8 0.00148 0.00021 -0.00038
Ni9 -0.00003 0.00006 -0.00006
Ni10 -0.00041 -0.00007 -0.00003
Ni11 0.00022 -0.00004 0.00003
Ni12 0.00013 0.00000 -0.00004
Ni13 -0.00024 -0.00007 0.00003
Ni14 0.00015 -0.00023 0.00055
Ni15 -0.00008 -0.00004 -0.00003
Ni16 0.00045 0.00000 -0.00013
Ni17 -0.00011 -0.00014 -0.00008
Ni18 0.00020 -0.00001 -0.00003
Ni19 -0.00006 0.00047 -0.00031
Ni20 -0.00013 0.00020 0.00033
Ni21 -0.00029 0.00012 0.00003
Ni22 -0.00004 0.00026 -0.00036
Ni23 -0.00010 -0.00006 0.00002
Ni24 0.00012 -0.00001 -0.00019
In1 0.00077 0.00031 0.00003
In2 0.00213 -0.00031 0.00004
In3 0.00019 -0.00040 -0.00031
In4 -0.00002 0.00005 -0.00007
In5 0.00070 -0.00013 0.00033
In6 -0.00002 -0.00012 -0.00025
In7 -0.00005 -0.00013 0.00013
In8 -0.00045 -0.00006 0.00036
In9 0.00005 0.00039 -0.00012
In10 -0.00008 -0.00039 -0.00002
In11 0.00028 -0.00009 0.00028
In12 0.00009 0.00014 -0.00028
In13 0.00010 0.00019 0.00007
In14 -0.00017 0.00010 -0.00024
In15 -0.00022 0.00059 0.00111
In16 -0.00007 -0.00023 0.00013

Si4 moved by -0.01500 0.00000 0.00028; energy -245367.655363
Si1 -0.00456 0.00003 0.00022
Si2 0.00006 -0.00010 0.00006
Si3 -0.00007 0.00004 0.00001
Si4 0.11157 0.00004 0.00032
Si5 -0.03838 -0.00103 -0.00041
Si6 0.00042 -0.00021 -0.00007
Si7 -0.00010 0.00010 -0.00004
Si8 -0.00122 0.00006 0.00039
Si9 0.00004 -0.00038 -0.00025
Si10 0.00000 -0.00009 -0.00006
Si11 0.00017 0.00005 0.00026
Si12 -0.00040 0.00035 -0.00027
Si13 -0.00002 0.00025 -0.00003
Si14 0.00000 -0.00013 -0.00008
Si15 -0.00026 0.00007 -0.00007
Si16 0.00020 -0.00008 0.00010
Si17 -0.00002 0.00008 0.00014
Si18 0.00005 -0.00002 -0.00029
Si19 0.00000 -0.00030 -0.00017
Si20 -0.00003 -0.00021 0.00011
Si21 -0.00007 0.00016 0.00011
Si22 0.00013 -0.00026 -0.00018
Si23 0.00001 -0.00022 0.00038
Si24 -0.00006 -0.00001 -0.00003
Ni1 0.00612 0.00024 -0.00012
Ni2 0.00027 0.00002 -0.00002
Ni3 -0.00197 -0.00001 -0.00016
Ni4 -0.00718 -0.00002 -0.00038
Ni5 -0.00071 -0.00001 0.00006
Ni6 -0.05974 0.00107 0.00000
Ni7 0.00016 0.00000 -0.00025
Ni8 -0.00223 0.00022 -0.00029
Ni9 0.00010 0.00005 -0.00007
Ni10 -0.00043 -0.00006 -0.00004
Ni11 0.00051 -0.00005 0.00002
Ni12 0.00015 0.00000 -0.00002
Ni13 -0.00025 -0.00007 0.00000
Ni14 0.00020 -0.00025 0.00054
Ni15 -0.00009 -0.00003 -0.00002
Ni16 0.00046 -0.00001 -0.00014
Ni17 -0.00016 -0.00013 -0.00009
Ni18 0.00019 0.00000 -0.00004
Ni19 -0.00001 0.00044 -0.00033
Ni20 -0.00012 0.00018 0.00035
Ni21 -0.00029 0.00008 0.00004
Ni22 -0.00007 0.00031 -0.00034
Ni23 -0.00009 -0.00005 0.00000
Ni24 0.00006 0.00003 -0.00013
In1 -0.00061 0.00032 0.00003
In2 -0.00244 -0.00033 0.00014
In3 0.00016 -0.00041 -0.00027
In4 0.00005 0.00007 -0.00008
In5 0.00091 -0.00013 0.00033
In6 -0.00001 -0.00013 -0.00026
In7 -0.00007 -0.00013 0.00013
In8 -0.00041 -0.00004 0.00038
In9 0.00007 0.00039 -0.00012
In10 -0.00009 -0.00040 -0.00002
In11 0.00016 -0.00013 0.00027
In12 0.00006 0.00016 -0.00026
In13 0.00012 0.00018 0.00005
In14 -0.00003 0.00011 -0.00024
In15 -0.00012 0.00059 0.00109
In16 -0.00009 -0.00023 0.00010

Si4 moved by -0.00002 0.01500 -0.00033; energy -245367.654956
Si1 0.00002 0.01059 -0.00264
Si2 0.00002 -0.00002 -0.00001
Si3 -0.00013 -0.00012 -0.00001
Si4 0.00013 -0.17121 0.00065
Si5 0.00040 0.02354 0.01828
Si6 0.00012 -0.00005 -0.00118
Si7 -0.00010 0.00000 -0.00017
Si8 -0.00014 -0.00164 0.00010
Si9 0.00018 0.00343 0.00168
Si10 -0.00002 -0.00010 -0.00009
Si11 0.00017 -0.00002 0.00014
Si12 -0.00043 0.00032 -0.00029
Si13 -0.00002 0.00025 -0.00002
Si14 0.00000 -0.00011 -0.00007
Si15 -0.00021 0.00005 -0.00005
Si16 0.00020 -0.00006 0.00011
Si17 -0.00002 0.00010 0.00018
Si18 0.00002 -0.00003 -0.00023
Si19 0.00000 -0.00034 -0.00021
Si20 -0.00001 -0.00023 0.00011
Si21 -0.00009 0.00017 0.00009
Si22 0.00014 -0.00024 -0.00016
Si23 0.00001 -0.00022 0.00032
Si24 -0.00004 -0.00001 -0.00003
Ni1 -0.00026 0.08084 -0.00275
Ni2 0.00029 0.00012 -0.00053
Ni3 0.00023 0.01266 0.02261
Ni4 -0.00012 0.01171 -0.01197
Ni5 -0.00009 0.00034 0.00043
Ni6 -0.00036 0.02183 -0.02214
Ni7 0.00018 0.00010 -0.00022
Ni8 -0.00039 0.00168 -0.00066
Ni9 0.00003 0.00003 -0.00023
Ni10 -0.00042 0.00008 0.00023
Ni11 0.00036 -0.00017 -0.00023
Ni12 0.00014 0.00007 0.00006
Ni13 -0.00025 -0.00008 -0.00004
Ni14 0.00017 -0.00027 0.00050
Ni15 -0.00008 -0.00001 -0.00003
Ni16 0.00044 -0.00005 -0.00015
Ni17 -0.00014 -0.00014 -0.00011
Ni18 0.00020 0.00000 -0.00005
Ni19 -0.00004 0.00051 -0.00023
Ni20 -0.00013 0.00021 0.00038
Ni21 -0.00028 0.00010 0.00001
Ni22 -0.00005 0.00031 -0.00028
Ni23 -0.00010 -0.00003 -0.00001
Ni24 0.00010 0.00000 -0.00024
In1 0.00006 0.00015 -0.00054
In2 -0.00018 0.00585 -0.00155
In3 0.00018 -0.00044 -0.00024
In4 -0.00001 0.00009 -0.00019
In5 0.00079 0.00014 0.00027
In6 -0.00002 -0.00018 -0.00028
In7 -0.00005 -0.00010 0.00014
In8 -0.00042 -0.00010 0.00043
In9 0.00005 0.00041 -0.00011
In10 -0.00007 -0.00040 -0.00002
In11 0.00021 -0.00008 0.00034
In12 0.00008 0.00015 -0.00027
In13 0.00010 0.00016 0.00004
In14 -0.00009 0.00010 -0.00011
In15 -0.00017 0.00061 0.00106
In16 -0.00008 -0.00021 0.00015

Si4 moved by 0.00002 -0.01500 0.00033; energy -245367.654859
Si1 0.00009 -0.01053 0.00311
Si2 0.00004 -0.00017 0.00015
Si3 -0.00014 0.00019 0.00001
Si4 0.00032 0.17328 -0.00032
Si5 -0.00061 -0.02355 -0.01963
Si6 0.00015 -0.00038 0.00105
Si7 -0.00010 0.00019 0.00007
Si8 -0.00012 0.00170 0.00055
Si9 0.00011 -0.00415 -0.00206
Si10 -0.00001 -0.00008 -0.00002
Si11 0.00016 0.00010 0.00035
Si12 -0.00047 0.00038 -0.00023
Si13 -0.00002 0.00026 -0.00005
Si14 -0.00001 -0.00016 -0.00011
Si15 -0.00025 0.00011 -0.00007
Si16 0.00020 -0.00009 0.00008
Si17 -0.00003 0.00004 0.00009
Si18 -0.00002 -0.00004 -0.00034
Si19 0.00004 -0.00030 -0.00013
Si20 -0.00004 -0.00020 0.00010
Si21 -0.00006 0.00015 0.00011
Si22 0.00011 -0.00025 -0.00017
Si23 0.00003 -0.00024 0.00048
Si24 -0.00006 -0.00001 -0.00003
Ni1 -0.00003 -0.08219 0.00218
Ni2 0.00032 -0.00010 0.00045
Ni3 -0.00058 -0.01263 -0.02179
Ni4 0.00036 -0.01201 0.01188
Ni5 -0.00012 -0.00036 -0.00036
Ni6 0.00041 -0.02151 0.02179
Ni7 0.00016 -0.00009 -0.00025
Ni8 -0.00035 -0.00125 0.00003
Ni9 0.00004 0.00009 0.00009
Ni10 -0.00042 -0.00021 -0.00030
Ni11 0.00037 0.00009 0.00025
Ni12 0.00015 -0.00007 -0.00012
Ni13 -0.00025 -0.00006 0.00008
Ni14 0.00018 -0.00021 0.00058
Ni15 -0.00009 -0.00005 -0.00002
Ni16 0.00046 0.00003 -0.00012
Ni17 -0.00013 -0.00014 -0.00006
Ni18 0.00020 -0.00001 -0.00002
Ni19 -0.00003 0.00040 -0.00041
Ni20 -0.00012 0.00018 0.00030
Ni21 -0.00030 0.00010 0.00007
Ni22 -0.00005 0.00026 -0.00043
Ni23 -0.00009 -0.00007 0.00004
Ni24 0.00008 0.00003 -0.00008
In1 0.00010 0.00052 0.00064
In2 -0.00012 -0.00661 0.00155
In3 0.00017 -0.00037 -0.00034
In4 0.00003 0.00002 0.00003
In5 0.00082 -0.00039 0.00039
In6 -0.00001 -0.00008 -0.00023
In7 -0.00007 -0.00016 0.00012
In8 -0.00045 0.00000 0.00032
In9 0.00007 0.00036 -0.00013
In10 -0.00009 -0.00039 -0.00002
In11 0.00023 -0.00014 0.00021
In12 0.00007 0.00014 -0.00027
In13 0.00011 0.00020 0.00008
In14 -0.00011 0.00011 -0.00037
In15 -0.00017 0.00057 0.00114
In16 -0.00008 -0.00025 0.00009

Si4 moved by -0.00049 -0.00091 0.01496; energy -245367.655081
Si1 -0.00030 -0.00148 -0.00687
Si2 0.00005 0.00006 0.00070
Si3 -0.00013 0.00003 0.00021
Si4 0.00271 0.00712 -0.15392
Si5 -0.00161 0.01283 0.01312
Si6 0.00021 -0.00037 0.00277
Si7 -0.00010 0.00014 -0.00011
Si8 0.00002 0.00008 0.01104
Si9 0.00036 0.00147 0.01075
Si10 -0.00002 -0.00001 -0.00019
Si11 0.00017 -0.00011 0.00030
Si12 -0.00043 -0.00034 0.00092
Si13 -0.00003 0.00025 -0.00001
Si14 0.00005 -0.00010 -0.00013
Si15 -0.00023 0.00005 -0.00009
Si16 0.00020 -0.00010 0.00007
Si17 -0.00003 0.00010 0.00016
Si18 -0.00001 -0.00001 -0.00022
Si19 0.00000 -0.00040 -0.00017
Si20 -0.00002 -0.00023 0.00009
Si21 -0.00008 0.00017 0.00007
Si22 0.00009 -0.00023 -0.00014
Si23 0.00003 -0.00029 0.00030
Si24 -0.00004 -0.00005 -0.00008
Ni1 0.00037 -0.00691 0.00847
Ni2 0.00028 0.00056 -0.00103
Ni3 0.00060 0.02072 0.04568
Ni4 0.00025 -0.01248 0.02491
Ni5 -0.00016 -0.00031 -0.00129
Ni6 -0.00239 -0.02000 0.02934
Ni7 0.00017 0.00008 0.00006
Ni8 -0.00044 0.00018 0.00135
Ni9 0.00004 0.00001 -0.00008
Ni10 -0.00044 -0.00024 -0.00067
Ni11 0.00033 -0.00042 -0.00089
Ni12 0.00014 0.00007 -0.00021
Ni13 -0.00026 -0.00009 -0.00006
Ni14 0.00018 -0.00027 0.00054
Ni15 -0.00008 -0.00002 -0.00006
Ni16 0.00045 0.00001 -0.00009
Ni17 -0.00011 -0.00016 -0.00005
Ni18 0.00020 0.00000 0.00000
Ni19 -0.00009 0.00051 -0.00025
Ni20 -0.00012 0.00019 0.00034
Ni21 -0.00031 0.00018 -0.00002
Ni22 0.00000 0.00024 -0.00040
Ni23 -0.00010 -0.00003 0.00012
Ni24 0.00009 0.00000 -0.00021
In1 0.00016 0.00162 0.00573
In2 -0.00013 -0.00218 0.00879
In3 0.00018 -0.00047 -0.00027
In4 0.00000 -0.00013 -0.00033
In5 0.00081 0.00016 0.00057
In6 -0.00002 -0.00013 -0.00027
In7 -0.00006 -0.00016 0.00028
In8 -0.00046 0.00005 0.00046
In9 0.00007 0.00041 -0.00010
In10 -0.00007 -0.00040 0.00001
In11 0.00023 -0.00007 0.00034
In12 0.00007 0.00020 -0.00030
In13 0.00011 0.00015 0.00002
In14 -0.00008 0.00013 0.00004
In15 -0.00018 0.00067 0.00087
In16 -0.00008 -0.00024 0.00010

Si4 moved by 0.00049 0.00091 -0.01496; energy -245367.655042
Si1 0.00041 0.00148 0.00709
Si2 0.00001 -0.00025 -0.00053
Si3 -0.00014 0.00004 -0.00019
Si4 -0.00287 -0.00798 0.14884
Si5 0.00156 -0.01296 -0.01374
Si6 0.00006 -0.00006 -0.00293
Si7 -0.00010 0.00004 0.00001
Si8 -0.00028 0.00005 -0.01020
Si9 -0.00007 -0.00220 -0.01088
Si10 -0.00001 -0.00017 0.00009
Si11 0.00016 0.00019 0.00019
Si12 -0.00047 0.00108 -0.00145
Si13 -0.00002 0.00026 -0.00006
Si14 -0.00007 -0.00017 -0.00004
Si15 -0.00023 0.00010 -0.00003
Si16 0.00020 -0.00005 0.00012
Si17 -0.00002 0.00004 0.00011
Si18 0.00001 -0.00007 -0.00035
Si19 0.00005 -0.00023 -0.00016
Si20 -0.00003 -0.00020 0.00012
Si21 -0.00007 0.00015 0.00014
Si22 0.00016 -0.00025 -0.00019
Si23 0.00001 -0.00018 0.00050
Si24 -0.00005 0.00003 0.00002
Ni1 -0.00064 0.00727 -0.00798
Ni2 0.00032 -0.00056 0.00085
Ni3 -0.00087 -0.01884 -0.04284
Ni4 0.00004 0.01095 -0.02352
Ni5 -0.00005 0.00030 0.00139
Ni6 0.00276 0.02093 -0.02952
Ni7 0.00016 -0.00007 -0.00055
Ni8 -0.00030 0.00022 -0.00189
Ni9 0.00003 0.00010 -0.00008
Ni10 -0.00040 0.00012 0.00060
Ni11 0.00040 0.00031 0.00091
Ni12 0.00015 -0.00007 0.00014
Ni13 -0.00023 -0.00005 0.00009
Ni14 0.00017 -0.00021 0.00055
Ni15 -0.00008 -0.00005 0.00002
Ni16 0.00046 -0.00002 -0.00018
Ni17 -0.00015 -0.00012 -0.00012
Ni18 0.00019 -0.00001 -0.00008
Ni19 0.00002 0.00040 -0.00039
Ni20 -0.00013 0.00019 0.00034
Ni21 -0.00026 0.00002 0.00009
Ni22 -0.00011 0.00033 -0.00031
Ni23 -0.00009 -0.00008 -0.00010
Ni24 0.00009 0.00003 -0.00011
In1 0.00000 -0.00101 -0.00577
In2 -0.00018 0.00156 -0.00879
In3 0.00016 -0.00035 -0.00030
In4 0.00002 0.00024 0.00017
In5 0.00080 -0.00041 0.00005
In6 -0.00002 -0.00012 -0.00024
In7 -0.00006 -0.00010 -0.00001
In8 -0.00040 -0.00016 0.00029
In9 0.00005 0.00037 -0.00015
In10 -0.00009 -0.00038 -0.00005
In11 0.00021 -0.00014 0.00019
In12 0.00008 0.00010 -0.00024
In13 0.00011 0.00021 0.00010
In14 -0.00012 0.00008 -0.00051
In15 -0.00015 0.00051 0.00133
In16 -0.00008 -0.00023 0.00014

Si5 moved by 0.01500 0.00000 -0.00028; energy -245367.655133
Si1 0.00340 -0.00001 0.00016
Si2 0.00044 -0.00011 0.00006
Si3 -0.00045 0.00005 0.00003
Si4 0.03850 0.00112 -0.00002
Si5 -0.14166 0.00096 0.00027
Si6 0.00350 -0.00022 -0.00015
Si7 -0.00002 0.00011 -0.00005
Si8 0.00110 0.00007 0.00031
Si9 0.00001 -0.00035 -0.00021
Si10 -0.00006 -0.00010 -0.00005
Si11 0.00019 0.00004 0.00025
Si12 -0.00065 0.00036 -0.00026
Si13 -0.00002 0.00026 -0.00003
Si14 0.00000 -0.00013 -0.00008
Si15 -0.00025 0.00007 -0.00007
Si16 0.00020 -0.00008 0.00009
Si17 -0.00001 0.00008 0.00015
Si18 0.00002 -0.00003 -0.00027
Si19 0.00001 -0.00031 -0.00018
Si20 -0.00003 -0.00022 0.00010
Si21 -0.00008 0.00016 0.00011
Si22 0.00012 -0.00024 -0.00017
Si23 0.00002 -0.00022 0.00037
Si24 -0.00002 -0.00001 -0.00003
Ni1 0.08175 -0.00128 -0.00008
Ni2 0.00130 0.00002 -0.00008
Ni3 -0.00228 -0.00002 0.00004
Ni4 0.00164 -0.00005 -0.00047
Ni5 -0.00133 0.00000 0.00005
Ni6 -0.00173 -0.00013 0.00024
Ni7 0.00028 0.00000 -0.00025
Ni8 -0.00038 0.00023 -0.00027
Ni9 0.00018 0.00004 -0.00008
Ni10 -0.00020 -0.00005 -0.00004
Ni11 0.00077 -0.00006 0.00003
Ni12 0.00016 0.00000 -0.00003
Ni13 -0.00025 -0.00007 0.00002
Ni14 0.00020 -0.00024 0.00055
Ni15 -0.00008 -0.00003 -0.00003
Ni16 0.00046 -0.00002 -0.00014
Ni17 -0.00014 -0.00014 -0.00010
Ni18 0.00020 0.00000 -0.00005
Ni19 -0.00004 0.00043 -0.00030
Ni20 -0.00013 0.00019 0.00035
Ni21 -0.00029 0.00008 0.00004
Ni22 -0.00006 0.00031 -0.00035
Ni23 -0.00009 -0.00005 0.00001
Ni24 0.00007 0.00002 -0.00014
In1 -0.00265 0.00029 0.00025
In2 0.01776 -0.00060 -0.00058
In3 0.00016 -0.00042 -0.00029
In4 0.00004 0.00004 -0.00007
In5 0.00094 -0.00014 0.00031
In6 0.00000 -0.00014 -0.00026
In7 -0.00008 -0.00012 0.00013
In8 -0.00043 -0.00003 0.00039
In9 0.00006 0.00039 -0.00012
In10 -0.00009 -0.00039 -0.00001
In11 0.00016 -0.00010 0.00028
In12 0.00008 0.00016 -0.00028
In13 0.00010 0.00018 0.00005
In14 -0.00010 0.00010 -0.00024
In15 -0.00012 0.00059 0.00108
In16 -0.00009 -0.00023 0.00011

Si5 moved by -0.01500 0.00000 0.00028; energy -245367.655138
Si1 -0.00328 -0.00002 0.00025
Si2 -0.00038 -0.00008 0.00010
Si3 0.00018 0.00001 -0.00001
Si4 -0.03804 0.00073 0.00113
Si5 0.14140 0.00169 -0.00479
Si6 -0.00323 -0.00021 0.00000
Si7 -0.00018 0.00008 -0.00005
Si8 -0.00136 0.00007 0.00035
Si9 0.00027 -0.00037 -0.00021
Si10 0.00003 -0.00008 -0.00006
Si11 0.00014 0.00004 0.00024
Si12 -0.00025 0.00036 -0.00027
Si13 -0.00003 0.00025 -0.00004
Si14 -0.00001 -0.00014 -0.00010
Si15 -0.00021 0.00008 -0.00006
Si16 0.00020 -0.00007 0.00010
Si17 -0.00004 0.00006 0.00013
Si18 -0.00002 -0.00004 -0.00030
Si19 0.00004 -0.00033 -0.00015
Si20 -0.00002 -0.00021 0.00011
Si21 -0.00007 0.00016 0.00010
Si22 0.00013 -0.00024 -0.00015
Si23 0.00002 -0.00025 0.00043
Si24 -0.00007 -0.00001 -0.00002
Ni1 -0.08198 -0.00154 0.00321
Ni2 -0.00070 0.00001 -0.00005
Ni3 0.00192 -0.00001 -0.00003
Ni4 -0.00141 -0.00007 -0.00041
Ni5 0.00112 0.00000 0.00001
Ni6 0.00180 -0.00009 0.00012
Ni7 0.00005 0.00001 -0.00024
Ni8 -0.00036 0.00020 -0.00026
Ni9 -0.00011 0.00007 -0.00007
Ni10 -0.00064 -0.00008 -0.00003
Ni11 -0.00004 -0.00003 0.00002
Ni12 0.00012 0.00000 -0.00003
Ni13 -0.00025 -0.00007 0.00002
Ni14 0.00016 -0.00024 0.00054
Ni15 -0.00008 -0.00004 -0.00002
Ni16 0.00044 0.00000 -0.00013
Ni17 -0.00013 -0.00014 -0.00007
Ni18 0.00020 -0.00001 -0.00002
Ni19 -0.00004 0.00047 -0.00034
Ni20 -0.00011 0.00019 0.00033
Ni21 -0.00028 0.00012 0.00003
Ni22 -0.00005 0.00027 -0.00035
Ni23 -0.00010 -0.00005 0.00001
Ni24 0.00011 0.00000 -0.00017
In1 0.00282 0.00034 0.00013
In2 -0.01808 -0.00073 -0.00002
In3 0.00019 -0.00040 -0.00028
In4 -0.00002 0.00007 -0.00008
In5 0.00068 -0.00012 0.00033
In6 -0.00003 -0.00011 -0.00026
In7 -0.00004 -0.00014 0.00013
In8 -0.00044 -0.00008 0.00036
In9 0.00005 0.00038 -0.00012
In10 -0.00007 -0.00039 -0.00002
In11 0.00028 -0.00012 0.00026
In12 0.00007 0.00014 -0.00027
In13 0.00011 0.00018 0.00007
In14 -0.00010 0.00011 -0.00024
In15 -0.00021 0.00060 0.00111
In16 -0.00007 -0.00023 0.00013

Si5 moved by -0.00002 0.01500 -0.00033; energy -245367.654835
Si1 -0.00013 0.00348 -0.00920
Si2 0.00004 -0.00045 0.00037
Si3 -0.00013 0.00028 -0.00031
Si4 0.00066 0.02360 0.01430
Si5 0.00015 -0.17646 0.02236
Si6 0.00016 0.00145 0.00124
Si7 -0.00010 0.00002 -0.00008
Si8 -0.00012 -0.00012 0.00113
Si9 0.00011 -0.00029 -0.00079
Si10 -0.00002 0.00004 -0.00014
Si11 0.00017 -0.00003 0.00035
Si12 -0.00045 0.00054 -0.00026
Si13 -0.00002 0.00028 -0.00003
Si14 -0.00002 -0.00016 -0.00006
Si15 -0.00022 0.00013 -0.00003
Si16 0.00020 -0.00011 0.00009
Si17 -0.00002 0.00010 0.00006
Si18 0.00000 0.00000 -0.00028
Si19 0.00002 -0.00030 -0.00017
Si20 -0.00001 -0.00025 0.00009
Si21 -0.00009 0.00016 0.00008
Si22 0.00010 -0.00024 -0.00014
Si23 0.00002 -0.00028 0.00029
Si24 -0.00005 0.00001 -0.00007
Ni1 -0.00057 0.02981 -0.02457
Ni2 0.00030 0.00078 -0.00003
Ni3 -0.00023 0.00199 -0.00215
Ni4 0.00013 0.00155 -0.00043
Ni5 -0.00010 -0.00062 0.00018
Ni6 0.00005 0.09607 0.00413
Ni7 0.00018 0.00000 0.00028
Ni8 -0.00035 -0.00014 0.00044
Ni9 0.00004 0.00028 0.00017
Ni10 -0.00042 -0.00028 -0.00024
Ni11 0.00038 0.00010 0.00016
Ni12 0.00015 -0.00004 -0.00031
Ni13 -0.00025 -0.00011 0.00000
Ni14 0.00018 -0.00022 0.00056
Ni15 -0.00008 -0.00003 -0.00006
Ni16 0.00044 0.00001 -0.00008
Ni17 -0.00013 -0.00017 -0.00011
Ni18 0.00018 0.00003 -0.00001
Ni19 -0.00005 0.00047 -0.00032
Ni20 -0.00012 0.00019 0.00039
Ni21 -0.00033 0.00010 0.00006
Ni22 -0.00001 0.00025 -0.00045
Ni23 -0.00009 -0.00005 0.00007
Ni24 0.00012 0.00000 -0.00011
In1 -0.00032 0.00521 -0.02115
In2 0.00014 0.01377 0.01370
In3 0.00017 -0.00048 -0.00029
In4 0.00001 0.00006 -0.00007
In5 0.00082 -0.00024 0.00032
In6 -0.00002 -0.00005 -0.00024
In7 -0.00006 -0.00017 0.00014
In8 -0.00044 -0.00011 0.00040
In9 0.00006 0.00034 -0.00009
In10 -0.00008 -0.00037 0.00000
In11 0.00022 -0.00015 0.00025
In12 0.00006 0.00010 -0.00022
In13 0.00011 0.00019 0.00005
In14 -0.00009 0.00016 -0.00035
In15 -0.00016 0.00061 0.00109
In16 -0.00009 -0.00023 0.00006

Si5 moved by 0.00002 -0.01500 0.00033; energy -245367.654927
Si1 0.00025 -0.00330 0.00979
Si2 0.00003 0.00027 -0.00022
Si3 -0.00013 -0.00022 0.00033
Si4 -0.00021 -0.02327 -0.01383
Si5 -0.00036 0.17367 -0.02403
Si6 0.00011 -0.00185 -0.00140
Si7 -0.00010 0.00016 -0.00002
Si8 -0.00014 0.00019 -0.00042
Si9 0.00018 -0.00041 0.00041
Si10 -0.00001 -0.00021 0.00003
Si11 0.00016 0.00011 0.00014
Si12 -0.00045 0.00018 -0.00026
Si13 -0.00003 0.00023 -0.00004
Si14 0.00000 -0.00011 -0.00011
Si15 -0.00024 0.00003 -0.00009
Si16 0.00020 -0.00004 0.00010
Si17 -0.00003 0.00004 0.00021
Si18 0.00000 -0.00008 -0.00028
Si19 0.00002 -0.00033 -0.00017
Si20 -0.00004 -0.00018 0.00013
Si21 -0.00006 0.00016 0.00012
Si22 0.00016 -0.00025 -0.00019
Si23 0.00002 -0.00018 0.00051
Si24 -0.00004 -0.00003 0.00001
Ni1 0.00030 -0.02981 0.02545
Ni2 0.00030 -0.00076 -0.00014
Ni3 -0.00013 -0.00202 0.00224
Ni4 0.00010 -0.00161 -0.00045
Ni5 -0.00011 0.00061 -0.00004
Ni6 0.00001 -0.09285 -0.00370
Ni7 0.00015 0.00001 -0.00075
Ni8 -0.00039 0.00056 -0.00104
Ni9 0.00003 -0.00017 -0.00032
Ni10 -0.00042 0.00015 0.00016
Ni11 0.00035 -0.00017 -0.00012
Ni12 0.00014 0.00005 0.00024
Ni13 -0.00025 -0.00003 0.00003
Ni14 0.00017 -0.00027 0.00052
Ni15 -0.00009 -0.00003 0.00001
Ni16 0.00046 -0.00002 -0.00019
Ni17 -0.00014 -0.00011 -0.00006
Ni18 0.00021 -0.00004 -0.00007
Ni19 -0.00003 0.00043 -0.00032
Ni20 -0.00012 0.00019 0.00029
Ni21 -0.00025 0.00010 0.00001
Ni22 -0.00010 0.00032 -0.00026
Ni23 -0.00010 -0.00005 -0.00004
Ni24 0.00006 0.00003 -0.00021
In1 0.00048 -0.00475 0.02083
In2 -0.00045 -0.01445 -0.01398
In3 0.00018 -0.00034 -0.00028
In4 0.00002 0.00005 -0.00008
In5 0.00079 -0.00001 0.00034
In6 -0.00001 -0.00021 -0.00027
In7 -0.00006 -0.00009 0.00012
In8 -0.00043 0.00000 0.00035
In9 0.00006 0.00044 -0.00015
In10 -0.00008 -0.00042 -0.00004
In11 0.00022 -0.00007 0.00029
In12 0.00008 0.00019 -0.00032
In13 0.00010 0.00017 0.00007
In14 -0.00011 0.00004 -0.00013
In15 -0.00017 0.00058 0.00111
In16 -0.00008 -0.00024 0.00017

Si5 moved by -0.00049 -0.00091 0.01496; energy -245367.655302
Si1 0.00032 -0.00719 0.02452
Si2 0.00000 0.00043 -0.00053
Si3 -0.00007 -0.00106 0.00255
Si4 -0.00148 0.01818 0.01350
Si5 0.00519 0.03148 -0.11009
Si6 0.00008 0.00120 0.00582
Si7 -0.00012 -0.00008 -0.00013
Si8 -0.00017 -0.00037 0.00176
Si9 0.00017 -0.00059 0.00099
Si10 -0.00001 -0.00012 0.00028
Si11 0.00018 0.00014 0.00017
Si12 -0.00047 0.00022 -0.00134
Si13 -0.00002 0.00023 -0.00001
Si14 -0.00008 -0.00001 0.00000
Si15 -0.00017 0.00010 0.00003
Si16 0.00019 -0.00006 0.00010
Si17 0.00000 0.00007 0.00014
Si18 0.00000 -0.00008 -0.00017
Si19 0.00002 -0.00041 -0.00015
Si20 -0.00003 -0.00020 0.00009
Si21 -0.00007 0.00017 0.00014
Si22 0.00014 -0.00017 -0.00024
Si23 0.00001 -0.00028 0.00042
Si24 -0.00005 0.00004 0.00000
Ni1 -0.00410 -0.02112 0.02202
Ni2 0.00020 0.00016 -0.00227
Ni3 -0.00011 -0.00098 -0.00196
Ni4 0.00015 -0.00107 0.00593
Ni5 -0.00019 0.00049 -0.00856
Ni6 0.00010 -0.01624 -0.00247
Ni7 0.00016 0.00035 -0.00039
Ni8 -0.00035 0.00162 0.00160
Ni9 0.00002 -0.00026 -0.00014
Ni10 -0.00041 -0.00001 0.00051
Ni11 0.00032 -0.00019 -0.00099
Ni12 0.00014 0.00002 -0.00021
Ni13 -0.00025 -0.00007 0.00004
Ni14 0.00020 -0.00022 0.00040
Ni15 -0.00008 -0.00004 -0.00002
Ni16 0.00044 -0.00002 -0.00015
Ni17 -0.00014 -0.00008 -0.00017
Ni18 0.00019 0.00002 -0.00006
Ni19 -0.00006 0.00053 -0.00037
Ni20 -0.00013 0.00019 0.00032
Ni21 -0.00031 -0.00002 0.00019
Ni22 0.00001 0.00030 -0.00048
Ni23 -0.00009 -0.00005 -0.00003
Ni24 0.00009 -0.00008 -0.00016
In1 0.00095 -0.01639 0.03919
In2 -0.00080 0.01138 0.00941
In3 0.00016 -0.00047 -0.00009
In4 0.00001 0.00006 0.00004
In5 0.00081 0.00040 -0.00007
In6 -0.00001 -0.00005 -0.00023
In7 -0.00009 -0.00011 -0.00001
In8 -0.00044 -0.00040 0.00073
In9 0.00004 0.00037 -0.00013
In10 -0.00009 -0.00037 -0.00008
In11 0.00025 -0.00002 -0.00005
In12 0.00005 0.00011 -0.00030
In13 0.00012 0.00020 0.00013
In14 -0.00012 0.00013 -0.00030
In15 -0.00015 0.00056 0.00117
In16 -0.00008 -0.00023 0.00013

Si5 moved by 0.00049 0.00091 -0.01496; energy -245367.655404
Si1 -0.00018 0.00658 -0.02316
Si2 0.00006 -0.00061 0.00070
Si3 -0.00019 0.00110 -0.00249
Si4 0.00177 -0.01738 -0.01394
Si5 -0.00494 -0.03110 0.11127
Si6 0.00020 -0.00164 -0.00611
Si7 -0.00009 0.00026 0.00003
Si8 -0.00009 0.00054 -0.00098
Si9 0.00011 -0.00013 -0.00140
Si10 -0.00002 -0.00005 -0.00039
Si11 0.00015 -0.00006 0.00032
Si12 -0.00043 0.00051 0.00081
Si13 -0.00003 0.00028 -0.00006
Si14 0.00006 -0.00025 -0.00018
Si15 -0.00028 0.00006 -0.00015
Si16 0.00020 -0.00008 0.00009
Si17 -0.00005 0.00007 0.00013
Si18 0.00000 0.00001 -0.00040
Si19 0.00003 -0.00022 -0.00018
Si20 -0.00002 -0.00022 0.00013
Si21 -0.00008 0.00015 0.00007
Si22 0.00011 -0.00032 -0.00008
Si23 0.00003 -0.00019 0.00039
Si24 -0.00004 -0.00006 -0.00005
Ni1 0.00350 0.02059 -0.02166
Ni2 0.00040 -0.00011 0.00213
Ni3 -0.00025 0.00101 0.00207
Ni4 0.00008 0.00100 -0.00683
Ni5 -0.00002 -0.00048 0.00857
Ni6 -0.00003 0.01599 0.00264
Ni7 0.00017 -0.00035 -0.00011
Ni8 -0.00039 -0.00119 -0.00218
Ni9 0.00005 0.00036 0.00000
Ni10 -0.00043 -0.00009 -0.00058
Ni11 0.00041 0.00010 0.00100
Ni12 0.00015 -0.00002 0.00014
Ni13 -0.00025 -0.00007 0.00000
Ni14 0.00015 -0.00026 0.00068
Ni15 -0.00008 -0.00002 -0.00003
Ni16 0.00046 0.00000 -0.00013
Ni17 -0.00013 -0.00019 -0.00001
Ni18 0.00021 -0.00003 -0.00001
Ni19 -0.00002 0.00038 -0.00027
Ni20 -0.00012 0.00019 0.00036
Ni21 -0.00027 0.00022 -0.00012
Ni22 -0.00012 0.00027 -0.00023
Ni23 -0.00010 -0.00005 0.00004
Ni24 0.00009 0.00011 -0.00016
In1 -0.00086 0.01827 -0.04154
In2 0.00056 -0.01247 -0.00942
In3 0.00018 -0.00035 -0.00048
In4 0.00001 0.00006 -0.00019
In5 0.00081 -0.00066 0.00070
In6 -0.00002 -0.00020 -0.00027
In7 -0.00004 -0.00014 0.00028
In8 -0.00043 0.00028 0.00001
In9 0.00008 0.00040 -0.00011
In10 -0.00007 -0.00041 0.00004
In11 0.00019 -0.00020 0.00059
In12 0.00009 0.00019 -0.00025
In13 0.00010 0.00016 0.00000
In14 -0.00007 0.00008 -0.00019
In15 -0.00018 0.00062 0.00103
In16 -0.00008 -0.00023 0.00011

Si6 moved by 0.01500 0.00000 -0.00028; energy -245367.655153
Si1 0.00042 0.00000 0.00021
Si2 0.00327 -0.00010 0.00001
Si3 0.03772 -0.00059 -0.00123
Si4 -0.00007 0.00012 -0.00008
Si5 0.00327 0.00010 -0.00044
Si6 -0.14026 -0.00176 0.00438
Si7 0.00122 0.00009 -0.00006
Si8 -0.00014 0.00005 0.00036
Si9 0.00017 -0.00036 -0.00020
Si10 -0.00016 -0.00010 -0.00005
Si11 0.00001 0.00005 0.00026
Si12 -0.00045 0.00036 -0.00027
Si13 -0.00003 0.00025 -0.00002
Si14 -0.00002 -0.00012 -0.00008
Si15 -0.00023 0.00007 -0.00007
Si16 0.00020 -0.00007 0.00009
Si17 -0.00003 0.00008 0.00013
Si18 0.00000 -0.00003 -0.00029
Si19 0.00002 -0.00033 -0.00014
Si20 -0.00004 -0.00021 0.00011
Si21 -0.00008 0.00016 0.00010
Si22 0.00013 -0.00021 -0.00017
Si23 0.00002 -0.00026 0.00039
Si24 0.00000 -0.00002 -0.00003
Ni1 0.00091 0.00007 0.00007
Ni2 0.08183 0.00163 -0.00319
Ni3 -0.00005 0.00002 -0.00001
Ni4 0.00038 -0.00004 -0.00043
Ni5 -0.00200 0.00017 0.00007
Ni6 -0.00121 0.00008 0.00022
Ni7 0.00019 0.00001 -0.00026
Ni8 -0.00031 0.00021 -0.00029
Ni9 -0.00207 0.00008 -0.00004
Ni10 0.00099 -0.00005 -0.00004
Ni11 0.00043 -0.00005 0.00001
Ni12 0.00048 -0.00001 -0.00003
Ni13 -0.00023 -0.00006 0.00001
Ni14 0.00018 -0.00025 0.00055
Ni15 -0.00007 -0.00004 -0.00002
Ni16 0.00045 -0.00001 -0.00014
Ni17 -0.00014 -0.00013 -0.00008
Ni18 0.00020 -0.00001 -0.00004
Ni19 -0.00004 0.00045 -0.00033
Ni20 -0.00014 0.00018 0.00036
Ni21 -0.00029 0.00011 0.00003
Ni22 -0.00006 0.00028 -0.00035
Ni23 -0.00009 -0.00005 -0.00001
Ni24 0.00009 0.00001 -0.00016
In1 0.01789 0.00068 0.00013
In2 -0.00287 -0.00036 -0.00002
In3 0.00018 -0.00042 -0.00028
In4 0.00002 0.00004 -0.00008
In5 0.00078 -0.00013 0.00032
In6 -0.00007 -0.00013 -0.00025
In7 0.00009 -0.00013 0.00012
In8 -0.00041 -0.00004 0.00039
In9 0.00005 0.00040 -0.00012
In10 -0.00007 -0.00041 -0.00002
In11 0.00021 -0.00009 0.00026
In12 0.00007 0.00015 -0.00027
In13 0.00007 0.00019 0.00007
In14 -0.00010 0.00010 -0.00023
In15 -0.00016 0.00060 0.00109
In16 -0.00006 -0.00025 0.00010

Si6 moved by -0.01500 0.00000 0.00028; energy -245367.655137
Si1 -0.00030 -0.00002 0.00020
Si2 -0.00321 -0.00009 0.00016
Si3 -0.03801 -0.00095 -0.00003
Si4 0.00050 0.00011 -0.00010
Si5 -0.00346 0.00010 -0.00032
Si6 0.14059 -0.00110 -0.00080
Si7 -0.00142 0.00007 0.00001
Si8 -0.00012 0.00007 0.00036
Si9 0.00011 -0.00037 -0.00022
Si10 0.00013 -0.00009 -0.00006
Si11 0.00032 0.00004 0.00024
Si12 -0.00045 0.00036 -0.00026
Si13 -0.00002 0.00026 -0.00004
Si14 0.00000 -0.00015 -0.00009
Si15 -0.00023 0.00009 -0.00006
Si16 0.00020 -0.00008 0.00010
Si17 -0.00002 0.00006 0.00014
Si18 0.00000 -0.00005 -0.00028
Si19 0.00002 -0.00030 -0.00019
Si20 -0.00001 -0.00022 0.00011
Si21 -0.00007 0.00016 0.00010
Si22 0.00013 -0.00027 -0.00016
Si23 0.00002 -0.00021 0.00041
Si24 -0.00010 -0.00001 -0.00002
Ni1 -0.00119 0.00009 0.00010
Ni2 -0.08127 0.00137 0.00011
Ni3 -0.00031 -0.00001 0.00003
Ni4 -0.00015 -0.00002 -0.00042
Ni5 0.00179 0.00021 0.00000
Ni6 0.00128 0.00008 0.00015
Ni7 0.00014 -0.00001 -0.00025
Ni8 -0.00043 0.00021 -0.00028
Ni9 0.00214 0.00007 -0.00012
Ni10 -0.00184 -0.00003 0.00000
Ni11 0.00030 -0.00004 0.00003
Ni12 -0.00020 0.00001 -0.00004
Ni13 -0.00026 -0.00008 0.00002
Ni14 0.00017 -0.00023 0.00053
Ni15 -0.00009 -0.00003 -0.00003
Ni16 0.00045 0.00000 -0.00013
Ni17 -0.00013 -0.00014 -0.00009
Ni18 0.00019 0.00000 -0.00004
Ni19 -0.00004 0.00046 -0.00030
Ni20 -0.00011 0.00020 0.00033
Ni21 -0.00029 0.00009 0.00005
Ni22 -0.00005 0.00029 -0.00036
Ni23 -0.00010 -0.00006 0.00002
Ni24 0.00009 0.00001 -0.00016
In1 -0.01772 0.00058 0.00069
In2 0.00256 -0.00034 -0.00016
In3 0.00017 -0.00040 -0.00029
In4 0.00001 0.00008 -0.00008
In5 0.00083 -0.00012 0.00033
In6 0.00004 -0.00013 -0.00026
In7 -0.00021 -0.00012 0.00015
In8 -0.00046 -0.00007 0.00037
In9 0.00007 0.00037 -0.00012
In10 -0.00009 -0.00038 -0.00002
In11 0.00023 -0.00012 0.00028
In12 0.00007 0.00015 -0.00027
In13 0.00015 0.00017 0.00005
In14 -0.00009 0.00011 -0.00025
In15 -0.00017 0.00058 0.00111
In16 -0.00010 -0.00021 0.00014

Si6 moved by -0.00002 0.01500 -0.00033; energy -245367.654914
Si1 0.00007 -0.00032 0.00052
Si2 -0.00016 0.00348 -0.00946
Si3 0.00025 0.02298 0.01344
Si4 0.00022 0.00030 -0.00030
Si5 -0.00008 0.00175 0.00102
Si6 0.00043 -0.17320 0.02349
Si7 -0.00008 -0.00038 0.00087
Si8 -0.00013 0.00001 0.00032
Si9 0.00012 -0.00023 -0.00031
Si10 -0.00003 0.00006 -0.00052
Si11 0.00017 0.00005 0.00026
Si12 -0.00043 0.00035 -0.00024
Si13 -0.00002 0.00029 0.00004
Si14 -0.00002 -0.00016 -0.00006
Si15 -0.00021 0.00011 -0.00003
Si16 0.00020 -0.00012 0.00008
Si17 -0.00003 0.00010 0.00011
Si18 -0.00001 -0.00001 -0.00024
Si19 -0.00001 -0.00030 -0.00022
Si20 -0.00002 -0.00028 0.00013
Si21 -0.00008 0.00017 0.00005
Si22 0.00015 -0.00021 -0.00015
Si23 0.00002 -0.00030 0.00028
Si24 -0.00006 -0.00003 -0.00018
Ni1 -0.00015 0.00086 0.00009
Ni2 -0.00011 0.02987 -0.02525
Ni3 -0.00018 0.00013 0.00030
Ni4 0.00011 -0.00015 -0.00067
Ni5 -0.00011 0.09295 0.00380
Ni6 0.00005 -0.00061 0.00023
Ni7 0.00018 -0.00025 0.00042
Ni8 -0.00035 0.00017 0.00023
Ni9 -0.00002 0.00207 -0.00241
Ni10 -0.00041 0.00149 0.00009
Ni11 0.00035 -0.00007 -0.00028
Ni12 0.00016 0.00015 0.00019
Ni13 -0.00025 -0.00014 -0.00003
Ni14 0.00019 -0.00022 0.00056
Ni15 -0.00008 -0.00004 -0.00011
Ni16 0.00045 0.00006 -0.00007
Ni17 -0.00013 -0.00014 -0.00016
Ni18 0.00019 0.00001 -0.00001
Ni19 -0.00006 0.00049 -0.00034
Ni20 -0.00012 0.00020 0.00030
Ni21 -0.00032 0.00009 0.00009
Ni22 -0.00003 0.00027 -0.00038
Ni23 -0.00010 -0.00001 0.00020
Ni24 0.00011 -0.00003 -0.00010
In1 0.00037 0.01433 0.01391
In2 -0.00055 0.00474 -0.02066
In3 0.00018 -0.00048 -0.00020
In4 0.00003 0.00003 0.00001
In5 0.00079 -0.00012 0.00031
In6 -0.00001 -0.00013 -0.00027
In7 -0.00006 -0.00029 0.00005
In8 -0.00044 -0.00009 0.00046
In9 0.00006 0.00035 -0.00012
In10 -0.00008 -0.00037 -0.00001
In11 0.00023 -0.00005 0.00020
In12 0.00007 0.00011 -0.00038
In13 0.00011 0.00016 0.00003
In14 -0.00011 0.00017 -0.00020
In15 -0.00017 0.00063 0.00104
In16 -0.00009 -0.00024 0.00023

Si6 moved by 0.00002 -0.01500 0.00033; energy -245367.654860
Si1 0.00005 0.00030 -0.00010
Si2 0.00021 -0.00387 0.00944
Si3 -0.00053 -0.02304 -0.01409
Si4 0.00022 -0.00007 0.00011
Si5 -0.00011 -0.00155 -0.00177
Si6 -0.00014 0.17578 -0.02274
Si7 -0.00012 0.00062 -0.00097
Si8 -0.00013 0.00011 0.00039
Si9 0.00016 -0.00050 -0.00011
Si10 0.00000 -0.00027 0.00038
Si11 0.00016 0.00005 0.00024
Si12 -0.00047 0.00037 -0.00027
Si13 -0.00003 0.00022 -0.00010
Si14 0.00001 -0.00011 -0.00012
Si15 -0.00025 0.00005 -0.00010
Si16 0.00020 -0.00002 0.00011
Si17 -0.00002 0.00004 0.00016
Si18 0.00001 -0.00007 -0.00032
Si19 0.00005 -0.00033 -0.00012
Si20 -0.00002 -0.00015 0.00009
Si21 -0.00007 0.00015 0.00016
Si22 0.00010 -0.00027 -0.00018
Si23 0.00002 -0.00017 0.00052
Si24 -0.00004 0.00001 0.00013
Ni1 -0.00013 -0.00069 0.00011
Ni2 0.00069 -0.02969 0.02443
Ni3 -0.00019 -0.00013 -0.00029
Ni4 0.00012 0.00009 -0.00019
Ni5 -0.00010 -0.09599 -0.00381
Ni6 0.00002 0.00077 0.00006
Ni7 0.00015 0.00027 -0.00088
Ni8 -0.00039 0.00026 -0.00082
Ni9 0.00008 -0.00192 0.00218
Ni10 -0.00043 -0.00162 -0.00014
Ni11 0.00038 -0.00002 0.00032
Ni12 0.00013 -0.00016 -0.00025
Ni13 -0.00024 0.00000 0.00007
Ni14 0.00016 -0.00026 0.00053
Ni15 -0.00008 -0.00003 0.00006
Ni16 0.00045 -0.00007 -0.00020
Ni17 -0.00014 -0.00014 -0.00001
Ni18 0.00020 -0.00002 -0.00007
Ni19 -0.00002 0.00042 -0.00030
Ni20 -0.00013 0.00018 0.00039
Ni21 -0.00026 0.00011 -0.00002
Ni22 -0.00008 0.00030 -0.00033
Ni23 -0.00009 -0.00010 -0.00018
Ni24 0.00008 0.00006 -0.00021
In1 -0.00020 -0.01373 -0.01342
In2 0.00025 -0.00527 0.02119
In3 0.00016 -0.00034 -0.00037
In4 0.00000 0.00009 -0.00016
In5 0.00082 -0.00014 0.00035
In6 -0.00002 -0.00013 -0.00025
In7 -0.00006 0.00003 0.00021
In8 -0.00043 -0.00002 0.00028
In9 0.00006 0.00042 -0.00012
In10 -0.00008 -0.00041 -0.00003
In11 0.00021 -0.00017 0.00035
In12 0.00008 0.00019 -0.00017
In13 0.00011 0.00021 0.00009
In14 -0.00009 0.00004 -0.00029
In15 -0.00017 0.00056 0.00116
In16 -0.00008 -0.00022 0.00001

Si6 moved by -0.00049 -0.00091 0.01496; energy -245367.655358
Si1 0.00003 0.00051 -0.00030
Si2 0.00029 -0.00657 0.02346
Si3 -0.00170 0.01734 0.01364
Si4 0.00028 -0.00095 0.00268
Si5 -0.00017 0.00146 0.00564
Si6 0.00501 0.03089 -0.11131
Si7 -0.00015 -0.00047 0.00124
Si8 -0.00013 -0.00004 0.00032
Si9 0.00015 -0.00030 0.00014
Si10 0.00002 -0.00055 0.00092
Si11 0.00016 -0.00003 -0.00043
Si12 -0.00047 0.00017 -0.00063
Si13 -0.00003 0.00031 -0.00006
Si14 0.00005 -0.00013 -0.00016
Si15 -0.00028 0.00009 -0.00008
Si16 0.00019 -0.00010 0.00007
Si17 -0.00002 0.00005 0.00012
Si18 0.00001 -0.00003 -0.00028
Si19 0.00001 -0.00032 -0.00015
Si20 -0.00003 -0.00024 -0.00001
Si21 -0.00008 0.00015 0.00000
Si22 0.00016 -0.00024 -0.00014
Si23 0.00002 -0.00029 0.00034
Si24 -0.00006 -0.00009 0.00011
Ni1 -0.00025 0.00004 -0.00237
Ni2 -0.00339 -0.02022 0.02140
Ni3 -0.00020 -0.00029 -0.00013
Ni4 0.00012 0.00013 0.00006
Ni5 -0.00003 -0.01578 -0.00222
Ni6 -0.00005 0.00057 -0.00822
Ni7 0.00018 0.00119 0.00154
Ni8 -0.00037 0.00057 -0.00041
Ni9 0.00012 -0.00077 -0.00229
Ni10 -0.00039 -0.00113 0.00670
Ni11 0.00035 -0.00007 -0.00014
Ni12 0.00012 0.00000 -0.00093
Ni13 -0.00025 -0.00004 0.00002
Ni14 0.00013 -0.00024 0.00058
Ni15 -0.00009 -0.00006 0.00002
Ni16 0.00046 0.00003 -0.00006
Ni17 -0.00011 -0.00015 -0.00012
Ni18 0.00018 0.00002 -0.00002
Ni19 -0.00004 0.00044 -0.00036
Ni20 -0.00012 0.00026 0.00043
Ni21 -0.00030 0.00008 0.00012
Ni22 -0.00010 0.00031 -0.00035
Ni23 -0.00009 -0.00004 0.00006
Ni24 0.00011 0.00005 -0.00017
In1 -0.00063 0.01264 0.00954
In2 0.00079 -0.01850 0.04124
In3 0.00020 -0.00042 -0.00031
In4 0.00003 -0.00001 0.00012
In5 0.00080 -0.00007 0.00010
In6 -0.00002 -0.00027 -0.00001
In7 -0.00005 0.00016 -0.00013
In8 -0.00043 0.00001 0.00036
In9 0.00008 0.00040 -0.00009
In10 -0.00008 -0.00039 0.00001
In11 0.00022 -0.00011 0.00041
In12 0.00007 0.00023 -0.00027
In13 0.00011 0.00030 -0.00002
In14 -0.00009 0.00008 -0.00030
In15 -0.00018 0.00066 0.00111
In16 -0.00009 -0.00024 -0.00006

Si6 moved by 0.00049 0.00091 -0.01496; energy -245367.655353
Si1 0.00009 -0.00055 0.00070
Si2 -0.00026 0.00697 -0.02426
Si3 0.00157 -0.01787 -0.01337
Si4 0.00015 0.00118 -0.00291
Si5 -0.00003 -0.00124 -0.00628
Si6 -0.00517 -0.03148 0.10925
Si7 -0.00006 0.00060 -0.00141
Si8 -0.00012 0.00016 0.00039
Si9 0.00014 -0.00043 -0.00056
Si10 -0.00005 0.00036 -0.00105
Si11 0.00017 0.00011 0.00093
Si12 -0.00044 0.00057 0.00010
Si13 -0.00002 0.00020 0.00000
Si14 -0.00007 -0.00015 -0.00002
Si15 -0.00018 0.00007 -0.00005
Si16 0.00021 -0.00005 0.00012
Si17 -0.00003 0.00010 0.00015
Si18 -0.00001 -0.00004 -0.00029
Si19 0.00003 -0.00031 -0.00018
Si20 -0.00002 -0.00019 0.00023
Si21 -0.00008 0.00017 0.00020
Si22 0.00009 -0.00024 -0.00018
Si23 0.00003 -0.00018 0.00046
Si24 -0.00003 0.00008 -0.00017
Ni1 -0.00003 0.00011 0.00256
Ni2 0.00431 0.02092 -0.02173
Ni3 -0.00016 0.00032 0.00014
Ni4 0.00011 -0.00022 -0.00091
Ni5 -0.00018 0.01618 0.00246
Ni6 0.00012 -0.00041 0.00864
Ni7 0.00016 -0.00118 -0.00202
Ni8 -0.00037 -0.00014 -0.00015
Ni9 -0.00005 0.00086 0.00204
Ni10 -0.00046 0.00103 -0.00671
Ni11 0.00038 -0.00001 0.00018
Ni12 0.00016 0.00002 0.00090
Ni13 -0.00025 -0.00010 0.00001
Ni14 0.00022 -0.00024 0.00050
Ni15 -0.00008 0.00000 -0.00007
Ni16 0.00045 -0.00005 -0.00021
Ni17 -0.00016 -0.00012 -0.00005
Ni18 0.00021 -0.00004 -0.00006
Ni19 -0.00003 0.00046 -0.00028
Ni20 -0.00013 0.00012 0.00026
Ni21 -0.00028 0.00012 -0.00005
Ni22 -0.00001 0.00026 -0.00036
Ni23 -0.00011 -0.00006 -0.00004
Ni24 0.00007 -0.00003 -0.00014
In1 0.00073 -0.01161 -0.00931
In2 -0.00103 0.01655 -0.03871
In3 0.00014 -0.00040 -0.00026
In4 0.00000 0.00012 -0.00027
In5 0.00082 -0.00019 0.00055
In6 -0.00001 0.00002 -0.00050
In7 -0.00007 -0.00042 0.00041
In8 -0.00044 -0.00013 0.00039
In9 0.00004 0.00037 -0.00015
In10 -0.00008 -0.00039 -0.00004
In11 0.00022 -0.00011 0.00012
In12 0.00007 0.00005 -0.00028
In13 0.00011 0.00006 0.00014
In14 -0.00010 0.00013 -0.00019
In15 -0.00015 0.00052 0.00109
In16 -0.00007 -0.00023 0.00030

Si7 moved by 0.01500 0.00000 -0.00028; energy -245367.654654
Si1 0.00007 -0.00001 0.00020
Si2 0.01968 -0.00003 -0.00018
Si3 0.00087 0.00004 0.00002
Si4 0.00022 0.00011 -0.00008
Si5 -0.00001 0.00010 -0.00040
Si6 0.00146 -0.00020 -0.00011
Si7 -0.20542 -0.00008 0.00297
Si8 -0.00022 0.00006 0.00036
Si9 0.00018 -0.00037 -0.00021
Si10 0.00468 -0.00007 -0.00020
Si11 0.00359 0.00008 0.00016
Si12 -0.00048 0.00036 -0.00026
Si13 -0.00003 0.00026 -0.00004
Si14 0.00001 -0.00015 -0.00008
Si15 -0.00024 0.00009 -0.00007
Si16 0.00023 -0.00007 0.00009
Si17 -0.00003 0.00007 0.00013
Si18 0.00000 -0.00003 -0.00029
Si19 0.00002 -0.00030 -0.00018
Si20 -0.00002 -0.00021 0.00011
Si21 -0.00011 0.00016 0.00011
Si22 0.00013 -0.00025 -0.00016
Si23 0.00002 -0.00023 0.00040
Si24 -0.00009 -0.00001 -0.00002
Ni1 -0.00014 0.00008 0.00007
Ni2 0.00118 -0.00002 -0.00006
Ni3 -0.00012 0.00000 0.00000
Ni4 0.00015 -0.00003 -0.00043
Ni5 0.00057 0.00001 0.00002
Ni6 -0.00004 0.00009 0.00017
Ni7 0.04433 0.00008 -0.00239
Ni8 -0.00036 0.00022 -0.00028
Ni9 0.07723 -0.00157 -0.00033
Ni10 0.04900 0.00153 -0.00003
Ni11 0.00037 -0.00004 0.00001
Ni12 0.00191 0.00001 -0.00009
Ni13 -0.00027 -0.00007 0.00002
Ni14 0.00017 -0.00023 0.00054
Ni15 -0.00008 -0.00003 -0.00002
Ni16 0.00043 -0.00001 -0.00014
Ni17 -0.00012 -0.00014 -0.00009
Ni18 0.00019 -0.00001 -0.00004
Ni19 -0.00003 0.00044 -0.00032
Ni20 -0.00013 0.00020 0.00034
Ni21 -0.00029 0.00009 0.00004
Ni22 -0.00005 0.00029 -0.00036
Ni23 -0.00011 -0.00006 0.00001
Ni24 0.00010 0.00002 -0.00015
In1 0.00050 0.00032 0.00003
In2 -0.00023 -0.00036 0.00006
In3 0.00017 -0.00041 -0.00029
In4 0.00003 0.00006 -0.00008
In5 0.00080 -0.00012 0.00033
In6 0.00026 -0.00013 -0.00025
In7 0.00062 -0.00013 0.00011
In8 -0.00043 -0.00005 0.00037
In9 0.00007 0.00039 -0.00011
In10 -0.00009 -0.00039 -0.00002
In11 0.00022 -0.00011 0.00028
In12 0.00003 0.00014 -0.00026
In13 0.00006 0.00018 0.00006
In14 -0.00012 0.00010 -0.00024
In15 -0.00016 0.00058 0.00110
In16 -0.00011 -0.00023 0.00012

Si7 moved by -0.01500 0.00000 0.00028; energy -245367.654665
Si1 0.00005 0.00000 0.00021
Si2 -0.01962 -0.00006 0.00057
Si3 -0.00114 0.00002 0.00006
Si4 0.00022 0.00010 -0.00009
Si5 -0.00018 0.00010 -0.00038
Si6 -0.00119 -0.00021 -0.00006
Si7 0.20520 0.00067 -0.00425
Si8 -0.00004 0.00006 0.00036
Si9 0.00010 -0.00036 -0.00021
Si10 -0.00471 -0.00012 -0.00002
Si11 -0.00326 0.00009 0.00032
Si12 -0.00042 0.00037 -0.00026
Si13 -0.00001 0.00026 -0.00003
Si14 -0.00003 -0.00013 -0.00010
Si15 -0.00022 0.00007 -0.00006
Si16 0.00017 -0.00007 0.00010
Si17 -0.00003 0.00007 0.00014
Si18 0.00000 -0.00004 -0.00028
Si19 0.00003 -0.00034 -0.00016
Si20 -0.00002 -0.00022 0.00011
Si21 -0.00004 0.00016 0.00009
Si22 0.00013 -0.00023 -0.00017
Si23 0.00003 -0.00024 0.00040
Si24 0.00000 -0.00001 -0.00003
Ni1 -0.00015 0.00009 0.00007
Ni2 -0.00057 -0.00001 -0.00004
Ni3 -0.00024 0.00001 0.00000
Ni4 0.00008 -0.00004 -0.00043
Ni5 -0.00078 0.00001 0.00003
Ni6 0.00011 0.00009 0.00016
Ni7 -0.04406 0.00013 -0.00112
Ni8 -0.00038 0.00021 -0.00030
Ni9 -0.07712 -0.00183 0.00270
Ni10 -0.04981 0.00109 0.00161
Ni11 0.00036 -0.00004 0.00003
Ni12 -0.00162 -0.00001 -0.00003
Ni13 -0.00023 -0.00007 0.00001
Ni14 0.00019 -0.00025 0.00054
Ni15 -0.00008 -0.00003 -0.00003
Ni16 0.00047 0.00000 -0.00013
Ni17 -0.00014 -0.00013 -0.00008
Ni18 0.00020 0.00000 -0.00003
Ni19 -0.00004 0.00046 -0.00032
Ni20 -0.00012 0.00018 0.00034
Ni21 -0.00028 0.00011 0.00003
Ni22 -0.00005 0.00028 -0.00035
Ni23 -0.00008 -0.00005 0.00001
Ni24 0.00008 0.00001 -0.00017
In1 -0.00034 0.00033 0.00006
In2 -0.00008 -0.00036 0.00006
In3 0.00017 -0.00041 -0.00028
In4 -0.00001 0.00006 -0.00007
In5 0.00081 -0.00013 0.00033
In6 -0.00029 -0.00012 -0.00025
In7 -0.00074 -0.00015 0.00011
In8 -0.00043 -0.00006 0.00038
In9 0.00004 0.00039 -0.00013
In10 -0.00007 -0.00039 -0.00002
In11 0.00022 -0.00011 0.00027
In12 0.00012 0.00015 -0.00027
In13 0.00015 0.00018 0.00006
In14 -0.00008 0.00011 -0.00024
In15 -0.00017 0.00060 0.00110
In16 -0.00005 -0.00023 0.00012

Si7 moved by -0.00002 0.01500 -0.00033; energy -245367.655551
Si1 0.00006 0.00010 0.00013
Si2 -0.00014 0.01870 -0.00914
Si3 -0.00014 -0.00158 -0.00066
Si4 0.00021 0.00002 -0.00004
Si5 -0.00008 0.00003 -0.00056
Si6 0.00013 -0.00080 -0.00065
Si7 0.00023 -0.08203 0.02637
Si8 -0.00013 -0.00003 0.00017
Si9 0.00015 -0.00038 -0.00028
Si10 -0.00005 0.00983 -0.00118
Si11 0.00003 0.00312 -0.00591
Si12 -0.00047 0.00024 -0.00034
Si13 -0.00003 0.00032 -0.00004
Si14 0.00000 -0.00011 -0.00007
Si15 -0.00024 0.00007 -0.00006
Si16 0.00020 -0.00006 0.00012
Si17 -0.00003 0.00001 0.00013
Si18 -0.00002 -0.00007 -0.00028
Si19 0.00004 -0.00031 -0.00018
Si20 -0.00003 -0.00029 0.00014
Si21 -0.00006 0.00018 0.00017
Si22 0.00011 -0.00027 -0.00019
Si23 0.00003 -0.00020 0.00044
Si24 -0.00003 0.00010 0.00007
Ni1 -0.00015 0.00011 -0.00005
Ni2 0.00030 -0.00023 -0.00017
Ni3 -0.00018 0.00000 -0.00003
Ni4 0.00013 0.00010 -0.00020
Ni5 -0.00012 0.00066 0.00051
Ni6 0.00004 0.00005 0.00001
Ni7 0.00018 0.00216 0.00052
Ni8 -0.00037 0.00023 -0.00024
Ni9 -0.00023 0.02722 -0.01716
Ni10 -0.00012 0.02386 0.00920
Ni11 0.00036 0.00003 0.00014
Ni12 0.00012 -0.00043 -0.00190
Ni13 -0.00024 0.00000 0.00009
Ni14 0.00016 -0.00026 0.00048
Ni15 -0.00010 0.00001 -0.00002
Ni16 0.00046 -0.00002 -0.00022
Ni17 -0.00012 -0.00012 -0.00009
Ni18 0.00021 -0.00006 0.00001
Ni19 -0.00003 0.00044 -0.00032
Ni20 -0.00011 0.00007 0.00010
Ni21 -0.00026 0.00009 0.00006
Ni22 -0.00008 0.00030 -0.00035
Ni23 -0.00011 -0.00015 0.00007
Ni24 0.00007 0.00002 -0.00017
In1 0.00008 0.00069 0.00065
In2 -0.00015 -0.00058 0.00028
In3 0.00018 -0.00041 -0.00029
In4 0.00000 -0.00003 -0.00001
In5 0.00081 -0.00008 0.00025
In6 -0.00002 -0.00062 -0.00112
In7 -0.00007 -0.00010 0.00011
In8 -0.00042 -0.00004 0.00042
In9 0.00007 0.00041 -0.00012
In10 -0.00009 -0.00039 -0.00002
In11 0.00021 -0.00012 0.00025
In12 0.00008 0.00013 0.00011
In13 0.00010 0.00001 0.00005
In14 -0.00008 0.00015 -0.00028
In15 -0.00017 0.00057 0.00110
In16 -0.00008 -0.00027 0.00026

Si7 moved by 0.00002 -0.01500 0.00033; energy -245367.655608
Si1 0.00006 -0.00011 0.00027
Si2 0.00022 -0.01890 0.01027
Si3 -0.00012 0.00168 0.00066
Si4 0.00022 0.00020 -0.00013
Si5 -0.00010 0.00017 -0.00022
Si6 0.00014 0.00027 0.00054
Si7 -0.00048 0.08210 -0.02861
Si8 -0.00013 0.00014 0.00056
Si9 0.00013 -0.00035 -0.00014
Si10 0.00002 -0.00996 0.00085
Si11 0.00030 -0.00304 0.00633
Si12 -0.00043 0.00049 -0.00018
Si13 -0.00002 0.00020 -0.00002
Si14 -0.00002 -0.00016 -0.00011
Si15 -0.00022 0.00009 -0.00006
Si16 0.00019 -0.00009 0.00007
Si17 -0.00002 0.00013 0.00014
Si18 0.00002 -0.00001 -0.00028
Si19 0.00001 -0.00033 -0.00015
Si20 -0.00002 -0.00014 0.00007
Si21 -0.00009 0.00014 0.00004
Si22 0.00014 -0.00021 -0.00014
Si23 0.00002 -0.00027 0.00037
Si24 -0.00006 -0.00012 -0.00013
Ni1 -0.00013 0.00006 0.00019
Ni2 0.00030 0.00021 0.00005
Ni3 -0.00018 0.00001 0.00003
Ni4 0.00010 -0.00016 -0.00066
Ni5 -0.00009 -0.00068 -0.00038
Ni6 0.00003 0.00012 0.00034
Ni7 0.00016 -0.00208 -0.00086
Ni8 -0.00037 0.00020 -0.00035
Ni9 0.00031 -0.02749 0.01774
Ni10 -0.00071 -0.02333 -0.00857
Ni11 0.00037 -0.00012 -0.00011
Ni12 0.00016 0.00028 0.00167
Ni13 -0.00026 -0.00014 -0.00005
Ni14 0.00019 -0.00022 0.00061
Ni15 -0.00006 -0.00008 -0.00003
Ni16 0.00044 0.00000 -0.00004
Ni17 -0.00015 -0.00015 -0.00008
Ni18 0.00019 0.00005 -0.00008
Ni19 -0.00004 0.00046 -0.00032
Ni20 -0.00013 0.00031 0.00060
Ni21 -0.00032 0.00011 0.00001
Ni22 -0.00003 0.00028 -0.00036
Ni23 -0.00009 0.00004 -0.00005
Ni24 0.00011 0.00001 -0.00014
In1 0.00008 -0.00005 -0.00053
In2 -0.00016 -0.00014 -0.00016
In3 0.00016 -0.00041 -0.00029
In4 0.00003 0.00014 -0.00015
In5 0.00080 -0.00017 0.00041
In6 -0.00001 0.00040 0.00063
In7 -0.00005 -0.00017 0.00016
In8 -0.00045 -0.00006 0.00032
In9 0.00005 0.00036 -0.00013
In10 -0.00007 -0.00039 -0.00001
In11 0.00023 -0.00010 0.00029
In12 0.00006 0.00016 -0.00065
In13 0.00011 0.00036 0.00008
In14 -0.00012 0.00005 -0.00021
In15 -0.00017 0.00061 0.00110
In16 -0.00008 -0.00019 -0.00002

Si7 moved by -0.00049 -0.00091 0.01496; energy -245367.655326
Si1 0.00007 0.00010 0.00008
Si2 -0.00083 -0.01067 0.00641
Si3 0.00002 0.00035 0.01069
Si4 0.00021 -0.00001 -0.00015
Si5 -0.00010 0.00007 -0.00047
Si6 0.00008 0.00079 0.00132
Si7 0.00842 0.03058 -0.09764
Si8 -0.00012 -0.00002 0.00050
Si9 0.00014 -0.00041 -0.00013
Si10 -0.00035 -0.00312 -0.00544
Si11 0.00038 -0.00687 0.02039
Si12 -0.00045 0.00038 -0.00035
Si13 -0.00002 0.00025 0.00005
Si14 -0.00003 -0.00015 -0.00008
Si15 -0.00021 0.00009 -0.00008
Si16 0.00020 -0.00004 0.00020
Si17 -0.00002 0.00013 0.00008
Si18 0.00000 -0.00006 -0.00030
Si19 0.00004 -0.00036 -0.00012
Si20 -0.00002 -0.00018 0.00038
Si21 -0.00008 0.00017 -0.00004
Si22 0.00012 -0.00023 -0.00015
Si23 0.00003 -0.00021 0.00041
Si24 -0.00004 -0.00005 -0.00003
Ni1 -0.00015 0.00009 -0.00025
Ni2 0.00029 0.00132 0.00252
Ni3 -0.00019 0.00000 -0.00012
Ni4 0.00012 0.00002 -0.00035
Ni5 -0.00012 0.00030 0.00048
Ni6 0.00004 0.00025 0.00020
Ni7 -0.00131 -0.00538 0.02439
Ni8 -0.00038 0.00016 -0.00031
Ni9 -0.00384 -0.01585 0.01497
Ni10 -0.00273 0.00713 0.01311
Ni11 0.00036 -0.00011 0.00010
Ni12 0.00017 0.00231 0.00495
Ni13 -0.00026 -0.00010 -0.00013
Ni14 0.00019 -0.00024 0.00057
Ni15 -0.00008 0.00000 -0.00013
Ni16 0.00044 -0.00006 -0.00041
Ni17 -0.00015 -0.00014 -0.00011
Ni18 0.00021 0.00002 -0.00005
Ni19 -0.00004 0.00045 -0.00033
Ni20 -0.00012 0.00014 -0.00009
Ni21 -0.00026 0.00011 -0.00001
Ni22 -0.00006 0.00031 -0.00035
Ni23 -0.00010 -0.00021 0.00012
Ni24 0.00006 0.00000 -0.00014
In1 0.00007 0.00002 0.00018
In2 -0.00015 -0.00049 0.00001
In3 0.00017 -0.00039 -0.00031
In4 0.00000 0.00007 -0.00011
In5 0.00080 -0.00010 0.00027
In6 -0.00002 -0.00065 0.00033
In7 -0.00005 -0.00030 0.00316
In8 -0.00044 -0.00005 0.00035
In9 0.00004 0.00033 -0.00013
In10 -0.00008 -0.00036 -0.00001
In11 0.00022 -0.00013 0.00028
In12 0.00009 0.00048 0.00063
In13 0.00012 -0.00032 0.00009
In14 -0.00008 0.00011 -0.00025
In15 -0.00017 0.00060 0.00112
In16 -0.00008 0.00015 0.00026

Si7 moved by 0.00049 0.00091 -0.01496; energy -245367.655563
Si1 0.00005 -0.00011 0.00031
Si2 0.00089 0.00994 -0.00607
Si3 -0.00029 -0.00020 -0.01052
Si4 0.00023 0.00022 -0.00002
Si5 -0.00009 0.00014 -0.00033
Si6 0.00019 -0.00117 -0.00151
Si7 -0.00844 -0.02982 0.10050
Si8 -0.00014 0.00013 0.00019
Si9 0.00014 -0.00032 -0.00030
Si10 0.00033 0.00303 0.00559
Si11 -0.00006 0.00741 -0.02081
Si12 -0.00045 0.00034 -0.00016
Si13 -0.00003 0.00025 -0.00012
Si14 0.00002 -0.00013 -0.00010
Si15 -0.00025 0.00007 -0.00004
Si16 0.00020 -0.00010 0.00000
Si17 -0.00003 0.00001 0.00018
Si18 0.00000 -0.00002 -0.00026
Si19 0.00001 -0.00028 -0.00021
Si20 -0.00003 -0.00024 -0.00016
Si21 -0.00007 0.00015 0.00025
Si22 0.00014 -0.00025 -0.00017
Si23 0.00001 -0.00025 0.00039
Si24 -0.00005 0.00002 -0.00004
Ni1 -0.00013 0.00009 0.00042
Ni2 0.00031 -0.00125 -0.00247
Ni3 -0.00017 0.00001 0.00013
Ni4 0.00011 -0.00008 -0.00048
Ni5 -0.00009 -0.00034 -0.00032
Ni6 0.00003 -0.00009 0.00016
Ni7 0.00192 0.00554 -0.02624
Ni8 -0.00036 0.00027 -0.00026
Ni9 0.00361 0.01558 -0.01530
Ni10 0.00173 -0.00714 -0.01325
Ni11 0.00037 0.00003 -0.00006
Ni12 0.00010 -0.00288 -0.00602
Ni13 -0.00024 -0.00003 0.00016
Ni14 0.00016 -0.00024 0.00052
Ni15 -0.00008 -0.00006 0.00008
Ni16 0.00046 0.00004 0.00014
Ni17 -0.00012 -0.00013 -0.00006
Ni18 0.00019 -0.00003 -0.00002
Ni19 -0.00003 0.00046 -0.00031
Ni20 -0.00013 0.00024 0.00078
Ni21 -0.00032 0.00009 0.00009
Ni22 -0.00005 0.00026 -0.00036
Ni23 -0.00009 0.00010 -0.00009
Ni24 0.00012 0.00002 -0.00017
In1 0.00009 0.00062 -0.00016
In2 -0.00016 -0.00024 0.00009
In3 0.00017 -0.00043 -0.00027
In4 0.00003 0.00004 -0.00005
In5 0.00081 -0.00015 0.00039
In6 -0.00001 0.00037 -0.00084
In7 -0.00007 0.00005 -0.00300
In8 -0.00043 -0.00006 0.00040
In9 0.00007 0.00044 -0.00011
In10 -0.00009 -0.00042 -0.00002
In11 0.00022 -0.00009 0.00026
In12 0.00006 -0.00015 -0.00117
In13 0.00010 0.00068 0.00004
In14 -0.00012 0.00010 -0.00024
In15 -0.00017 0.00058 0.00108
In16 -0.00008 -0.00063 -0.00002

Si8 moved by 0.01500 0.00000 -0.00028; energy -245367.654676
Si1 0.01972 -0.00003 -0.00027
Si2 0.00001 -0.00010 0.00008
Si3 -0.00012 0.00003 0.00000
Si4 0.00131 0.00011 -0.00014
Si5 0.00114 0.00009 -0.00040
Si6 0.00013 -0.00021 -0.00007
Si7 -0.00019 0.00010 -0.00005
Si8 -0.20435 -0.00042 0.00434
Si9 0.00482 -0.00033 -0.00023
Si10 0.00003 -0.00009 -0.00006
Si11 0.00014 0.00004 0.00026
Si12 0.00335 0.00029 -0.00032
Si13 -0.00003 0.00024 -0.00003
Si14 -0.00003 -0.00014 -0.00008
Si15 -0.00022 0.00009 -0.00006
Si16 0.00020 -0.00007 0.00011
Si17 -0.00003 0.00008 0.00013
Si18 0.00000 -0.00004 -0.00027
Si19 0.00002 -0.00034 -0.00014
Si20 -0.00003 -0.00020 0.00011
Si21 -0.00007 0.00016 0.00010
Si22 0.00011 -0.00019 -0.00020
Si23 0.00001 -0.00025 0.00039
Si24 -0.00005 -0.00001 -0.00003
Ni1 0.00065 0.00012 0.00007
Ni2 0.00032 0.00001 -0.00004
Ni3 0.07676 0.00186 -0.00277
Ni4 0.04914 -0.00124 -0.00208
Ni5 -0.00015 -0.00001 0.00005
Ni6 0.00083 0.00007 0.00018
Ni7 0.00020 0.00000 -0.00024
Ni8 0.04288 0.00010 0.00072
Ni9 0.00007 0.00006 -0.00008
Ni10 -0.00039 -0.00006 -0.00004
Ni11 0.00202 -0.00004 0.00002
Ni12 0.00015 0.00000 -0.00003
Ni13 -0.00025 -0.00007 0.00000
Ni14 0.00019 -0.00025 0.00055
Ni15 -0.00009 -0.00003 -0.00003
Ni16 0.00046 0.00000 -0.00014
Ni17 -0.00014 -0.00014 -0.00010
Ni18 0.00020 0.00000 -0.00004
Ni19 -0.00004 0.00043 -0.00029
Ni20 -0.00012 0.00019 0.00034
Ni21 -0.00028 0.00008 0.00006
Ni22 -0.00005 0.00032 -0.00041
Ni23 -0.00009 -0.00005 0.00001
Ni24 0.00010 0.00002 -0.00012
In1 0.00001 0.00032 0.00005
In2 0.00034 -0.00035 0.00005
In3 0.00018 -0.00042 -0.00029
In4 0.00032 0.00006 -0.00008
In5 0.00126 -0.00010 0.00038
In6 -0.00001 -0.00013 -0.00026
In7 -0.00008 -0.00013 0.00013
In8 -0.00022 -0.00005 0.00038
In9 0.00005 0.00038 -0.00011
In10 -0.00008 -0.00039 -0.00003
In11 0.00003 -0.00013 0.00026
In12 0.00007 0.00015 -0.00028
In13 0.00011 0.00018 0.00006
In14 0.00000 0.00012 -0.00026
In15 -0.00013 0.00060 0.00110
In16 -0.00008 -0.00023 0.00012

Si8 moved by -0.01500 0.00000 0.00028; energy -245367.654657
Si1 -0.01961 -0.00007 0.00045
Si2 0.00005 -0.00009 0.00008
Si3 -0.00014 0.00003 0.00001
Si4 -0.00087 0.00011 -0.00011
Si5 -0.00133 0.00009 -0.00035
Si6 0.00014 -0.00021 -0.00005
Si7 -0.00001 0.00009 -0.00006
Si8 0.20410 0.00015 -0.00241
Si9 -0.00454 -0.00038 -0.00008
Si10 -0.00006 -0.00008 -0.00005
Si11 0.00018 0.00004 0.00024
Si12 -0.00425 0.00036 -0.00018
Si13 -0.00002 0.00027 -0.00004
Si14 0.00001 -0.00013 -0.00010
Si15 -0.00024 0.00007 -0.00007
Si16 0.00019 -0.00008 0.00008
Si17 -0.00002 0.00006 0.00014
Si18 0.00000 -0.00004 -0.00029
Si19 0.00003 -0.00029 -0.00019
Si20 -0.00002 -0.00022 0.00010
Si21 -0.00008 0.00016 0.00010
Si22 0.00014 -0.00029 -0.00013
Si23 0.00003 -0.00022 0.00040
Si24 -0.00004 -0.00001 -0.00002
Ni1 -0.00093 0.00011 0.00008
Ni2 0.00029 0.00001 -0.00007
Ni3 -0.07716 0.00164 0.00025
Ni4 -0.04894 -0.00156 -0.00039
Ni5 -0.00006 0.00000 0.00005
Ni6 -0.00076 0.00008 0.00019
Ni7 0.00013 0.00000 -0.00024
Ni8 -0.04355 0.00009 0.00167
Ni9 -0.00001 0.00006 -0.00006
Ni10 -0.00045 -0.00006 -0.00003
Ni11 -0.00129 -0.00005 0.00006
Ni12 0.00013 0.00000 -0.00003
Ni13 -0.00025 -0.00006 0.00003
Ni14 0.00017 -0.00023 0.00054
Ni15 -0.00007 -0.00004 -0.00002
Ni16 0.00044 -0.00001 -0.00014
Ni17 -0.00013 -0.00013 -0.00007
Ni18 0.00020 -0.00001 -0.00003
Ni19 -0.00004 0.00048 -0.00035
Ni20 -0.00012 0.00019 0.00035
Ni21 -0.00030 0.00012 0.00002
Ni22 -0.00005 0.00026 -0.00030
Ni23 -0.00010 -0.00005 0.00001
Ni24 0.00008 0.00000 -0.00020
In1 0.00015 0.00033 0.00003
In2 -0.00064 -0.00037 0.00007
In3 0.00016 -0.00041 -0.00028
In4 -0.00029 0.00005 -0.00007
In5 0.00036 -0.00015 0.00032
In6 -0.00002 -0.00013 -0.00025
In7 -0.00005 -0.00013 0.00013
In8 -0.00065 -0.00005 0.00037
In9 0.00007 0.00039 -0.00013
In10 -0.00009 -0.00039 -0.00001
In11 0.00041 -0.00009 0.00028
In12 0.00008 0.00014 -0.00027
In13 0.00011 0.00018 0.00006
In14 -0.00020 0.00010 -0.00022
In15 -0.00021 0.00058 0.00110
In16 -0.00008 -0.00023 0.00012

Si8 moved by -0.00002 0.01500 -0.00033; energy -245367.655599
Si1 -0.00007 0.02003 -0.00901
Si2 0.00003 -0.00003 0.00012
Si3 -0.00013 -0.00003 0.00006
Si4 0.00021 -0.00159 -0.00042
Si5 -0.00010 -0.00003 -0.00088
Si6 0.00013 -0.00026 -0.00017
Si7 -0.00010 0.00001 -0.00014
Si8 0.00032 -0.08346 0.02781
Si9 0.00009 0.01004 -0.00117
Si10 -0.00002 -0.00012 -0.00017
Si11 0.00017 -0.00008 0.00016
Si12 -0.00058 0.00363 -0.00547
Si13 -0.00002 0.00021 -0.00002
Si14 0.00000 -0.00012 -0.00016
Si15 -0.00020 0.00004 -0.00013
Si16 0.00020 -0.00004 0.00009
Si17 -0.00001 0.00009 0.00016
Si18 -0.00001 -0.00004 -0.00034
Si19 -0.00003 -0.00041 -0.00025
Si20 -0.00002 -0.00018 0.00011
Si21 -0.00009 0.00015 0.00011
Si22 0.00018 -0.00032 -0.00024
Si23 0.00002 -0.00013 0.00042
Si24 -0.00004 -0.00002 -0.00002
Ni1 -0.00019 -0.00044 -0.00047
Ni2 0.00030 0.00001 -0.00037
Ni3 -0.00046 0.02732 -0.01794
Ni4 0.00033 0.02360 0.00782
Ni5 -0.00009 -0.00004 -0.00009
Ni6 0.00002 0.00059 0.00017
Ni7 0.00017 0.00005 -0.00019
Ni8 -0.00040 0.00232 0.00006
Ni9 0.00003 0.00002 -0.00011
Ni10 -0.00042 0.00009 0.00011
Ni11 0.00044 -0.00110 -0.00079
Ni12 0.00014 0.00008 0.00004
Ni13 -0.00025 -0.00005 0.00000
Ni14 0.00020 -0.00029 0.00057
Ni15 -0.00007 -0.00002 -0.00001
Ni16 0.00043 -0.00005 -0.00014
Ni17 -0.00015 -0.00011 0.00004
Ni18 0.00020 -0.00001 -0.00003
Ni19 -0.00003 0.00051 -0.00015
Ni20 -0.00012 0.00017 0.00039
Ni21 -0.00032 0.00016 -0.00003
Ni22 -0.00005 0.00034 -0.00014
Ni23 -0.00010 -0.00003 0.00000
Ni24 0.00008 -0.00004 -0.00014
In1 0.00009 -0.00002 0.00021
In2 -0.00015 -0.00013 0.00057
In3 0.00018 -0.00027 -0.00025
In4 0.00001 0.00026 -0.00029
In5 0.00083 -0.00087 0.00074
In6 -0.00002 -0.00021 -0.00028
In7 -0.00006 -0.00004 0.00012
In8 -0.00046 0.00046 -0.00066
In9 0.00006 0.00040 -0.00016
In10 -0.00008 -0.00042 0.00000
In11 0.00019 -0.00042 0.00022
In12 0.00008 0.00020 -0.00021
In13 0.00010 0.00019 0.00005
In14 -0.00008 0.00014 -0.00022
In15 -0.00021 0.00055 0.00102
In16 -0.00008 -0.00025 0.00011

Si8 moved by 0.00002 -0.01500 0.00033; energy -245367.655535
Si1 0.00017 -0.01987 0.00843
Si2 0.00004 -0.00016 0.00005
Si3 -0.00013 0.00009 -0.00005
Si4 0.00022 0.00175 0.00023
Si5 -0.00008 0.00034 0.00011
Si6 0.00015 -0.00016 0.00004
Si7 -0.00010 0.00017 0.00003
Si8 -0.00053 0.08361 -0.02501
Si9 0.00019 -0.01081 0.00099
Si10 -0.00001 -0.00005 0.00005
Si11 0.00016 0.00016 0.00034
Si12 -0.00032 -0.00293 0.00505
Si13 -0.00003 0.00030 -0.00004
Si14 -0.00002 -0.00015 -0.00003
Si15 -0.00026 0.00011 0.00000
Si16 0.00020 -0.00010 0.00010
Si17 -0.00004 0.00005 0.00012
Si18 0.00001 -0.00004 -0.00023
Si19 0.00007 -0.00023 -0.00009
Si20 -0.00003 -0.00025 0.00011
Si21 -0.00006 0.00016 0.00010
Si22 0.00007 -0.00017 -0.00009
Si23 0.00003 -0.00033 0.00040
Si24 -0.00005 0.00000 -0.00003
Ni1 -0.00009 0.00063 0.00062
Ni2 0.00031 0.00000 0.00026
Ni3 0.00008 -0.02697 0.01723
Ni4 -0.00012 -0.02429 -0.00937
Ni5 -0.00012 0.00004 0.00017
Ni6 0.00005 -0.00041 0.00013
Ni7 0.00016 -0.00004 -0.00028
Ni8 -0.00034 -0.00196 -0.00080
Ni9 0.00003 0.00010 -0.00003
Ni10 -0.00042 -0.00022 -0.00018
Ni11 0.00030 0.00117 0.00104
Ni12 0.00015 -0.00008 -0.00010
Ni13 -0.00025 -0.00009 0.00003
Ni14 0.00016 -0.00019 0.00052
Ni15 -0.00009 -0.00005 -0.00004
Ni16 0.00047 0.00003 -0.00013
Ni17 -0.00012 -0.00016 -0.00021
Ni18 0.00019 0.00000 -0.00005
Ni19 -0.00004 0.00039 -0.00048
Ni20 -0.00013 0.00021 0.00030
Ni21 -0.00026 0.00004 0.00010
Ni22 -0.00006 0.00023 -0.00056
Ni23 -0.00010 -0.00007 0.00003
Ni24 0.00010 0.00007 -0.00017
In1 0.00007 0.00067 -0.00013
In2 -0.00015 -0.00059 -0.00046
In3 0.00016 -0.00055 -0.00033
In4 0.00002 -0.00015 0.00012
In5 0.00079 0.00062 -0.00007
In6 -0.00002 -0.00004 -0.00023
In7 -0.00006 -0.00022 0.00014
In8 -0.00041 -0.00058 0.00140
In9 0.00006 0.00037 -0.00009
In10 -0.00008 -0.00036 -0.00004
In11 0.00025 0.00019 0.00032
In12 0.00007 0.00010 -0.00033
In13 0.00011 0.00017 0.00007
In14 -0.00011 0.00006 -0.00028
In15 -0.00013 0.00064 0.00118
In16 -0.00008 -0.00021 0.00013

Si8 moved by -0.00049 -0.00091 0.01496; energy -245367.655530
Si1 -0.00078 -0.00910 0.00721
Si2 0.00004 0.00008 0.00016
Si3 -0.00014 -0.00007 0.00001
Si4 0.00037 0.00018 0.01047
Si5 -0.00013 0.00090 0.00109
Si6 0.00013 -0.00025 -0.00009
Si7 -0.00009 -0.00009 0.00011
Si8 0.00789 0.02892 -0.10226
Si9 -0.00019 -0.00369 -0.00634
Si10 -0.00002 -0.00006 -0.00002
Si11 0.00016 0.00005 0.00004
Si12 -0.00028 -0.00703 0.02172
Si13 -0.00004 0.00028 -0.00011
Si14 0.00002 -0.00008 -0.00018
Si15 -0.00029 0.00006 -0.00018
Si16 0.00021 -0.00008 0.00010
Si17 -0.00003 0.00004 0.00014
Si18 -0.00002 -0.00005 -0.00035
Si19 0.00012 -0.00028 -0.00016
Si20 -0.00003 -0.00022 0.00013
Si21 -0.00006 0.00017 0.00012
Si22 0.00009 -0.00036 -0.00021
Si23 0.00005 -0.00044 0.00087
Si24 -0.00004 -0.00002 0.00001
Ni1 -0.00011 0.00106 0.00236
Ni2 0.00029 -0.00006 -0.00067
Ni3 -0.00375 -0.01546 0.01473
Ni4 -0.00202 0.00687 0.01238
Ni5 -0.00011 0.00018 -0.00003
Ni6 0.00002 0.00043 0.00055
Ni7 0.00016 -0.00005 -0.00023
Ni8 -0.00195 -0.00513 0.02537
Ni9 0.00003 0.00000 -0.00019
Ni10 -0.00042 0.00003 -0.00004
Ni11 0.00045 0.00390 0.00756
Ni12 0.00015 -0.00005 0.00004
Ni13 -0.00024 -0.00005 0.00009
Ni14 0.00016 -0.00026 0.00074
Ni15 -0.00008 -0.00004 0.00000
Ni16 0.00046 0.00001 -0.00016
Ni17 -0.00012 -0.00007 -0.00008
Ni18 0.00019 -0.00004 -0.00005
Ni19 -0.00012 0.00035 -0.00014
Ni20 -0.00013 0.00021 0.00029
Ni21 -0.00036 0.00004 0.00019
Ni22 0.00005 0.00028 -0.00058
Ni23 -0.00010 -0.00009 -0.00001
Ni24 0.00021 0.00031 -0.00004
In1 0.00009 0.00013 0.00010
In2 -0.00017 -0.00054 0.00038
In3 0.00018 -0.00020 -0.00075
In4 0.00001 0.00014 -0.00029
In5 0.00085 -0.00012 0.00379
In6 -0.00003 -0.00016 -0.00029
In7 -0.00006 -0.00013 0.00005
In8 -0.00044 -0.00065 0.00105
In9 0.00007 0.00037 -0.00020
In10 -0.00010 -0.00037 -0.00004
In11 0.00026 0.00005 0.00112
In12 0.00008 0.00020 -0.00023
In13 0.00010 0.00016 0.00008
In14 -0.00015 -0.00054 -0.00052
In15 -0.00023 0.00064 0.00126
In16 -0.00009 -0.00023 0.00014

Si8 moved by 0.00049 0.00091 -0.01496; energy -245367.655323
Si1 0.00091 0.00963 -0.00698
Si2 0.00003 -0.00027 0.00003
Si3 -0.00013 0.00014 0.00000
Si4 0.00007 -0.00004 -0.01079
Si5 -0.00006 -0.00072 -0.00181
Si6 0.00014 -0.00018 -0.00002
Si7 -0.00011 0.00028 -0.00019
Si8 -0.00835 -0.02941 0.09990
Si9 0.00046 0.00287 0.00565
Si10 -0.00002 -0.00011 -0.00008
Si11 0.00017 0.00003 0.00044
Si12 -0.00061 0.00730 -0.02131
Si13 -0.00001 0.00023 0.00004
Si14 -0.00004 -0.00019 0.00000
Si15 -0.00017 0.00009 0.00006
Si16 0.00018 -0.00007 0.00009
Si17 -0.00003 0.00010 0.00013
Si18 0.00002 -0.00003 -0.00022
Si19 -0.00007 -0.00036 -0.00017
Si20 -0.00002 -0.00021 0.00009
Si21 -0.00009 0.00015 0.00008
Si22 0.00016 -0.00011 -0.00011
Si23 -0.00001 -0.00003 -0.00005
Si24 -0.00005 0.00000 -0.00006
Ni1 -0.00017 -0.00091 -0.00242
Ni2 0.00031 0.00007 0.00054
Ni3 0.00368 0.01581 -0.01452
Ni4 0.00240 -0.00703 -0.01314
Ni5 -0.00010 -0.00018 0.00010
Ni6 0.00005 -0.00025 -0.00027
Ni7 0.00017 0.00005 -0.00025
Ni8 0.00094 0.00539 -0.02460
Ni9 0.00004 0.00011 0.00004
Ni10 -0.00042 -0.00016 -0.00005
Ni11 0.00030 -0.00334 -0.00640
Ni12 0.00014 0.00005 -0.00010
Ni13 -0.00026 -0.00008 -0.00005
Ni14 0.00020 -0.00022 0.00036
Ni15 -0.00008 -0.00003 -0.00004
Ni16 0.00044 -0.00002 -0.00012
Ni17 -0.00015 -0.00020 -0.00009
Ni18 0.00020 0.00003 -0.00003
Ni19 0.00005 0.00054 -0.00050
Ni20 -0.00011 0.00017 0.00039
Ni21 -0.00022 0.00015 -0.00012
Ni22 -0.00016 0.00030 -0.00014
Ni23 -0.00009 -0.00002 0.00003
Ni24 -0.00004 -0.00027 -0.00028
In1 0.00007 0.00052 0.00000
In2 -0.00013 -0.00018 -0.00022
In3 0.00016 -0.00061 0.00017
In4 0.00002 -0.00003 0.00016
In5 0.00076 -0.00012 -0.00303
In6 -0.00001 -0.00009 -0.00023
In7 -0.00007 -0.00013 0.00020
In8 -0.00043 0.00052 -0.00027
In9 0.00005 0.00040 -0.00005
In10 -0.00007 -0.00042 0.00000
In11 0.00018 -0.00027 -0.00058
In12 0.00006 0.00009 -0.00031
In13 0.00011 0.00020 0.00004
In14 -0.00005 0.00075 0.00002
In15 -0.00010 0.00054 0.00094
In16 -0.00008 -0.00023 0.00010

Si9 moved by 0.01500 0.00000 -0.00028; energy -245367.655268
Si1 0.00110 -0.00002 0.00018
Si2 0.00005 -0.00011 0.00007
Si3 -0.00012 0.00004 0.00001
Si4 0.00032 0.00012 -0.00003
Si5 -0.00022 0.00008 -0.00040
Si6 0.00016 -0.00023 -0.00006
Si7 -0.00006 0.00010 -0.00005
Si8 0.00455 0.00001 0.00034
Si9 -0.12423 0.00007 -0.00034
Si10 -0.00003 -0.00010 -0.00006
Si11 0.00016 0.00004 0.00025
Si12 0.03483 0.00143 -0.00023
Si13 -0.00002 0.00025 -0.00002
Si14 0.00000 -0.00011 -0.00008
Si15 -0.00025 0.00007 -0.00006
Si16 0.00020 -0.00008 0.00009
Si17 -0.00003 0.00008 0.00014
Si18 0.00002 -0.00002 -0.00029
Si19 0.00003 -0.00035 -0.00014
Si20 -0.00002 -0.00021 0.00011
Si21 -0.00007 0.00016 0.00012
Si22 0.00010 -0.00025 -0.00016
Si23 -0.00003 -0.00021 0.00035
Si24 -0.00004 -0.00001 -0.00003
Ni1 0.00172 0.00008 0.00006
Ni2 0.00027 0.00001 -0.00005
Ni3 0.00104 0.00008 0.00007
Ni4 0.00686 -0.00007 -0.00048
Ni5 -0.00009 -0.00001 0.00004
Ni6 -0.00009 0.00010 0.00017
Ni7 0.00010 0.00001 -0.00024
Ni8 -0.00620 -0.00003 -0.00015
Ni9 0.00003 0.00006 -0.00007
Ni10 -0.00039 -0.00006 -0.00003
Ni11 0.07726 -0.00123 0.00010
Ni12 0.00015 0.00000 -0.00002
Ni13 -0.00025 -0.00007 0.00000
Ni14 0.00018 -0.00024 0.00052
Ni15 -0.00009 -0.00003 -0.00003
Ni16 0.00045 -0.00001 -0.00015
Ni17 -0.00014 -0.00014 -0.00008
Ni18 0.00020 0.00000 -0.00003
Ni19 -0.00002 0.00042 -0.00028
Ni20 -0.00012 0.00019 0.00034
Ni21 -0.00032 0.00008 0.00003
Ni22 -0.00002 0.00029 -0.00036
Ni23 -0.00009 -0.00005 0.00000
Ni24 0.00004 0.00007 -0.00016
In1 0.00005 0.00033 0.00004
In2 -0.00030 -0.00035 0.00006
In3 0.00017 -0.00040 -0.00027
In4 -0.00040 0.00007 -0.00011
In5 0.00391 -0.00018 0.00021
In6 -0.00002 -0.00014 -0.00025
In7 -0.00005 -0.00012 0.00013
In8 -0.00041 -0.00007 0.00037
In9 0.00008 0.00039 -0.00011
In10 -0.00008 -0.00040 -0.00002
In11 0.00021 -0.00012 0.00025
In12 0.00007 0.00015 -0.00027
In13 0.00011 0.00018 0.00005
In14 -0.00001 0.00010 -0.00021
In15 -0.00011 0.00058 0.00111
In16 -0.00008 -0.00023 0.00011

Si9 moved by -0.01500 0.00000 0.00028; energy -245367.655262
Si1 -0.00098 0.00000 0.00020
Si2 0.00001 -0.00009 0.00009
Si3 -0.00014 0.00002 -0.00001
Si4 0.00012 0.00012 -0.00006
Si5 0.00003 0.00013 -0.00040
Si6 0.00011 -0.00019 -0.00006
Si7 -0.00014 0.00008 -0.00005
Si8 -0.00481 0.00005 0.00046
Si9 0.12441 0.00060 -0.00504
Si10 -0.00001 -0.00008 -0.00005
Si11 0.00017 0.00004 0.00025
Si12 -0.03571 0.00097 0.00099
Si13 -0.00003 0.00026 -0.00005
Si14 -0.00002 -0.00016 -0.00010
Si15 -0.00020 0.00008 -0.00006
Si16 0.00020 -0.00007 0.00010
Si17 -0.00002 0.00006 0.00013
Si18 -0.00002 -0.00005 -0.00027
Si19 0.00002 -0.00028 -0.00020
Si20 -0.00003 -0.00022 0.00010
Si21 -0.00008 0.00016 0.00009
Si22 0.00015 -0.00024 -0.00017
Si23 0.00008 -0.00025 0.00046
Si24 -0.00006 -0.00001 -0.00002
Ni1 -0.00200 0.00009 0.00016
Ni2 0.00033 0.00001 -0.00005
Ni3 -0.00140 0.00001 0.00022
Ni4 -0.00663 -0.00004 -0.00022
Ni5 -0.00012 0.00000 0.00005
Ni6 0.00016 0.00008 0.00016
Ni7 0.00023 0.00000 -0.00024
Ni8 0.00546 0.00007 -0.00036
Ni9 0.00004 0.00006 -0.00007
Ni10 -0.00045 -0.00007 -0.00004
Ni11 -0.07648 -0.00149 0.00293
Ni12 0.00014 0.00000 -0.00004
Ni13 -0.00024 -0.00007 0.00003
Ni14 0.00018 -0.00024 0.00057
Ni15 -0.00008 -0.00004 -0.00002
Ni16 0.00046 0.00000 -0.00013
Ni17 -0.00013 -0.00013 -0.00009
Ni18 0.00019 -0.00001 -0.00004
Ni19 -0.00005 0.00049 -0.00035
Ni20 -0.00012 0.00020 0.00034
Ni21 -0.00026 0.00012 0.00004
Ni22 -0.00009 0.00028 -0.00035
Ni23 -0.00010 -0.00006 0.00002
Ni24 0.00014 -0.00005 -0.00016
In1 0.00011 0.00032 0.00006
In2 -0.00001 -0.00036 0.00006
In3 0.00017 -0.00042 -0.00031
In4 0.00043 0.00004 -0.00004
In5 -0.00229 -0.00014 0.00041
In6 -0.00001 -0.00012 -0.00026
In7 -0.00007 -0.00014 0.00013
In8 -0.00045 -0.00003 0.00040
In9 0.00004 0.00038 -0.00013
In10 -0.00008 -0.00038 -0.00002
In11 0.00023 -0.00009 0.00029
In12 0.00007 0.00015 -0.00028
In13 0.00011 0.00018 0.00007
In14 -0.00019 0.00010 -0.00028
In15 -0.00023 0.00061 0.00108
In16 -0.00008 -0.00024 0.00012

Si9 moved by -0.00002 0.01500 -0.00033; energy -245367.654842
Si1 0.00006 -0.00168 0.00021
Si2 0.00003 -0.00010 0.00013
Si3 -0.00013 0.00002 0.00004
Si4 0.00025 0.00389 0.00173
Si5 -0.00009 0.00018 -0.00065
Si6 0.00014 -0.00007 0.00000
Si7 -0.00011 0.00007 -0.00010
Si8 -0.00016 0.01042 -0.00221
Si9 0.00005 -0.17882 0.00032
Si10 -0.00002 -0.00006 -0.00002
Si11 0.00016 0.00005 0.00029
Si12 0.00004 0.02139 0.01833
Si13 -0.00002 0.00027 -0.00005
Si14 0.00001 -0.00011 -0.00011
Si15 -0.00024 0.00010 -0.00007
Si16 0.00020 -0.00008 0.00011
Si17 -0.00002 0.00008 0.00011
Si18 -0.00001 -0.00001 -0.00019
Si19 0.00002 -0.00032 -0.00021
Si20 -0.00003 -0.00023 0.00010
Si21 -0.00007 0.00016 0.00010
Si22 0.00009 -0.00019 -0.00020
Si23 0.00002 -0.00041 0.00035
Si24 -0.00004 -0.00001 -0.00003
Ni1 -0.00015 0.00154 -0.00031
Ni2 0.00030 0.00012 -0.00009
Ni3 0.00017 0.01286 0.02187
Ni4 -0.00006 0.01040 -0.01005
Ni5 -0.00011 -0.00006 0.00001
Ni6 0.00004 -0.00028 0.00023
Ni7 0.00016 0.00001 -0.00025
Ni8 -0.00043 0.08752 -0.00106
Ni9 0.00003 0.00004 -0.00001
Ni10 -0.00042 -0.00008 -0.00011
Ni11 -0.00011 0.02709 -0.02632
Ni12 0.00015 -0.00002 -0.00010
Ni13 -0.00026 -0.00008 0.00001
Ni14 0.00018 -0.00025 0.00052
Ni15 -0.00009 -0.00005 -0.00002
Ni16 0.00046 0.00001 -0.00011
Ni17 -0.00012 -0.00016 -0.00013
Ni18 0.00019 0.00002 -0.00004
Ni19 0.00000 0.00044 -0.00028
Ni20 -0.00012 0.00020 0.00033
Ni21 -0.00031 0.00010 0.00013
Ni22 -0.00008 0.00023 -0.00039
Ni23 -0.00009 -0.00005 0.00002
Ni24 0.00013 0.00006 -0.00008
In1 0.00008 0.00024 0.00007
In2 -0.00015 -0.00010 0.00022
In3 0.00019 -0.00045 -0.00029
In4 -0.00001 0.00003 -0.00048
In5 0.00081 0.00555 -0.00172
In6 -0.00001 -0.00008 -0.00025
In7 -0.00006 -0.00016 0.00017
In8 -0.00045 0.00009 0.00000
In9 0.00007 0.00037 -0.00008
In10 -0.00008 -0.00037 -0.00003
In11 0.00023 -0.00002 0.00019
In12 0.00006 0.00011 -0.00030
In13 0.00011 0.00019 0.00007
In14 -0.00014 0.00006 -0.00047
In15 -0.00017 0.00061 0.00104
In16 -0.00009 -0.00023 0.00012

Si9 moved by 0.00002 -0.01500 0.00033; energy -245367.654900
Si1 0.00007 0.00172 0.00030
Si2 0.00003 -0.00009 0.00002
Si3 -0.00013 0.00004 -0.00004
Si4 0.00019 -0.00369 -0.00193
Si5 -0.00010 0.00005 -0.00014
Si6 0.00013 -0.00035 -0.00013
Si7 -0.00010 0.00011 0.00000
Si8 -0.00010 -0.01036 0.00283
Si9 0.00021 0.17540 -0.00133
Si10 -0.00001 -0.00012 -0.00008
Si11 0.00017 0.00003 0.00020
Si12 -0.00093 -0.02046 -0.01829
Si13 -0.00003 0.00024 -0.00001
Si14 -0.00002 -0.00016 -0.00007
Si15 -0.00022 0.00006 -0.00005
Si16 0.00020 -0.00006 0.00008
Si17 -0.00003 0.00006 0.00016
Si18 0.00001 -0.00007 -0.00037
Si19 0.00003 -0.00032 -0.00012
Si20 -0.00002 -0.00020 0.00012
Si21 -0.00008 0.00016 0.00011
Si22 0.00016 -0.00030 -0.00013
Si23 0.00002 -0.00005 0.00047
Si24 -0.00005 -0.00001 -0.00002
Ni1 -0.00013 -0.00138 0.00049
Ni2 0.00030 -0.00011 -0.00001
Ni3 -0.00054 -0.01287 -0.02270
Ni4 0.00027 -0.01027 0.00852
Ni5 -0.00010 0.00005 0.00008
Ni6 0.00003 0.00045 0.00012
Ni7 0.00017 0.00000 -0.00023
Ni8 -0.00031 -0.08466 0.00112
Ni9 0.00003 0.00008 -0.00013
Ni10 -0.00042 -0.00005 0.00004
Ni11 0.00086 -0.02735 0.02713
Ni12 0.00013 0.00002 0.00004
Ni13 -0.00024 -0.00006 0.00002
Ni14 0.00017 -0.00023 0.00057
Ni15 -0.00008 -0.00002 -0.00003
Ni16 0.00044 -0.00003 -0.00017
Ni17 -0.00015 -0.00011 -0.00004
Ni18 0.00020 -0.00003 -0.00003
Ni19 -0.00008 0.00046 -0.00036
Ni20 -0.00013 0.00018 0.00036
Ni21 -0.00027 0.00010 -0.00006
Ni22 -0.00003 0.00034 -0.00032
Ni23 -0.00010 -0.00005 0.00000
Ni24 0.00005 -0.00003 -0.00024
In1 0.00008 0.00042 0.00003
In2 -0.00015 -0.00062 -0.00010
In3 0.00015 -0.00037 -0.00029
In4 0.00004 0.00008 0.00035
In5 0.00081 -0.00579 0.00248
In6 -0.00002 -0.00018 -0.00026
In7 -0.00006 -0.00010 0.00008
In8 -0.00041 -0.00019 0.00074
In9 0.00005 0.00040 -0.00017
In10 -0.00008 -0.00041 0.00000
In11 0.00021 -0.00020 0.00035
In12 0.00008 0.00019 -0.00024
In13 0.00011 0.00018 0.00005
In14 -0.00006 0.00014 -0.00003
In15 -0.00017 0.00057 0.00116
In16 -0.00007 -0.00023 0.00012

Si9 moved by -0.00049 -0.00091 0.01496; energy -245367.655127
Si1 0.00024 0.00007 0.01095
Si2 0.00002 -0.00003 0.00011
Si3 -0.00013 0.00003 -0.00014
Si4 0.00041 0.00198 0.01059
Si5 -0.00007 -0.00047 0.00078
Si6 0.00015 -0.00031 0.00028
Si7 -0.00010 0.00002 0.00003
Si8 -0.00046 -0.00179 -0.00548
Si9 0.00417 0.00861 -0.14053
Si10 -0.00002 -0.00010 -0.00006
Si11 0.00018 0.00004 0.00018
Si12 -0.00194 0.01457 0.01437
Si13 -0.00002 0.00022 -0.00007
Si14 -0.00003 -0.00004 0.00004
Si15 -0.00018 0.00003 0.00002
Si16 0.00020 -0.00006 0.00009
Si17 -0.00004 0.00012 0.00017
Si18 -0.00002 0.00001 -0.00025
Si19 0.00000 -0.00041 -0.00018
Si20 -0.00001 -0.00021 0.00011
Si21 -0.00008 0.00016 0.00009
Si22 0.00011 -0.00043 -0.00021
Si23 0.00006 0.00005 -0.00003
Si24 -0.00005 -0.00003 -0.00003
Ni1 -0.00018 -0.00020 0.00229
Ni2 0.00028 0.00013 -0.00045
Ni3 0.00047 0.01870 0.04036
Ni4 0.00011 -0.00891 0.01915
Ni5 -0.00011 0.00001 -0.00011
Ni6 0.00002 -0.00011 -0.00053
Ni7 0.00017 0.00002 -0.00007
Ni8 -0.00001 -0.00701 0.00374
Ni9 0.00004 -0.00004 -0.00011
Ni10 -0.00043 -0.00006 -0.00021
Ni11 -0.00327 -0.02387 0.02837
Ni12 0.00014 -0.00002 0.00000
Ni13 -0.00025 -0.00005 0.00002
Ni14 0.00019 -0.00036 0.00032
Ni15 -0.00008 -0.00001 -0.00001
Ni16 0.00045 -0.00003 -0.00012
Ni17 -0.00009 -0.00014 -0.00004
Ni18 0.00020 0.00001 -0.00004
Ni19 -0.00016 0.00068 0.00002
Ni20 -0.00012 0.00017 0.00040
Ni21 -0.00029 0.00009 -0.00003
Ni22 0.00004 0.00038 -0.00043
Ni23 -0.00010 -0.00005 0.00003
Ni24 0.00011 -0.00009 -0.00037
In1 0.00007 0.00038 0.00017
In2 -0.00013 -0.00019 -0.00009
In3 0.00017 -0.00058 0.00004
In4 0.00012 -0.00090 0.00127
In5 0.00083 -0.00246 0.00939
In6 -0.00003 -0.00019 -0.00029
In7 -0.00005 -0.00010 0.00006
In8 -0.00042 0.00150 0.00476
In9 0.00004 0.00043 -0.00010
In10 -0.00007 -0.00043 -0.00006
In11 0.00023 0.00032 0.00041
In12 0.00007 0.00017 -0.00034
In13 0.00011 0.00017 0.00004
In14 -0.00014 0.00002 0.00056
In15 -0.00025 0.00081 0.00104
In16 -0.00008 -0.00023 0.00013

Si9 moved by 0.00049 0.00091 -0.01496; energy -245367.655128
Si1 -0.00012 -0.00013 -0.01069
Si2 0.00004 -0.00016 0.00006
Si3 -0.00014 0.00004 0.00014
Si4 0.00002 -0.00177 -0.01104
Si5 -0.00012 0.00068 -0.00157
Si6 0.00012 -0.00011 -0.00041
Si7 -0.00010 0.00016 -0.00013
Si8 0.00021 0.00188 0.00633
Si9 -0.00329 -0.00814 0.14494
Si10 -0.00002 -0.00008 -0.00005
Si11 0.00015 0.00004 0.00031
Si12 0.00091 -0.01342 -0.01492
Si13 -0.00003 0.00029 0.00001
Si14 0.00002 -0.00024 -0.00022
Si15 -0.00028 0.00013 -0.00015
Si16 0.00020 -0.00009 0.00010
Si17 -0.00001 0.00002 0.00010
Si18 0.00002 -0.00009 -0.00032
Si19 0.00005 -0.00022 -0.00015
Si20 -0.00003 -0.00022 0.00011
Si21 -0.00007 0.00016 0.00012
Si22 0.00014 -0.00006 -0.00011
Si23 -0.00002 -0.00051 0.00084
Si24 -0.00004 0.00001 -0.00002
Ni1 -0.00010 0.00039 -0.00216
Ni2 0.00032 -0.00011 0.00033
Ni3 -0.00091 -0.02053 -0.04306
Ni4 0.00007 0.01017 -0.02207
Ni5 -0.00010 -0.00002 0.00020
Ni6 0.00005 0.00030 0.00089
Ni7 0.00016 -0.00001 -0.00041
Ni8 -0.00074 0.00716 -0.00465
Ni9 0.00003 0.00015 -0.00003
Ni10 -0.00041 -0.00006 0.00014
Ni11 0.00366 0.02306 -0.02812
Ni12 0.00014 0.00002 -0.00006
Ni13 -0.00025 -0.00009 0.00002
Ni14 0.00016 -0.00013 0.00077
Ni15 -0.00008 -0.00005 -0.00004
Ni16 0.00045 0.00002 -0.00015
Ni17 -0.00018 -0.00013 -0.00012
Ni18 0.00019 -0.00002 -0.00003
Ni19 0.00009 0.00022 -0.00067
Ni20 -0.00012 0.00021 0.00028
Ni21 -0.00029 0.00011 0.00011
Ni22 -0.00015 0.00020 -0.00027
Ni23 -0.00009 -0.00006 -0.00001
Ni24 0.00007 0.00011 0.00005
In1 0.00010 0.00027 -0.00008
In2 -0.00017 -0.00053 0.00022
In3 0.00017 -0.00024 -0.00062
In4 -0.00009 0.00102 -0.00139
In5 0.00079 0.00207 -0.00857
In6 0.00000 -0.00007 -0.00023
In7 -0.00007 -0.00016 0.00020
In8 -0.00045 -0.00156 -0.00388
In9 0.00008 0.00035 -0.00014
In10 -0.00010 -0.00036 0.00002
In11 0.00021 -0.00054 0.00016
In12 0.00007 0.00013 -0.00020
In13 0.00011 0.00019 0.00008
In14 -0.00006 0.00020 -0.00103
In15 -0.00009 0.00038 0.00115
In16 -0.00008 -0.00024 0.00011

Si10 moved by 0.01500 0.00000 -0.00028; energy -245367.655272
Si1 0.00008 0.00000 0.00020
Si2 0.00119 -0.00010 0.00009
Si3 -0.00022 0.00002 -0.00003
Si4 0.00020 0.00010 -0.00008
Si5 -0.00014 0.00009 -0.00039
Si6 -0.00001 -0.00022 -0.00005
Si7 0.00459 0.00011 -0.00018
Si8 -0.00009 0.00006 0.00036
Si9 0.00013 -0.00037 -0.00021
Si10 -0.12403 -0.00101 0.00472
Si11 0.03599 -0.00062 -0.00098
Si12 -0.00043 0.00036 -0.00025
Si13 -0.00006 0.00024 -0.00003
Si14 -0.00001 -0.00012 -0.00010
Si15 -0.00023 0.00008 -0.00007
Si16 0.00020 -0.00007 0.00010
Si17 -0.00004 0.00007 0.00013
Si18 -0.00001 -0.00003 -0.00028
Si19 0.00003 -0.00034 -0.00017
Si20 -0.00005 -0.00020 0.00011
Si21 -0.00004 0.00015 0.00010
Si22 0.00012 -0.00023 -0.00017
Si23 0.00003 -0.00024 0.00040
Si24 -0.00013 -0.00001 -0.00002
Ni1 -0.00018 0.00009 0.00007
Ni2 0.00210 0.00001 -0.00014
Ni3 -0.00019 0.00000 -0.00001
Ni4 0.00013 -0.00003 -0.00043
Ni5 -0.00012 0.00000 0.00004
Ni6 0.00007 0.00009 0.00017
Ni7 -0.00575 0.00017 -0.00014
Ni8 -0.00042 0.00021 -0.00030
Ni9 0.00166 0.00003 -0.00025
Ni10 0.00611 -0.00006 -0.00025
Ni11 0.00034 -0.00004 0.00002
Ni12 0.07592 0.00142 -0.00300
Ni13 -0.00026 -0.00007 0.00002
Ni14 0.00018 -0.00024 0.00053
Ni15 -0.00007 -0.00003 -0.00003
Ni16 0.00044 0.00000 -0.00013
Ni17 -0.00015 -0.00014 -0.00007
Ni18 0.00020 0.00000 -0.00004
Ni19 -0.00004 0.00045 -0.00032
Ni20 -0.00005 0.00019 0.00033
Ni21 -0.00028 0.00010 0.00004
Ni22 -0.00006 0.00029 -0.00035
Ni23 -0.00011 -0.00005 0.00001
Ni24 0.00009 0.00001 -0.00017
In1 0.00004 0.00033 0.00006
In2 -0.00017 -0.00035 0.00006
In3 0.00018 -0.00041 -0.00029
In4 0.00000 0.00005 -0.00007
In5 0.00081 -0.00013 0.00032
In6 -0.00021 -0.00012 -0.00025
In7 0.00304 -0.00011 0.00009
In8 -0.00044 -0.00004 0.00038
In9 0.00006 0.00039 -0.00012
In10 -0.00008 -0.00039 -0.00002
In11 0.00022 -0.00010 0.00027
In12 0.00005 0.00015 -0.00028
In13 0.00016 0.00019 0.00006
In14 -0.00008 0.00010 -0.00025
In15 -0.00017 0.00059 0.00111
In16 -0.00006 -0.00025 0.00011

Si10 moved by -0.01500 0.00000 0.00028; energy -245367.655263
Si1 0.00004 -0.00001 0.00020
Si2 -0.00113 -0.00010 0.00009
Si3 -0.00005 0.00003 -0.00005
Si4 0.00023 0.00011 -0.00008
Si5 -0.00005 0.00011 -0.00039
Si6 0.00028 -0.00021 -0.00006
Si7 -0.00480 0.00013 0.00000
Si8 -0.00017 0.00006 0.00036
Si9 0.00015 -0.00036 -0.00021
Si10 0.12410 -0.00051 0.00008
Si11 -0.03569 -0.00098 0.00017
Si12 -0.00047 0.00036 -0.00027
Si13 0.00002 0.00027 -0.00004
Si14 0.00000 -0.00015 -0.00008
Si15 -0.00023 0.00008 -0.00006
Si16 0.00020 -0.00008 0.00009
Si17 -0.00001 0.00007 0.00014
Si18 0.00000 -0.00005 -0.00029
Si19 0.00002 -0.00030 -0.00017
Si20 0.00000 -0.00023 0.00011
Si21 -0.00011 0.00017 0.00011
Si22 0.00013 -0.00025 -0.00016
Si23 0.00002 -0.00022 0.00040
Si24 0.00003 -0.00001 -0.00003
Ni1 -0.00010 0.00008 0.00008
Ni2 -0.00149 0.00001 -0.00005
Ni3 -0.00017 0.00000 0.00000
Ni4 0.00010 -0.00003 -0.00043
Ni5 -0.00009 -0.00001 0.00006
Ni6 -0.00001 0.00009 0.00016
Ni7 0.00608 0.00024 -0.00041
Ni8 -0.00032 0.00021 -0.00028
Ni9 -0.00160 0.00001 -0.00016
Ni10 -0.00695 -0.00002 0.00003
Ni11 0.00039 -0.00004 0.00002
Ni12 -0.07569 0.00116 0.00000
Ni13 -0.00024 -0.00007 0.00002
Ni14 0.00017 -0.00024 0.00055
Ni15 -0.00009 -0.00003 -0.00002
Ni16 0.00046 -0.00001 -0.00014
Ni17 -0.00012 -0.00013 -0.00010
Ni18 0.00019 -0.00001 -0.00004
Ni19 -0.00004 0.00045 -0.00032
Ni20 -0.00020 0.00019 0.00035
Ni21 -0.00029 0.00010 0.00004
Ni22 -0.00005 0.00029 -0.00035
Ni23 -0.00008 -0.00006 0.00000
Ni24 0.00009 0.00001 -0.00015
In1 0.00012 0.00032 0.00004
In2 -0.00013 -0.00037 0.00006
In3 0.00016 -0.00041 -0.00028
In4 0.00003 0.00007 -0.00008
In5 0.00080 -0.00012 0.00033
In6 0.00018 -0.00013 -0.00027
In7 -0.00315 -0.00010 0.00021
In8 -0.00043 -0.00007 0.00037
In9 0.00006 0.00039 -0.00012
In10 -0.00008 -0.00039 -0.00002
In11 0.00022 -0.00012 0.00027
In12 0.00010 0.00014 -0.00027
In13 0.00005 0.00018 0.00006
In14 -0.00012 0.00011 -0.00024
In15 -0.00017 0.00059 0.00109
In16 -0.00010 -0.00023 0.00012

Si10 moved by -0.00002 0.01500 -0.00033; energy -245367.654943
Si1 0.00006 0.00000 0.00027
Si2 0.00003 -0.00157 0.00003
Si3 -0.00010 0.00378 0.00185
Si4 0.00022 0.00010 0.00000
Si5 -0.00011 0.00023 -0.00043
Si6 0.00012 -0.00005 -0.00053
Si7 -0.00013 0.00997 -0.00236
Si8 -0.00013 0.00003 0.00038
Si9 0.00013 -0.00034 -0.00022
Si10 -0.00009 -0.17455 0.00046
Si11 0.00063 0.02104 0.01852
Si12 -0.00044 0.00039 -0.00020
Si13 -0.00002 0.00019 -0.00002
Si14 0.00000 -0.00017 -0.00008
Si15 -0.00023 0.00008 -0.00008
Si16 0.00020 -0.00010 0.00004
Si17 -0.00002 0.00009 0.00013
Si18 0.00001 -0.00005 -0.00027
Si19 0.00001 -0.00029 -0.00015
Si20 -0.00001 -0.00014 0.00019
Si21 -0.00009 0.00015 0.00005
Si22 0.00012 -0.00025 -0.00015
Si23 0.00001 -0.00023 0.00038
Si24 -0.00005 -0.00002 -0.00019
Ni1 -0.00014 0.00017 -0.00008
Ni2 0.00029 0.00150 -0.00020
Ni3 -0.00018 -0.00006 0.00003
Ni4 0.00011 -0.00002 -0.00052
Ni5 -0.00010 -0.00036 0.00021
Ni6 0.00003 0.00005 0.00026
Ni7 0.00007 0.08532 -0.00107
Ni8 -0.00037 0.00024 -0.00031
Ni9 0.00043 0.01258 0.02137
Ni10 -0.00057 0.00967 -0.00809
Ni11 0.00036 -0.00007 -0.00004
Ni12 -0.00031 0.02677 -0.02647
Ni13 -0.00026 -0.00009 -0.00008
Ni14 0.00018 -0.00024 0.00057
Ni15 -0.00008 -0.00006 -0.00015
Ni16 0.00045 0.00004 -0.00014
Ni17 -0.00014 -0.00012 -0.00008
Ni18 0.00020 0.00003 0.00004
Ni19 -0.00003 0.00045 -0.00033
Ni20 -0.00012 0.00013 0.00026
Ni21 -0.00031 0.00012 0.00003
Ni22 -0.00004 0.00027 -0.00035
Ni23 -0.00009 -0.00006 0.00016
Ni24 0.00010 0.00002 -0.00015
In1 0.00009 0.00048 0.00003
In2 -0.00015 -0.00047 0.00009
In3 0.00017 -0.00042 -0.00030
In4 0.00002 0.00008 -0.00012
In5 0.00081 -0.00015 0.00038
In6 -0.00003 0.00079 -0.00041
In7 -0.00010 0.00450 -0.00247
In8 -0.00045 -0.00003 0.00035
In9 0.00006 0.00037 -0.00012
In10 -0.00008 -0.00037 0.00000
In11 0.00022 -0.00014 0.00029
In12 0.00006 0.00027 -0.00099
In13 0.00011 0.00006 0.00010
In14 -0.00009 0.00011 -0.00022
In15 -0.00017 0.00060 0.00110
In16 -0.00008 -0.00022 -0.00019

Si10 moved by 0.00002 -0.01500 0.00033; energy -245367.654819
Si1 0.00006 -0.00002 0.00015
Si2 0.00003 0.00136 0.00003
Si3 -0.00016 -0.00372 -0.00182
Si4 0.00021 0.00012 -0.00016
Si5 -0.00008 -0.00003 -0.00036
Si6 0.00015 -0.00038 0.00041
Si7 -0.00007 -0.00976 0.00237
Si8 -0.00012 0.00009 0.00034
Si9 0.00015 -0.00039 -0.00020
Si10 0.00007 0.17698 -0.00002
Si11 -0.00032 -0.02118 -0.01862
Si12 -0.00047 0.00033 -0.00032
Si13 -0.00003 0.00033 -0.00005
Si14 -0.00002 -0.00010 -0.00010
Si15 -0.00023 0.00007 -0.00004
Si16 0.00020 -0.00005 0.00015
Si17 -0.00003 0.00005 0.00014
Si18 -0.00001 -0.00003 -0.00030
Si19 0.00003 -0.00035 -0.00018
Si20 -0.00004 -0.00029 0.00003
Si21 -0.00006 0.00017 0.00015
Si22 0.00013 -0.00023 -0.00018
Si23 0.00004 -0.00023 0.00043
Si24 -0.00004 0.00001 0.00013
Ni1 -0.00014 0.00000 0.00022
Ni2 0.00031 -0.00148 0.00004
Ni3 -0.00018 0.00006 -0.00003
Ni4 0.00012 -0.00004 -0.00034
Ni5 -0.00011 0.00035 -0.00013
Ni6 0.00004 0.00012 0.00007
Ni7 0.00026 -0.08768 0.00008
Ni8 -0.00037 0.00018 -0.00026
Ni9 -0.00035 -0.01242 -0.02072
Ni10 -0.00026 -0.00999 0.00867
Ni11 0.00037 -0.00001 0.00008
Ni12 0.00058 -0.02659 0.02566
Ni13 -0.00024 -0.00004 0.00011
Ni14 0.00017 -0.00024 0.00051
Ni15 -0.00008 0.00000 0.00010
Ni16 0.00045 -0.00006 -0.00014
Ni17 -0.00012 -0.00015 -0.00009
Ni18 0.00019 -0.00004 -0.00012
Ni19 -0.00004 0.00046 -0.00031
Ni20 -0.00012 0.00025 0.00042
Ni21 -0.00027 0.00008 0.00005
Ni22 -0.00007 0.00030 -0.00035
Ni23 -0.00010 -0.00005 -0.00012
Ni24 0.00008 0.00000 -0.00017
In1 0.00007 0.00017 0.00006
In2 -0.00016 -0.00025 0.00003
In3 0.00017 -0.00040 -0.00028
In4 0.00001 0.00004 -0.00003
In5 0.00081 -0.00010 0.00028
In6 0.00000 -0.00106 -0.00009
In7 -0.00002 -0.00477 0.00261
In8 -0.00042 -0.00008 0.00040
In9 0.00006 0.00041 -0.00012
In10 -0.00009 -0.00041 -0.00003
In11 0.00021 -0.00008 0.00025
In12 0.00009 0.00001 0.00042
In13 0.00010 0.00030 0.00003
In14 -0.00010 0.00009 -0.00027
In15 -0.00017 0.00058 0.00110
In16 -0.00008 -0.00024 0.00043

Si10 moved by -0.00049 -0.00091 0.01496; energy -245367.655187
Si1 0.00005 0.00007 0.00020
Si2 0.00018 0.00008 0.01106
Si3 0.00006 0.00183 0.01046
Si4 0.00022 0.00007 -0.00023
Si5 -0.00008 0.00002 -0.00006
Si6 0.00017 -0.00064 0.00092
Si7 -0.00045 -0.00162 -0.00555
Si8 -0.00014 -0.00005 0.00038
Si9 0.00014 -0.00034 -0.00021
Si10 0.00347 0.00714 -0.14019
Si11 -0.00121 0.01370 0.01506
Si12 -0.00044 0.00038 -0.00028
Si13 -0.00002 0.00025 0.00003
Si14 0.00000 -0.00014 -0.00014
Si15 -0.00023 0.00010 -0.00010
Si16 0.00020 -0.00009 0.00004
Si17 -0.00003 0.00003 0.00006
Si18 0.00000 -0.00007 -0.00031
Si19 0.00003 -0.00032 -0.00011
Si20 -0.00002 -0.00021 0.00007
Si21 -0.00009 0.00017 0.00012
Si22 0.00012 -0.00025 -0.00015
Si23 0.00001 -0.00022 0.00040
Si24 -0.00003 0.00003 0.00019
Ni1 -0.00014 0.00017 -0.00039
Ni2 0.00025 -0.00042 0.00265
Ni3 -0.00019 -0.00008 -0.00006
Ni4 0.00012 -0.00003 -0.00058
Ni5 -0.00010 -0.00019 -0.00061
Ni6 0.00002 0.00011 0.00014
Ni7 0.00055 -0.00759 0.00348
Ni8 -0.00036 0.00024 -0.00009
Ni9 0.00071 0.01953 0.04097
Ni10 -0.00038 -0.00912 0.02006
Ni11 0.00038 -0.00006 0.00001
Ni12 -0.00312 -0.02223 0.02741
Ni13 -0.00026 -0.00006 0.00017
Ni14 0.00020 -0.00020 0.00062
Ni15 -0.00008 -0.00008 0.00000
Ni16 0.00044 -0.00006 -0.00022
Ni17 -0.00014 -0.00015 -0.00006
Ni18 0.00020 0.00000 -0.00002
Ni19 -0.00004 0.00044 -0.00035
Ni20 -0.00011 0.00031 0.00022
Ni21 -0.00029 0.00011 0.00004
Ni22 -0.00006 0.00027 -0.00037
Ni23 -0.00011 -0.00011 -0.00037
Ni24 0.00009 0.00002 -0.00014
In1 0.00008 0.00049 -0.00033
In2 -0.00015 -0.00032 0.00012
In3 0.00018 -0.00040 -0.00029
In4 0.00002 0.00004 -0.00011
In5 0.00080 -0.00017 0.00022
In6 0.00006 0.00290 0.00366
In7 -0.00006 -0.00301 0.00970
In8 -0.00043 -0.00004 0.00034
In9 0.00005 0.00036 -0.00016
In10 -0.00007 -0.00035 -0.00004
In11 0.00020 -0.00012 0.00028
In12 0.00010 -0.00109 0.00146
In13 0.00011 0.00057 0.00042
In14 -0.00011 0.00008 -0.00027
In15 -0.00017 0.00059 0.00109
In16 -0.00007 -0.00030 -0.00026

Si10 moved by 0.00049 0.00091 -0.01496; energy -245367.655143
Si1 0.00007 -0.00009 0.00020
Si2 -0.00012 -0.00026 -0.01074
Si3 -0.00032 -0.00174 -0.01017
Si4 0.00022 0.00014 0.00006
Si5 -0.00011 0.00019 -0.00073
Si6 0.00011 0.00023 -0.00105
Si7 0.00024 0.00184 0.00531
Si8 -0.00012 0.00017 0.00033
Si9 0.00014 -0.00039 -0.00021
Si10 -0.00410 -0.00849 0.13537
Si11 0.00167 -0.01409 -0.01456
Si12 -0.00046 0.00035 -0.00024
Si13 -0.00003 0.00026 -0.00009
Si14 -0.00001 -0.00014 -0.00004
Si15 -0.00023 0.00006 -0.00002
Si16 0.00020 -0.00006 0.00015
Si17 -0.00003 0.00011 0.00021
Si18 -0.00001 -0.00001 -0.00025
Si19 0.00002 -0.00032 -0.00022
Si20 -0.00003 -0.00021 0.00016
Si21 -0.00006 0.00015 0.00008
Si22 0.00013 -0.00023 -0.00018
Si23 0.00003 -0.00024 0.00041
Si24 -0.00006 -0.00006 -0.00026
Ni1 -0.00014 0.00001 0.00054
Ni2 0.00035 0.00043 -0.00280
Ni3 -0.00017 0.00008 0.00007
Ni4 0.00011 -0.00003 -0.00028
Ni5 -0.00011 0.00015 0.00068
Ni6 0.00005 0.00006 0.00020
Ni7 -0.00020 0.00789 -0.00361
Ni8 -0.00038 0.00019 -0.00049
Ni9 -0.00056 -0.01766 -0.03846
Ni10 -0.00042 0.00776 -0.01811
Ni11 0.00035 -0.00003 0.00002
Ni12 0.00374 0.02295 -0.02766
Ni13 -0.00024 -0.00007 -0.00014
Ni14 0.00015 -0.00028 0.00046
Ni15 -0.00009 0.00001 -0.00005
Ni16 0.00046 0.00004 -0.00005
Ni17 -0.00012 -0.00012 -0.00011
Ni18 0.00020 -0.00002 -0.00005
Ni19 -0.00003 0.00047 -0.00029
Ni20 -0.00013 0.00007 0.00045
Ni21 -0.00029 0.00009 0.00003
Ni22 -0.00005 0.00030 -0.00034
Ni23 -0.00008 0.00001 0.00040
Ni24 0.00009 0.00001 -0.00018
In1 0.00008 0.00016 0.00040
In2 -0.00015 -0.00041 -0.00001
In3 0.00016 -0.00042 -0.00028
In4 0.00001 0.00007 -0.00004
In5 0.00081 -0.00009 0.00044
In6 -0.00009 -0.00322 -0.00429
In7 -0.00006 0.00290 -0.00963
In8 -0.00044 -0.00007 0.00041
In9 0.00007 0.00042 -0.00008
In10 -0.00009 -0.00044 0.00000
In11 0.00024 -0.00009 0.00026
In12 0.00005 0.00139 -0.00202
In13 0.00010 -0.00021 -0.00030
In14 -0.00009 0.00012 -0.00022
In15 -0.00016 0.00059 0.00111
In16 -0.00009 -0.00017 0.00050

Si11 moved by 0.01500 0.00000 -0.00028; energy -245367.655290
Si1 0.00007 -0.00002 0.00022
Si2 0.00103 -0.00006 0.00003
Si3 -0.00010 0.00003 -0.00001
Si4 0.00021 0.00011 -0.00008
Si5 -0.00007 0.00011 -0.00037
Si6 -0.00002 -0.00020 -0.00006
Si7 0.00333 0.00007 -0.00010
Si8 -0.00015 0.00007 0.00036
Si9 0.00013 -0.00037 -0.00020
Si10 0.03584 0.00087 0.00007
Si11 -0.12077 0.00064 0.00061
Si12 -0.00044 0.00036 -0.00027
Si13 0.00002 0.00027 -0.00004
Si14 -0.00003 -0.00014 -0.00009
Si15 -0.00022 0.00008 -0.00005
Si16 0.00020 -0.00008 0.00008
Si17 -0.00003 0.00007 0.00015
Si18 0.00000 -0.00005 -0.00028
Si19 0.00002 -0.00030 -0.00017
Si20 0.00001 -0.00023 0.00011
Si21 -0.00012 0.00018 0.00011
Si22 0.00013 -0.00025 -0.00017
Si23 0.00002 -0.00023 0.00039
Si24 0.00036 -0.00001 -0.00005
Ni1 -0.00014 0.00008 0.00007
Ni2 0.00038 0.00001 -0.00005
Ni3 -0.00021 0.00002 -0.00001
Ni4 0.00011 -0.00005 -0.00043
Ni5 0.00018 -0.00001 0.00007
Ni6 0.00007 0.00008 0.00014
Ni7 0.06518 -0.00108 -0.00024
Ni8 -0.00033 0.00021 -0.00030
Ni9 -0.00211 0.00002 -0.00003
Ni10 0.00138 -0.00006 -0.00008
Ni11 0.00037 -0.00005 0.00002
Ni12 -0.00066 -0.00022 -0.00001
Ni13 -0.00026 -0.00007 0.00002
Ni14 0.00018 -0.00024 0.00054
Ni15 -0.00006 -0.00004 -0.00001
Ni16 0.00045 -0.00001 -0.00015
Ni17 -0.00013 -0.00012 -0.00009
Ni18 0.00024 -0.00001 -0.00005
Ni19 -0.00003 0.00046 -0.00031
Ni20 -0.00011 0.00018 0.00034
Ni21 -0.00029 0.00010 0.00004
Ni22 -0.00003 0.00029 -0.00035
Ni23 -0.00009 -0.00006 0.00003
Ni24 0.00009 0.00001 -0.00015
In1 0.00021 0.00032 0.00003
In2 -0.00014 -0.00036 0.00006
In3 0.00018 -0.00041 -0.00028
In4 0.00000 0.00007 -0.00009
In5 0.00079 -0.00013 0.00033
In6 0.00050 -0.00013 -0.00012
In7 0.01435 -0.00036 -0.00040
In8 -0.00046 -0.00006 0.00038
In9 0.00005 0.00039 -0.00013
In10 -0.00008 -0.00039 -0.00002
In11 0.00024 -0.00012 0.00026
In12 0.00051 0.00015 -0.00029
In13 0.00011 0.00017 0.00006
In14 -0.00008 0.00012 -0.00023
In15 -0.00016 0.00059 0.00109
In16 0.00037 -0.00023 0.00012

Si11 moved by -0.01500 0.00000 0.00028; energy -245367.655293
Si1 0.00005 0.00000 0.00018
Si2 -0.00097 -0.00012 0.00009
Si3 -0.00016 0.00004 0.00001
Si4 0.00022 0.00010 -0.00009
Si5 -0.00012 0.00009 -0.00042
Si6 0.00029 -0.00022 -0.00007
Si7 -0.00353 0.00010 0.00001
Si8 -0.00011 0.00005 0.00036
Si9 0.00015 -0.00036 -0.00022
Si10 -0.03585 0.00053 0.00116
Si11 0.12103 0.00124 -0.00375
Si12 -0.00046 0.00036 -0.00025
Si13 -0.00006 0.00024 -0.00003
Si14 0.00002 -0.00013 -0.00009
Si15 -0.00024 0.00008 -0.00008
Si16 0.00020 -0.00007 0.00010
Si17 -0.00002 0.00007 0.00012
Si18 0.00000 -0.00002 -0.00029
Si19 0.00003 -0.00033 -0.00016
Si20 -0.00006 -0.00020 0.00011
Si21 -0.00003 0.00014 0.00009
Si22 0.00012 -0.00024 -0.00016
Si23 0.00002 -0.00024 0.00041
Si24 -0.00046 -0.00001 -0.00002
Ni1 -0.00014 0.00009 0.00007
Ni2 0.00022 0.00002 -0.00004
Ni3 -0.00016 -0.00001 0.00001
Ni4 0.00012 -0.00002 -0.00042
Ni5 -0.00039 0.00000 0.00003
Ni6 0.00000 0.00009 0.00020
Ni7 -0.06480 -0.00135 0.00244
Ni8 -0.00042 0.00022 -0.00028
Ni9 0.00217 0.00005 -0.00010
Ni10 -0.00222 -0.00010 -0.00002
Ni11 0.00036 -0.00004 0.00002
Ni12 0.00095 -0.00014 -0.00008
Ni13 -0.00024 -0.00007 0.00001
Ni14 0.00017 -0.00024 0.00054
Ni15 -0.00010 -0.00003 -0.00003
Ni16 0.00046 0.00000 -0.00013
Ni17 -0.00014 -0.00015 -0.00008
Ni18 0.00015 0.00000 -0.00003
Ni19 -0.00004 0.00044 -0.00032
Ni20 -0.00013 0.00019 0.00035
Ni21 -0.00029 0.00010 0.00003
Ni22 -0.00007 0.00028 -0.00036
Ni23 -0.00010 -0.00006 0.00001
Ni24 0.00010 0.00002 -0.00016
In1 -0.00005 0.00032 0.00006
In2 -0.00017 -0.00036 0.00006
In3 0.00016 -0.00041 -0.00029
In4 0.00003 0.00005 -0.00007
In5 0.00082 -0.00013 0.00032
In6 -0.00053 -0.00008 -0.00016
In7 -0.01448 -0.00044 0.00014
In8 -0.00041 -0.00005 0.00037
In9 0.00007 0.00039 -0.00011
In10 -0.00009 -0.00039 -0.00002
In11 0.00020 -0.00010 0.00028
In12 -0.00037 0.00014 -0.00029
In13 0.00011 0.00019 0.00007
In14 -0.00011 0.00008 -0.00026
In15 -0.00017 0.00060 0.00111
In16 -0.00054 -0.00024 0.00013

Si11 moved by -0.00002 0.01500 -0.00033; energy -245367.655016
Si1 0.00006 0.00012 0.00012
Si2 0.00004 -0.00035 0.00059
Si3 -0.00015 0.00010 -0.00037
Si4 0.00021 0.00005 -0.00024
Si5 -0.00009 0.00003 -0.00030
Si6 0.00014 -0.00022 -0.00012
Si7 -0.00025 0.00320 -0.00736
Si8 -0.00013 -0.00006 0.00037
Si9 0.00014 -0.00035 -0.00021
Si10 0.00041 0.02101 0.01518
Si11 0.00025 -0.15681 0.01198
Si12 -0.00045 0.00034 -0.00027
Si13 -0.00003 0.00021 -0.00012
Si14 -0.00001 -0.00015 -0.00007
Si15 -0.00024 0.00009 -0.00011
Si16 0.00020 -0.00010 0.00002
Si17 -0.00003 -0.00003 0.00012
Si18 0.00001 -0.00005 -0.00030
Si19 0.00002 -0.00031 -0.00017
Si20 -0.00003 -0.00007 -0.00007
Si21 -0.00008 -0.00017 0.00017
Si22 0.00013 -0.00022 -0.00019
Si23 0.00001 -0.00026 0.00040
Si24 -0.00003 0.00023 0.00022
Ni1 -0.00014 0.00006 -0.00002
Ni2 0.00032 -0.00032 0.00074
Ni3 -0.00018 -0.00001 -0.00001
Ni4 0.00011 -0.00003 -0.00039
Ni5 -0.00011 0.00024 0.00010
Ni6 0.00004 0.00007 0.00027
Ni7 -0.00021 0.02477 -0.02335
Ni8 -0.00037 0.00024 -0.00022
Ni9 -0.00001 0.00153 -0.00184
Ni10 -0.00042 0.00166 -0.00010
Ni11 0.00036 -0.00003 0.00002
Ni12 0.00020 0.09159 0.00579
Ni13 -0.00024 -0.00001 0.00016
Ni14 0.00018 -0.00025 0.00055
Ni15 -0.00009 -0.00002 -0.00017
Ni16 0.00046 0.00003 0.00011
Ni17 -0.00013 -0.00013 -0.00004
Ni18 0.00020 0.00002 0.00006
Ni19 -0.00003 0.00045 -0.00030
Ni20 -0.00012 0.00026 0.00056
Ni21 -0.00029 0.00009 0.00006
Ni22 -0.00006 0.00031 -0.00035
Ni23 -0.00010 -0.00007 -0.00042
Ni24 0.00009 0.00001 -0.00016
In1 0.00008 0.00029 0.00004
In2 -0.00015 -0.00035 0.00030
In3 0.00019 -0.00039 -0.00029
In4 0.00003 0.00006 -0.00004
In5 0.00080 -0.00017 0.00026
In6 -0.00031 0.00248 -0.01497
In7 0.00016 0.01126 0.01088
In8 -0.00043 -0.00005 0.00035
In9 0.00006 0.00040 -0.00011
In10 -0.00009 -0.00036 -0.00003
In11 0.00022 -0.00009 0.00026
In12 0.00012 -0.00068 0.00224
In13 0.00009 0.00093 0.00003
In14 -0.00011 0.00008 -0.00025
In15 -0.00017 0.00059 0.00107
In16 -0.00007 -0.00067 -0.00008

Si11 moved by 0.00002 -0.01500 0.00033; energy -245367.655046
Si1 0.00006 -0.00014 0.00029
Si2 0.00002 0.00018 -0.00048
Si3 -0.00012 -0.00002 0.00038
Si4 0.00023 0.00017 0.00008
Si5 -0.00010 0.00017 -0.00049
Si6 0.00013 -0.00022 -0.00001
Si7 0.00005 -0.00291 0.00749
Si8 -0.00013 0.00018 0.00035
Si9 0.00014 -0.00038 -0.00021
Si10 -0.00042 -0.02104 -0.01460
Si11 0.00005 0.15435 -0.01317
Si12 -0.00045 0.00039 -0.00025
Si13 -0.00002 0.00030 0.00006
Si14 -0.00001 -0.00012 -0.00011
Si15 -0.00022 0.00007 -0.00001
Si16 0.00019 -0.00004 0.00016
Si17 -0.00002 0.00017 0.00015
Si18 -0.00001 -0.00003 -0.00027
Si19 0.00002 -0.00033 -0.00017
Si20 -0.00002 -0.00036 0.00029
Si21 -0.00008 0.00049 0.00002
Si22 0.00012 -0.00026 -0.00014
Si23 0.00003 -0.00021 0.00040
Si24 -0.00006 -0.00027 -0.00027
Ni1 -0.00014 0.00011 0.00016
Ni2 0.00028 0.00035 -0.00085
Ni3 -0.00018 0.00002 0.00001
Ni4 0.00012 -0.00003 -0.00047
Ni5 -0.00010 -0.00025 0.00000
Ni6 0.00003 0.00010 0.00006
Ni7 0.00055 -0.02493 0.02349
Ni8 -0.00037 0.00019 -0.00036
Ni9 0.00007 -0.00143 0.00179
Ni10 -0.00042 -0.00179 0.00001
Ni11 0.00037 -0.00005 0.00002
Ni12 0.00010 -0.08897 -0.00518
Ni13 -0.00025 -0.00012 -0.00013
Ni14 0.00017 -0.00023 0.00053
Ni15 -0.00008 -0.00005 0.00012
Ni16 0.00045 -0.00004 -0.00038
Ni17 -0.00014 -0.00014 -0.00013
Ni18 0.00020 -0.00003 -0.00013
Ni19 -0.00004 0.00046 -0.00034
Ni20 -0.00012 0.00012 0.00012
Ni21 -0.00029 0.00012 0.00001
Ni22 -0.00005 0.00026 -0.00036
Ni23 -0.00009 -0.00003 0.00045
Ni24 0.00009 0.00001 -0.00015
In1 0.00008 0.00037 0.00005
In2 -0.00016 -0.00037 -0.00018
In3 0.00016 -0.00043 -0.00029
In4 -0.00001 0.00006 -0.00011
In5 0.00082 -0.00009 0.00040
In6 0.00027 -0.00281 0.01430
In7 -0.00029 -0.01163 -0.01097
In8 -0.00044 -0.00006 0.00040
In9 0.00006 0.00037 -0.00013
In10 -0.00008 -0.00042 0.00000
In11 0.00022 -0.00013 0.00028
In12 0.00002 0.00097 -0.00283
In13 0.00012 -0.00056 0.00011
In14 -0.00009 0.00013 -0.00023
In15 -0.00017 0.00059 0.00113
In16 -0.00009 0.00021 0.00031

Si11 moved by -0.00049 -0.00091 0.01496; energy -245367.655350
Si1 0.00008 0.00006 0.00033
Si2 0.00000 -0.00073 0.00155
Si3 -0.00011 -0.00001 0.00109
Si4 0.00020 0.00000 -0.00002
Si5 -0.00009 0.00021 -0.00047
Si6 0.00014 -0.00021 -0.00074
Si7 0.00010 -0.00600 0.02109
Si8 -0.00012 -0.00003 0.00015
Si9 0.00014 -0.00032 -0.00027
Si10 -0.00156 0.01777 0.01489
Si11 0.00451 0.01986 -0.10491
Si12 -0.00045 0.00036 -0.00019
Si13 -0.00001 0.00036 0.00001
Si14 -0.00001 -0.00015 -0.00006
Si15 -0.00022 0.00009 -0.00009
Si16 0.00020 -0.00014 0.00004
Si17 -0.00001 0.00000 0.00013
Si18 -0.00001 -0.00010 -0.00025
Si19 0.00002 -0.00031 -0.00016
Si20 -0.00002 -0.00034 0.00040
Si21 -0.00008 0.00019 -0.00041
Si22 0.00009 -0.00026 -0.00016
Si23 0.00000 -0.00021 0.00042
Si24 -0.00007 0.00025 -0.00014
Ni1 -0.00013 0.00008 0.00024
Ni2 0.00035 0.00160 0.00203
Ni3 -0.00018 -0.00003 -0.00006
Ni4 0.00010 0.00004 -0.00038
Ni5 -0.00012 -0.00008 -0.00082
Ni6 0.00004 0.00000 0.00005
Ni7 -0.00295 -0.01728 0.02382
Ni8 -0.00037 0.00025 -0.00020
Ni9 0.00012 -0.00108 -0.00167
Ni10 -0.00040 -0.00121 0.00654
Ni11 0.00036 -0.00003 0.00002
Ni12 0.00021 -0.01309 -0.00033
Ni13 -0.00025 -0.00002 -0.00002
Ni14 0.00021 -0.00029 0.00047
Ni15 -0.00010 -0.00017 -0.00008
Ni16 0.00045 0.00012 -0.00046
Ni17 -0.00014 -0.00010 -0.00009
Ni18 0.00020 0.00010 0.00005
Ni19 -0.00004 0.00046 -0.00033
Ni20 -0.00013 0.00021 -0.00023
Ni21 -0.00027 0.00012 0.00002
Ni22 -0.00004 0.00030 -0.00036
Ni23 -0.00010 -0.00032 0.00068
Ni24 0.00007 0.00001 -0.00017
In1 0.00005 0.00054 -0.00027
In2 -0.00014 -0.00027 0.00011
In3 0.00017 -0.00040 -0.00026
In4 0.00001 0.00006 -0.00002
In5 0.00079 -0.00016 0.00028
In6 0.00059 -0.01027 0.03212
In7 -0.00066 0.01101 0.00595
In8 -0.00044 -0.00005 0.00031
In9 0.00006 0.00033 -0.00022
In10 -0.00008 -0.00039 -0.00006
In11 0.00023 -0.00013 0.00029
In12 0.00005 -0.00051 -0.00019
In13 0.00012 -0.00034 0.00058
In14 -0.00010 0.00010 -0.00023
In15 -0.00015 0.00060 0.00111
In16 -0.00010 0.00002 -0.00046

Si11 moved by 0.00049 0.00091 -0.01496; energy -245367.655439
Si1 0.00004 -0.00007 0.00007
Si2 0.00006 0.00063 -0.00135
Si3 -0.00015 0.00006 -0.00109
Si4 0.00023 0.00021 -0.00014
Si5 -0.00010 0.00000 -0.00032
Si6 0.00013 -0.00020 0.00061
Si7 -0.00029 0.00567 -0.02027
Si8 -0.00013 0.00015 0.00057
Si9 0.00014 -0.00041 -0.00015
Si10 0.00139 -0.01737 -0.01517
Si11 -0.00376 -0.01940 0.10706
Si12 -0.00045 0.00037 -0.00033
Si13 -0.00003 0.00015 -0.00006
Si14 0.00000 -0.00012 -0.00012
Si15 -0.00024 0.00006 -0.00004
Si16 0.00020 -0.00001 0.00015
Si17 -0.00004 0.00015 0.00014
Si18 0.00001 0.00002 -0.00031
Si19 0.00002 -0.00032 -0.00017
Si20 -0.00003 -0.00008 -0.00015
Si21 -0.00007 0.00014 0.00059
Si22 0.00016 -0.00023 -0.00017
Si23 0.00004 -0.00025 0.00039
Si24 -0.00002 -0.00028 0.00010
Ni1 -0.00015 0.00010 -0.00008
Ni2 0.00025 -0.00156 -0.00214
Ni3 -0.00018 0.00004 0.00006
Ni4 0.00013 -0.00010 -0.00047
Ni5 -0.00009 0.00006 0.00087
Ni6 0.00003 0.00017 0.00026
Ni7 0.00300 0.01666 -0.02392
Ni8 -0.00037 0.00018 -0.00038
Ni9 -0.00006 0.00119 0.00162
Ni10 -0.00044 0.00108 -0.00664
Ni11 0.00037 -0.00005 0.00001
Ni12 0.00007 0.01265 -0.00016
Ni13 -0.00025 -0.00011 0.00006
Ni14 0.00015 -0.00019 0.00062
Ni15 -0.00007 0.00011 0.00002
Ni16 0.00045 -0.00014 0.00015
Ni17 -0.00013 -0.00017 -0.00008
Ni18 0.00019 -0.00011 -0.00013
Ni19 -0.00003 0.00045 -0.00031
Ni20 -0.00012 0.00018 0.00088
Ni21 -0.00031 0.00008 0.00005
Ni22 -0.00007 0.00028 -0.00035
Ni23 -0.00009 0.00021 -0.00062
Ni24 0.00011 0.00002 -0.00015
In1 0.00011 0.00011 0.00036
In2 -0.00016 -0.00045 0.00001
In3 0.00017 -0.00042 -0.00031
In4 0.00002 0.00006 -0.00014
In5 0.00082 -0.00009 0.00038
In6 -0.00069 0.01097 -0.03493
In7 0.00059 -0.01162 -0.00573
In8 -0.00043 -0.00005 0.00044
In9 0.00006 0.00044 -0.00003
In10 -0.00008 -0.00039 0.00003
In11 0.00021 -0.00008 0.00025
In12 0.00009 0.00074 -0.00038
In13 0.00010 0.00069 -0.00045
In14 -0.00009 0.00011 -0.00027
In15 -0.00019 0.00059 0.00110
In16 -0.00006 -0.00046 0.00068

Si12 moved by 0.01500 0.00000 -0.00028; energy -245367.655229
Si1 0.00118 0.00002 0.00021
Si2 0.00001 -0.00008 0.00008
Si3 -0.00014 0.00002 0.00000
Si4 0.00017 0.00012 -0.00008
Si5 -0.00030 0.00011 -0.00039
Si6 0.00013 -0.00019 -0.00007
Si7 -0.00013 0.00007 -0.00005
Si8 0.00367 0.00005 0.00021
Si9 0.03540 -0.00095 -0.00141
Si10 0.00000 -0.00007 -0.00004
Si11 0.00017 0.00004 0.00025
Si12 -0.12472 -0.00085 0.00383
Si13 -0.00003 0.00025 -0.00004
Si14 -0.00002 -0.00025 -0.00007
Si15 -0.00019 0.00013 -0.00002
Si16 0.00020 -0.00007 0.00009
Si17 -0.00001 0.00007 0.00016
Si18 -0.00002 -0.00003 -0.00025
Si19 0.00008 -0.00012 -0.00013
Si20 -0.00004 -0.00021 0.00010
Si21 -0.00007 0.00015 0.00009
Si22 0.00010 -0.00033 -0.00014
Si23 0.00010 -0.00025 0.00049
Si24 -0.00006 0.00000 -0.00004
Ni1 -0.00013 0.00009 0.00005
Ni2 0.00030 0.00001 -0.00004
Ni3 -0.00258 -0.00003 0.00008
Ni4 0.00222 0.00000 -0.00045
Ni5 -0.00007 -0.00001 0.00004
Ni6 0.00046 0.00008 0.00016
Ni7 0.00021 0.00000 -0.00025
Ni8 0.06874 0.00164 -0.00308
Ni9 0.00001 0.00005 -0.00007
Ni10 -0.00042 -0.00005 -0.00004
Ni11 -0.00135 0.00009 0.00005
Ni12 0.00013 0.00000 -0.00003
Ni13 -0.00025 -0.00007 0.00001
Ni14 0.00016 -0.00025 0.00058
Ni15 -0.00008 -0.00003 -0.00001
Ni16 0.00047 -0.00001 -0.00013
Ni17 -0.00014 -0.00012 -0.00009
Ni18 0.00020 0.00000 -0.00005
Ni19 -0.00006 0.00052 -0.00026
Ni20 -0.00012 0.00019 0.00037
Ni21 -0.00021 0.00010 -0.00026
Ni22 -0.00006 0.00025 -0.00042
Ni23 -0.00010 -0.00005 0.00001
Ni24 0.00001 -0.00001 0.00002
In1 0.00009 0.00033 0.00004
In2 -0.00001 -0.00037 0.00006
In3 -0.00014 -0.00046 -0.00031
In4 0.00078 0.00008 -0.00008
In5 0.01550 0.00024 0.00028
In6 -0.00003 -0.00012 -0.00026
In7 -0.00007 -0.00014 0.00013
In8 0.00080 -0.00013 0.00042
In9 0.00004 0.00039 -0.00015
In10 -0.00008 -0.00039 -0.00003
In11 0.00005 -0.00015 0.00026
In12 0.00007 0.00015 -0.00028
In13 0.00011 0.00019 0.00007
In14 0.00017 0.00013 -0.00032
In15 -0.00005 0.00052 0.00110
In16 -0.00008 -0.00024 0.00013

Si12 moved by -0.01500 0.00000 0.00028; energy -245367.655301
Si1 -0.00107 -0.00005 0.00024
Si2 0.00006 -0.00012 0.00007
Si3 -0.00013 0.00005 0.00001
Si4 0.00026 0.00008 -0.00008
Si5 0.00011 0.00010 -0.00038
Si6 0.00014 -0.00023 -0.00006
Si7 -0.00007 0.00011 -0.00005
Si8 -0.00393 0.00011 0.00044
Si9 -0.03515 -0.00132 -0.00033
Si10 -0.00003 -0.00010 -0.00006
Si11 0.00016 0.00004 0.00025
Si12 0.12389 -0.00043 -0.00080
Si13 -0.00002 0.00026 -0.00003
Si14 0.00000 -0.00002 -0.00011
Si15 -0.00027 0.00003 -0.00010
Si16 0.00020 -0.00008 0.00010
Si17 -0.00004 0.00007 0.00011
Si18 0.00002 -0.00005 -0.00031
Si19 -0.00003 -0.00051 -0.00019
Si20 -0.00001 -0.00022 0.00012
Si21 -0.00008 0.00017 0.00011
Si22 0.00015 -0.00015 -0.00019
Si23 -0.00006 -0.00022 0.00032
Si24 -0.00003 -0.00002 -0.00002
Ni1 -0.00015 0.00008 0.00006
Ni2 0.00030 0.00001 -0.00006
Ni3 0.00221 0.00007 -0.00009
Ni4 -0.00199 -0.00002 -0.00037
Ni5 -0.00014 -0.00001 0.00004
Ni6 -0.00039 0.00010 0.00016
Ni7 0.00012 0.00001 -0.00023
Ni8 -0.06952 0.00132 -0.00027
Ni9 0.00005 0.00007 -0.00007
Ni10 -0.00042 -0.00007 -0.00003
Ni11 0.00208 0.00017 0.00007
Ni12 0.00015 0.00000 -0.00002
Ni13 -0.00025 -0.00007 0.00002
Ni14 0.00019 -0.00022 0.00051
Ni15 -0.00009 -0.00004 -0.00003
Ni16 0.00044 -0.00001 -0.00015
Ni17 -0.00012 -0.00015 -0.00008
Ni18 0.00019 -0.00001 -0.00003
Ni19 -0.00001 0.00038 -0.00039
Ni20 -0.00013 0.00019 0.00032
Ni21 -0.00037 0.00010 0.00034
Ni22 -0.00005 0.00033 -0.00030
Ni23 -0.00009 -0.00005 0.00001
Ni24 0.00017 0.00004 -0.00034
In1 0.00007 0.00032 0.00004
In2 -0.00029 -0.00034 0.00007
In3 0.00048 -0.00035 -0.00027
In4 -0.00075 0.00005 -0.00005
In5 -0.01388 0.00008 0.00100
In6 0.00000 -0.00013 -0.00025
In7 -0.00005 -0.00012 0.00013
In8 -0.00167 0.00002 0.00016
In9 0.00008 0.00039 -0.00009
In10 -0.00008 -0.00039 -0.00001
In11 0.00039 -0.00008 0.00032
In12 0.00008 0.00014 -0.00027
In13 0.00010 0.00018 0.00005
In14 -0.00037 0.00009 -0.00017
In15 -0.00028 0.00066 0.00110
In16 -0.00008 -0.00022 0.00011

Si12 moved by -0.00002 0.01500 -0.00033; energy -245367.655011
Si1 0.00007 -0.00011 0.00086
Si2 0.00003 0.00000 -0.00005
Si3 -0.00013 -0.00004 -0.00017
Si4 0.00021 0.00005 -0.00082
Si5 -0.00010 0.00029 -0.00051
Si6 0.00013 -0.00023 -0.00026
Si7 -0.00011 -0.00003 -0.00004
Si8 -0.00031 0.00322 -0.00722
Si9 0.00060 0.02041 0.01444
Si10 -0.00002 -0.00006 -0.00004
Si11 0.00016 0.00001 0.00024
Si12 -0.00028 -0.15937 0.01126
Si13 -0.00003 0.00023 -0.00004
Si14 -0.00013 -0.00012 0.00003
Si15 -0.00017 0.00010 0.00009
Si16 0.00020 -0.00004 0.00010
Si17 -0.00003 0.00005 0.00015
Si18 -0.00001 -0.00006 -0.00028
Si19 0.00006 -0.00027 0.00013
Si20 -0.00003 -0.00020 0.00010
Si21 -0.00008 0.00016 0.00011
Si22 0.00013 -0.00044 -0.00010
Si23 0.00011 0.00003 0.00037
Si24 -0.00004 0.00000 -0.00005
Ni1 -0.00014 -0.00026 0.00117
Ni2 0.00031 -0.00009 -0.00003
Ni3 -0.00021 0.00202 -0.00191
Ni4 0.00009 0.00105 -0.00054
Ni5 -0.00011 0.00002 0.00026
Ni6 0.00004 0.00022 0.00039
Ni7 0.00017 0.00004 -0.00021
Ni8 -0.00074 0.02649 -0.02371
Ni9 0.00003 0.00006 -0.00012
Ni10 -0.00042 -0.00003 0.00012
Ni11 0.00047 0.08948 0.00465
Ni12 0.00013 0.00000 0.00002
Ni13 -0.00025 -0.00008 0.00002
Ni14 0.00018 -0.00028 0.00039
Ni15 -0.00007 -0.00001 0.00001
Ni16 0.00045 -0.00005 -0.00016
Ni17 -0.00015 -0.00011 -0.00014
Ni18 0.00020 -0.00001 -0.00006
Ni19 -0.00012 0.00046 -0.00046
Ni20 -0.00011 0.00021 0.00039
Ni21 -0.00030 0.00008 -0.00007
Ni22 -0.00001 0.00030 -0.00045
Ni23 -0.00010 -0.00005 -0.00001
Ni24 0.00017 0.00006 -0.00051
In1 0.00008 0.00037 0.00027
In2 -0.00015 -0.00048 0.00015
In3 0.00022 -0.00024 -0.00011
In4 -0.00004 0.00004 0.00069
In5 0.00091 0.01351 0.01293
In6 -0.00001 -0.00011 -0.00029
In7 -0.00006 -0.00018 0.00007
In8 -0.00067 0.00293 -0.01281
In9 0.00001 0.00041 -0.00010
In10 -0.00007 -0.00039 -0.00005
In11 0.00034 -0.00006 0.00051
In12 0.00008 0.00015 -0.00025
In13 0.00010 0.00015 0.00005
In14 -0.00018 0.00043 -0.00010
In15 -0.00021 0.00053 0.00159
In16 -0.00008 -0.00021 0.00011

Si12 moved by 0.00002 -0.01500 0.00033; energy -245367.654968
Si1 0.00005 0.00009 -0.00040
Si2 0.00004 -0.00020 0.00021
Si3 -0.00013 0.00011 0.00017
Si4 0.00022 0.00014 0.00066
Si5 -0.00009 -0.00006 -0.00028
Si6 0.00014 -0.00020 0.00013
Si7 -0.00010 0.00021 -0.00006
Si8 0.00005 -0.00323 0.00771
Si9 -0.00034 -0.02129 -0.01553
Si10 -0.00001 -0.00012 -0.00007
Si11 0.00016 0.00007 0.00025
Si12 -0.00059 0.16278 -0.01019
Si13 -0.00001 0.00028 -0.00002
Si14 0.00011 -0.00015 -0.00021
Si15 -0.00028 0.00006 -0.00021
Si16 0.00020 -0.00011 0.00009
Si17 -0.00002 0.00009 0.00012
Si18 0.00001 -0.00002 -0.00028
Si19 -0.00001 -0.00037 -0.00046
Si20 -0.00002 -0.00023 0.00012
Si21 -0.00007 0.00016 0.00009
Si22 0.00013 -0.00005 -0.00023
Si23 -0.00006 -0.00049 0.00043
Si24 -0.00005 -0.00002 0.00000
Ni1 -0.00014 0.00043 -0.00102
Ni2 0.00030 0.00010 -0.00007
Ni3 -0.00015 -0.00200 0.00181
Ni4 0.00014 -0.00110 -0.00028
Ni5 -0.00010 -0.00003 -0.00016
Ni6 0.00003 -0.00006 -0.00006
Ni7 0.00016 -0.00003 -0.00027
Ni8 -0.00001 -0.02592 0.02250
Ni9 0.00003 0.00006 -0.00002
Ni10 -0.00042 -0.00009 -0.00019
Ni11 0.00025 -0.09234 -0.00534
Ni12 0.00015 0.00000 -0.00007
Ni13 -0.00024 -0.00006 0.00002
Ni14 0.00017 -0.00020 0.00070
Ni15 -0.00009 -0.00005 -0.00006
Ni16 0.00045 0.00003 -0.00012
Ni17 -0.00012 -0.00016 -0.00003
Ni18 0.00020 0.00000 -0.00002
Ni19 0.00005 0.00044 -0.00018
Ni20 -0.00013 0.00017 0.00029
Ni21 -0.00028 0.00012 0.00013
Ni22 -0.00009 0.00027 -0.00026
Ni23 -0.00009 -0.00006 0.00003
Ni24 0.00001 -0.00004 0.00019
In1 0.00008 0.00028 -0.00019
In2 -0.00016 -0.00024 -0.00004
In3 0.00012 -0.00058 -0.00046
In4 0.00007 0.00008 -0.00081
In5 0.00070 -0.01369 -0.01188
In6 -0.00002 -0.00015 -0.00022
In7 -0.00006 -0.00008 0.00019
In8 -0.00019 -0.00293 0.01383
In9 0.00011 0.00036 -0.00014
In10 -0.00009 -0.00039 0.00001
In11 0.00010 -0.00016 0.00004
In12 0.00007 0.00015 -0.00030
In13 0.00011 0.00021 0.00007
In14 -0.00002 -0.00022 -0.00037
In15 -0.00012 0.00065 0.00060
In16 -0.00009 -0.00025 0.00012

Si12 moved by -0.00049 -0.00091 0.01496; energy -245367.655421
Si1 0.00004 -0.00099 0.00186
Si2 0.00004 -0.00003 0.00030
Si3 -0.00013 -0.00009 0.00010
Si4 0.00026 0.00010 0.00114
Si5 -0.00010 0.00007 -0.00145
Si6 0.00012 -0.00020 -0.00041
Si7 -0.00010 0.00002 -0.00015
Si8 0.00008 -0.00467 0.02152
Si9 -0.00129 0.01665 0.01469
Si10 -0.00001 -0.00003 -0.00008
Si11 0.00016 0.00004 0.00032
Si12 0.00380 0.01833 -0.10280
Si13 -0.00001 0.00021 -0.00001
Si14 0.00021 0.00004 -0.00044
Si15 -0.00038 0.00003 -0.00019
Si16 0.00019 -0.00006 0.00014
Si17 0.00001 0.00011 0.00031
Si18 0.00000 -0.00004 -0.00008
Si19 0.00017 -0.00037 -0.00002
Si20 -0.00002 -0.00016 0.00007
Si21 -0.00008 0.00016 0.00009
Si22 0.00010 -0.00049 -0.00013
Si23 -0.00011 -0.00027 0.00057
Si24 -0.00003 -0.00001 -0.00001
Ni1 -0.00015 0.00171 0.00160
Ni2 0.00031 -0.00002 0.00000
Ni3 -0.00006 -0.00136 -0.00211
Ni4 0.00009 -0.00116 0.00575
Ni5 -0.00011 -0.00001 0.00003
Ni6 0.00002 -0.00005 -0.00052
Ni7 0.00016 0.00005 -0.00033
Ni8 -0.00353 -0.01685 0.02139
Ni9 0.00003 0.00002 -0.00013
Ni10 -0.00042 0.00002 -0.00001
Ni11 0.00055 -0.01173 -0.00007
Ni12 0.00015 0.00001 -0.00001
Ni13 -0.00026 -0.00004 -0.00010
Ni14 0.00011 -0.00038 0.00081
Ni15 -0.00009 -0.00007 0.00001
Ni16 0.00046 -0.00002 -0.00018
Ni17 -0.00006 -0.00022 -0.00023
Ni18 0.00019 0.00002 -0.00013
Ni19 -0.00003 0.00021 0.00050
Ni20 -0.00011 0.00020 0.00034
Ni21 -0.00041 0.00029 0.00008
Ni22 -0.00001 0.00026 -0.00043
Ni23 -0.00011 -0.00005 0.00001
Ni24 0.00015 0.00031 -0.00031
In1 0.00009 0.00043 0.00008
In2 -0.00018 -0.00027 -0.00028
In3 0.00010 0.00035 -0.00102
In4 0.00004 0.00043 0.00266
In5 0.00017 0.01106 0.00894
In6 -0.00002 -0.00008 -0.00031
In7 -0.00006 -0.00020 0.00011
In8 0.00010 -0.01077 0.02832
In9 0.00010 0.00042 -0.00019
In10 -0.00010 -0.00036 0.00000
In11 0.00020 -0.00112 0.00098
In12 0.00008 0.00017 -0.00021
In13 0.00010 0.00018 0.00006
In14 -0.00012 0.00006 -0.00157
In15 -0.00021 0.00050 0.00102
In16 -0.00009 -0.00024 0.00012

Si12 moved by 0.00049 0.00091 -0.01496; energy -245367.655433
Si1 0.00008 0.00094 -0.00149
Si2 0.00002 -0.00017 -0.00014
Si3 -0.00013 0.00016 -0.00010
Si4 0.00018 0.00011 -0.00131
Si5 -0.00009 0.00014 0.00068
Si6 0.00015 -0.00022 0.00029
Si7 -0.00010 0.00017 0.00005
Si8 -0.00036 0.00526 -0.02178
Si9 0.00170 -0.01798 -0.01499
Si10 -0.00002 -0.00015 -0.00004
Si11 0.00017 0.00004 0.00017
Si12 -0.00510 -0.01808 0.10093
Si13 -0.00003 0.00030 -0.00006
Si14 -0.00023 -0.00031 0.00027
Si15 -0.00007 0.00013 0.00007
Si16 0.00020 -0.00008 0.00004
Si17 -0.00006 0.00003 -0.00004
Si18 0.00000 -0.00004 -0.00049
Si19 -0.00012 -0.00027 -0.00032
Si20 -0.00003 -0.00027 0.00015
Si21 -0.00007 0.00017 0.00011
Si22 0.00015 0.00002 -0.00019
Si23 0.00015 -0.00019 0.00022
Si24 -0.00006 -0.00001 -0.00004
Ni1 -0.00013 -0.00155 -0.00147
Ni2 0.00029 0.00004 -0.00012
Ni3 -0.00030 0.00137 0.00203
Ni4 0.00014 0.00113 -0.00653
Ni5 -0.00009 0.00000 0.00008
Ni6 0.00005 0.00023 0.00089
Ni7 0.00017 -0.00004 -0.00015
Ni8 0.00309 0.01788 -0.02226
Ni9 0.00004 0.00010 -0.00001
Ni10 -0.00042 -0.00014 -0.00007
Ni11 0.00018 0.01214 0.00054
Ni12 0.00014 -0.00001 -0.00005
Ni13 -0.00024 -0.00010 0.00013
Ni14 0.00024 -0.00009 0.00027
Ni15 -0.00007 0.00001 -0.00006
Ni16 0.00044 0.00000 -0.00010
Ni17 -0.00021 -0.00005 0.00006
Ni18 0.00021 -0.00003 0.00006
Ni19 -0.00005 0.00070 -0.00116
Ni20 -0.00014 0.00019 0.00034
Ni21 -0.00017 -0.00009 0.00000
Ni22 -0.00010 0.00031 -0.00028
Ni23 -0.00008 -0.00005 0.00001
Ni24 0.00003 -0.00030 0.00000
In1 0.00007 0.00023 0.00001
In2 -0.00013 -0.00045 0.00041
In3 0.00024 -0.00119 0.00048
In4 -0.00001 -0.00032 -0.00275
In5 0.00138 -0.01094 -0.00826
In6 -0.00002 -0.00018 -0.00020
In7 -0.00006 -0.00005 0.00015
In8 -0.00090 0.00981 -0.02555
In9 0.00002 0.00036 -0.00005
In10 -0.00006 -0.00042 -0.00003
In11 0.00024 0.00090 -0.00051
In12 0.00006 0.00012 -0.00033
In13 0.00012 0.00018 0.00006
In14 -0.00008 0.00017 0.00108
In15 -0.00012 0.00069 0.00118
In16 -0.00007 -0.00023 0.00012

Si13 moved by 0.01500 0.00000 -0.00028; energy -245367.654662
Si1 0.00006 0.00000 0.00022
Si2 0.00002 -0.00009 0.00007
Si3 -0.00012 0.00003 0.00000
Si4 0.00022 0.00011 -0.00009
Si5 -0.00009 0.00011 -0.00039
Si6 0.00013 -0.00021 -0.00007
Si7 -0.00011 0.00009 -0.00005
Si8 -0.00013 0.00006 0.00034
Si9 0.00014 -0.00036 -0.00020
Si10 -0.00005 -0.00008 -0.00005
Si11 0.00021 0.00003 0.00026
Si12 -0.00046 0.00035 -0.00025
Si13 -0.20334 0.00000 0.00282
Si14 -0.00004 -0.00018 -0.00009
Si15 -0.00027 0.00010 -0.00005
Si16 0.00493 -0.00008 -0.00009
Si17 0.00336 0.00007 0.00008
Si18 0.00041 -0.00005 -0.00032
Si19 0.00004 -0.00026 -0.00013
Si20 0.01974 -0.00017 -0.00007
Si21 0.00100 0.00015 0.00016
Si22 0.00012 -0.00035 -0.00016
Si23 0.00002 -0.00018 0.00040
Si24 0.00082 0.00000 -0.00007
Ni1 -0.00014 0.00008 0.00006
Ni2 0.00031 0.00001 -0.00005
Ni3 -0.00019 0.00000 0.00001
Ni4 0.00013 -0.00003 -0.00043
Ni5 -0.00008 -0.00001 0.00005
Ni6 0.00003 0.00009 0.00016
Ni7 0.00017 0.00001 -0.00025
Ni8 -0.00037 0.00022 -0.00029
Ni9 0.00004 0.00006 -0.00006
Ni10 -0.00043 -0.00006 -0.00004
Ni11 0.00038 -0.00004 0.00001
Ni12 0.00011 0.00000 -0.00003
Ni13 0.03461 0.00001 -0.00175
Ni14 0.00024 -0.00024 0.00056
Ni15 0.08064 -0.00159 -0.00040
Ni16 0.05353 0.00168 -0.00023
Ni17 -0.00012 -0.00015 -0.00008
Ni18 0.00199 0.00000 -0.00012
Ni19 -0.00005 0.00046 -0.00032
Ni20 0.00087 0.00020 0.00029
Ni21 -0.00025 0.00013 0.00000
Ni22 0.00003 0.00028 -0.00037
Ni23 0.00055 -0.00006 -0.00005
Ni24 0.00006 0.00001 -0.00011
In1 0.00008 0.00033 0.00004
In2 -0.00016 -0.00036 0.00007
In3 0.00015 -0.00042 -0.00028
In4 0.00001 0.00007 -0.00007
In5 0.00081 -0.00012 0.00031
In6 0.00000 -0.00013 -0.00026
In7 -0.00009 -0.00013 0.00013
In8 -0.00043 -0.00006 0.00036
In9 0.00024 0.00037 -0.00015
In10 0.00028 -0.00036 -0.00003
In11 0.00022 -0.00010 0.00029
In12 0.00007 0.00015 -0.00026
In13 0.00047 0.00017 0.00006
In14 -0.00009 0.00008 -0.00023
In15 -0.00017 0.00059 0.00108
In16 -0.00004 -0.00023 0.00012

Si13 moved by -0.01500 0.00000 0.00028; energy -245367.654686
Si1 0.00006 -0.00001 0.00019
Si2 0.00004 -0.00011 0.00009
Si3 -0.00015 0.00004 0.00000
Si4 0.00022 0.00011 -0.00008
Si5 -0.00010 0.00009 -0.00040
Si6 0.00014 -0.00021 -0.00006
Si7 -0.00009 0.00010 -0.00005
Si8 -0.00013 0.00006 0.00037
Si9 0.00014 -0.00037 -0.00022
Si10 0.00002 -0.00009 -0.00006
Si11 0.00012 0.00004 0.00024
Si12 -0.00044 0.00037 -0.00027
Si13 0.20328 0.00093 -0.00430
Si14 0.00002 -0.00009 -0.00008
Si15 -0.00018 0.00005 -0.00007
Si16 -0.00453 -0.00009 0.00013
Si17 -0.00341 0.00013 0.00018
Si18 -0.00041 -0.00001 -0.00025
Si19 0.00001 -0.00038 -0.00020
Si20 -0.01978 -0.00016 0.00056
Si21 -0.00115 0.00015 0.00013
Si22 0.00013 -0.00013 -0.00016
Si23 0.00002 -0.00029 0.00041
Si24 -0.00091 -0.00001 -0.00002
Ni1 -0.00014 0.00009 0.00008
Ni2 0.00030 0.00001 -0.00005
Ni3 -0.00017 0.00001 -0.00001
Ni4 0.00010 -0.00003 -0.00042
Ni5 -0.00013 -0.00001 0.00004
Ni6 0.00003 0.00008 0.00017
Ni7 0.00016 0.00000 -0.00023
Ni8 -0.00037 0.00021 -0.00029
Ni9 0.00003 0.00006 -0.00008
Ni10 -0.00041 -0.00006 -0.00003
Ni11 0.00036 -0.00004 0.00003
Ni12 0.00017 0.00000 -0.00004
Ni13 -0.03516 0.00004 -0.00090
Ni14 0.00011 -0.00024 0.00052
Ni15 -0.08076 -0.00210 0.00292
Ni16 -0.05259 0.00123 0.00156
Ni17 -0.00015 -0.00012 -0.00010
Ni18 -0.00160 -0.00004 -0.00008
Ni19 -0.00002 0.00044 -0.00032
Ni20 -0.00111 0.00014 0.00037
Ni21 -0.00032 0.00007 0.00007
Ni22 -0.00014 0.00029 -0.00033
Ni23 -0.00074 -0.00002 0.00002
Ni24 0.00013 0.00001 -0.00021
In1 0.00008 0.00032 0.00005
In2 -0.00015 -0.00036 0.00006
In3 0.00019 -0.00040 -0.00030
In4 0.00002 0.00005 -0.00008
In5 0.00080 -0.00013 0.00035
In6 -0.00003 -0.00012 -0.00025
In7 -0.00003 -0.00013 0.00013
In8 -0.00044 -0.00005 0.00039
In9 -0.00012 0.00040 -0.00008
In10 -0.00045 -0.00043 -0.00005
In11 0.00022 -0.00012 0.00025
In12 0.00008 0.00014 -0.00028
In13 -0.00026 0.00020 0.00007
In14 -0.00011 0.00013 -0.00025
In15 -0.00017 0.00060 0.00112
In16 -0.00012 -0.00025 0.00012

Si13 moved by -0.00002 0.01500 -0.00033; energy -245367.655575
Si1 0.00005 0.00001 0.00018
Si2 0.00003 -0.00013 0.00013
Si3 -0.00013 0.00005 -0.00002
Si4 0.00023 0.00010 -0.00009
Si5 -0.00009 0.00013 -0.00042
Si6 0.00013 -0.00018 0.00000
Si7 -0.00010 0.00015 -0.00005
Si8 -0.00014 0.00002 0.00038
Si9 0.00013 -0.00035 -0.00024
Si10 -0.00003 -0.00016 -0.00007
Si11 0.00018 -0.00001 0.00035
Si12 -0.00046 0.00034 -0.00031
Si13 0.00031 -0.08507 0.03114
Si14 -0.00003 -0.00021 -0.00020
Si15 -0.00019 0.00012 0.00012
Si16 0.00014 0.01031 -0.00062
Si17 -0.00019 0.00358 -0.00692
Si18 -0.00004 -0.00048 0.00032
Si19 0.00001 -0.00024 -0.00016
Si20 -0.00014 0.01865 -0.00812
Si21 -0.00010 -0.00157 -0.00044
Si22 0.00021 -0.00012 -0.00014
Si23 0.00002 -0.00031 0.00048
Si24 -0.00003 -0.00023 -0.00083
Ni1 -0.00014 0.00005 0.00006
Ni2 0.00030 -0.00001 -0.00016
Ni3 -0.00016 0.00001 -0.00001
Ni4 0.00010 -0.00002 -0.00038
Ni5 -0.00011 0.00003 0.00004
Ni6 0.00004 0.00012 0.00018
Ni7 0.00017 0.00005 -0.00016
Ni8 -0.00036 0.00021 -0.00028
Ni9 0.00003 0.00001 -0.00009
Ni10 -0.00043 -0.00004 -0.00002
Ni11 0.00037 -0.00002 0.00009
Ni12 0.00013 0.00008 -0.00002
Ni13 -0.00029 0.00187 0.00138
Ni14 0.00020 -0.00019 0.00115
Ni15 -0.00021 0.02864 -0.01639
Ni16 0.00073 0.02615 0.00880
Ni17 -0.00019 0.00002 -0.00137
Ni18 0.00015 -0.00241 -0.00717
Ni19 -0.00014 0.00043 -0.00042
Ni20 -0.00015 0.00012 0.00016
Ni21 -0.00034 0.00012 0.00020
Ni22 0.00000 0.00016 -0.00049
Ni23 -0.00011 0.00032 -0.00055
Ni24 0.00015 -0.00006 -0.00002
In1 0.00009 0.00031 0.00007
In2 -0.00017 -0.00035 0.00004
In3 0.00021 -0.00044 -0.00027
In4 0.00001 0.00004 -0.00011
In5 0.00082 -0.00013 0.00030
In6 -0.00001 -0.00006 -0.00040
In7 -0.00007 -0.00012 -0.00005
In8 -0.00044 -0.00007 0.00036
In9 0.00003 0.00174 -0.00066
In10 -0.00004 -0.00173 -0.00027
In11 0.00022 -0.00008 0.00025
In12 0.00008 0.00023 -0.00041
In13 0.00012 -0.00001 0.00102
In14 -0.00012 0.00008 -0.00024
In15 -0.00019 0.00060 0.00112
In16 -0.00009 -0.00010 0.00029

Si13 moved by 0.00002 -0.01500 0.00033; energy -245367.655532
Si1 0.00007 -0.00002 0.00023
Si2 0.00003 -0.00008 0.00002
Si3 -0.00013 0.00002 0.00002
Si4 0.00021 0.00011 -0.00008
Si5 -0.00010 0.00007 -0.00037
Si6 0.00014 -0.00024 -0.00012
Si7 -0.00010 0.00004 -0.00005
Si8 -0.00011 0.00010 0.00034
Si9 0.00015 -0.00038 -0.00018
Si10 0.00000 -0.00001 -0.00004
Si11 0.00015 0.00008 0.00015
Si12 -0.00044 0.00039 -0.00021
Si13 -0.00040 0.08540 -0.03334
Si14 0.00001 -0.00006 0.00003
Si15 -0.00027 0.00003 -0.00024
Si16 0.00025 -0.01044 0.00056
Si17 0.00014 -0.00339 0.00705
Si18 0.00004 0.00042 -0.00087
Si19 0.00004 -0.00040 -0.00016
Si20 0.00010 -0.01919 0.00933
Si21 -0.00005 0.00195 0.00070
Si22 0.00004 -0.00037 -0.00018
Si23 0.00002 -0.00015 0.00032
Si24 -0.00006 0.00012 0.00078
Ni1 -0.00014 0.00012 0.00008
Ni2 0.00030 0.00003 0.00006
Ni3 -0.00020 0.00000 0.00001
Ni4 0.00013 -0.00004 -0.00048
Ni5 -0.00010 -0.00005 0.00005
Ni6 0.00003 0.00006 0.00015
Ni7 0.00017 -0.00005 -0.00032
Ni8 -0.00038 0.00022 -0.00030
Ni9 0.00003 0.00011 -0.00005
Ni10 -0.00042 -0.00009 -0.00004
Ni11 0.00035 -0.00006 -0.00006
Ni12 0.00016 -0.00008 -0.00005
Ni13 -0.00020 -0.00190 -0.00122
Ni14 0.00015 -0.00030 -0.00008
Ni15 0.00005 -0.02914 0.01705
Ni16 0.00019 -0.02548 -0.00836
Ni17 -0.00007 -0.00029 0.00120
Ni18 0.00024 0.00230 0.00701
Ni19 0.00007 0.00047 -0.00021
Ni20 -0.00009 0.00024 0.00052
Ni21 -0.00023 0.00007 -0.00014
Ni22 -0.00010 0.00041 -0.00022
Ni23 -0.00008 -0.00044 0.00063
Ni24 0.00003 0.00008 -0.00029
In1 0.00007 0.00034 0.00002
In2 -0.00014 -0.00037 0.00008
In3 0.00013 -0.00038 -0.00030
In4 0.00001 0.00007 -0.00005
In5 0.00079 -0.00012 0.00036
In6 -0.00002 -0.00021 -0.00011
In7 -0.00005 -0.00013 0.00031
In8 -0.00043 -0.00004 0.00039
In9 0.00009 -0.00096 0.00043
In10 -0.00013 0.00096 0.00021
In11 0.00022 -0.00015 0.00029
In12 0.00006 0.00007 -0.00014
In13 0.00009 0.00037 -0.00090
In14 -0.00008 0.00013 -0.00025
In15 -0.00015 0.00059 0.00108
In16 -0.00007 -0.00038 -0.00004

Si13 moved by -0.00049 -0.00091 0.01496; energy -245367.655359
Si1 0.00007 -0.00003 0.00022
Si2 0.00002 -0.00011 0.00007
Si3 -0.00013 0.00001 0.00005
Si4 0.00021 0.00012 -0.00006
Si5 -0.00009 0.00010 -0.00037
Si6 0.00015 -0.00015 -0.00009
Si7 -0.00010 0.00008 0.00003
Si8 -0.00012 0.00007 0.00028
Si9 0.00015 -0.00038 -0.00024
Si10 -0.00001 -0.00007 0.00001
Si11 0.00016 -0.00005 0.00027
Si12 -0.00045 0.00035 -0.00023
Si13 0.00848 0.03563 -0.09374
Si14 0.00000 -0.00022 0.00051
Si15 -0.00019 0.00006 0.00041
Si16 -0.00009 -0.00366 -0.00690
Si17 0.00022 -0.00902 0.02330
Si18 -0.00001 0.00030 -0.00073
Si19 -0.00001 -0.00041 -0.00014
Si20 -0.00086 -0.01034 0.00747
Si21 0.00004 0.00041 0.01115
Si22 0.00008 -0.00021 -0.00012
Si23 -0.00001 -0.00022 0.00046
Si24 -0.00004 0.00062 0.00185
Ni1 -0.00014 0.00012 0.00013
Ni2 0.00031 0.00001 -0.00004
Ni3 -0.00019 0.00000 0.00005
Ni4 0.00012 -0.00002 -0.00042
Ni5 -0.00012 -0.00005 0.00003
Ni6 0.00003 0.00005 0.00007
Ni7 0.00017 0.00010 -0.00011
Ni8 -0.00037 0.00021 -0.00031
Ni9 0.00003 0.00012 -0.00013
Ni10 -0.00041 -0.00015 -0.00011
Ni11 0.00037 -0.00005 0.00004
Ni12 0.00015 0.00000 -0.00007
Ni13 -0.00128 -0.00423 0.02357
Ni14 0.00018 -0.00031 -0.00068
Ni15 -0.00419 -0.01638 0.01454
Ni16 -0.00201 0.00661 0.01297
Ni17 -0.00017 -0.00021 -0.00074
Ni18 0.00016 -0.00028 -0.00126
Ni19 -0.00001 0.00036 -0.00039
Ni20 -0.00014 0.00153 0.00347
Ni21 -0.00023 0.00019 -0.00039
Ni22 -0.00007 0.00040 -0.00047
Ni23 -0.00012 0.00020 0.00064
Ni24 0.00001 0.00013 -0.00022
In1 0.00007 0.00037 0.00003
In2 -0.00015 -0.00041 0.00009
In3 0.00014 -0.00040 -0.00038
In4 -0.00002 0.00007 -0.00006
In5 0.00079 -0.00009 0.00036
In6 -0.00002 -0.00003 -0.00021
In7 -0.00006 -0.00029 0.00010
In8 -0.00042 -0.00005 0.00033
In9 0.00009 -0.00096 0.00153
In10 -0.00006 0.00009 0.00295
In11 0.00023 -0.00016 0.00037
In12 0.00005 0.00027 -0.00038
In13 0.00013 0.00013 0.00082
In14 -0.00008 0.00018 -0.00017
In15 -0.00013 0.00057 0.00114
In16 -0.00009 -0.00057 -0.00011

Si13 moved by 0.00049 0.00091 -0.01496; energy -245367.655574
Si1 0.00005 0.00001 0.00019
Si2 0.00004 -0.00009 0.00008
Si3 -0.00013 0.00005 -0.00005
Si4 0.00023 0.00009 -0.00011
Si5 -0.00010 0.00010 -0.00042
Si6 0.00013 -0.00027 -0.00003
Si7 -0.00010 0.00010 -0.00014
Si8 -0.00013 0.00005 0.00044
Si9 0.00013 -0.00035 -0.00017
Si10 -0.00003 -0.00011 -0.00012
Si11 0.00017 0.00013 0.00022
Si12 -0.00045 0.00037 -0.00029
Si13 -0.00831 -0.03482 0.09656
Si14 -0.00002 -0.00004 -0.00067
Si15 -0.00026 0.00009 -0.00053
Si16 0.00049 0.00361 0.00733
Si17 -0.00028 0.00969 -0.02400
Si18 0.00001 -0.00039 0.00021
Si19 0.00006 -0.00022 -0.00019
Si20 0.00080 0.00933 -0.00710
Si21 -0.00019 0.00001 -0.01080
Si22 0.00017 -0.00027 -0.00021
Si23 0.00005 -0.00024 0.00035
Si24 -0.00005 -0.00058 -0.00193
Ni1 -0.00014 0.00005 0.00002
Ni2 0.00030 0.00001 -0.00006
Ni3 -0.00017 0.00001 -0.00005
Ni4 0.00011 -0.00004 -0.00043
Ni5 -0.00009 0.00003 0.00006
Ni6 0.00003 0.00012 0.00026
Ni7 0.00016 -0.00010 -0.00037
Ni8 -0.00037 0.00022 -0.00027
Ni9 0.00004 0.00000 -0.00001
Ni10 -0.00043 0.00003 0.00006
Ni11 0.00036 -0.00003 0.00000
Ni12 0.00013 0.00001 0.00002
Ni13 0.00104 0.00429 -0.02489
Ni14 0.00017 -0.00019 0.00172
Ni15 0.00372 0.01592 -0.01479
Ni16 0.00277 -0.00654 -0.01332
Ni17 -0.00010 -0.00006 0.00053
Ni18 0.00022 -0.00012 0.00042
Ni19 -0.00006 0.00055 -0.00025
Ni20 -0.00010 -0.00110 -0.00262
Ni21 -0.00034 0.00000 0.00046
Ni22 -0.00003 0.00017 -0.00026
Ni23 -0.00007 -0.00034 -0.00055
Ni24 0.00017 -0.00011 -0.00010
In1 0.00009 0.00028 0.00006
In2 -0.00015 -0.00031 0.00003
In3 0.00020 -0.00042 -0.00020
In4 0.00005 0.00004 -0.00009
In5 0.00082 -0.00017 0.00030
In6 -0.00002 -0.00024 -0.00030
In7 -0.00006 0.00004 0.00016
In8 -0.00044 -0.00006 0.00042
In9 0.00002 0.00175 -0.00181
In10 -0.00011 -0.00087 -0.00309
In11 0.00021 -0.00006 0.00017
In12 0.00009 0.00002 -0.00020
In13 0.00009 0.00020 -0.00076
In14 -0.00012 0.00003 -0.00032
In15 -0.00020 0.00062 0.00107
In16 -0.00007 0.00011 0.00035

Si14 moved by 0.01500 0.00000 -0.00028; energy -245367.654800
Si1 0.00005 0.00001 0.00022
Si2 0.00004 -0.00011 0.00011
Si3 -0.00012 0.00006 0.00000
Si4 0.00021 0.00011 -0.00003
Si5 -0.00009 0.00009 -0.00047
Si6 0.00013 -0.00022 0.00000
Si7 -0.00008 0.00010 -0.00008
Si8 -0.00015 0.00007 0.00039
Si9 0.00015 -0.00035 -0.00023
Si10 -0.00002 -0.00008 -0.00005
Si11 0.00014 0.00004 0.00024
Si12 -0.00046 0.00024 -0.00004
Si13 -0.00005 0.00024 -0.00004
Si14 -0.19105 0.00016 0.01086
Si15 0.00438 0.00007 -0.00030
Si16 0.00019 -0.00010 0.00011
Si17 0.00038 0.00013 0.00008
Si18 0.00381 0.00022 0.00007
Si19 0.01551 -0.00012 -0.00072
Si20 -0.00010 -0.00019 0.00005
Si21 -0.00004 0.00014 0.00002
Si22 0.00155 -0.00055 -0.00194
Si23 -0.00003 -0.00019 0.00051
Si24 -0.00007 0.00002 0.00002
Ni1 -0.00014 0.00008 0.00001
Ni2 0.00029 0.00003 -0.00006
Ni3 -0.00017 -0.00009 0.00005
Ni4 0.00013 0.00004 -0.00044
Ni5 -0.00012 -0.00001 0.00000
Ni6 0.00004 0.00013 0.00014
Ni7 0.00015 0.00000 -0.00022
Ni8 -0.00037 0.00025 -0.00040
Ni9 0.00003 0.00006 -0.00004
Ni10 -0.00042 -0.00009 -0.00005
Ni11 0.00038 0.00005 -0.00007
Ni12 0.00015 0.00001 -0.00003
Ni13 -0.00013 -0.00005 -0.00016
Ni14 0.04109 -0.00008 -0.00207
Ni15 -0.00001 -0.00009 0.00002
Ni16 0.00055 0.00003 -0.00016
Ni17 0.00183 -0.00001 0.00038
Ni18 0.00023 -0.00001 0.00005
Ni19 0.00078 0.00077 0.00137
Ni20 -0.00007 0.00021 0.00044
Ni21 0.07537 0.00264 -0.00538
Ni22 0.04377 -0.00326 -0.00449
Ni23 -0.00009 -0.00006 0.00004
Ni24 0.00093 -0.00013 0.00200
In1 0.00009 0.00031 0.00006
In2 -0.00015 -0.00035 0.00002
In3 0.00016 -0.00027 -0.00070
In4 0.00001 -0.00017 0.00014
In5 0.00077 -0.00010 0.00015
In6 -0.00002 -0.00014 -0.00027
In7 -0.00004 -0.00013 0.00012
In8 -0.00042 0.00002 0.00020
In9 0.00095 0.00040 -0.00008
In10 0.00013 -0.00034 -0.00009
In11 0.00021 -0.00012 0.00037
In12 0.00008 0.00014 -0.00030
In13 0.00010 0.00018 0.00008
In14 -0.00012 0.00002 -0.00030
In15 -0.00015 0.00057 0.00076
In16 -0.00008 -0.00024 0.00014

Si14 moved by -0.01500 0.00000 0.00028; energy -245367.654730
Si1 0.00007 -0.00003 0.00020
Si2 0.00002 -0.00009 0.00004
Si3 -0.00014 0.00001 0.00000
Si4 0.00022 0.00010 -0.00014
Si5 -0.00010 0.00011 -0.00032
Si6 0.00015 -0.00019 -0.00012
Si7 -0.00012 0.00008 -0.00003
Si8 -0.00011 0.00005 0.00033
Si9 0.00013 -0.00038 -0.00019
Si10 -0.00001 -0.00010 -0.00006
Si11 0.00019 0.00004 0.00025
Si12 -0.00044 0.00048 -0.00049
Si13 0.00001 0.00027 -0.00003
Si14 0.19087 -0.00088 -0.00993
Si15 -0.00483 0.00012 0.00024
Si16 0.00021 -0.00005 0.00007
Si17 -0.00043 -0.00001 0.00022
Si18 -0.00381 -0.00035 -0.00059
Si19 -0.01546 -0.00048 0.00027
Si20 0.00006 -0.00024 0.00016
Si21 -0.00011 0.00018 0.00017
Si22 -0.00133 0.00004 0.00160
Si23 0.00010 -0.00027 0.00031
Si24 -0.00002 -0.00004 -0.00007
Ni1 -0.00014 0.00009 0.00013
Ni2 0.00031 -0.00001 -0.00004
Ni3 -0.00019 0.00010 -0.00005
Ni4 0.00010 -0.00011 -0.00042
Ni5 -0.00009 0.00000 0.00009
Ni6 0.00003 0.00004 0.00019
Ni7 0.00019 0.00001 -0.00025
Ni8 -0.00037 0.00018 -0.00017
Ni9 0.00003 0.00006 -0.00010
Ni10 -0.00042 -0.00004 -0.00002
Ni11 0.00035 -0.00014 0.00012
Ni12 0.00013 -0.00001 -0.00003
Ni13 -0.00037 -0.00009 0.00019
Ni14 -0.04058 -0.00070 0.00617
Ni15 -0.00016 0.00002 -0.00006
Ni16 0.00036 -0.00004 -0.00012
Ni17 -0.00210 -0.00025 -0.00047
Ni18 0.00017 0.00000 -0.00012
Ni19 -0.00085 0.00015 -0.00203
Ni20 -0.00017 0.00018 0.00025
Ni21 -0.07599 0.00077 0.00268
Ni22 -0.04384 0.00137 0.00232
Ni23 -0.00010 -0.00005 -0.00001
Ni24 -0.00072 0.00014 -0.00231
In1 0.00007 0.00034 0.00003
In2 -0.00016 -0.00037 0.00010
In3 0.00020 -0.00055 0.00014
In4 0.00001 0.00028 -0.00030
In5 0.00084 -0.00016 0.00051
In6 -0.00001 -0.00011 -0.00024
In7 -0.00008 -0.00013 0.00014
In8 -0.00045 -0.00013 0.00055
In9 -0.00084 0.00039 -0.00011
In10 -0.00029 -0.00043 0.00003
In11 0.00023 -0.00008 0.00017
In12 0.00006 0.00015 -0.00025
In13 0.00012 0.00018 0.00004
In14 -0.00009 0.00019 -0.00018
In15 -0.00019 0.00061 0.00145
In16 -0.00008 -0.00022 0.00009

Si14 moved by -0.00002 0.01500 -0.00033; energy -245367.655541
Si1 0.00006 0.00002 0.00017
Si2 0.00003 -0.00011 0.00002
Si3 -0.00015 0.00003 -0.00001
Si4 0.00022 0.00013 -0.00005
Si5 -0.00009 0.00007 -0.00028
Si6 0.00015 -0.00024 -0.00005
Si7 -0.00011 0.00012 -0.00006
Si8 -0.00013 0.00008 0.00042
Si9 0.00017 -0.00034 -0.00011
Si10 0.00000 -0.00012 -0.00005
Si11 0.00016 0.00002 0.00023
Si12 -0.00057 0.00038 -0.00008
Si13 -0.00007 0.00018 -0.00015
Si14 0.00111 -0.08105 0.03268
Si15 -0.00024 0.01217 -0.00048
Si16 0.00025 0.00006 0.00016
Si17 -0.00011 -0.00040 0.00087
Si18 -0.00063 0.00469 -0.00892
Si19 -0.00011 0.01998 -0.00736
Si20 -0.00005 -0.00017 0.00012
Si21 -0.00006 0.00013 0.00011
Si22 -0.00021 -0.00298 0.00048
Si23 -0.00008 -0.00095 0.00079
Si24 -0.00004 0.00006 0.00003
Ni1 -0.00013 0.00011 0.00012
Ni2 0.00032 0.00002 -0.00003
Ni3 -0.00017 -0.00002 0.00008
Ni4 0.00009 -0.00011 -0.00063
Ni5 -0.00011 -0.00002 0.00002
Ni6 0.00003 0.00006 0.00004
Ni7 0.00016 0.00002 -0.00023
Ni8 -0.00035 0.00029 -0.00040
Ni9 0.00004 0.00005 -0.00006
Ni10 -0.00042 -0.00004 -0.00003
Ni11 0.00042 -0.00007 -0.00030
Ni12 0.00013 -0.00001 -0.00004
Ni13 -0.00017 -0.00018 0.00053
Ni14 0.00096 0.00064 0.00017
Ni15 -0.00008 -0.00002 0.00014
Ni16 0.00043 -0.00012 -0.00020
Ni17 0.00018 -0.00148 -0.00533
Ni18 0.00024 0.00013 -0.00116
Ni19 -0.00002 0.00034 0.00094
Ni20 -0.00013 0.00014 0.00029
Ni21 0.00008 0.02620 -0.01739
Ni22 -0.00142 0.02316 0.00528
Ni23 -0.00011 -0.00009 -0.00001
Ni24 -0.00031 -0.00061 -0.00110
In1 0.00008 0.00034 0.00002
In2 -0.00015 -0.00035 0.00006
In3 0.00017 -0.00031 -0.00051
In4 -0.00001 0.00006 0.00008
In5 0.00090 -0.00005 0.00039
In6 -0.00001 -0.00012 -0.00022
In7 -0.00007 -0.00011 0.00016
In8 -0.00045 -0.00003 0.00037
In9 0.00015 -0.00107 -0.00036
In10 0.00000 0.00105 -0.00058
In11 0.00033 -0.00016 0.00039
In12 0.00009 0.00016 -0.00027
In13 0.00010 0.00012 0.00005
In14 -0.00023 0.00002 -0.00030
In15 0.00003 0.00048 0.00148
In16 -0.00008 -0.00020 0.00006

Si14 moved by 0.00002 -0.01500 0.00033; energy -245367.655628
Si1 0.00006 -0.00003 0.00024
Si2 0.00004 -0.00008 0.00013
Si3 -0.00012 0.00003 0.00001
Si4 0.00022 0.00008 -0.00012
Si5 -0.00010 0.00013 -0.00051
Si6 0.00012 -0.00018 -0.00007
Si7 -0.00009 0.00007 -0.00004
Si8 -0.00012 0.00004 0.00030
Si9 0.00012 -0.00040 -0.00031
Si10 -0.00003 -0.00005 -0.00005
Si11 0.00017 0.00005 0.00027
Si12 -0.00033 0.00034 -0.00044
Si13 0.00002 0.00033 0.00008
Si14 -0.00121 0.08067 -0.03097
Si15 -0.00023 -0.01201 0.00052
Si16 0.00015 -0.00021 0.00002
Si17 0.00006 0.00054 -0.00060
Si18 0.00064 -0.00468 0.00856
Si19 0.00014 -0.02029 0.00597
Si20 0.00000 -0.00026 0.00009
Si21 -0.00009 0.00019 0.00009
Si22 0.00039 0.00248 -0.00074
Si23 0.00014 0.00052 0.00006
Si24 -0.00006 -0.00008 -0.00008
Ni1 -0.00015 0.00006 0.00002
Ni2 0.00028 0.00000 -0.00007
Ni3 -0.00020 0.00003 -0.00009
Ni4 0.00014 0.00005 -0.00023
Ni5 -0.00010 0.00001 0.00007
Ni6 0.00004 0.00012 0.00030
Ni7 0.00018 -0.00002 -0.00025
Ni8 -0.00039 0.00013 -0.00018
Ni9 0.00003 0.00007 -0.00008
Ni10 -0.00042 -0.00009 -0.00003
Ni11 0.00031 -0.00002 0.00034
Ni12 0.00015 0.00001 -0.00002
Ni13 -0.00033 0.00004 -0.00048
Ni14 -0.00053 -0.00117 0.00074
Ni15 -0.00008 -0.00004 -0.00019
Ni16 0.00047 0.00011 -0.00007
Ni17 -0.00045 0.00136 0.00531
Ni18 0.00016 -0.00014 0.00108
Ni19 -0.00004 0.00057 -0.00160
Ni20 -0.00011 0.00024 0.00039
Ni21 -0.00065 -0.02572 0.01682
Ni22 0.00136 -0.02323 -0.00661
Ni23 -0.00008 -0.00002 0.00003
Ni24 0.00051 0.00062 0.00079
In1 0.00008 0.00031 0.00006
In2 -0.00015 -0.00037 0.00006
In3 0.00017 -0.00052 -0.00006
In4 0.00003 0.00005 -0.00023
In5 0.00071 -0.00020 0.00027
In6 -0.00002 -0.00014 -0.00029
In7 -0.00006 -0.00015 0.00011
In8 -0.00041 -0.00008 0.00037
In9 -0.00004 0.00183 0.00009
In10 -0.00016 -0.00184 0.00053
In11 0.00010 -0.00006 0.00015
In12 0.00005 0.00013 -0.00028
In13 0.00011 0.00024 0.00007
In14 0.00004 0.00019 -0.00019
In15 -0.00036 0.00072 0.00077
In16 -0.00008 -0.00027 0.00017

Si14 moved by -0.00049 -0.00091 0.01496; energy -245367.655402
Si1 0.00006 -0.00003 0.00023
Si2 0.00004 -0.00013 0.00005
Si3 -0.00014 0.00002 -0.00002
Si4 0.00020 0.00013 -0.00013
Si5 -0.00009 0.00013 -0.00030
Si6 0.00014 -0.00018 -0.00013
Si7 -0.00009 0.00011 -0.00004
Si8 -0.00012 -0.00001 0.00027
Si9 0.00015 -0.00038 -0.00008
Si10 -0.00002 -0.00007 -0.00011
Si11 0.00017 0.00006 0.00028
Si12 -0.00043 0.00048 -0.00062
Si13 -0.00001 0.00016 0.00056
Si14 0.01441 0.03402 -0.10740
Si15 -0.00057 -0.00426 -0.01041
Si16 0.00020 -0.00028 0.00076
Si17 -0.00005 0.00079 -0.00060
Si18 0.00005 -0.01051 0.02580
Si19 0.00078 -0.00689 0.00631
Si20 -0.00005 -0.00028 0.00009
Si21 -0.00005 0.00022 0.00027
Si22 -0.00276 0.00130 0.01445
Si23 0.00010 -0.00015 0.00216
Si24 -0.00006 0.00002 -0.00006
Ni1 -0.00014 0.00004 0.00005
Ni2 0.00030 -0.00003 -0.00016
Ni3 -0.00018 0.00014 -0.00009
Ni4 0.00012 -0.00011 -0.00030
Ni5 -0.00011 0.00003 0.00018
Ni6 0.00005 0.00005 0.00022
Ni7 0.00016 -0.00005 -0.00023
Ni8 -0.00038 0.00017 -0.00005
Ni9 0.00004 0.00007 -0.00012
Ni10 -0.00043 -0.00004 0.00000
Ni11 0.00039 -0.00004 -0.00016
Ni12 0.00014 -0.00002 -0.00001
Ni13 -0.00020 -0.00012 -0.00116
Ni14 -0.00393 -0.00561 0.02830
Ni15 -0.00011 0.00019 -0.00049
Ni16 0.00044 0.00004 -0.00011
Ni17 0.00005 0.00262 0.00449
Ni18 0.00015 0.00014 -0.00071
Ni19 0.00111 0.00189 0.00060
Ni20 -0.00007 0.00010 0.00025
Ni21 -0.00612 -0.01884 0.01576
Ni22 -0.00498 0.00758 0.01067
Ni23 -0.00011 -0.00003 0.00005
Ni24 0.00133 -0.00109 0.00188
In1 0.00008 0.00035 0.00006
In2 -0.00015 -0.00039 0.00013
In3 0.00029 -0.00071 -0.00013
In4 0.00000 0.00033 0.00000
In5 0.00080 -0.00014 0.00026
In6 -0.00001 -0.00011 -0.00022
In7 -0.00006 -0.00016 0.00012
In8 -0.00043 -0.00019 0.00058
In9 0.00028 0.00059 0.00413
In10 0.00001 -0.00183 0.00189
In11 0.00016 -0.00033 0.00036
In12 0.00008 0.00013 -0.00023
In13 0.00009 0.00022 0.00005
In14 -0.00008 0.00045 0.00028
In15 -0.00041 0.00067 0.00244
In16 -0.00008 -0.00021 0.00007

Si14 moved by 0.00049 0.00091 -0.01496; energy -245367.655372
Si1 0.00006 0.00002 0.00017
Si2 0.00002 -0.00006 0.00010
Si3 -0.00013 0.00005 0.00002
Si4 0.00023 0.00009 -0.00004
Si5 -0.00010 0.00007 -0.00049
Si6 0.00013 -0.00024 0.00001
Si7 -0.00011 0.00008 -0.00007
Si8 -0.00014 0.00013 0.00046
Si9 0.00013 -0.00035 -0.00033
Si10 -0.00001 -0.00010 0.00000
Si11 0.00016 0.00002 0.00021
Si12 -0.00047 0.00025 0.00011
Si13 -0.00003 0.00035 -0.00062
Si14 -0.01471 -0.03457 0.10393
Si15 0.00012 0.00436 0.01001
Si16 0.00020 0.00013 -0.00057
Si17 0.00000 -0.00063 0.00087
Si18 -0.00002 0.00968 -0.02518
Si19 -0.00075 0.00669 -0.00696
Si20 0.00000 -0.00014 0.00012
Si21 -0.00010 0.00010 -0.00007
Si22 0.00313 -0.00188 -0.01524
Si23 -0.00002 -0.00027 -0.00129
Si24 -0.00004 -0.00004 0.00000
Ni1 -0.00014 0.00013 0.00010
Ni2 0.00031 0.00005 0.00007
Ni3 -0.00019 -0.00013 0.00009
Ni4 0.00011 0.00005 -0.00057
Ni5 -0.00010 -0.00004 -0.00010
Ni6 0.00002 0.00013 0.00012
Ni7 0.00017 0.00006 -0.00025
Ni8 -0.00036 0.00026 -0.00055
Ni9 0.00003 0.00005 -0.00002
Ni10 -0.00041 -0.00009 -0.00007
Ni11 0.00034 -0.00005 0.00021
Ni12 0.00015 0.00002 -0.00005
Ni13 -0.00029 -0.00001 0.00119
Ni14 0.00393 0.00492 -0.02593
Ni15 -0.00006 -0.00025 0.00044
Ni16 0.00046 -0.00005 -0.00016
Ni17 -0.00031 -0.00228 -0.00358
Ni18 0.00024 -0.00014 0.00065
Ni19 -0.00118 -0.00099 -0.00121
Ni20 -0.00018 0.00028 0.00043
Ni21 0.00583 0.01960 -0.01549
Ni22 0.00503 -0.00726 -0.01116
Ni23 -0.00009 -0.00008 -0.00003
Ni24 -0.00114 0.00107 -0.00216
In1 0.00008 0.00030 0.00002
In2 -0.00016 -0.00032 -0.00001
In3 0.00005 -0.00009 -0.00045
In4 0.00003 -0.00022 -0.00014
In5 0.00081 -0.00010 0.00039
In6 -0.00002 -0.00014 -0.00029
In7 -0.00006 -0.00010 0.00014
In8 -0.00044 0.00008 0.00017
In9 -0.00018 0.00019 -0.00415
In10 -0.00016 0.00103 -0.00187
In11 0.00028 0.00013 0.00017
In12 0.00007 0.00016 -0.00031
In13 0.00012 0.00014 0.00006
In14 -0.00012 -0.00027 -0.00078
In15 0.00007 0.00051 -0.00024
In16 -0.00008 -0.00025 0.00017

Si15 moved by 0.01500 0.00000 -0.00028; energy -245367.655362
Si1 0.00004 -0.00005 0.00020
Si2 0.00003 -0.00008 0.00005
Si3 -0.00014 0.00001 0.00001
Si4 0.00025 0.00013 -0.00008
Si5 -0.00011 0.00011 -0.00034
Si6 0.00014 -0.00019 -0.00011
Si7 -0.00011 0.00008 -0.00003
Si8 -0.00012 0.00009 0.00030
Si9 0.00012 -0.00037 -0.00016
Si10 -0.00001 -0.00009 -0.00006
Si11 0.00018 0.00003 0.00026
Si12 -0.00041 0.00041 -0.00041
Si13 -0.00007 0.00029 0.00000
Si14 0.00462 -0.00016 -0.00004
Si15 -0.10891 -0.00003 -0.00284
Si16 0.00014 -0.00009 0.00006
Si17 -0.00037 0.00004 0.00025
Si18 0.03600 0.00145 0.00018
Si19 0.00367 -0.00053 0.00017
Si20 0.00004 -0.00025 0.00017
Si21 -0.00010 0.00017 0.00011
Si22 0.00031 -0.00017 -0.00053
Si23 0.00000 -0.00031 0.00038
Si24 -0.00001 -0.00001 -0.00007
Ni1 -0.00015 0.00010 0.00007
Ni2 0.00032 -0.00001 -0.00005
Ni3 -0.00018 0.00005 0.00000
Ni4 0.00009 -0.00008 -0.00042
Ni5 -0.00010 -0.00001 0.00008
Ni6 0.00004 0.00006 0.00018
Ni7 0.00017 0.00002 -0.00024
Ni8 -0.00034 0.00021 -0.00014
Ni9 0.00004 0.00006 -0.00009
Ni10 -0.00043 -0.00006 -0.00003
Ni11 0.00034 -0.00008 -0.00003
Ni12 0.00015 -0.00001 -0.00003
Ni13 -0.00026 -0.00009 -0.00007
Ni14 -0.00574 -0.00042 0.00068
Ni15 -0.00020 -0.00004 -0.00005
Ni16 0.00043 0.00000 -0.00015
Ni17 0.05930 -0.00146 0.00082
Ni18 0.00084 0.00001 -0.00006
Ni19 -0.00033 0.00034 -0.00030
Ni20 -0.00013 0.00019 0.00029
Ni21 0.00156 -0.00046 0.00066
Ni22 0.00667 0.00121 0.00001
Ni23 -0.00008 -0.00005 0.00000
Ni24 -0.00026 0.00008 -0.00017
In1 0.00008 0.00035 0.00004
In2 -0.00016 -0.00039 0.00009
In3 0.00018 -0.00044 -0.00012
In4 -0.00001 0.00022 -0.00019
In5 0.00084 -0.00015 0.00039
In6 -0.00002 -0.00011 -0.00025
In7 -0.00006 -0.00015 0.00012
In8 -0.00044 -0.00010 0.00051
In9 0.00207 0.00037 -0.00014
In10 0.00063 -0.00039 0.00003
In11 0.00023 -0.00020 0.00019
In12 0.00006 0.00015 -0.00025
In13 0.00010 0.00017 0.00004
In14 -0.00014 0.00016 -0.00012
In15 -0.00019 0.00066 0.00110
In16 -0.00008 -0.00023 0.00011

Si15 moved by -0.01500 0.00000 0.00028; energy -245367.655405
Si1 0.00008 0.00004 0.00021
Si2 0.00003 -0.00011 0.00010
Si3 -0.00013 0.00006 -0.00001
Si4 0.00019 0.00009 -0.00009
Si5 -0.00008 0.00009 -0.00045
Si6 0.00013 -0.00023 -0.00002
Si7 -0.00009 0.00010 -0.00007
Si8 -0.00014 0.00003 0.00042
Si9 0.00017 -0.00036 -0.00025
Si10 -0.00002 -0.00009 -0.00005
Si11 0.00015 0.00005 0.00024
Si12 -0.00049 0.00031 -0.00011
Si13 0.00002 0.00022 -0.00006
Si14 -0.00461 -0.00018 -0.00002
Si15 0.10826 0.00094 -0.00197
Si16 0.00026 -0.00006 0.00014
Si17 0.00032 0.00009 0.00004
Si18 -0.03594 0.00020 0.00047
Si19 -0.00361 -0.00009 -0.00051
Si20 -0.00009 -0.00017 0.00005
Si21 -0.00005 0.00014 0.00009
Si22 -0.00005 -0.00032 0.00028
Si23 0.00004 -0.00015 0.00041
Si24 -0.00008 -0.00001 0.00002
Ni1 -0.00013 0.00007 0.00007
Ni2 0.00029 0.00003 -0.00005
Ni3 -0.00018 -0.00004 0.00000
Ni4 0.00014 0.00002 -0.00044
Ni5 -0.00011 -0.00001 0.00001
Ni6 0.00003 0.00011 0.00016
Ni7 0.00016 -0.00001 -0.00024
Ni8 -0.00040 0.00022 -0.00044
Ni9 0.00002 0.00006 -0.00005
Ni10 -0.00041 -0.00007 -0.00003
Ni11 0.00039 -0.00001 0.00007
Ni12 0.00014 0.00001 -0.00003
Ni13 -0.00024 -0.00005 0.00010
Ni14 0.00611 -0.00032 0.00046
Ni15 0.00004 -0.00002 -0.00001
Ni16 0.00047 -0.00001 -0.00013
Ni17 -0.05949 -0.00093 0.00176
Ni18 -0.00045 -0.00003 -0.00004
Ni19 0.00027 0.00057 -0.00034
Ni20 -0.00011 0.00019 0.00039
Ni21 -0.00214 0.00070 -0.00027
Ni22 -0.00680 -0.00068 -0.00054
Ni23 -0.00011 -0.00006 0.00003
Ni24 0.00046 -0.00005 -0.00013
In1 0.00008 0.00030 0.00005
In2 -0.00015 -0.00033 0.00003
In3 0.00015 -0.00038 -0.00045
In4 0.00003 -0.00011 0.00004
In5 0.00077 -0.00010 0.00026
In6 -0.00001 -0.00014 -0.00027
In7 -0.00006 -0.00011 0.00014
In8 -0.00043 0.00000 0.00024
In9 -0.00196 0.00033 -0.00016
In10 -0.00079 -0.00037 -0.00004
In11 0.00021 -0.00002 0.00035
In12 0.00008 0.00014 -0.00029
In13 0.00011 0.00019 0.00008
In14 -0.00005 0.00005 -0.00037
In15 -0.00014 0.00053 0.00111
In16 -0.00008 -0.00024 0.00013

Si15 moved by -0.00002 0.01500 -0.00033; energy -245367.654923
Si1 0.00006 0.00000 0.00023
Si2 0.00003 -0.00010 0.00008
Si3 -0.00013 0.00005 0.00003
Si4 0.00022 0.00007 -0.00011
Si5 -0.00010 0.00015 -0.00037
Si6 0.00012 -0.00018 -0.00005
Si7 -0.00009 0.00008 -0.00004
Si8 -0.00012 0.00003 0.00035
Si9 0.00013 -0.00035 -0.00026
Si10 -0.00002 -0.00008 -0.00003
Si11 0.00016 0.00005 0.00026
Si12 -0.00040 0.00038 -0.00031
Si13 0.00000 0.00029 -0.00005
Si14 -0.00010 0.01186 -0.00351
Si15 -0.00043 -0.17045 0.00358
Si16 0.00017 -0.00020 -0.00008
Si17 0.00001 0.00013 -0.00103
Si18 0.00152 0.02221 0.01789
Si19 0.00020 -0.00187 -0.00008
Si20 -0.00001 -0.00026 0.00005
Si21 -0.00008 0.00017 0.00010
Si22 0.00006 0.00280 0.00031
Si23 0.00004 -0.00032 0.00034
Si24 -0.00005 -0.00006 -0.00011
Ni1 -0.00015 0.00006 0.00001
Ni2 0.00029 0.00002 -0.00005
Ni3 -0.00019 0.00002 -0.00001
Ni4 0.00012 -0.00002 -0.00039
Ni5 -0.00010 -0.00001 0.00000
Ni6 0.00003 0.00007 0.00016
Ni7 0.00017 0.00002 -0.00022
Ni8 -0.00037 0.00020 -0.00025
Ni9 0.00003 0.00008 -0.00006
Ni10 -0.00042 -0.00010 -0.00005
Ni11 0.00036 -0.00002 0.00010
Ni12 0.00014 0.00000 -0.00006
Ni13 -0.00027 0.00013 -0.00037
Ni14 0.00019 0.08082 -0.00162
Ni15 -0.00009 -0.00007 -0.00014
Ni16 0.00047 0.00014 0.00006
Ni17 -0.00099 0.02131 -0.02090
Ni18 0.00015 0.00026 0.00052
Ni19 -0.00062 0.00088 -0.00006
Ni20 -0.00014 0.00024 0.00022
Ni21 -0.00212 0.01265 0.02083
Ni22 0.00133 0.01301 -0.01403
Ni23 -0.00008 -0.00001 0.00010
Ni24 0.00095 0.00037 -0.00048
In1 0.00008 0.00032 0.00003
In2 -0.00015 -0.00036 0.00009
In3 0.00016 -0.00052 -0.00024
In4 0.00001 0.00001 -0.00013
In5 0.00078 -0.00017 0.00033
In6 -0.00002 -0.00011 -0.00026
In7 -0.00006 -0.00014 0.00011
In8 -0.00041 -0.00007 0.00038
In9 -0.00019 0.00645 -0.00138
In10 -0.00009 -0.00057 -0.00033
In11 0.00021 -0.00003 0.00025
In12 0.00007 0.00012 -0.00030
In13 0.00011 0.00016 0.00006
In14 -0.00009 0.00009 -0.00032
In15 -0.00023 0.00057 0.00111
In16 -0.00009 -0.00022 0.00013

Si15 moved by 0.00002 -0.01500 0.00033; energy -245367.654929
Si1 0.00006 -0.00002 0.00019
Si2 0.00003 -0.00010 0.00007
Si3 -0.00014 0.00002 -0.00003
Si4 0.00021 0.00014 -0.00006
Si5 -0.00009 0.00005 -0.00042
Si6 0.00015 -0.00024 -0.00007
Si7 -0.00011 0.00010 -0.00006
Si8 -0.00014 0.00009 0.00037
Si9 0.00015 -0.00038 -0.00016
Si10 -0.00001 -0.00009 -0.00008
Si11 0.00016 0.00003 0.00023
Si12 -0.00050 0.00034 -0.00022
Si13 -0.00005 0.00022 0.00000
Si14 0.00009 -0.01220 0.00322
Si15 -0.00003 0.16898 -0.00423
Si16 0.00023 0.00004 0.00027
Si17 -0.00006 0.00003 0.00130
Si18 -0.00148 -0.02211 -0.01793
Si19 -0.00016 0.00126 -0.00018
Si20 -0.00004 -0.00017 0.00016
Si21 -0.00007 0.00015 0.00010
Si22 0.00018 -0.00326 -0.00067
Si23 0.00001 -0.00016 0.00047
Si24 -0.00005 0.00004 0.00006
Ni1 -0.00013 0.00011 0.00013
Ni2 0.00031 -0.00001 -0.00005
Ni3 -0.00017 -0.00001 0.00001
Ni4 0.00011 -0.00004 -0.00047
Ni5 -0.00011 0.00000 0.00009
Ni6 0.00004 0.00010 0.00018
Ni7 0.00017 -0.00001 -0.00026
Ni8 -0.00037 0.00022 -0.00033
Ni9 0.00004 0.00004 -0.00008
Ni10 -0.00042 -0.00003 -0.00002
Ni11 0.00037 -0.00006 -0.00006
Ni12 0.00014 0.00000 0.00000
Ni13 -0.00022 -0.00027 0.00038
Ni14 0.00014 -0.07995 0.00356
Ni15 -0.00008 0.00000 0.00009
Ni16 0.00043 -0.00015 -0.00034
Ni17 0.00073 -0.02172 0.02139
Ni18 0.00024 -0.00026 -0.00058
Ni19 0.00054 0.00003 -0.00060
Ni20 -0.00010 0.00015 0.00046
Ni21 0.00151 -0.01250 -0.02151
Ni22 -0.00143 -0.01216 0.01255
Ni23 -0.00011 -0.00010 -0.00008
Ni24 -0.00075 -0.00035 0.00014
In1 0.00008 0.00033 0.00006
In2 -0.00015 -0.00036 0.00003
In3 0.00019 -0.00031 -0.00034
In4 0.00001 0.00011 -0.00003
In5 0.00083 -0.00009 0.00033
In6 -0.00001 -0.00015 -0.00025
In7 -0.00006 -0.00012 0.00015
In8 -0.00045 -0.00004 0.00037
In9 0.00031 -0.00564 0.00127
In10 -0.00007 -0.00022 0.00029
In11 0.00023 -0.00018 0.00029
In12 0.00007 0.00018 -0.00024
In13 0.00010 0.00020 0.00006
In14 -0.00010 0.00012 -0.00017
In15 -0.00011 0.00062 0.00109
In16 -0.00008 -0.00025 0.00011

Si15 moved by -0.00049 -0.00091 0.01496; energy -245367.655075
Si1 0.00005 -0.00003 0.00017
Si2 0.00003 -0.00010 0.00006
Si3 -0.00013 0.00002 -0.00002
Si4 0.00022 0.00012 -0.00011
Si5 -0.00009 0.00013 -0.00031
Si6 0.00013 -0.00018 -0.00007
Si7 -0.00010 0.00009 -0.00007
Si8 -0.00013 -0.00001 0.00024
Si9 0.00014 -0.00037 -0.00012
Si10 -0.00002 -0.00011 -0.00010
Si11 0.00018 -0.00001 0.00022
Si12 -0.00042 0.00051 -0.00037
Si13 0.00000 0.00044 0.00045
Si14 -0.00061 -0.00162 -0.01007
Si15 0.00047 0.01147 -0.14312
Si16 0.00019 -0.00005 0.00011
Si17 0.00004 -0.00035 0.00255
Si18 -0.00089 0.01158 0.01245
Si19 0.00078 -0.00039 0.01393
Si20 -0.00005 -0.00019 0.00021
Si21 -0.00006 0.00024 0.00003
Si22 0.00309 0.00086 0.00875
Si23 -0.00064 -0.00040 0.00206
Si24 -0.00005 -0.00007 -0.00004
Ni1 -0.00014 0.00009 0.00001
Ni2 0.00030 0.00001 -0.00015
Ni3 -0.00018 0.00005 0.00006
Ni4 0.00013 -0.00006 -0.00037
Ni5 -0.00010 -0.00001 0.00014
Ni6 0.00003 0.00008 0.00015
Ni7 0.00016 0.00002 -0.00017
Ni8 -0.00037 0.00020 -0.00024
Ni9 0.00003 0.00005 -0.00012
Ni10 -0.00041 -0.00003 0.00002
Ni11 0.00043 -0.00010 -0.00013
Ni12 0.00013 0.00002 0.00003
Ni13 -0.00023 0.00048 -0.00089
Ni14 0.00095 -0.00684 0.00923
Ni15 -0.00008 -0.00001 -0.00001
Ni16 0.00045 -0.00024 -0.00076
Ni17 -0.00241 -0.02025 0.03044
Ni18 0.00013 -0.00018 -0.00120
Ni19 0.00008 0.00055 -0.00124
Ni20 -0.00012 0.00025 0.00051
Ni21 -0.00162 0.01678 0.04049
Ni22 -0.00087 -0.01114 0.02118
Ni23 -0.00009 -0.00004 -0.00009
Ni24 0.00084 -0.00041 -0.00049
In1 0.00008 0.00033 0.00009
In2 -0.00015 -0.00036 0.00010
In3 -0.00002 -0.00060 -0.00039
In4 -0.00006 0.00010 -0.00009
In5 0.00079 -0.00020 0.00030
In6 0.00000 -0.00012 -0.00028
In7 -0.00007 -0.00014 0.00011
In8 -0.00038 -0.00011 0.00053
In9 0.00016 -0.00127 0.00886
In10 0.00005 0.00081 0.00570
In11 0.00023 -0.00016 0.00042
In12 0.00007 0.00011 -0.00024
In13 0.00010 0.00011 0.00006
In14 -0.00011 0.00029 -0.00019
In15 0.00021 0.00052 0.00169
In16 -0.00008 -0.00015 0.00013

Si15 moved by 0.00049 0.00091 -0.01496; energy -245367.655133
Si1 0.00007 0.00002 0.00024
Si2 0.00003 -0.00010 0.00009
Si3 -0.00013 0.00004 0.00002
Si4 0.00022 0.00010 -0.00006
Si5 -0.00009 0.00007 -0.00048
Si6 0.00014 -0.00024 -0.00005
Si7 -0.00010 0.00009 -0.00003
Si8 -0.00013 0.00012 0.00048
Si9 0.00014 -0.00036 -0.00030
Si10 -0.00001 -0.00007 -0.00001
Si11 0.00015 0.00009 0.00028
Si12 -0.00048 0.00022 -0.00014
Si13 -0.00004 0.00007 -0.00051
Si14 0.00060 0.00129 0.01002
Si15 -0.00033 -0.01041 0.14760
Si16 0.00021 -0.00010 0.00007
Si17 -0.00009 0.00049 -0.00224
Si18 0.00077 -0.01129 -0.01310
Si19 -0.00074 -0.00021 -0.01436
Si20 0.00000 -0.00023 0.00000
Si21 -0.00009 0.00008 0.00017
Si22 -0.00296 -0.00137 -0.00927
Si23 0.00069 -0.00005 -0.00121
Si24 -0.00004 0.00005 -0.00001
Ni1 -0.00014 0.00008 0.00013
Ni2 0.00030 0.00001 0.00006
Ni3 -0.00018 -0.00004 -0.00006
Ni4 0.00010 -0.00001 -0.00049
Ni5 -0.00011 0.00000 -0.00005
Ni6 0.00004 0.00010 0.00018
Ni7 0.00017 -0.00001 -0.00030
Ni8 -0.00037 0.00023 -0.00034
Ni9 0.00004 0.00006 -0.00002
Ni10 -0.00043 -0.00009 -0.00008
Ni11 0.00030 0.00001 0.00017
Ni12 0.00016 -0.00002 -0.00008
Ni13 -0.00027 -0.00060 0.00098
Ni14 -0.00061 0.00617 -0.00849
Ni15 -0.00009 -0.00005 -0.00002
Ni16 0.00046 0.00023 0.00049
Ni17 0.00186 0.01922 -0.03007
Ni18 0.00026 0.00017 0.00109
Ni19 -0.00014 0.00035 0.00056
Ni20 -0.00012 0.00013 0.00018
Ni21 0.00096 -0.01836 -0.04314
Ni22 0.00071 0.01324 -0.02403
Ni23 -0.00010 -0.00007 0.00012
Ni24 -0.00062 0.00044 0.00010
In1 0.00008 0.00032 0.00000
In2 -0.00015 -0.00036 0.00002
In3 0.00036 -0.00022 -0.00021
In4 0.00009 0.00002 -0.00006
In5 0.00082 -0.00005 0.00035
In6 -0.00003 -0.00013 -0.00023
In7 -0.00005 -0.00012 0.00015
In8 -0.00049 0.00000 0.00022
In9 -0.00004 0.00195 -0.00895
In10 -0.00021 -0.00156 -0.00557
In11 0.00021 -0.00006 0.00012
In12 0.00007 0.00018 -0.00031
In13 0.00011 0.00026 0.00006
In14 -0.00008 -0.00008 -0.00031
In15 -0.00054 0.00066 0.00054
In16 -0.00009 -0.00031 0.00011

Si16 moved by 0.01500 0.00000 -0.00028; energy -245367.655383
Si1 0.00007 -0.00001 0.00020
Si2 0.00003 -0.00011 0.00008
Si3 -0.00012 0.00004 0.00000
Si4 0.00021 0.00010 -0.00008
Si5 -0.00010 0.00010 -0.00040
Si6 0.00013 -0.00021 -0.00007
Si7 -0.00007 0.00010 -0.00005
Si8 -0.00012 0.00006 0.00037
Si9 0.00014 -0.00037 -0.00021
Si10 -0.00001 -0.00009 -0.00006
Si11 0.00017 0.00005 0.00025
Si12 -0.00045 0.00036 -0.00027
Si13 0.00471 0.00025 -0.00009
Si14 -0.00002 -0.00009 -0.00010
Si15 -0.00029 0.00005 -0.00008
Si16 -0.10967 -0.00065 0.00450
Si17 0.03742 -0.00061 -0.00114
Si18 -0.00036 0.00000 -0.00026
Si19 0.00003 -0.00038 -0.00016
Si20 0.00093 -0.00020 0.00008
Si21 -0.00004 0.00016 0.00008
Si22 0.00012 -0.00013 -0.00021
Si23 0.00002 -0.00027 0.00043
Si24 -0.00001 -0.00003 -0.00002
Ni1 -0.00014 0.00009 0.00007
Ni2 0.00029 0.00001 -0.00004
Ni3 -0.00017 0.00001 -0.00001
Ni4 0.00011 -0.00003 -0.00043
Ni5 -0.00012 -0.00001 0.00006
Ni6 0.00004 0.00009 0.00017
Ni7 0.00013 0.00000 -0.00024
Ni8 -0.00039 0.00021 -0.00030
Ni9 0.00002 0.00006 -0.00007
Ni10 -0.00041 -0.00007 -0.00004
Ni11 0.00037 -0.00004 0.00003
Ni12 0.00019 0.00000 -0.00003
Ni13 -0.00655 0.00004 0.00010
Ni14 0.00015 -0.00024 0.00054
Ni15 0.00188 -0.00008 -0.00027
Ni16 0.00780 0.00001 -0.00035
Ni17 0.00051 -0.00013 -0.00009
Ni18 0.05909 0.00112 -0.00255
Ni19 -0.00003 0.00043 -0.00026
Ni20 0.00168 0.00018 0.00026
Ni21 -0.00038 0.00007 0.00006
Ni22 -0.00001 0.00030 -0.00040
Ni23 -0.00019 -0.00005 0.00003
Ni24 0.00011 0.00000 -0.00019
In1 0.00007 0.00032 0.00004
In2 -0.00014 -0.00036 0.00006
In3 0.00017 -0.00039 -0.00029
In4 0.00001 0.00005 -0.00007
In5 0.00081 -0.00013 0.00033
In6 -0.00006 -0.00012 -0.00026
In7 -0.00005 -0.00013 0.00014
In8 -0.00044 -0.00005 0.00037
In9 0.00084 0.00039 -0.00012
In10 0.00223 -0.00036 -0.00007
In11 0.00023 -0.00011 0.00026
In12 0.00007 0.00014 -0.00027
In13 -0.00004 0.00019 0.00006
In14 -0.00011 0.00010 -0.00026
In15 -0.00017 0.00059 0.00113
In16 -0.00011 -0.00024 0.00010

Si16 moved by -0.01500 0.00000 0.00028; energy -245367.655365
Si1 0.00005 -0.00001 0.00021
Si2 0.00003 -0.00009 0.00008
Si3 -0.00015 0.00003 0.00000
Si4 0.00022 0.00011 -0.00008
Si5 -0.00009 0.00010 -0.00039
Si6 0.00014 -0.00021 -0.00005
Si7 -0.00013 0.00009 -0.00006
Si8 -0.00013 0.00006 0.00034
Si9 0.00014 -0.00036 -0.00021
Si10 -0.00002 -0.00009 -0.00005
Si11 0.00016 0.00003 0.00025
Si12 -0.00045 0.00036 -0.00026
Si13 -0.00476 0.00033 -0.00008
Si14 0.00000 -0.00018 -0.00008
Si15 -0.00017 0.00011 -0.00005
Si16 0.11016 -0.00015 0.00046
Si17 -0.03750 -0.00105 0.00014
Si18 0.00036 -0.00006 -0.00031
Si19 0.00002 -0.00026 -0.00017
Si20 -0.00098 -0.00024 0.00016
Si21 -0.00011 0.00015 0.00005
Si22 0.00013 -0.00035 -0.00011
Si23 0.00003 -0.00020 0.00037
Si24 -0.00008 -0.00001 -0.00002
Ni1 -0.00014 0.00009 0.00007
Ni2 0.00031 0.00001 -0.00006
Ni3 -0.00019 0.00000 0.00001
Ni4 0.00012 -0.00003 -0.00043
Ni5 -0.00009 -0.00001 0.00003
Ni6 0.00003 0.00009 0.00016
Ni7 0.00020 0.00001 -0.00024
Ni8 -0.00036 0.00022 -0.00028
Ni9 0.00004 0.00006 -0.00007
Ni10 -0.00043 -0.00006 -0.00003
Ni11 0.00036 -0.00005 0.00001
Ni12 0.00010 0.00000 -0.00002
Ni13 0.00605 0.00011 -0.00014
Ni14 0.00020 -0.00023 0.00055
Ni15 -0.00205 -0.00007 -0.00013
Ni16 -0.00690 0.00002 -0.00011
Ni17 -0.00078 -0.00014 -0.00007
Ni18 -0.05875 0.00096 -0.00021
Ni19 -0.00004 0.00047 -0.00038
Ni20 -0.00193 0.00020 0.00035
Ni21 -0.00020 0.00012 0.00002
Ni22 -0.00010 0.00027 -0.00031
Ni23 0.00000 -0.00007 0.00000
Ni24 0.00007 0.00003 -0.00012
In1 0.00009 0.00033 0.00005
In2 -0.00016 -0.00036 0.00006
In3 0.00017 -0.00043 -0.00028
In4 0.00002 0.00007 -0.00008
In5 0.00080 -0.00013 0.00032
In6 0.00002 -0.00013 -0.00025
In7 -0.00007 -0.00013 0.00013
In8 -0.00042 -0.00006 0.00038
In9 -0.00072 0.00036 -0.00015
In10 -0.00239 -0.00034 0.00008
In11 0.00021 -0.00011 0.00028
In12 0.00007 0.00015 -0.00027
In13 0.00026 0.00016 0.00006
In14 -0.00009 0.00011 -0.00023
In15 -0.00017 0.00059 0.00107
In16 -0.00005 -0.00022 0.00012

Si16 moved by -0.00002 0.01500 -0.00033; energy -245367.654934
Si1 0.00006 -0.00003 0.00020
Si2 0.00003 -0.00011 -0.00001
Si3 -0.00013 0.00003 -0.00005
Si4 0.00022 0.00012 -0.00011
Si5 -0.00010 0.00006 -0.00039
Si6 0.00014 -0.00026 -0.00009
Si7 -0.00010 0.00010 -0.00003
Si8 -0.00013 0.00009 0.00036
Si9 0.00014 -0.00038 -0.00019
Si10 -0.00001 -0.00011 -0.00007
Si11 0.00016 0.00001 0.00018
Si12 -0.00045 0.00040 -0.00025
Si13 -0.00008 0.01062 -0.00286
Si14 -0.00004 -0.00001 -0.00031
Si15 -0.00024 -0.00003 -0.00004
Si16 0.00011 -0.17096 0.00063
Si17 0.00051 0.02314 0.01851
Si18 0.00002 0.00007 -0.00142
Si19 0.00004 -0.00040 -0.00023
Si20 -0.00002 -0.00189 -0.00009
Si21 -0.00003 0.00393 0.00217
Si22 0.00013 -0.00033 -0.00020
Si23 0.00004 -0.00023 0.00042
Si24 -0.00007 0.00012 -0.00014
Ni1 -0.00013 0.00011 0.00009
Ni2 0.00030 0.00003 0.00001
Ni3 -0.00019 0.00000 0.00000
Ni4 0.00012 -0.00003 -0.00045
Ni5 -0.00010 -0.00002 0.00011
Ni6 0.00003 0.00009 0.00021
Ni7 0.00017 -0.00008 -0.00031
Ni8 -0.00037 0.00019 -0.00032
Ni9 0.00002 0.00003 -0.00011
Ni10 -0.00041 -0.00001 0.00000
Ni11 0.00036 -0.00005 -0.00003
Ni12 0.00015 0.00002 0.00005
Ni13 -0.00033 0.08106 -0.00279
Ni14 0.00019 -0.00006 0.00007
Ni15 0.00030 0.01260 0.02262
Ni16 0.00025 0.01175 -0.01165
Ni17 -0.00013 0.00016 0.00033
Ni18 -0.00023 0.02152 -0.02230
Ni19 -0.00002 0.00043 -0.00020
Ni20 -0.00013 0.00166 0.00009
Ni21 -0.00024 0.00002 -0.00006
Ni22 -0.00010 0.00044 -0.00016
Ni23 -0.00010 -0.00009 -0.00016
Ni24 0.00004 0.00010 -0.00029
In1 0.00007 0.00033 0.00003
In2 -0.00014 -0.00035 0.00007
In3 0.00017 -0.00040 -0.00029
In4 0.00002 0.00010 -0.00002
In5 0.00081 -0.00012 0.00034
In6 -0.00002 -0.00016 -0.00030
In7 -0.00006 -0.00012 0.00022
In8 -0.00043 -0.00006 0.00040
In9 0.00001 0.00026 -0.00066
In10 -0.00011 0.00578 -0.00143
In11 0.00022 -0.00013 0.00026
In12 0.00006 0.00020 -0.00016
In13 0.00010 0.00040 -0.00018
In14 -0.00010 0.00014 -0.00028
In15 -0.00016 0.00060 0.00113
In16 -0.00007 -0.00030 0.00011

Si16 moved by 0.00002 -0.01500 0.00033; energy -245367.654888
Si1 0.00006 0.00001 0.00021
Si2 0.00003 -0.00009 0.00017
Si3 -0.00013 0.00004 0.00005
Si4 0.00021 0.00010 -0.00006
Si5 -0.00009 0.00014 -0.00040
Si6 0.00013 -0.00016 -0.00004
Si7 -0.00010 0.00008 -0.00008
Si8 -0.00013 0.00003 0.00036
Si9 0.00015 -0.00035 -0.00023
Si10 -0.00002 -0.00006 -0.00004
Si11 0.00017 0.00007 0.00031
Si12 -0.00045 0.00033 -0.00027
Si13 0.00004 -0.01003 0.00286
Si14 0.00002 -0.00026 0.00012
Si15 -0.00022 0.00020 -0.00008
Si16 0.00030 0.17265 0.00006
Si17 -0.00057 -0.02322 -0.01879
Si18 -0.00002 -0.00016 0.00084
Si19 0.00001 -0.00023 -0.00010
Si20 -0.00003 0.00139 0.00025
Si21 -0.00012 -0.00360 -0.00192
Si22 0.00013 -0.00015 -0.00013
Si23 0.00001 -0.00024 0.00038
Si24 -0.00002 -0.00015 0.00009
Ni1 -0.00015 0.00006 0.00005
Ni2 0.00030 -0.00001 -0.00011
Ni3 -0.00018 0.00001 0.00000
Ni4 0.00011 -0.00003 -0.00041
Ni5 -0.00011 0.00000 -0.00002
Ni6 0.00004 0.00008 0.00013
Ni7 0.00016 0.00008 -0.00017
Ni8 -0.00037 0.00024 -0.00026
Ni9 0.00004 0.00008 -0.00003
Ni10 -0.00043 -0.00012 -0.00006
Ni11 0.00037 -0.00003 0.00006
Ni12 0.00013 -0.00002 -0.00011
Ni13 -0.00018 -0.08271 0.00212
Ni14 0.00016 -0.00041 0.00103
Ni15 -0.00045 -0.01264 -0.02185
Ni16 0.00066 -0.01201 0.01213
Ni17 -0.00013 -0.00044 -0.00052
Ni18 0.00061 -0.02138 0.02154
Ni19 -0.00006 0.00047 -0.00044
Ni20 -0.00011 -0.00127 0.00053
Ni21 -0.00034 0.00017 0.00014
Ni22 -0.00001 0.00013 -0.00055
Ni23 -0.00010 -0.00002 0.00017
Ni24 0.00014 -0.00008 -0.00003
In1 0.00009 0.00032 0.00006
In2 -0.00016 -0.00037 0.00006
In3 0.00018 -0.00041 -0.00029
In4 0.00001 0.00001 -0.00013
In5 0.00081 -0.00014 0.00031
In6 -0.00001 -0.00010 -0.00021
In7 -0.00007 -0.00014 0.00004
In8 -0.00044 -0.00004 0.00035
In9 0.00011 0.00052 0.00042
In10 -0.00005 -0.00659 0.00128
In11 0.00022 -0.00009 0.00028
In12 0.00008 0.00010 -0.00039
In13 0.00012 -0.00004 0.00031
In14 -0.00010 0.00007 -0.00021
In15 -0.00017 0.00058 0.00107
In16 -0.00009 -0.00016 0.00012

Si16 moved by -0.00049 -0.00091 0.01496; energy -245367.655090
Si1 0.00008 -0.00002 0.00020
Si2 0.00002 -0.00012 0.00007
Si3 -0.00013 -0.00001 -0.00003
Si4 0.00021 0.00012 -0.00011
Si5 -0.00010 0.00010 -0.00039
Si6 0.00013 -0.00022 -0.00009
Si7 -0.00011 0.00012 0.00004
Si8 -0.00011 0.00005 0.00036
Si9 0.00014 -0.00035 -0.00021
Si10 -0.00001 -0.00014 -0.00011
Si11 0.00015 -0.00003 0.00019
Si12 -0.00045 0.00037 -0.00021
Si13 -0.00042 -0.00110 -0.00709
Si14 0.00002 -0.00006 0.00060
Si15 -0.00026 -0.00008 -0.00005
Si16 0.00269 0.00672 -0.15316
Si17 -0.00151 0.01263 0.01342
Si18 0.00005 -0.00005 0.00244
Si19 -0.00007 -0.00023 -0.00009
Si20 0.00016 -0.00034 0.01075
Si21 0.00011 0.00190 0.01083
Si22 0.00014 -0.00009 -0.00031
Si23 -0.00004 -0.00042 0.00039
Si24 0.00000 -0.00049 0.00139
Ni1 -0.00014 0.00010 0.00012
Ni2 0.00030 -0.00001 -0.00009
Ni3 -0.00018 0.00002 0.00004
Ni4 0.00011 -0.00006 -0.00043
Ni5 -0.00010 0.00002 0.00014
Ni6 0.00004 0.00007 0.00017
Ni7 0.00017 -0.00012 -0.00045
Ni8 -0.00038 0.00022 -0.00029
Ni9 0.00003 0.00003 -0.00027
Ni10 -0.00042 0.00002 0.00003
Ni11 0.00036 -0.00003 -0.00005
Ni12 0.00015 0.00003 0.00017
Ni13 0.00026 -0.00720 0.00789
Ni14 0.00011 0.00023 -0.00012
Ni15 0.00063 0.02055 0.04548
Ni16 0.00055 -0.01223 0.02530
Ni17 -0.00013 -0.00041 -0.00134
Ni18 -0.00214 -0.01978 0.02919
Ni19 -0.00008 0.00050 -0.00023
Ni20 -0.00019 0.00048 0.00196
Ni21 -0.00027 -0.00003 -0.00009
Ni22 -0.00004 0.00019 -0.00090
Ni23 -0.00011 -0.00045 -0.00080
Ni24 0.00021 -0.00003 -0.00025
In1 0.00008 0.00036 0.00006
In2 -0.00015 -0.00039 0.00006
In3 0.00015 -0.00039 -0.00035
In4 0.00000 0.00005 -0.00003
In5 0.00080 -0.00013 0.00033
In6 -0.00001 -0.00025 -0.00021
In7 -0.00006 -0.00012 0.00012
In8 -0.00043 -0.00001 0.00033
In9 0.00018 0.00156 0.00559
In10 -0.00007 -0.00209 0.00855
In11 0.00021 -0.00013 0.00029
In12 0.00007 0.00015 -0.00033
In13 0.00013 0.00057 0.00048
In14 -0.00007 0.00012 -0.00021
In15 -0.00018 0.00058 0.00109
In16 -0.00008 -0.00024 0.00024

Si16 moved by 0.00049 0.00091 -0.01496; energy -245367.655044
Si1 0.00004 0.00000 0.00021
Si2 0.00004 -0.00007 0.00008
Si3 -0.00014 0.00008 0.00003
Si4 0.00022 0.00010 -0.00006
Si5 -0.00009 0.00010 -0.00040
Si6 0.00014 -0.00020 -0.00004
Si7 -0.00010 0.00007 -0.00015
Si8 -0.00015 0.00007 0.00036
Si9 0.00014 -0.00038 -0.00021
Si10 -0.00002 -0.00003 0.00000
Si11 0.00017 0.00011 0.00030
Si12 -0.00045 0.00036 -0.00031
Si13 0.00037 0.00164 0.00687
Si14 -0.00004 -0.00021 -0.00077
Si15 -0.00019 0.00024 -0.00006
Si16 -0.00287 -0.00795 0.14847
Si17 0.00159 -0.01284 -0.01299
Si18 -0.00005 -0.00004 -0.00304
Si19 0.00012 -0.00041 -0.00023
Si20 -0.00021 -0.00008 -0.01041
Si21 -0.00026 -0.00156 -0.01034
Si22 0.00011 -0.00039 -0.00002
Si23 0.00008 -0.00004 0.00042
Si24 -0.00009 0.00049 -0.00146
Ni1 -0.00014 0.00007 0.00003
Ni2 0.00030 0.00003 -0.00001
Ni3 -0.00018 -0.00002 -0.00004
Ni4 0.00012 0.00000 -0.00043
Ni5 -0.00011 -0.00003 -0.00005
Ni6 0.00003 0.00010 0.00017
Ni7 0.00017 0.00012 -0.00003
Ni8 -0.00036 0.00021 -0.00029
Ni9 0.00003 0.00009 0.00013
Ni10 -0.00042 -0.00015 -0.00009
Ni11 0.00037 -0.00006 0.00009
Ni12 0.00014 -0.00003 -0.00023
Ni13 -0.00075 0.00725 -0.00751
Ni14 0.00024 -0.00073 0.00113
Ni15 -0.00071 -0.01877 -0.04268
Ni16 0.00041 0.01078 -0.02334
Ni17 -0.00013 0.00015 0.00118
Ni18 0.00283 0.02052 -0.02979
Ni19 0.00001 0.00040 -0.00041
Ni20 -0.00005 -0.00011 -0.00127
Ni21 -0.00030 0.00023 0.00015
Ni22 -0.00007 0.00039 0.00019
Ni23 -0.00008 0.00032 0.00081
Ni24 -0.00004 0.00006 -0.00007
In1 0.00008 0.00029 0.00003
In2 -0.00016 -0.00033 0.00006
In3 0.00019 -0.00043 -0.00023
In4 0.00002 0.00006 -0.00012
In5 0.00082 -0.00012 0.00033
In6 -0.00002 -0.00001 -0.00030
In7 -0.00006 -0.00014 0.00015
In8 -0.00044 -0.00009 0.00042
In9 -0.00007 -0.00082 -0.00599
In10 -0.00009 0.00142 -0.00871
In11 0.00023 -0.00009 0.00025
In12 0.00008 0.00015 -0.00022
In13 0.00009 -0.00022 -0.00041
In14 -0.00013 0.00008 -0.00028
In15 -0.00016 0.00060 0.00112
In16 -0.00008 -0.00022 -0.00001

Si17 moved by 0.01500 0.00000 -0.00028; energy -245367.655151
Si1 0.00006 -0.00001 0.00020
Si2 0.00003 -0.00009 0.00007
Si3 -0.00012 0.00003 0.00000
Si4 0.00022 0.00011 -0.00009
Si5 -0.00008 0.00011 -0.00037
Si6 0.00013 -0.00021 -0.00005
Si7 -0.00010 0.00009 -0.00005
Si8 -0.00013 0.00007 0.00036
Si9 0.00013 -0.00036 -0.00023
Si10 -0.00003 -0.00009 -0.00005
Si11 0.00016 0.00004 0.00026
Si12 -0.00044 0.00036 -0.00022
Si13 0.00336 0.00022 -0.00011
Si14 0.00040 -0.00022 -0.00009
Si15 -0.00057 0.00013 -0.00005
Si16 0.03768 0.00096 0.00016
Si17 -0.13921 0.00095 0.00086
Si18 0.00353 -0.00011 -0.00058
Si19 0.00003 -0.00023 -0.00023
Si20 0.00138 -0.00015 0.00007
Si21 -0.00022 0.00016 0.00011
Si22 0.00014 -0.00045 -0.00014
Si23 0.00004 -0.00015 0.00038
Si24 -0.00030 0.00001 -0.00004
Ni1 -0.00013 0.00009 0.00006
Ni2 0.00029 0.00002 -0.00006
Ni3 -0.00018 -0.00001 0.00001
Ni4 0.00011 -0.00003 -0.00044
Ni5 -0.00011 -0.00001 0.00002
Ni6 0.00004 0.00008 0.00015
Ni7 0.00018 0.00000 -0.00025
Ni8 -0.00036 0.00022 -0.00027
Ni9 0.00004 0.00005 -0.00007
Ni10 -0.00042 -0.00005 -0.00003
Ni11 0.00036 -0.00005 0.00000
Ni12 0.00015 0.00000 -0.00003
Ni13 0.08063 -0.00147 -0.00016
Ni14 0.00139 -0.00023 0.00054
Ni15 -0.00230 -0.00008 0.00006
Ni16 0.00186 -0.00002 -0.00022
Ni17 -0.00154 -0.00008 -0.00004
Ni18 -0.00175 -0.00021 0.00003
Ni19 -0.00001 0.00053 -0.00028
Ni20 -0.00008 0.00017 0.00037
Ni21 -0.00018 0.00018 -0.00013
Ni22 0.00017 0.00027 -0.00030
Ni23 0.00033 -0.00005 -0.00001
Ni24 0.00005 -0.00002 0.00004
In1 0.00008 0.00033 0.00004
In2 -0.00015 -0.00037 0.00007
In3 0.00017 -0.00040 -0.00032
In4 0.00000 0.00005 -0.00006
In5 0.00080 -0.00011 0.00033
In6 0.00002 -0.00014 -0.00025
In7 -0.00008 -0.00012 0.00013
In8 -0.00042 -0.00006 0.00037
In9 -0.00278 0.00039 0.00007
In10 0.01760 -0.00069 -0.00055
In11 0.00020 -0.00012 0.00025
In12 0.00007 0.00016 -0.00028
In13 0.00025 0.00019 0.00005
In14 -0.00009 0.00014 -0.00023
In15 -0.00018 0.00053 0.00109
In16 -0.00010 -0.00024 0.00012

Si17 moved by -0.01500 0.00000 0.00028; energy -245367.655158
Si1 0.00006 -0.00001 0.00021
Si2 0.00003 -0.00011 0.00008
Si3 -0.00015 0.00004 0.00000
Si4 0.00022 0.00011 -0.00008
Si5 -0.00011 0.00009 -0.00042
Si6 0.00014 -0.00021 -0.00007
Si7 -0.00010 0.00010 -0.00006
Si8 -0.00012 0.00005 0.00036
Si9 0.00015 -0.00037 -0.00019
Si10 0.00000 -0.00009 -0.00006
Si11 0.00017 0.00004 0.00023
Si12 -0.00046 0.00037 -0.00030
Si13 -0.00341 0.00028 0.00005
Si14 -0.00042 -0.00003 -0.00009
Si15 0.00012 0.00001 -0.00007
Si16 -0.03725 0.00049 0.00129
Si17 0.13909 0.00163 -0.00428
Si18 -0.00353 0.00001 -0.00001
Si19 0.00001 -0.00041 -0.00010
Si20 -0.00143 -0.00025 0.00008
Si21 0.00007 0.00017 0.00008
Si22 0.00011 -0.00003 -0.00019
Si23 0.00001 -0.00031 0.00043
Si24 0.00021 -0.00003 -0.00002
Ni1 -0.00015 0.00008 0.00008
Ni2 0.00031 0.00000 -0.00004
Ni3 -0.00018 0.00002 -0.00001
Ni4 0.00012 -0.00003 -0.00041
Ni5 -0.00010 -0.00001 0.00006
Ni6 0.00003 0.00009 0.00018
Ni7 0.00015 0.00001 -0.00022
Ni8 -0.00038 0.00021 -0.00031
Ni9 0.00003 0.00007 -0.00007
Ni10 -0.00042 -0.00008 -0.00004
Ni11 0.00037 -0.00004 0.00004
Ni12 0.00013 0.00000 -0.00003
Ni13 -0.08108 -0.00164 0.00318
Ni14 -0.00104 -0.00023 0.00051
Ni15 0.00213 -0.00002 -0.00010
Ni16 -0.00096 -0.00004 -0.00006
Ni17 0.00128 -0.00018 -0.00017
Ni18 0.00214 -0.00018 -0.00010
Ni19 -0.00007 0.00038 -0.00036
Ni20 -0.00016 0.00021 0.00036
Ni21 -0.00040 0.00002 0.00019
Ni22 -0.00028 0.00031 -0.00041
Ni23 -0.00053 -0.00006 0.00005
Ni24 0.00013 0.00005 -0.00036
In1 0.00008 0.00032 0.00005
In2 -0.00015 -0.00035 0.00006
In3 0.00017 -0.00042 -0.00026
In4 0.00002 0.00007 -0.00010
In5 0.00081 -0.00015 0.00033
In6 -0.00005 -0.00012 -0.00026
In7 -0.00004 -0.00013 0.00013
In8 -0.00045 -0.00005 0.00038
In9 0.00291 0.00037 -0.00001
In10 -0.01778 -0.00071 -0.00023
In11 0.00024 -0.00010 0.00029
In12 0.00007 0.00013 -0.00027
In13 -0.00003 0.00016 0.00006
In14 -0.00011 0.00007 -0.00025
In15 -0.00015 0.00065 0.00111
In16 -0.00006 -0.00022 0.00011

Si17 moved by -0.00002 0.01500 -0.00033; energy -245367.654858
Si1 0.00007 -0.00003 0.00022
Si2 0.00003 -0.00007 0.00013
Si3 -0.00014 0.00000 0.00001
Si4 0.00021 0.00014 -0.00006
Si5 -0.00008 0.00013 -0.00039
Si6 0.00015 -0.00018 -0.00008
Si7 -0.00010 0.00004 0.00000
Si8 -0.00012 0.00007 0.00033
Si9 0.00015 -0.00036 -0.00016
Si10 -0.00001 -0.00007 -0.00009
Si11 0.00016 -0.00006 0.00016
Si12 -0.00045 0.00034 -0.00022
Si13 -0.00024 0.00378 -0.00963
Si14 0.00008 -0.00060 0.00061
Si15 -0.00027 0.00014 -0.00052
Si16 0.00064 0.02306 0.01429
Si17 0.00026 -0.17587 0.02360
Si18 -0.00002 0.00184 0.00090
Si19 0.00001 -0.00032 -0.00013
Si20 -0.00001 -0.00050 0.00098
Si21 -0.00011 0.00029 -0.00039
Si22 0.00013 -0.00033 -0.00006
Si23 -0.00001 -0.00015 0.00015
Si24 -0.00002 0.00010 -0.00018
Ni1 -0.00014 0.00009 0.00009
Ni2 0.00030 -0.00008 -0.00012
Ni3 -0.00018 0.00000 0.00006
Ni4 0.00011 -0.00007 -0.00044
Ni5 -0.00011 0.00000 0.00010
Ni6 0.00003 0.00010 0.00010
Ni7 0.00017 0.00001 -0.00023
Ni8 -0.00039 0.00023 -0.00024
Ni9 0.00003 0.00010 -0.00018
Ni10 -0.00042 -0.00003 0.00003
Ni11 0.00036 -0.00002 -0.00005
Ni12 0.00014 0.00001 0.00006
Ni13 -0.00064 0.02955 -0.02458
Ni14 0.00004 0.00063 0.00061
Ni15 -0.00013 0.00192 -0.00215
Ni16 0.00045 0.00166 0.00003
Ni17 -0.00011 -0.00082 0.00024
Ni18 0.00022 0.09535 0.00386
Ni19 0.00004 0.00057 -0.00028
Ni20 -0.00012 -0.00014 0.00100
Ni21 -0.00021 0.00027 -0.00006
Ni22 -0.00008 0.00015 -0.00062
Ni23 -0.00011 0.00017 0.00031
Ni24 0.00004 0.00006 -0.00004
In1 0.00007 0.00033 0.00004
In2 -0.00015 -0.00038 0.00006
In3 0.00014 -0.00046 -0.00027
In4 0.00001 0.00005 -0.00012
In5 0.00079 -0.00014 0.00032
In6 -0.00002 -0.00023 -0.00032
In7 -0.00007 -0.00013 0.00006
In8 -0.00041 -0.00002 0.00036
In9 -0.00029 0.00575 -0.02159
In10 0.00023 0.01348 0.01331
In11 0.00020 -0.00013 0.00029
In12 0.00008 0.00019 -0.00012
In13 0.00011 0.00009 0.00000
In14 -0.00010 0.00005 -0.00020
In15 -0.00015 0.00068 0.00103
In16 -0.00007 -0.00024 0.00017

Si17 moved by 0.00002 -0.01500 0.00033; energy -245367.654913
Si1 0.00005 0.00001 0.00018
Si2 0.00003 -0.00012 0.00002
Si3 -0.00013 0.00007 0.00000
Si4 0.00023 0.00008 -0.00011
Si5 -0.00010 0.00007 -0.00040
Si6 0.00012 -0.00024 -0.00004
Si7 -0.00010 0.00015 -0.00011
Si8 -0.00014 0.00004 0.00039
Si9 0.00013 -0.00037 -0.00026
Si10 -0.00002 -0.00011 -0.00002
Si11 0.00017 0.00014 0.00033
Si12 -0.00045 0.00038 -0.00029
Si13 0.00019 -0.00307 0.00976
Si14 -0.00009 0.00034 -0.00079
Si15 -0.00019 0.00001 0.00042
Si16 -0.00023 -0.02309 -0.01348
Si17 -0.00032 0.17311 -0.02418
Si18 0.00001 -0.00191 -0.00150
Si19 0.00003 -0.00032 -0.00020
Si20 -0.00004 0.00002 -0.00076
Si21 -0.00004 0.00007 0.00063
Si22 0.00012 -0.00016 -0.00026
Si23 0.00005 -0.00032 0.00065
Si24 -0.00007 -0.00014 0.00012
Ni1 -0.00014 0.00008 0.00005
Ni2 0.00030 0.00010 0.00003
Ni3 -0.00019 0.00000 -0.00005
Ni4 0.00012 0.00001 -0.00042
Ni5 -0.00011 -0.00002 -0.00001
Ni6 0.00004 0.00008 0.00023
Ni7 0.00016 -0.00001 -0.00025
Ni8 -0.00036 0.00020 -0.00034
Ni9 0.00003 0.00001 0.00004
Ni10 -0.00042 -0.00010 -0.00009
Ni11 0.00037 -0.00007 0.00009
Ni12 0.00014 -0.00001 -0.00012
Ni13 0.00016 -0.02984 0.02533
Ni14 0.00031 -0.00111 0.00040
Ni15 -0.00004 -0.00202 0.00219
Ni16 0.00045 -0.00167 -0.00033
Ni17 -0.00015 0.00055 -0.00037
Ni18 0.00017 -0.09240 -0.00382
Ni19 -0.00011 0.00033 -0.00036
Ni20 -0.00012 0.00051 -0.00034
Ni21 -0.00036 -0.00007 0.00013
Ni22 -0.00003 0.00043 -0.00009
Ni23 -0.00008 -0.00027 -0.00028
Ni24 0.00014 -0.00003 -0.00029
In1 0.00009 0.00032 0.00004
In2 -0.00015 -0.00033 0.00007
In3 0.00020 -0.00036 -0.00031
In4 0.00001 0.00006 -0.00003
In5 0.00082 -0.00011 0.00034
In6 -0.00002 -0.00002 -0.00019
In7 -0.00005 -0.00013 0.00020
In8 -0.00046 -0.00009 0.00038
In9 0.00039 -0.00516 0.02092
In10 -0.00040 -0.01422 -0.01376
In11 0.00024 -0.00009 0.00025
In12 0.00007 0.00010 -0.00042
In13 0.00010 0.00028 0.00012
In14 -0.00009 0.00016 -0.00029
In15 -0.00019 0.00051 0.00117
In16 -0.00009 -0.00023 0.00006

Si17 moved by -0.00049 -0.00091 0.01496; energy -245367.655224
Si1 0.00004 0.00000 0.00015
Si2 0.00005 -0.00008 0.00009
Si3 -0.00014 0.00004 -0.00003
Si4 0.00021 0.00015 -0.00006
Si5 -0.00009 0.00002 -0.00039
Si6 0.00013 -0.00023 -0.00008
Si7 -0.00010 0.00009 -0.00011
Si8 -0.00013 0.00008 0.00037
Si9 0.00014 -0.00039 -0.00018
Si10 -0.00002 -0.00009 -0.00013
Si11 0.00018 0.00003 0.00025
Si12 -0.00042 0.00038 -0.00009
Si13 0.00028 -0.00670 0.02427
Si14 -0.00011 0.00062 -0.00083
Si15 -0.00007 -0.00104 0.00232
Si16 -0.00149 0.01771 0.01346
Si17 0.00520 0.03207 -0.11061
Si18 -0.00014 0.00056 0.00575
Si19 0.00013 -0.00039 -0.00023
Si20 -0.00008 -0.00080 0.00194
Si21 -0.00003 -0.00035 0.00144
Si22 0.00010 -0.00026 0.00010
Si23 -0.00001 -0.00040 0.00043
Si24 -0.00004 0.00011 -0.00103
Ni1 -0.00012 0.00011 0.00013
Ni2 0.00029 0.00004 -0.00007
Ni3 -0.00018 -0.00005 0.00004
Ni4 0.00013 0.00000 -0.00047
Ni5 -0.00010 0.00000 0.00006
Ni6 0.00002 0.00009 0.00012
Ni7 0.00018 0.00001 -0.00017
Ni8 -0.00040 0.00022 -0.00040
Ni9 0.00001 0.00002 0.00000
Ni10 -0.00041 -0.00006 -0.00003
Ni11 0.00037 -0.00005 -0.00003
Ni12 0.00013 0.00008 0.00007
Ni13 -0.00429 -0.02102 0.02192
Ni14 0.00005 -0.00012 -0.00188
Ni15 0.00003 -0.00092 -0.00236
Ni16 0.00047 -0.00106 0.00654
Ni17 -0.00021 0.00038 -0.00815
Ni18 0.00031 -0.01613 -0.00235
Ni19 -0.00014 0.00030 -0.00004
Ni20 -0.00008 0.00150 0.00185
Ni21 -0.00041 -0.00011 -0.00006
Ni22 0.00000 0.00053 0.00041
Ni23 -0.00014 -0.00009 -0.00097
Ni24 0.00023 0.00022 -0.00058
In1 0.00009 0.00034 0.00003
In2 -0.00017 -0.00037 0.00003
In3 0.00012 -0.00031 -0.00039
In4 -0.00001 0.00009 -0.00004
In5 0.00081 -0.00008 0.00036
In6 -0.00001 -0.00023 -0.00045
In7 -0.00006 -0.00006 0.00015
In8 -0.00044 -0.00004 0.00024
In9 0.00088 -0.01682 0.03936
In10 -0.00066 0.01158 0.00936
In11 0.00024 -0.00019 0.00041
In12 0.00007 0.00014 -0.00032
In13 0.00009 0.00048 -0.00019
In14 -0.00011 0.00015 -0.00027
In15 -0.00010 0.00060 0.00100
In16 -0.00007 -0.00029 0.00033

Si17 moved by 0.00049 0.00091 -0.01496; energy -245367.655467
Si1 0.00008 -0.00001 0.00026
Si2 0.00001 -0.00012 0.00006
Si3 -0.00012 0.00002 0.00003
Si4 0.00022 0.00006 -0.00011
Si5 -0.00010 0.00018 -0.00039
Si6 0.00014 -0.00019 -0.00005
Si7 -0.00010 0.00009 0.00000
Si8 -0.00012 0.00004 0.00035
Si9 0.00014 -0.00034 -0.00024
Si10 -0.00001 -0.00008 0.00002
Si11 0.00015 0.00005 0.00025
Si12 -0.00048 0.00034 -0.00043
Si13 -0.00030 0.00661 -0.02336
Si14 0.00009 -0.00088 0.00064
Si15 -0.00039 0.00119 -0.00240
Si16 0.00176 -0.01726 -0.01352
Si17 -0.00481 -0.03178 0.11291
Si18 0.00014 -0.00066 -0.00645
Si19 -0.00008 -0.00024 -0.00009
Si20 0.00003 0.00042 -0.00166
Si21 -0.00012 0.00068 -0.00123
Si22 0.00015 -0.00023 -0.00043
Si23 0.00006 -0.00007 0.00040
Si24 -0.00005 -0.00013 0.00099
Ni1 -0.00017 0.00006 0.00002
Ni2 0.00031 -0.00002 -0.00003
Ni3 -0.00018 0.00005 -0.00004
Ni4 0.00010 -0.00006 -0.00040
Ni5 -0.00011 -0.00002 0.00003
Ni6 0.00005 0.00008 0.00021
Ni7 0.00015 0.00000 -0.00031
Ni8 -0.00034 0.00021 -0.00018
Ni9 0.00005 0.00010 -0.00014
Ni10 -0.00043 -0.00006 -0.00003
Ni11 0.00036 -0.00003 0.00007
Ni12 0.00016 -0.00007 -0.00012
Ni13 0.00347 0.02022 -0.02165
Ni14 0.00031 -0.00034 0.00291
Ni15 -0.00019 0.00087 0.00243
Ni16 0.00043 0.00102 -0.00688
Ni17 -0.00006 -0.00064 0.00789
Ni18 0.00008 0.01571 0.00210
Ni19 0.00007 0.00060 -0.00060
Ni20 -0.00016 -0.00113 -0.00118
Ni21 -0.00016 0.00030 0.00013
Ni22 -0.00011 0.00006 -0.00111
Ni23 -0.00005 -0.00003 0.00097
Ni24 -0.00006 -0.00019 0.00026
In1 0.00007 0.00031 0.00005
In2 -0.00014 -0.00035 0.00010
In3 0.00022 -0.00050 -0.00019
In4 0.00004 0.00002 -0.00011
In5 0.00080 -0.00017 0.00030
In6 -0.00002 -0.00002 -0.00007
In7 -0.00006 -0.00020 0.00011
In8 -0.00043 -0.00007 0.00051
In9 -0.00083 0.01884 -0.04209
In10 0.00056 -0.01272 -0.00953
In11 0.00020 -0.00003 0.00014
In12 0.00007 0.00015 -0.00022
In13 0.00012 -0.00012 0.00030
In14 -0.00008 0.00006 -0.00023
In15 -0.00024 0.00058 0.00121
In16 -0.00009 -0.00018 -0.00011

Si18 moved by 0.01500 0.00000 -0.00028; energy -245367.655141
Si1 0.00008 -0.00001 0.00020
Si2 0.00004 -0.00008 0.00009
Si3 -0.00013 0.00003 0.00001
Si4 0.00017 0.00013 -0.00010
Si5 -0.00007 0.00010 -0.00040
Si6 0.00014 -0.00022 -0.00006
Si7 -0.00010 0.00007 -0.00005
Si8 -0.00013 0.00005 0.00034
Si9 0.00016 -0.00038 -0.00023
Si10 -0.00002 -0.00007 -0.00005
Si11 0.00016 0.00005 0.00023
Si12 -0.00047 0.00035 -0.00026
Si13 0.00039 0.00020 -0.00002
Si14 0.00379 -0.00062 -0.00042
Si15 0.03573 0.00054 -0.00050
Si16 -0.00016 -0.00002 0.00007
Si17 0.00351 0.00004 0.00001
Si18 -0.13815 -0.00285 0.00410
Si19 0.00073 0.00045 -0.00026
Si20 -0.00001 -0.00015 0.00008
Si21 -0.00005 0.00014 0.00012
Si22 -0.00007 -0.00096 -0.00006
Si23 0.00004 -0.00009 0.00024
Si24 -0.00010 -0.00002 -0.00003
Ni1 -0.00011 0.00011 0.00008
Ni2 0.00029 0.00001 -0.00005
Ni3 -0.00017 -0.00001 0.00000
Ni4 0.00011 0.00000 -0.00041
Ni5 -0.00010 0.00000 0.00002
Ni6 0.00003 0.00007 0.00018
Ni7 0.00017 -0.00001 -0.00026
Ni8 -0.00040 0.00016 -0.00032
Ni9 0.00002 0.00006 -0.00007
Ni10 -0.00042 -0.00005 -0.00002
Ni11 0.00039 -0.00002 0.00005
Ni12 0.00013 0.00001 -0.00002
Ni13 0.00068 -0.00006 0.00005
Ni14 0.08233 0.00212 -0.00354
Ni15 0.00008 -0.00002 -0.00005
Ni16 0.00071 -0.00001 -0.00012
Ni17 -0.00232 0.00015 0.00007
Ni18 -0.00125 0.00000 0.00011
Ni19 0.00011 0.00045 -0.00080
Ni20 -0.00009 0.00018 0.00032
Ni21 -0.00222 -0.00001 0.00010
Ni22 0.00114 0.00033 -0.00041
Ni23 -0.00006 -0.00005 0.00001
Ni24 0.00008 0.00008 0.00074
In1 0.00007 0.00035 0.00004
In2 -0.00015 -0.00038 0.00005
In3 0.00012 -0.00040 -0.00026
In4 0.00000 0.00001 -0.00010
In5 0.00078 -0.00010 0.00033
In6 -0.00004 -0.00013 -0.00025
In7 -0.00005 -0.00013 0.00013
In8 -0.00038 -0.00005 0.00036
In9 0.01791 0.00054 -0.00038
In10 -0.00303 -0.00056 0.00013
In11 0.00021 -0.00009 0.00030
In12 0.00010 0.00014 -0.00028
In13 0.00017 0.00021 0.00007
In14 -0.00006 0.00016 -0.00018
In15 -0.00016 0.00056 0.00117
In16 -0.00013 -0.00025 0.00012

Si18 moved by -0.01500 0.00000 0.00028; energy -245367.655181
Si1 0.00003 0.00000 0.00021
Si2 0.00002 -0.00011 0.00006
Si3 -0.00014 0.00004 -0.00001
Si4 0.00026 0.00009 -0.00007
Si5 -0.00012 0.00010 -0.00039
Si6 0.00013 -0.00020 -0.00007
Si7 -0.00010 0.00011 -0.00006
Si8 -0.00012 0.00007 0.00038
Si9 0.00012 -0.00035 -0.00019
Si10 -0.00001 -0.00010 -0.00006
Si11 0.00016 0.00003 0.00026
Si12 -0.00043 0.00038 -0.00025
Si13 -0.00044 0.00030 -0.00004
Si14 -0.00381 0.00033 0.00029
Si15 -0.03623 -0.00191 -0.00086
Si16 0.00056 -0.00011 0.00010
Si17 -0.00356 0.00011 0.00029
Si18 0.13820 0.00015 -0.00101
Si19 -0.00069 -0.00107 -0.00003
Si20 -0.00004 -0.00027 0.00013
Si21 -0.00010 0.00019 0.00007
Si22 0.00032 0.00045 -0.00027
Si23 0.00001 -0.00036 0.00057
Si24 0.00000 0.00000 -0.00003
Ni1 -0.00017 0.00006 0.00006
Ni2 0.00032 0.00001 -0.00004
Ni3 -0.00019 0.00001 0.00000
Ni4 0.00012 -0.00006 -0.00045
Ni5 -0.00011 -0.00001 0.00007
Ni6 0.00004 0.00011 0.00015
Ni7 0.00016 0.00001 -0.00022
Ni8 -0.00034 0.00027 -0.00026
Ni9 0.00004 0.00006 -0.00007
Ni10 -0.00042 -0.00007 -0.00004
Ni11 0.00034 -0.00007 -0.00001
Ni12 0.00015 -0.00001 -0.00004
Ni13 -0.00118 -0.00009 0.00000
Ni14 -0.08197 0.00045 0.00157
Ni15 -0.00025 -0.00005 0.00002
Ni16 0.00019 -0.00001 -0.00015
Ni17 0.00204 0.00001 -0.00027
Ni18 0.00164 -0.00003 -0.00014
Ni19 -0.00018 0.00045 0.00014
Ni20 -0.00016 0.00020 0.00037
Ni21 0.00166 0.00025 -0.00004
Ni22 -0.00127 0.00029 -0.00027
Ni23 -0.00013 -0.00006 0.00002
Ni24 0.00010 -0.00005 -0.00107
In1 0.00009 0.00030 0.00005
In2 -0.00016 -0.00034 0.00007
In3 0.00023 -0.00041 -0.00032
In4 0.00002 0.00010 -0.00005
In5 0.00083 -0.00015 0.00032
In6 0.00000 -0.00012 -0.00026
In7 -0.00007 -0.00013 0.00013
In8 -0.00049 -0.00006 0.00038
In9 -0.01778 0.00085 0.00089
In10 0.00286 -0.00020 -0.00046
In11 0.00023 -0.00013 0.00025
In12 0.00005 0.00015 -0.00026
In13 0.00004 0.00015 0.00004
In14 -0.00014 0.00004 -0.00031
In15 -0.00018 0.00062 0.00104
In16 -0.00003 -0.00021 0.00012

Si18 moved by -0.00002 0.01500 -0.00033; energy -245367.654900
Si1 0.00008 -0.00002 0.00022
Si2 0.00002 -0.00008 0.00010
Si3 -0.00013 0.00000 -0.00003
Si4 0.00020 0.00011 -0.00006
Si5 -0.00009 0.00014 -0.00044
Si6 0.00015 -0.00018 -0.00005
Si7 -0.00010 0.00006 -0.00007
Si8 -0.00013 0.00006 0.00035
Si9 0.00016 -0.00034 -0.00015
Si10 -0.00001 -0.00010 -0.00009
Si11 0.00015 0.00003 0.00018
Si12 -0.00044 0.00034 -0.00026
Si13 -0.00004 -0.00021 0.00030
Si14 0.00006 0.00442 -0.01068
Si15 0.00056 0.02209 0.01212
Si16 0.00023 0.00007 0.00003
Si17 -0.00007 0.00193 0.00075
Si18 -0.00080 -0.17577 0.02750
Si19 -0.00028 -0.00026 0.00035
Si20 -0.00006 -0.00021 0.00005
Si21 -0.00007 0.00025 0.00005
Si22 0.00051 -0.00010 -0.00053
Si23 0.00013 -0.00035 0.00049
Si24 -0.00002 0.00007 0.00007
Ni1 -0.00015 0.00010 0.00012
Ni2 0.00031 -0.00004 -0.00009
Ni3 -0.00019 0.00001 0.00003
Ni4 0.00011 -0.00006 -0.00042
Ni5 -0.00012 0.00002 0.00009
Ni6 0.00005 0.00008 0.00016
Ni7 0.00016 -0.00005 -0.00023
Ni8 -0.00037 0.00022 -0.00025
Ni9 0.00004 0.00007 -0.00013
Ni10 -0.00043 -0.00004 0.00006
Ni11 0.00035 -0.00003 -0.00003
Ni12 0.00016 0.00003 0.00005
Ni13 -0.00027 0.00068 -0.00020
Ni14 -0.00016 0.02948 -0.02406
Ni15 -0.00009 0.00009 0.00011
Ni16 0.00047 -0.00005 -0.00031
Ni17 -0.00004 0.09404 0.00352
Ni18 0.00019 -0.00046 0.00025
Ni19 0.00025 0.00082 -0.00079
Ni20 -0.00006 0.00013 0.00085
Ni21 -0.00018 0.00204 -0.00223
Ni22 -0.00032 0.00179 -0.00033
Ni23 -0.00012 -0.00006 -0.00015
Ni24 0.00020 -0.00004 -0.00076
In1 0.00007 0.00032 0.00007
In2 -0.00015 -0.00036 0.00004
In3 0.00024 -0.00033 -0.00046
In4 0.00002 0.00008 -0.00009
In5 0.00078 -0.00014 0.00028
In6 -0.00002 -0.00025 -0.00027
In7 -0.00006 -0.00009 0.00012
In8 -0.00043 0.00002 0.00037
In9 0.00048 0.01435 0.01447
In10 -0.00069 0.00500 -0.02123
In11 0.00016 -0.00020 0.00032
In12 0.00007 0.00021 -0.00025
In13 0.00009 0.00020 0.00006
In14 -0.00006 0.00016 -0.00004
In15 -0.00021 0.00058 0.00103
In16 -0.00009 -0.00027 0.00009

Si18 moved by 0.00002 -0.01500 0.00033; energy -245367.654832
Si1 0.00004 0.00001 0.00019
Si2 0.00004 -0.00011 0.00005
Si3 -0.00013 0.00006 0.00003
Si4 0.00023 0.00010 -0.00011
Si5 -0.00010 0.00006 -0.00035
Si6 0.00013 -0.00024 -0.00007
Si7 -0.00011 0.00012 -0.00003
Si8 -0.00013 0.00006 0.00037
Si9 0.00012 -0.00039 -0.00026
Si10 -0.00002 -0.00008 -0.00002
Si11 0.00018 0.00005 0.00031
Si12 -0.00046 0.00038 -0.00026
Si13 -0.00001 0.00071 -0.00036
Si14 -0.00010 -0.00489 0.01009
Si15 -0.00105 -0.02199 -0.01295
Si16 0.00017 -0.00021 0.00014
Si17 0.00003 -0.00180 -0.00043
Si18 0.00082 0.17884 -0.02704
Si19 0.00032 -0.00035 -0.00071
Si20 0.00001 -0.00020 0.00016
Si21 -0.00008 0.00006 0.00014
Si22 -0.00027 -0.00040 0.00016
Si23 -0.00008 -0.00012 0.00029
Si24 -0.00007 -0.00009 -0.00012
Ni1 -0.00013 0.00007 0.00002
Ni2 0.00029 0.00005 0.00000
Ni3 -0.00018 -0.00001 -0.00003
Ni4 0.00012 0.00000 -0.00044
Ni5 -0.00009 -0.00003 0.00000
Ni6 0.00002 0.00009 0.00018
Ni7 0.00018 0.00006 -0.00025
Ni8 -0.00037 0.00021 -0.00033
Ni9 0.00003 0.00005 -0.00001
Ni10 -0.00041 -0.00009 -0.00013
Ni11 0.00038 -0.00006 0.00006
Ni12 0.00013 -0.00003 -0.00012
Ni13 -0.00022 -0.00081 0.00027
Ni14 0.00055 -0.02977 0.02446
Ni15 -0.00008 -0.00015 -0.00014
Ni16 0.00044 0.00004 0.00003
Ni17 -0.00022 -0.09757 -0.00384
Ni18 0.00020 0.00045 -0.00037
Ni19 -0.00031 0.00009 0.00017
Ni20 -0.00018 0.00025 -0.00017
Ni21 -0.00041 -0.00180 0.00226
Ni22 0.00022 -0.00125 -0.00030
Ni23 -0.00008 -0.00004 0.00018
Ni24 -0.00003 0.00007 0.00045
In1 0.00009 0.00033 0.00002
In2 -0.00015 -0.00036 0.00008
In3 0.00010 -0.00048 -0.00011
In4 0.00001 0.00003 -0.00006
In5 0.00084 -0.00011 0.00038
In6 -0.00001 0.00000 -0.00024
In7 -0.00006 -0.00017 0.00014
In8 -0.00044 -0.00012 0.00037
In9 -0.00039 -0.01361 -0.01424
In10 0.00055 -0.00560 0.02163
In11 0.00028 -0.00002 0.00022
In12 0.00008 0.00009 -0.00029
In13 0.00012 0.00017 0.00006
In14 -0.00013 0.00004 -0.00044
In15 -0.00013 0.00061 0.00116
In16 -0.00007 -0.00020 0.00014

Si18 moved by -0.00049 -0.00091 0.01496; energy -245367.655313
Si1 0.00006 0.00005 0.00020
Si2 0.00005 -0.00013 0.00011
Si3 -0.00014 0.00001 -0.00001
Si4 0.00023 0.00016 -0.00002
Si5 -0.00008 0.00010 -0.00028
Si6 0.00013 -0.00017 -0.00005
Si7 -0.00011 0.00009 -0.00008
Si8 -0.00012 0.00000 0.00030
Si9 0.00013 -0.00028 -0.00017
Si10 -0.00001 -0.00007 -0.00008
Si11 0.00017 0.00003 0.00028
Si12 -0.00042 0.00037 -0.00006
Si13 -0.00008 0.00086 -0.00048
Si14 0.00063 -0.00820 0.02497
Si15 -0.00127 0.01656 0.01311
Si16 0.00029 -0.00114 0.00274
Si17 -0.00031 0.00130 0.00636
Si18 0.00478 0.03527 -0.11497
Si19 0.00031 0.00027 0.00131
Si20 -0.00005 -0.00043 -0.00023
Si21 -0.00005 0.00021 0.00035
Si22 0.00015 -0.00072 0.00056
Si23 -0.00025 -0.00074 0.00089
Si24 -0.00001 0.00003 -0.00037
Ni1 -0.00014 0.00015 0.00009
Ni2 0.00030 -0.00002 -0.00001
Ni3 -0.00017 -0.00005 0.00020
Ni4 0.00012 -0.00011 -0.00060
Ni5 -0.00011 -0.00001 -0.00001
Ni6 0.00000 0.00007 0.00005
Ni7 0.00015 0.00001 -0.00026
Ni8 -0.00038 0.00026 -0.00024
Ni9 0.00004 0.00005 -0.00009
Ni10 -0.00043 -0.00007 -0.00003
Ni11 0.00035 -0.00011 -0.00016
Ni12 0.00013 -0.00002 0.00001
Ni13 -0.00039 -0.00019 -0.00236
Ni14 -0.00435 -0.02082 0.02159
Ni15 -0.00011 -0.00014 -0.00020
Ni16 0.00045 -0.00005 0.00041
Ni17 0.00034 -0.01603 -0.00204
Ni18 0.00021 0.00039 -0.00808
Ni19 -0.00096 0.00049 0.00103
Ni20 -0.00012 0.00053 0.00051
Ni21 -0.00048 -0.00189 -0.00176
Ni22 -0.00006 0.00048 0.00657
Ni23 -0.00012 -0.00004 -0.00008
Ni24 0.00103 -0.00016 -0.00088
In1 0.00010 0.00036 0.00001
In2 -0.00017 -0.00039 0.00007
In3 0.00017 -0.00067 -0.00022
In4 0.00003 0.00006 -0.00010
In5 0.00081 -0.00015 0.00036
In6 -0.00002 -0.00012 -0.00024
In7 -0.00005 -0.00011 0.00011
In8 -0.00045 -0.00004 0.00043
In9 -0.00089 0.01255 0.00951
In10 0.00101 -0.01868 0.04105
In11 0.00026 -0.00001 0.00024
In12 0.00008 0.00016 -0.00013
In13 0.00009 0.00014 -0.00014
In14 -0.00019 0.00022 -0.00052
In15 -0.00004 0.00064 0.00136
In16 -0.00007 -0.00012 0.00015

Si18 moved by 0.00049 0.00091 -0.01496; energy -245367.655344
Si1 0.00006 -0.00006 0.00021
Si2 0.00001 -0.00006 0.00004
Si3 -0.00013 0.00006 0.00001
Si4 0.00021 0.00005 -0.00015
Si5 -0.00011 0.00010 -0.00051
Si6 0.00014 -0.00025 -0.00007
Si7 -0.00009 0.00009 -0.00003
Si8 -0.00014 0.00012 0.00042
Si9 0.00015 -0.00046 -0.00025
Si10 -0.00002 -0.00010 -0.00003
Si11 0.00016 0.00005 0.00021
Si12 -0.00048 0.00036 -0.00046
Si13 0.00003 -0.00036 0.00042
Si14 -0.00071 0.00865 -0.02624
Si15 0.00095 -0.01698 -0.01306
Si16 0.00011 0.00101 -0.00260
Si17 0.00025 -0.00114 -0.00590
Si18 -0.00520 -0.03565 0.11271
Si19 -0.00027 -0.00101 -0.00173
Si20 0.00000 0.00001 0.00043
Si21 -0.00010 0.00010 -0.00016
Si22 0.00007 0.00024 -0.00088
Si23 0.00031 0.00029 -0.00007
Si24 -0.00008 -0.00005 0.00031
Ni1 -0.00015 0.00002 0.00005
Ni2 0.00030 0.00004 -0.00008
Ni3 -0.00019 0.00006 -0.00020
Ni4 0.00011 0.00004 -0.00026
Ni5 -0.00010 -0.00001 0.00010
Ni6 0.00007 0.00011 0.00029
Ni7 0.00018 0.00000 -0.00021
Ni8 -0.00036 0.00017 -0.00034
Ni9 0.00002 0.00007 -0.00004
Ni10 -0.00041 -0.00006 -0.00004
Ni11 0.00038 0.00002 0.00020
Ni12 0.00016 0.00002 -0.00007
Ni13 -0.00011 0.00004 0.00242
Ni14 0.00505 0.02103 -0.02067
Ni15 -0.00005 0.00009 0.00016
Ni16 0.00046 0.00002 -0.00068
Ni17 -0.00060 0.01620 0.00201
Ni18 0.00019 -0.00042 0.00807
Ni19 0.00091 0.00041 -0.00169
Ni20 -0.00012 -0.00016 0.00021
Ni21 -0.00008 0.00208 0.00174
Ni22 -0.00005 0.00009 -0.00721
Ni23 -0.00008 -0.00006 0.00011
Ni24 -0.00085 0.00020 0.00051
In1 0.00006 0.00028 0.00008
In2 -0.00013 -0.00033 0.00005
In3 0.00017 -0.00013 -0.00037
In4 0.00000 0.00005 -0.00004
In5 0.00081 -0.00011 0.00030
In6 -0.00001 -0.00014 -0.00028
In7 -0.00007 -0.00015 0.00015
In8 -0.00042 -0.00007 0.00031
In9 0.00091 -0.01142 -0.00962
In10 -0.00109 0.01668 -0.03866
In11 0.00018 -0.00020 0.00030
In12 0.00006 0.00013 -0.00041
In13 0.00013 0.00021 0.00025
In14 -0.00001 -0.00002 0.00003
In15 -0.00030 0.00054 0.00086
In16 -0.00009 -0.00035 0.00009

Si19 moved by 0.01500 0.00000 -0.00028; energy -245367.654658
Si1 0.00004 0.00004 0.00020
Si2 0.00003 -0.00010 0.00007
Si3 -0.00013 0.00004 0.00000
Si4 0.00024 0.00009 -0.00011
Si5 -0.00011 0.00010 -0.00040
Si6 0.00013 -0.00024 -0.00007
Si7 -0.00010 0.00011 -0.00004
Si8 -0.00013 0.00001 0.00045
Si9 0.00014 -0.00037 -0.00024
Si10 -0.00001 -0.00010 -0.00005
Si11 0.00016 0.00004 0.00025
Si12 -0.00039 0.00039 -0.00011
Si13 -0.00001 0.00024 -0.00007
Si14 0.01554 -0.00001 0.00117
Si15 0.00340 0.00026 0.00060
Si16 0.00020 -0.00006 0.00000
Si17 -0.00001 0.00006 0.00024
Si18 0.00072 -0.00033 -0.00001
Si19 -0.20027 -0.00310 -0.02799
Si20 -0.00003 -0.00019 0.00013
Si21 -0.00008 0.00016 0.00011
Si22 0.00352 0.00084 0.00145
Si23 0.00231 0.00005 -0.00212
Si24 -0.00003 -0.00002 -0.00004
Ni1 -0.00015 0.00008 0.00008
Ni2 0.00030 0.00003 -0.00003
Ni3 -0.00020 0.00002 -0.00003
Ni4 0.00014 -0.00005 -0.00053
Ni5 -0.00011 -0.00001 0.00004
Ni6 0.00004 0.00010 0.00017
Ni7 0.00017 0.00000 -0.00028
Ni8 -0.00038 0.00023 -0.00039
Ni9 0.00003 0.00006 -0.00007
Ni10 -0.00042 -0.00006 -0.00004
Ni11 0.00039 -0.00005 0.00003
Ni12 0.00015 0.00000 -0.00002
Ni13 -0.00025 -0.00004 0.00004
Ni14 0.00072 0.00002 0.00052
Ni15 -0.00008 -0.00006 0.00001
Ni16 0.00046 0.00000 -0.00013
Ni17 0.00046 -0.00039 0.00077
Ni18 0.00020 0.00000 -0.00003
Ni19 0.00798 -0.01045 0.01621
Ni20 -0.00011 0.00020 0.00034
Ni21 0.07810 0.00180 -0.00324
Ni22 0.07862 0.00156 -0.00192
Ni23 -0.00010 -0.00004 -0.00003
Ni24 0.00792 0.00932 0.01214
In1 0.00008 0.00030 0.00004
In2 -0.00016 -0.00035 0.00007
In3 -0.00015 -0.00006 -0.00111
In4 0.00001 -0.00009 -0.00005
In5 0.00075 -0.00013 0.00033
In6 -0.00002 -0.00013 -0.00026
In7 -0.00006 -0.00012 0.00013
In8 -0.00040 -0.00004 0.00011
In9 0.00022 0.00046 -0.00031
In10 -0.00007 -0.00031 -0.00010
In11 0.00025 -0.00012 0.00036
In12 0.00008 0.00016 -0.00028
In13 0.00011 0.00018 0.00008
In14 0.00002 0.00029 -0.00045
In15 0.00040 0.00003 0.00428
In16 -0.00008 -0.00023 0.00012

Si19 moved by -0.01500 0.00000 0.00028; energy -245367.654744
Si1 0.00008 -0.00006 0.00021
Si2 0.00003 -0.00009 0.00009
Si3 -0.00013 0.00003 0.00000
Si4 0.00019 0.00013 -0.00006
Si5 -0.00008 0.00010 -0.00039
Si6 0.00014 -0.00018 -0.00005
Si7 -0.00010 0.00008 -0.00007
Si8 -0.00012 0.00011 0.00027
Si9 0.00014 -0.00036 -0.00018
Si10 -0.00002 -0.00008 -0.00006
Si11 0.00017 0.00004 0.00025
Si12 -0.00051 0.00033 -0.00041
Si13 -0.00004 0.00027 0.00001
Si14 -0.01549 -0.00011 -0.00113
Si15 -0.00389 -0.00014 -0.00066
Si16 0.00019 -0.00009 0.00019
Si17 -0.00004 0.00008 0.00003
Si18 -0.00071 0.00028 -0.00055
Si19 0.19999 0.00242 0.02370
Si20 -0.00002 -0.00024 0.00008
Si21 -0.00007 0.00016 0.00009
Si22 -0.00320 -0.00130 -0.00193
Si23 -0.00228 -0.00053 0.00287
Si24 -0.00006 0.00000 -0.00001
Ni1 -0.00014 0.00009 0.00006
Ni2 0.00030 -0.00001 -0.00007
Ni3 -0.00017 -0.00001 0.00003
Ni4 0.00010 -0.00001 -0.00033
Ni5 -0.00010 0.00000 0.00005
Ni6 0.00002 0.00008 0.00017
Ni7 0.00017 0.00001 -0.00019
Ni8 -0.00036 0.00020 -0.00019
Ni9 0.00003 0.00006 -0.00007
Ni10 -0.00042 -0.00007 -0.00003
Ni11 0.00034 -0.00004 0.00001
Ni12 0.00014 0.00000 -0.00004
Ni13 -0.00025 -0.00010 -0.00001
Ni14 -0.00039 -0.00055 0.00051
Ni15 -0.00008 0.00000 -0.00006
Ni16 0.00044 -0.00001 -0.00014
Ni17 -0.00073 0.00014 -0.00097
Ni18 0.00019 -0.00001 -0.00005
Ni19 -0.00790 0.01139 -0.01700
Ni20 -0.00013 0.00018 0.00034
Ni21 -0.07869 -0.00546 0.00538
Ni22 -0.07867 0.00281 0.00336
Ni23 -0.00009 -0.00007 0.00005
Ni24 -0.00767 -0.00936 -0.01261
In1 0.00008 0.00035 0.00005
In2 -0.00015 -0.00037 0.00005
In3 0.00051 -0.00075 0.00053
In4 0.00001 0.00021 -0.00010
In5 0.00086 -0.00012 0.00032
In6 -0.00001 -0.00012 -0.00025
In7 -0.00006 -0.00014 0.00013
In8 -0.00046 -0.00007 0.00063
In9 -0.00010 0.00032 0.00010
In10 -0.00009 -0.00048 0.00008
In11 0.00019 -0.00009 0.00018
In12 0.00007 0.00014 -0.00027
In13 0.00010 0.00018 0.00004
In14 -0.00023 -0.00008 -0.00004
In15 -0.00076 0.00116 -0.00206
In16 -0.00008 -0.00024 0.00012

Si19 moved by -0.00002 0.01500 -0.00033; energy -245367.655330
Si1 0.00004 0.00004 0.00022
Si2 0.00006 -0.00011 0.00016
Si3 -0.00011 0.00003 0.00000
Si4 0.00020 0.00009 -0.00017
Si5 -0.00009 0.00011 -0.00049
Si6 0.00012 -0.00019 -0.00007
Si7 -0.00008 0.00010 -0.00009
Si8 -0.00016 -0.00003 0.00039
Si9 0.00010 -0.00037 -0.00031
Si10 -0.00004 -0.00006 -0.00005
Si11 0.00018 0.00005 0.00025
Si12 -0.00025 0.00041 -0.00031
Si13 0.00004 0.00034 -0.00012
Si14 0.00004 0.01986 -0.00535
Si15 -0.00050 -0.00148 -0.00061
Si16 0.00014 -0.00016 0.00017
Si17 0.00007 0.00007 0.00007
Si18 0.00078 0.00001 0.00034
Si19 -0.00131 -0.11504 0.00899
Si20 0.00001 -0.00024 0.00007
Si21 -0.00009 0.00014 0.00006
Si22 0.00089 0.00783 -0.00143
Si23 0.00048 -0.00308 0.00065
Si24 -0.00006 -0.00012 -0.00013
Ni1 -0.00011 0.00002 0.00013
Ni2 0.00027 0.00003 -0.00007
Ni3 -0.00014 0.00003 -0.00007
Ni4 0.00013 0.00002 -0.00032
Ni5 -0.00010 0.00000 0.00006
Ni6 0.00003 0.00013 0.00028
Ni7 0.00017 -0.00002 -0.00027
Ni8 -0.00039 0.00016 -0.00028
Ni9 0.00002 0.00003 -0.00006
Ni10 -0.00042 -0.00006 -0.00004
Ni11 0.00027 -0.00002 0.00038
Ni12 0.00015 0.00002 -0.00002
Ni13 -0.00032 0.00001 -0.00007
Ni14 0.00010 0.00090 0.00115
Ni15 -0.00007 0.00000 -0.00007
Ni16 0.00047 0.00004 0.00000
Ni17 -0.00084 0.00024 -0.00154
Ni18 0.00007 -0.00013 -0.00036
Ni19 -0.00867 0.01309 -0.02376
Ni20 -0.00010 0.00025 0.00046
Ni21 -0.00098 0.03025 -0.01515
Ni22 0.00279 0.03179 0.01695
Ni23 -0.00008 -0.00004 0.00005
Ni24 0.00769 0.01328 0.01881
In1 0.00009 0.00031 0.00006
In2 -0.00016 -0.00036 0.00004
In3 -0.00001 -0.00039 0.00001
In4 0.00009 -0.00001 -0.00001
In5 0.00060 -0.00028 0.00024
In6 -0.00002 -0.00011 -0.00028
In7 -0.00006 -0.00015 0.00013
In8 -0.00030 0.00002 0.00033
In9 -0.00008 0.00051 0.00026
In10 -0.00015 -0.00060 0.00003
In11 -0.00009 0.00001 0.00029
In12 0.00005 0.00011 -0.00029
In13 0.00011 0.00027 0.00007
In14 0.00023 0.00023 -0.00064
In15 -0.00060 0.00247 0.00114
In16 -0.00009 -0.00025 0.00021

Si19 moved by 0.00002 -0.01500 0.00033; energy -245367.655340
Si1 0.00008 -0.00006 0.00019
Si2 0.00000 -0.00008 0.00000
Si3 -0.00015 0.00003 0.00000
Si4 0.00023 0.00013 0.00000
Si5 -0.00010 0.00008 -0.00031
Si6 0.00015 -0.00023 -0.00006
Si7 -0.00012 0.00008 -0.00001
Si8 -0.00010 0.00015 0.00032
Si9 0.00018 -0.00036 -0.00011
Si10 0.00000 -0.00012 -0.00006
Si11 0.00015 0.00003 0.00024
Si12 -0.00064 0.00032 -0.00022
Si13 -0.00008 0.00017 0.00006
Si14 -0.00008 -0.02047 0.00611
Si15 -0.00002 0.00166 0.00041
Si16 0.00026 0.00001 0.00001
Si17 -0.00012 0.00007 0.00021
Si18 -0.00077 -0.00009 -0.00093
Si19 0.00212 0.11479 -0.00959
Si20 -0.00006 -0.00019 0.00015
Si21 -0.00006 0.00018 0.00014
Si22 -0.00047 -0.00829 0.00074
Si23 -0.00043 0.00265 0.00018
Si24 -0.00003 0.00010 0.00008
Ni1 -0.00017 0.00015 0.00002
Ni2 0.00033 -0.00001 -0.00003
Ni3 -0.00022 -0.00003 0.00006
Ni4 0.00010 -0.00008 -0.00054
Ni5 -0.00011 -0.00001 0.00003
Ni6 0.00004 0.00005 0.00006
Ni7 0.00016 0.00003 -0.00021
Ni8 -0.00035 0.00027 -0.00028
Ni9 0.00005 0.00008 -0.00008
Ni10 -0.00042 -0.00006 -0.00003
Ni11 0.00046 -0.00007 -0.00033
Ni12 0.00014 -0.00002 -0.00004
Ni13 -0.00018 -0.00014 0.00011
Ni14 0.00021 -0.00140 0.00002
Ni15 -0.00009 -0.00007 0.00003
Ni16 0.00043 -0.00005 -0.00028
Ni17 0.00057 -0.00053 0.00133
Ni18 0.00032 0.00010 0.00028
Ni19 0.00822 -0.01199 0.02219
Ni20 -0.00014 0.00013 0.00024
Ni21 0.00034 -0.03074 0.01594
Ni22 -0.00295 -0.03050 -0.01689
Ni23 -0.00011 -0.00006 -0.00002
Ni24 -0.00784 -0.01357 -0.01999
In1 0.00007 0.00034 0.00003
In2 -0.00015 -0.00036 0.00008
In3 0.00038 -0.00048 -0.00058
In4 -0.00007 0.00013 -0.00016
In5 0.00101 0.00003 0.00043
In6 -0.00001 -0.00014 -0.00023
In7 -0.00006 -0.00011 0.00013
In8 -0.00057 -0.00013 0.00043
In9 0.00019 0.00025 -0.00053
In10 -0.00001 -0.00019 -0.00005
In11 0.00053 -0.00022 0.00026
In12 0.00010 0.00019 -0.00026
In13 0.00010 0.00009 0.00006
In14 -0.00043 0.00000 0.00014
In15 0.00027 -0.00124 0.00107
In16 -0.00007 -0.00021 0.00003

Si19 moved by -0.00049 -0.00091 0.01496; energy -245367.655097
Si1 0.00008 0.00006 0.00019
Si2 0.00002 -0.00008 0.00008
Si3 -0.00013 0.00005 0.00001
Si4 0.00022 0.00007 -0.00009
Si5 -0.00011 0.00010 -0.00037
Si6 0.00016 -0.00026 -0.00005
Si7 -0.00011 0.00008 -0.00001
Si8 -0.00010 -0.00002 0.00035
Si9 0.00018 -0.00041 -0.00022
Si10 -0.00001 -0.00007 0.00000
Si11 0.00016 0.00004 0.00025
Si12 -0.00043 0.00066 -0.00009
Si13 0.00001 0.00025 0.00000
Si14 -0.00087 -0.00801 0.00658
Si15 0.00028 0.00055 0.01416
Si16 0.00021 -0.00013 0.00016
Si17 -0.00010 0.00010 0.00007
Si18 -0.00015 0.00056 0.00125
Si19 -0.02047 0.01287 -0.13786
Si20 -0.00004 -0.00022 0.00015
Si21 -0.00005 0.00019 0.00014
Si22 0.00117 -0.00171 -0.00907
Si23 -0.00385 0.00080 0.01740
Si24 -0.00004 0.00004 -0.00004
Ni1 -0.00018 0.00008 0.00001
Ni2 0.00033 0.00003 -0.00001
Ni3 -0.00018 0.00003 0.00006
Ni4 0.00012 -0.00006 -0.00054
Ni5 -0.00014 -0.00002 -0.00002
Ni6 0.00004 0.00011 0.00012
Ni7 0.00015 0.00001 -0.00026
Ni8 -0.00037 0.00023 -0.00063
Ni9 0.00004 0.00007 -0.00004
Ni10 -0.00042 -0.00010 -0.00010
Ni11 0.00042 -0.00004 0.00008
Ni12 0.00015 -0.00003 -0.00010
Ni13 -0.00023 -0.00008 -0.00015
Ni14 -0.00036 0.00110 0.00349
Ni15 -0.00014 -0.00010 -0.00001
Ni16 0.00046 0.00004 -0.00015
Ni17 -0.00031 0.00001 0.00044
Ni18 0.00020 0.00012 -0.00019
Ni19 0.01507 -0.02500 0.03921
Ni20 -0.00012 0.00014 0.00031
Ni21 -0.00153 -0.01464 0.01366
Ni22 -0.00098 0.01214 0.01411
Ni23 -0.00010 -0.00004 0.00001
Ni24 0.01106 0.02167 0.02971
In1 0.00006 0.00031 0.00003
In2 -0.00014 -0.00035 0.00007
In3 0.00059 -0.00113 -0.00063
In4 0.00002 -0.00011 0.00033
In5 0.00082 -0.00020 0.00000
In6 -0.00001 -0.00011 -0.00024
In7 -0.00006 -0.00013 0.00013
In8 -0.00040 0.00010 0.00029
In9 0.00010 0.00030 -0.00030
In10 -0.00011 -0.00045 -0.00030
In11 0.00022 -0.00050 0.00084
In12 0.00007 0.00015 -0.00025
In13 0.00010 0.00018 0.00005
In14 -0.00008 0.00057 -0.00051
In15 -0.00011 0.00042 0.00837
In16 -0.00009 -0.00026 0.00010

Si19 moved by 0.00049 0.00091 -0.01496; energy -245367.655199
Si1 0.00004 -0.00008 0.00022
Si2 0.00005 -0.00011 0.00007
Si3 -0.00013 0.00002 -0.00001
Si4 0.00021 0.00015 -0.00008
Si5 -0.00008 0.00010 -0.00041
Si6 0.00011 -0.00016 -0.00007
Si7 -0.00009 0.00011 -0.00010
Si8 -0.00015 0.00013 0.00036
Si9 0.00011 -0.00032 -0.00020
Si10 -0.00002 -0.00010 -0.00011
Si11 0.00017 0.00004 0.00024
Si12 -0.00047 0.00007 -0.00043
Si13 -0.00005 0.00026 -0.00006
Si14 0.00089 0.00742 -0.00648
Si15 -0.00072 -0.00036 -0.01418
Si16 0.00019 -0.00001 0.00003
Si17 0.00005 0.00004 0.00021
Si18 0.00016 -0.00058 -0.00175
Si19 0.02307 -0.01342 0.14267
Si20 -0.00001 -0.00021 0.00006
Si21 -0.00010 0.00012 0.00006
Si22 -0.00081 0.00134 0.00881
Si23 0.00408 -0.00131 -0.01716
Si24 -0.00006 -0.00006 -0.00001
Ni1 -0.00010 0.00009 0.00013
Ni2 0.00028 -0.00001 -0.00009
Ni3 -0.00018 -0.00002 -0.00006
Ni4 0.00011 0.00000 -0.00031
Ni5 -0.00007 0.00000 0.00011
Ni6 0.00003 0.00007 0.00022
Ni7 0.00018 0.00000 -0.00022
Ni8 -0.00037 0.00020 0.00006
Ni9 0.00002 0.00004 -0.00010
Ni10 -0.00043 -0.00003 0.00003
Ni11 0.00031 -0.00005 -0.00004
Ni12 0.00013 0.00003 0.00004
Ni13 -0.00027 -0.00005 0.00016
Ni14 0.00073 -0.00161 -0.00233
Ni15 -0.00003 0.00003 -0.00004
Ni16 0.00045 -0.00006 -0.00013
Ni17 0.00005 -0.00027 -0.00064
Ni18 0.00020 -0.00014 0.00011
Ni19 -0.01651 0.02766 -0.04253
Ni20 -0.00012 0.00025 0.00038
Ni21 0.00061 0.01464 -0.01395
Ni22 0.00059 -0.01161 -0.01514
Ni23 -0.00010 -0.00007 0.00002
Ni24 -0.01180 -0.02307 -0.03176
In1 0.00010 0.00034 0.00006
In2 -0.00017 -0.00037 0.00005
In3 -0.00025 0.00031 0.00008
In4 0.00001 0.00022 -0.00048
In5 0.00079 -0.00006 0.00065
In6 -0.00002 -0.00015 -0.00027
In7 -0.00006 -0.00014 0.00013
In8 -0.00047 -0.00021 0.00046
In9 0.00001 0.00047 0.00009
In10 -0.00005 -0.00034 0.00028
In11 0.00022 0.00029 -0.00030
In12 0.00007 0.00014 -0.00029
In13 0.00011 0.00019 0.00007
In14 -0.00012 -0.00036 0.00002
In15 -0.00024 0.00077 -0.00627
In16 -0.00007 -0.00021 0.00014

Si20 moved by 0.01500 0.00000 -0.00028; energy -245367.654672
Si1 0.00005 -0.00001 0.00020
Si2 0.00002 -0.00009 0.00008
Si3 -0.00011 0.00002 0.00000
Si4 0.00022 0.00012 -0.00008
Si5 -0.00010 0.00011 -0.00039
Si6 0.00012 -0.00021 -0.00006
Si7 -0.00010 0.00009 -0.00006
Si8 -0.00013 0.00006 0.00035
Si9 0.00015 -0.00037 -0.00020
Si10 -0.00004 -0.00008 -0.00005
Si11 0.00020 0.00004 0.00025
Si12 -0.00047 0.00036 -0.00025
Si13 0.01974 0.00028 -0.00047
Si14 -0.00009 -0.00016 -0.00012
Si15 -0.00017 0.00009 -0.00009
Si16 0.00115 -0.00007 0.00007
Si17 0.00138 0.00006 0.00012
Si18 0.00002 -0.00007 -0.00030
Si19 0.00002 -0.00028 -0.00018
Si20 -0.20413 -0.00076 0.00441
Si21 0.00425 0.00019 0.00008
Si22 0.00013 -0.00032 -0.00016
Si23 0.00003 -0.00019 0.00040
Si24 0.00329 -0.00006 -0.00007
Ni1 -0.00015 0.00009 0.00007
Ni2 0.00030 0.00001 -0.00005
Ni3 -0.00018 0.00000 0.00002
Ni4 0.00012 -0.00004 -0.00044
Ni5 -0.00010 0.00000 0.00004
Ni6 0.00004 0.00009 0.00016
Ni7 0.00014 0.00001 -0.00025
Ni8 -0.00037 0.00021 -0.00029
Ni9 0.00003 0.00006 -0.00007
Ni10 -0.00042 -0.00007 -0.00004
Ni11 0.00037 -0.00004 0.00000
Ni12 0.00019 -0.00001 -0.00003
Ni13 0.00060 -0.00005 0.00001
Ni14 0.00019 -0.00025 0.00060
Ni15 0.07761 0.00183 -0.00281
Ni16 0.04872 -0.00124 -0.00182
Ni17 -0.00018 -0.00015 -0.00008
Ni18 0.00103 -0.00001 -0.00002
Ni19 -0.00004 0.00046 -0.00031
Ni20 0.04342 0.00008 0.00109
Ni21 -0.00026 0.00012 0.00000
Ni22 0.00000 0.00029 -0.00033
Ni23 0.00159 -0.00006 -0.00001
Ni24 0.00007 0.00002 -0.00014
In1 0.00006 0.00033 0.00005
In2 -0.00015 -0.00037 0.00006
In3 0.00017 -0.00042 -0.00029
In4 0.00001 0.00007 -0.00008
In5 0.00081 -0.00012 0.00032
In6 -0.00003 -0.00011 -0.00025
In7 -0.00006 -0.00014 0.00013
In8 -0.00044 -0.00006 0.00037
In9 0.00000 0.00040 -0.00011
In10 0.00036 -0.00039 -0.00005
In11 0.00022 -0.00012 0.00029
In12 0.00014 0.00013 -0.00027
In13 0.00094 0.00018 0.00009
In14 -0.00009 0.00011 -0.00023
In15 -0.00018 0.00059 0.00108
In16 0.00004 -0.00022 0.00011

Si20 moved by -0.01500 0.00000 0.00028; energy -245367.654666
Si1 0.00007 0.00000 0.00021
Si2 0.00004 -0.00011 0.00007
Si3 -0.00016 0.00005 0.00000
Si4 0.00021 0.00010 -0.00009
Si5 -0.00009 0.00009 -0.00040
Si6 0.00015 -0.00021 -0.00006
Si7 -0.00010 0.00010 -0.00005
Si8 -0.00012 0.00005 0.00037
Si9 0.00013 -0.00036 -0.00022
Si10 0.00001 -0.00010 -0.00006
Si11 0.00013 0.00004 0.00024
Si12 -0.00044 0.00037 -0.00027
Si13 -0.01979 0.00014 0.00018
Si14 0.00007 -0.00011 -0.00006
Si15 -0.00029 0.00007 -0.00004
Si16 -0.00076 -0.00008 0.00003
Si17 -0.00143 0.00007 0.00020
Si18 -0.00002 0.00000 -0.00026
Si19 0.00003 -0.00035 -0.00016
Si20 0.20410 -0.00010 -0.00299
Si21 -0.00440 0.00015 0.00023
Si22 0.00013 -0.00017 -0.00017
Si23 0.00001 -0.00027 0.00041
Si24 -0.00338 -0.00003 0.00005
Ni1 -0.00013 0.00008 0.00007
Ni2 0.00030 0.00001 -0.00005
Ni3 -0.00019 0.00001 -0.00002
Ni4 0.00011 -0.00003 -0.00042
Ni5 -0.00011 -0.00001 0.00005
Ni6 0.00003 0.00009 0.00018
Ni7 0.00019 0.00000 -0.00023
Ni8 -0.00038 0.00021 -0.00029
Ni9 0.00004 0.00006 -0.00007
Ni10 -0.00042 -0.00006 -0.00003
Ni11 0.00036 -0.00005 0.00003
Ni12 0.00009 0.00001 -0.00002
Ni13 -0.00110 -0.00004 0.00004
Ni14 0.00016 -0.00023 0.00049
Ni15 -0.07783 0.00161 0.00020
Ni16 -0.04785 -0.00149 -0.00007
Ni17 -0.00009 -0.00012 -0.00009
Ni18 -0.00064 -0.00003 -0.00002
Ni19 -0.00003 0.00044 -0.00033
Ni20 -0.04361 0.00008 0.00257
Ni21 -0.00032 0.00008 0.00007
Ni22 -0.00011 0.00028 -0.00038
Ni23 -0.00178 -0.00006 0.00010
Ni24 0.00011 0.00000 -0.00017
In1 0.00010 0.00032 0.00004
In2 -0.00016 -0.00035 0.00006
In3 0.00018 -0.00040 -0.00029
In4 0.00002 0.00004 -0.00007
In5 0.00080 -0.00014 0.00034
In6 -0.00001 -0.00015 -0.00025
In7 -0.00006 -0.00011 0.00013
In8 -0.00043 -0.00005 0.00038
In9 0.00012 0.00038 -0.00014
In10 -0.00052 -0.00039 0.00000
In11 0.00022 -0.00010 0.00025
In12 0.00001 0.00015 -0.00028
In13 -0.00072 0.00019 0.00008
In14 -0.00011 0.00010 -0.00025
In15 -0.00016 0.00059 0.00112
In16 -0.00020 -0.00024 0.00011

Si20 moved by -0.00002 0.01500 -0.00033; energy -245367.655586
Si1 0.00007 0.00000 0.00020
Si2 0.00002 -0.00006 0.00006
Si3 -0.00013 0.00002 0.00005
Si4 0.00021 0.00009 -0.00010
Si5 -0.00010 0.00007 -0.00038
Si6 0.00014 -0.00028 -0.00009
Si7 -0.00010 0.00002 -0.00003
Si8 -0.00012 0.00009 0.00036
Si9 0.00014 -0.00038 -0.00020
Si10 0.00000 -0.00001 -0.00005
Si11 0.00015 0.00018 0.00012
Si12 -0.00044 0.00038 -0.00020
Si13 -0.00023 0.01924 -0.00938
Si14 0.00002 -0.00009 -0.00015
Si15 -0.00027 0.00003 -0.00005
Si16 0.00021 -0.00174 -0.00037
Si17 0.00001 -0.00017 -0.00052
Si18 0.00006 -0.00004 -0.00049
Si19 0.00005 -0.00034 -0.00017
Si20 0.00040 -0.08235 0.02899
Si21 -0.00009 0.01057 -0.00069
Si22 0.00002 -0.00030 -0.00022
Si23 0.00000 -0.00021 0.00040
Si24 -0.00019 0.00325 -0.00574
Ni1 -0.00014 0.00010 0.00007
Ni2 0.00030 0.00000 0.00011
Ni3 -0.00019 -0.00001 0.00000
Ni4 0.00013 -0.00001 -0.00046
Ni5 -0.00010 -0.00007 0.00007
Ni6 0.00004 0.00006 0.00019
Ni7 0.00017 0.00004 -0.00045
Ni8 -0.00038 0.00022 -0.00031
Ni9 0.00003 0.00020 -0.00008
Ni10 -0.00042 -0.00019 -0.00014
Ni11 0.00035 -0.00007 -0.00002
Ni12 0.00016 -0.00016 -0.00009
Ni13 -0.00022 -0.00029 -0.00061
Ni14 0.00020 -0.00033 0.00027
Ni15 -0.00042 0.02764 -0.01797
Ni16 0.00071 0.02307 0.00781
Ni17 -0.00013 -0.00017 -0.00011
Ni18 0.00012 0.00048 0.00029
Ni19 0.00003 0.00048 -0.00024
Ni20 -0.00009 0.00200 0.00080
Ni21 -0.00028 0.00002 0.00002
Ni22 -0.00007 0.00048 -0.00011
Ni23 -0.00012 -0.00087 -0.00187
Ni24 0.00009 0.00003 -0.00029
In1 0.00007 0.00033 0.00001
In2 -0.00014 -0.00035 0.00006
In3 0.00013 -0.00037 -0.00031
In4 0.00002 0.00005 -0.00004
In5 0.00080 -0.00012 0.00035
In6 -0.00002 -0.00004 -0.00005
In7 -0.00005 -0.00020 0.00035
In8 -0.00043 -0.00005 0.00037
In9 0.00007 0.00002 0.00005
In10 -0.00011 -0.00010 0.00068
In11 0.00022 -0.00012 0.00030
In12 0.00007 -0.00030 -0.00017
In13 0.00011 -0.00001 0.00009
In14 -0.00009 0.00012 -0.00025
In15 -0.00015 0.00057 0.00108
In16 -0.00009 -0.00002 -0.00074

Si20 moved by 0.00002 -0.01500 0.00033; energy -245367.655571
Si1 0.00005 -0.00001 0.00021
Si2 0.00004 -0.00014 0.00009
Si3 -0.00013 0.00005 -0.00004
Si4 0.00023 0.00012 -0.00007
Si5 -0.00009 0.00013 -0.00040
Si6 0.00013 -0.00014 -0.00004
Si7 -0.00011 0.00017 -0.00007
Si8 -0.00014 0.00003 0.00036
Si9 0.00014 -0.00035 -0.00021
Si10 -0.00003 -0.00016 -0.00006
Si11 0.00018 -0.00011 0.00038
Si12 -0.00046 0.00035 -0.00032
Si13 0.00017 -0.01858 0.00837
Si14 -0.00003 -0.00018 -0.00002
Si15 -0.00019 0.00012 -0.00007
Si16 0.00019 0.00154 0.00056
Si17 -0.00006 0.00043 0.00081
Si18 -0.00006 -0.00003 -0.00007
Si19 0.00000 -0.00030 -0.00016
Si20 -0.00041 0.08189 -0.02674
Si21 -0.00006 -0.01026 0.00110
Si22 0.00022 -0.00018 -0.00011
Si23 0.00004 -0.00025 0.00040
Si24 0.00010 -0.00325 0.00579
Ni1 -0.00014 0.00007 0.00006
Ni2 0.00030 0.00001 -0.00021
Ni3 -0.00017 0.00001 0.00000
Ni4 0.00010 -0.00006 -0.00040
Ni5 -0.00011 0.00006 0.00001
Ni6 0.00003 0.00012 0.00014
Ni7 0.00017 -0.00003 -0.00003
Ni8 -0.00036 0.00021 -0.00026
Ni9 0.00004 -0.00008 -0.00005
Ni10 -0.00043 0.00006 0.00007
Ni11 0.00038 -0.00002 0.00006
Ni12 0.00013 0.00016 0.00002
Ni13 -0.00028 0.00018 0.00064
Ni14 0.00015 -0.00016 0.00080
Ni15 0.00024 -0.02736 0.01720
Ni16 0.00018 -0.02372 -0.00877
Ni17 -0.00014 -0.00009 -0.00007
Ni18 0.00027 -0.00048 -0.00040
Ni19 -0.00010 0.00043 -0.00040
Ni20 -0.00015 -0.00165 -0.00026
Ni21 -0.00030 0.00018 0.00005
Ni22 -0.00003 0.00010 -0.00060
Ni23 -0.00007 0.00090 0.00211
Ni24 0.00009 0.00000 -0.00003
In1 0.00009 0.00032 0.00008
In2 -0.00016 -0.00037 0.00007
In3 0.00021 -0.00045 -0.00027
In4 0.00001 0.00007 -0.00012
In5 0.00081 -0.00014 0.00031
In6 -0.00001 -0.00022 -0.00045
In7 -0.00007 -0.00005 -0.00009
In8 -0.00044 -0.00006 0.00038
In9 0.00005 0.00075 -0.00031
In10 -0.00006 -0.00068 -0.00073
In11 0.00022 -0.00011 0.00024
In12 0.00008 0.00059 -0.00040
In13 0.00011 0.00036 0.00004
In14 -0.00011 0.00009 -0.00024
In15 -0.00018 0.00062 0.00112
In16 -0.00007 -0.00047 0.00097

Si20 moved by -0.00049 -0.00091 0.01496; energy -245367.655538
Si1 0.00006 -0.00002 0.00017
Si2 0.00003 -0.00011 0.00021
Si3 -0.00012 0.00007 0.00012
Si4 0.00021 0.00011 -0.00010
Si5 -0.00010 0.00008 -0.00042
Si6 0.00014 -0.00018 -0.00018
Si7 -0.00010 0.00013 0.00022
Si8 -0.00012 0.00006 0.00038
Si9 0.00015 -0.00037 -0.00021
Si10 -0.00002 -0.00002 -0.00009
Si11 0.00017 -0.00014 0.00052
Si12 -0.00046 0.00035 -0.00031
Si13 -0.00083 -0.00919 0.00715
Si14 -0.00006 -0.00012 -0.00009
Si15 -0.00017 0.00003 0.00004
Si16 0.00032 0.00005 0.01060
Si17 -0.00004 0.00098 0.00208
Si18 -0.00003 -0.00010 -0.00060
Si19 0.00005 -0.00036 -0.00012
Si20 0.00833 0.03007 -0.10203
Si21 -0.00037 -0.00324 -0.00557
Si22 0.00012 -0.00021 -0.00020
Si23 -0.00004 -0.00024 0.00055
Si24 0.00017 -0.00846 0.02159
Ni1 -0.00014 0.00006 0.00008
Ni2 0.00030 -0.00009 -0.00011
Ni3 -0.00018 0.00002 -0.00002
Ni4 0.00011 -0.00001 -0.00042
Ni5 -0.00011 0.00005 0.00007
Ni6 0.00004 0.00009 0.00020
Ni7 0.00017 0.00027 -0.00041
Ni8 -0.00038 0.00021 -0.00033
Ni9 0.00003 0.00007 -0.00013
Ni10 -0.00043 -0.00009 -0.00027
Ni11 0.00037 -0.00006 0.00006
Ni12 0.00013 -0.00003 -0.00034
Ni13 -0.00027 0.00086 0.00195
Ni14 0.00022 -0.00026 0.00013
Ni15 -0.00366 -0.01598 0.01538
Ni16 -0.00165 0.00710 0.01300
Ni17 -0.00016 0.00001 -0.00020
Ni18 0.00017 0.00036 0.00025
Ni19 -0.00002 0.00044 -0.00037
Ni20 -0.00195 -0.00540 0.02677
Ni21 -0.00028 0.00002 -0.00001
Ni22 -0.00004 0.00036 -0.00033
Ni23 -0.00004 0.00335 0.00635
Ni24 0.00006 -0.00001 -0.00012
In1 0.00007 0.00032 0.00001
In2 -0.00014 -0.00038 0.00008
In3 0.00014 -0.00039 -0.00033
In4 0.00001 0.00005 -0.00008
In5 0.00081 -0.00011 0.00034
In6 -0.00002 0.00039 -0.00041
In7 -0.00006 -0.00039 0.00035
In8 -0.00043 -0.00007 0.00036
In9 -0.00001 0.00021 -0.00044
In10 -0.00006 -0.00057 0.00054
In11 0.00023 -0.00010 0.00029
In12 0.00006 0.00035 -0.00037
In13 0.00011 0.00094 0.00279
In14 -0.00009 0.00011 -0.00026
In15 -0.00014 0.00058 0.00116
In16 -0.00007 -0.00145 0.00103

Si20 moved by 0.00049 0.00091 -0.01496; energy -245367.655328
Si1 0.00006 0.00001 0.00024
Si2 0.00003 -0.00008 -0.00006
Si3 -0.00014 0.00000 -0.00012
Si4 0.00022 0.00010 -0.00007
Si5 -0.00009 0.00012 -0.00037
Si6 0.00013 -0.00023 0.00006
Si7 -0.00011 0.00005 -0.00033
Si8 -0.00013 0.00006 0.00034
Si9 0.00014 -0.00036 -0.00021
Si10 -0.00001 -0.00016 -0.00001
Si11 0.00016 0.00022 -0.00002
Si12 -0.00044 0.00038 -0.00021
Si13 0.00080 0.01019 -0.00745
Si14 0.00004 -0.00014 -0.00007
Si15 -0.00029 0.00013 -0.00016
Si16 0.00007 -0.00027 -0.01060
Si17 0.00000 -0.00087 -0.00171
Si18 0.00003 0.00002 0.00005
Si19 0.00000 -0.00028 -0.00021
Si20 -0.00857 -0.03102 0.09919
Si21 0.00021 0.00348 0.00550
Si22 0.00013 -0.00027 -0.00013
Si23 0.00008 -0.00023 0.00026
Si24 -0.00025 0.00795 -0.02069
Ni1 -0.00014 0.00011 0.00006
Ni2 0.00030 0.00011 0.00001
Ni3 -0.00018 -0.00001 0.00002
Ni4 0.00012 -0.00005 -0.00044
Ni5 -0.00010 -0.00007 0.00001
Ni6 0.00003 0.00009 0.00013
Ni7 0.00016 -0.00026 -0.00005
Ni8 -0.00037 0.00022 -0.00025
Ni9 0.00004 0.00005 0.00000
Ni10 -0.00041 -0.00004 0.00020
Ni11 0.00036 -0.00002 -0.00002
Ni12 0.00015 0.00004 0.00027
Ni13 -0.00023 -0.00103 -0.00210
Ni14 0.00013 -0.00023 0.00092
Ni15 0.00378 0.01628 -0.01520
Ni16 0.00271 -0.00722 -0.01317
Ni17 -0.00011 -0.00027 0.00000
Ni18 0.00021 -0.00033 -0.00040
Ni19 -0.00006 0.00046 -0.00027
Ni20 0.00141 0.00563 -0.02475
Ni21 -0.00030 0.00017 0.00008
Ni22 -0.00006 0.00022 -0.00039
Ni23 -0.00013 -0.00290 -0.00522
Ni24 0.00012 0.00003 -0.00020
In1 0.00009 0.00033 0.00008
In2 -0.00016 -0.00033 0.00004
In3 0.00020 -0.00043 -0.00025
In4 0.00002 0.00007 -0.00007
In5 0.00080 -0.00014 0.00032
In6 -0.00001 -0.00065 -0.00011
In7 -0.00006 0.00014 -0.00010
In8 -0.00043 -0.00004 0.00039
In9 0.00013 0.00056 0.00021
In10 -0.00009 -0.00019 -0.00048
In11 0.00021 -0.00012 0.00026
In12 0.00009 -0.00003 -0.00017
In13 0.00011 -0.00056 -0.00257
In14 -0.00011 0.00010 -0.00023
In15 -0.00020 0.00060 0.00105
In16 -0.00009 0.00095 -0.00079

Si21 moved by 0.01500 0.00000 -0.00028; energy -245367.655252
Si1 0.00007 0.00001 0.00020
Si2 0.00001 -0.00012 0.00008
Si3 -0.00013 0.00005 -0.00001
Si4 0.00021 0.00010 -0.00009
Si5 -0.00010 0.00009 -0.00039
Si6 0.00013 -0.00021 -0.00006
Si7 -0.00014 0.00010 -0.00006
Si8 -0.00012 0.00005 0.00037
Si9 0.00014 -0.00036 -0.00021
Si10 0.00002 -0.00010 -0.00007
Si11 0.00012 0.00004 0.00025
Si12 -0.00045 0.00036 -0.00027
Si13 0.00105 0.00023 -0.00010
Si14 0.00003 -0.00012 -0.00006
Si15 -0.00026 0.00007 -0.00004
Si16 0.00024 -0.00005 0.00012
Si17 -0.00017 0.00005 0.00014
Si18 0.00002 -0.00003 -0.00026
Si19 0.00002 -0.00034 -0.00015
Si20 0.00430 -0.00023 0.00009
Si21 -0.12471 0.00057 -0.00005
Si22 0.00013 -0.00022 -0.00017
Si23 0.00002 -0.00025 0.00041
Si24 0.03614 0.00103 0.00005
Ni1 -0.00014 0.00009 0.00007
Ni2 0.00029 0.00001 -0.00006
Ni3 -0.00019 0.00001 -0.00002
Ni4 0.00011 -0.00002 -0.00042
Ni5 -0.00011 -0.00001 0.00005
Ni6 0.00003 0.00009 0.00018
Ni7 0.00020 0.00000 -0.00023
Ni8 -0.00036 0.00021 -0.00030
Ni9 0.00005 0.00005 -0.00007
Ni10 -0.00041 -0.00005 -0.00002
Ni11 0.00036 -0.00005 0.00002
Ni12 0.00012 0.00001 -0.00002
Ni13 0.00151 -0.00006 0.00005
Ni14 0.00016 -0.00023 0.00052
Ni15 0.00121 0.00001 0.00010
Ni16 0.00718 -0.00002 -0.00019
Ni17 -0.00012 -0.00015 -0.00011
Ni18 0.00004 -0.00001 -0.00006
Ni19 -0.00004 0.00046 -0.00031
Ni20 -0.00588 -0.00003 0.00051
Ni21 -0.00028 0.00011 0.00002
Ni22 -0.00009 0.00028 -0.00038
Ni23 0.07666 -0.00124 -0.00002
Ni24 0.00009 0.00001 -0.00017
In1 0.00008 0.00032 0.00005
In2 -0.00015 -0.00035 0.00006
In3 0.00018 -0.00042 -0.00028
In4 0.00001 0.00005 -0.00009
In5 0.00080 -0.00013 0.00033
In6 0.00004 -0.00013 -0.00026
In7 0.00001 -0.00013 0.00012
In8 -0.00043 -0.00005 0.00038
In9 0.00002 0.00038 -0.00014
In10 -0.00018 -0.00038 -0.00002
In11 0.00021 -0.00010 0.00027
In12 -0.00014 0.00014 -0.00027
In13 0.00278 0.00015 -0.00004
In14 -0.00010 0.00011 -0.00023
In15 -0.00017 0.00060 0.00111
In16 0.00003 -0.00022 0.00014

Si21 moved by -0.01500 0.00000 0.00028; energy -245367.655275
Si1 0.00005 -0.00002 0.00021
Si2 0.00005 -0.00008 0.00008
Si3 -0.00013 0.00002 0.00001
Si4 0.00022 0.00012 -0.00008
Si5 -0.00009 0.00011 -0.00039
Si6 0.00014 -0.00021 -0.00006
Si7 -0.00007 0.00008 -0.00005
Si8 -0.00013 0.00007 0.00035
Si9 0.00014 -0.00037 -0.00021
Si10 -0.00005 -0.00007 -0.00004
Si11 0.00021 0.00004 0.00024
Si12 -0.00045 0.00037 -0.00025
Si13 -0.00110 0.00027 0.00001
Si14 -0.00005 -0.00015 -0.00012
Si15 -0.00020 0.00008 -0.00008
Si16 0.00016 -0.00007 0.00014
Si17 0.00012 0.00010 0.00012
Si18 -0.00002 -0.00005 -0.00030
Si19 0.00003 -0.00030 -0.00019
Si20 -0.00435 -0.00025 0.00019
Si21 0.12446 0.00106 -0.00474
Si22 0.00012 -0.00027 -0.00016
Si23 0.00003 -0.00022 0.00040
Si24 -0.03620 0.00067 0.00120
Ni1 -0.00014 0.00009 0.00007
Ni2 0.00031 0.00001 -0.00003
Ni3 -0.00018 0.00000 0.00001
Ni4 0.00012 -0.00004 -0.00044
Ni5 -0.00010 -0.00001 0.00004
Ni6 0.00004 0.00008 0.00016
Ni7 0.00013 0.00001 -0.00025
Ni8 -0.00038 0.00022 -0.00028
Ni9 0.00001 0.00006 -0.00007
Ni10 -0.00044 -0.00007 -0.00005
Ni11 0.00037 -0.00004 0.00002
Ni12 0.00016 -0.00001 -0.00004
Ni13 -0.00200 -0.00008 0.00006
Ni14 0.00019 -0.00025 0.00056
Ni15 -0.00137 0.00001 0.00015
Ni16 -0.00627 -0.00004 0.00007
Ni17 -0.00015 -0.00013 -0.00007
Ni18 0.00035 0.00000 -0.00002
Ni19 -0.00004 0.00045 -0.00033
Ni20 0.00564 0.00005 0.00025
Ni21 -0.00030 0.00009 0.00005
Ni22 -0.00002 0.00030 -0.00033
Ni23 -0.07680 -0.00148 0.00304
Ni24 0.00009 0.00002 -0.00014
In1 0.00008 0.00033 0.00004
In2 -0.00016 -0.00037 0.00007
In3 0.00016 -0.00040 -0.00029
In4 0.00002 0.00007 -0.00007
In5 0.00081 -0.00013 0.00032
In6 -0.00007 -0.00012 -0.00025
In7 -0.00013 -0.00014 0.00015
In8 -0.00044 -0.00006 0.00037
In9 0.00010 0.00039 -0.00010
In10 0.00002 -0.00040 -0.00002
In11 0.00023 -0.00011 0.00027
In12 0.00028 0.00015 -0.00026
In13 -0.00256 0.00016 0.00013
In14 -0.00010 0.00010 -0.00026
In15 -0.00017 0.00059 0.00109
In16 -0.00019 -0.00025 0.00012

Si21 moved by -0.00002 0.01500 -0.00033; energy -245367.654817
Si1 0.00006 -0.00002 0.00021
Si2 0.00003 -0.00013 0.00007
Si3 -0.00013 0.00003 -0.00003
Si4 0.00021 0.00012 -0.00008
Si5 -0.00009 0.00010 -0.00039
Si6 0.00013 -0.00019 -0.00007
Si7 -0.00010 0.00011 -0.00003
Si8 -0.00013 0.00005 0.00037
Si9 0.00014 -0.00037 -0.00021
Si10 -0.00003 -0.00010 -0.00004
Si11 0.00018 -0.00029 0.00026
Si12 -0.00046 0.00037 -0.00027
Si13 -0.00003 -0.00148 -0.00014
Si14 -0.00003 -0.00016 -0.00004
Si15 -0.00021 0.00009 0.00002
Si16 0.00023 0.00368 0.00181
Si17 -0.00004 0.00019 -0.00041
Si18 -0.00002 0.00006 -0.00023
Si19 0.00002 -0.00034 -0.00013
Si20 -0.00006 0.01014 -0.00256
Si21 -0.00017 -0.17707 -0.00098
Si22 0.00013 -0.00025 -0.00016
Si23 0.00002 -0.00022 0.00042
Si24 0.00045 0.02184 0.01888
Ni1 -0.00014 0.00007 0.00007
Ni2 0.00030 -0.00004 -0.00014
Ni3 -0.00018 0.00002 0.00000
Ni4 0.00011 -0.00005 -0.00042
Ni5 -0.00010 0.00005 0.00012
Ni6 0.00003 0.00011 0.00017
Ni7 0.00017 0.00019 -0.00011
Ni8 -0.00037 0.00022 -0.00030
Ni9 0.00004 -0.00002 -0.00008
Ni10 -0.00043 0.00002 -0.00001
Ni11 0.00038 -0.00003 0.00003
Ni12 0.00012 0.00008 -0.00034
Ni13 -0.00026 0.00145 0.00016
Ni14 0.00015 -0.00016 0.00047
Ni15 0.00029 0.01262 0.02110
Ni16 0.00027 0.01029 -0.00898
Ni17 -0.00013 -0.00016 -0.00005
Ni18 0.00022 -0.00035 0.00020
Ni19 -0.00004 0.00043 -0.00037
Ni20 -0.00019 0.08699 -0.00017
Ni21 -0.00028 0.00014 0.00002
Ni22 -0.00005 0.00023 -0.00044
Ni23 -0.00055 0.02631 -0.02586
Ni24 0.00010 0.00002 -0.00013
In1 0.00008 0.00033 0.00003
In2 -0.00015 -0.00038 0.00005
In3 0.00017 -0.00042 -0.00028
In4 0.00000 0.00005 -0.00007
In5 0.00081 -0.00012 0.00032
In6 -0.00001 0.00000 -0.00050
In7 -0.00007 -0.00009 0.00006
In8 -0.00044 -0.00005 0.00038
In9 0.00007 0.00026 -0.00007
In10 -0.00009 -0.00014 -0.00014
In11 0.00022 -0.00010 0.00026
In12 0.00007 0.00019 -0.00056
In13 0.00007 0.00522 -0.00129
In14 -0.00009 0.00009 -0.00026
In15 -0.00016 0.00060 0.00114
In16 -0.00009 -0.00005 -0.00024

Si21 moved by 0.00002 -0.01500 0.00033; energy -245367.654940
Si1 0.00006 0.00001 0.00021
Si2 0.00003 -0.00007 0.00009
Si3 -0.00013 0.00004 0.00003
Si4 0.00022 0.00010 -0.00009
Si5 -0.00010 0.00010 -0.00040
Si6 0.00014 -0.00022 -0.00005
Si7 -0.00010 0.00008 -0.00007
Si8 -0.00013 0.00006 0.00035
Si9 0.00014 -0.00036 -0.00021
Si10 0.00000 -0.00008 -0.00007
Si11 0.00015 0.00037 0.00024
Si12 -0.00044 0.00036 -0.00026
Si13 -0.00002 0.00202 0.00017
Si14 0.00001 -0.00011 -0.00014
Si15 -0.00025 0.00007 -0.00014
Si16 0.00016 -0.00383 -0.00164
Si17 -0.00001 -0.00003 0.00068
Si18 0.00002 -0.00014 -0.00034
Si19 0.00002 -0.00030 -0.00020
Si20 0.00001 -0.01061 0.00266
Si21 0.00001 0.17496 0.00060
Si22 0.00012 -0.00023 -0.00016
Si23 0.00002 -0.00025 0.00038
Si24 -0.00053 -0.02165 -0.01838
Ni1 -0.00014 0.00010 0.00007
Ni2 0.00030 0.00006 0.00005
Ni3 -0.00018 -0.00001 0.00000
Ni4 0.00012 -0.00001 -0.00044
Ni5 -0.00011 -0.00007 -0.00003
Ni6 0.00004 0.00007 0.00016
Ni7 0.00016 -0.00018 -0.00037
Ni8 -0.00037 0.00021 -0.00028
Ni9 0.00003 0.00013 -0.00006
Ni10 -0.00041 -0.00015 -0.00006
Ni11 0.00035 -0.00005 0.00001
Ni12 0.00016 -0.00008 0.00027
Ni13 -0.00024 -0.00159 -0.00008
Ni14 0.00020 -0.00033 0.00061
Ni15 -0.00048 -0.01272 -0.02194
Ni16 0.00062 -0.01009 0.00805
Ni17 -0.00014 -0.00011 -0.00012
Ni18 0.00017 0.00034 -0.00027
Ni19 -0.00003 0.00047 -0.00027
Ni20 -0.00005 -0.08443 0.00147
Ni21 -0.00030 0.00005 0.00005
Ni22 -0.00006 0.00035 -0.00027
Ni23 0.00038 -0.02660 0.02667
Ni24 0.00008 0.00001 -0.00019
In1 0.00008 0.00032 0.00006
In2 -0.00015 -0.00034 0.00007
In3 0.00017 -0.00040 -0.00029
In4 0.00002 0.00007 -0.00008
In5 0.00080 -0.00013 0.00034
In6 -0.00002 -0.00025 -0.00001
In7 -0.00005 -0.00018 0.00020
In8 -0.00043 -0.00006 0.00037
In9 0.00005 0.00052 -0.00016
In10 -0.00007 -0.00064 0.00011
In11 0.00022 -0.00012 0.00028
In12 0.00007 0.00011 0.00005
In13 0.00014 -0.00485 0.00149
In14 -0.00011 0.00012 -0.00023
In15 -0.00017 0.00059 0.00106
In16 -0.00007 -0.00040 0.00045

Si21 moved by -0.00049 -0.00091 0.01496; energy -245367.655123
Si1 0.00007 0.00000 0.00021
Si2 0.00003 -0.00024 0.00003
Si3 -0.00014 0.00004 -0.00014
Si4 0.00021 0.00010 -0.00012
Si5 -0.00009 0.00008 -0.00036
Si6 0.00013 -0.00027 -0.00016
Si7 -0.00009 0.00015 -0.00020
Si8 -0.00013 0.00006 0.00038
Si9 0.00016 -0.00037 -0.00023
Si10 -0.00002 -0.00014 -0.00004
Si11 0.00016 0.00013 -0.00025
Si12 -0.00046 0.00037 -0.00027
Si13 0.00016 0.00002 0.01083
Si14 -0.00008 -0.00012 0.00008
Si15 -0.00022 0.00008 -0.00014
Si16 0.00041 0.00197 0.01055
Si17 0.00002 -0.00041 0.00148
Si18 0.00003 -0.00008 -0.00003
Si19 0.00003 -0.00036 -0.00013
Si20 -0.00034 -0.00189 -0.00526
Si21 0.00400 0.00749 -0.13802
Si22 0.00011 -0.00024 -0.00025
Si23 0.00001 -0.00024 0.00047
Si24 -0.00163 0.01433 0.01384
Ni1 -0.00012 0.00007 0.00004
Ni2 0.00029 0.00007 0.00013
Ni3 -0.00019 0.00000 0.00000
Ni4 0.00012 -0.00003 -0.00045
Ni5 -0.00010 -0.00001 0.00019
Ni6 0.00003 0.00012 0.00027
Ni7 0.00017 -0.00048 -0.00048
Ni8 -0.00039 0.00022 -0.00031
Ni9 0.00003 -0.00002 -0.00019
Ni10 -0.00042 0.00003 0.00022
Ni11 0.00037 -0.00007 0.00003
Ni12 0.00016 -0.00002 0.00072
Ni13 -0.00029 -0.00031 0.00211
Ni14 0.00020 -0.00016 0.00002
Ni15 0.00053 0.01782 0.03993
Ni16 0.00045 -0.00816 0.01859
Ni17 -0.00014 -0.00012 -0.00030
Ni18 0.00015 -0.00017 -0.00086
Ni19 -0.00005 0.00050 -0.00031
Ni20 0.00028 -0.00699 0.00523
Ni21 -0.00026 -0.00007 0.00001
Ni22 -0.00003 0.00035 -0.00054
Ni23 -0.00372 -0.02307 0.02826
Ni24 0.00008 -0.00002 -0.00014
In1 0.00008 0.00034 0.00001
In2 -0.00015 -0.00037 0.00008
In3 0.00017 -0.00044 -0.00028
In4 0.00001 0.00006 -0.00009
In5 0.00081 -0.00013 0.00035
In6 -0.00001 -0.00058 0.00027
In7 -0.00006 0.00007 0.00013
In8 -0.00043 -0.00006 0.00037
In9 0.00001 0.00040 -0.00016
In10 -0.00007 -0.00028 -0.00002
In11 0.00021 -0.00008 0.00026
In12 0.00012 0.00063 0.00121
In13 0.00011 -0.00129 0.00811
In14 -0.00008 0.00012 -0.00023
In15 -0.00017 0.00059 0.00113
In16 -0.00003 0.00110 0.00445

Si21 moved by 0.00049 0.00091 -0.01496; energy -245367.655170
Si1 0.00005 -0.00001 0.00021
Si2 0.00003 0.00005 0.00013
Si3 -0.00013 0.00003 0.00014
Si4 0.00023 0.00011 -0.00005
Si5 -0.00010 0.00012 -0.00043
Si6 0.00014 -0.00015 0.00004
Si7 -0.00011 0.00003 0.00009
Si8 -0.00013 0.00005 0.00034
Si9 0.00013 -0.00036 -0.00019
Si10 -0.00001 -0.00003 -0.00007
Si11 0.00017 -0.00004 0.00074
Si12 -0.00044 0.00035 -0.00025
Si13 -0.00021 0.00046 -0.01107
Si14 0.00006 -0.00015 -0.00025
Si15 -0.00024 0.00008 0.00001
Si16 -0.00002 -0.00213 -0.01066
Si17 -0.00007 0.00056 -0.00120
Si18 -0.00003 0.00000 -0.00053
Si19 0.00001 -0.00028 -0.00020
Si20 0.00030 0.00141 0.00560
Si21 -0.00354 -0.00600 0.14307
Si22 0.00014 -0.00024 -0.00008
Si23 0.00003 -0.00022 0.00034
Si24 0.00140 -0.01390 -0.01394
Ni1 -0.00016 0.00010 0.00011
Ni2 0.00031 -0.00005 -0.00021
Ni3 -0.00018 0.00001 0.00000
Ni4 0.00011 -0.00003 -0.00041
Ni5 -0.00011 0.00000 -0.00011
Ni6 0.00004 0.00006 0.00007
Ni7 0.00017 0.00049 0.00000
Ni8 -0.00035 0.00021 -0.00027
Ni9 0.00004 0.00013 0.00006
Ni10 -0.00042 -0.00016 -0.00029
Ni11 0.00036 -0.00002 0.00001
Ni12 0.00013 0.00001 -0.00078
Ni13 -0.00020 0.00020 -0.00206
Ni14 0.00015 -0.00032 0.00106
Ni15 -0.00078 -0.01969 -0.04269
Ni16 0.00041 0.00942 -0.02089
Ni17 -0.00012 -0.00014 0.00012
Ni18 0.00024 0.00019 0.00081
Ni19 -0.00002 0.00041 -0.00033
Ni20 -0.00054 0.00711 -0.00486
Ni21 -0.00032 0.00027 0.00006
Ni22 -0.00008 0.00023 -0.00017
Ni23 0.00319 0.02222 -0.02801
Ni24 0.00010 0.00005 -0.00018
In1 0.00008 0.00030 0.00008
In2 -0.00016 -0.00035 0.00005
In3 0.00017 -0.00038 -0.00029
In4 0.00002 0.00005 -0.00007
In5 0.00080 -0.00013 0.00030
In6 -0.00002 0.00034 -0.00077
In7 -0.00006 -0.00032 0.00014
In8 -0.00043 -0.00005 0.00038
In9 0.00010 0.00038 -0.00008
In10 -0.00009 -0.00050 0.00001
In11 0.00023 -0.00013 0.00028
In12 0.00002 -0.00031 -0.00170
In13 0.00011 0.00155 -0.00786
In14 -0.00011 0.00009 -0.00025
In15 -0.00016 0.00059 0.00107
In16 -0.00014 -0.00156 -0.00410

Si22 moved by 0.01500 0.00000 -0.00028; energy -245367.654623
Si1 0.00004 -0.00004 0.00014
Si2 0.00004 -0.00009 0.00008
Si3 -0.00014 0.00001 -0.00004
Si4 0.00022 0.00012 -0.00012
Si5 -0.00010 0.00007 -0.00038
Si6 0.00014 -0.00019 -0.00002
Si7 -0.00010 0.00008 -0.00006
Si8 -0.00015 0.00011 0.00033
Si9 0.00011 -0.00040 -0.00023
Si10 -0.00002 -0.00009 -0.00006
Si11 0.00017 0.00005 0.00021
Si12 -0.00048 0.00036 -0.00029
Si13 -0.00003 0.00034 -0.00007
Si14 0.00142 -0.00051 -0.00325
Si15 0.00001 0.00007 0.00281
Si16 0.00020 -0.00007 0.00011
Si17 -0.00001 0.00007 0.00010
Si18 -0.00020 0.00036 -0.00024
Si19 0.00336 0.00041 0.00123
Si20 -0.00003 -0.00031 0.00010
Si21 -0.00007 0.00017 0.00009
Si22 -0.21646 -0.00040 -0.01279
Si23 0.01433 -0.00099 0.00436
Si24 -0.00006 -0.00001 -0.00001
Ni1 -0.00014 0.00010 0.00012
Ni2 0.00030 -0.00002 -0.00006
Ni3 -0.00016 0.00000 -0.00006
Ni4 0.00011 0.00000 -0.00035
Ni5 -0.00011 0.00001 0.00005
Ni6 0.00005 0.00008 0.00024
Ni7 0.00016 0.00001 -0.00022
Ni8 -0.00034 0.00013 -0.00026
Ni9 0.00003 0.00006 -0.00008
Ni10 -0.00042 -0.00006 -0.00001
Ni11 0.00030 -0.00003 0.00020
Ni12 0.00014 0.00000 -0.00002
Ni13 -0.00024 -0.00006 0.00013
Ni14 0.00094 -0.00039 0.00226
Ni15 -0.00007 0.00000 -0.00003
Ni16 0.00044 -0.00004 -0.00010
Ni17 -0.00013 -0.00017 -0.00001
Ni18 0.00021 -0.00012 -0.00015
Ni19 0.09590 -0.00700 -0.00737
Ni20 -0.00012 0.00024 0.00042
Ni21 0.00682 0.00631 0.00858
Ni22 0.00657 -0.00457 0.00895
Ni23 -0.00010 -0.00008 0.00000
Ni24 0.08240 0.00595 -0.00561
In1 0.00008 0.00035 0.00007
In2 -0.00015 -0.00038 0.00002
In3 0.00129 -0.00014 0.00009
In4 0.00009 0.00020 -0.00027
In5 0.00081 -0.00010 0.00035
In6 -0.00002 -0.00014 -0.00025
In7 -0.00006 -0.00014 0.00014
In8 -0.00050 -0.00011 0.00046
In9 -0.00003 0.00031 -0.00011
In10 -0.00005 -0.00039 0.00015
In11 0.00032 -0.00007 0.00011
In12 0.00007 0.00015 -0.00029
In13 0.00010 0.00016 0.00006
In14 -0.00039 0.00021 -0.00038
In15 0.00375 0.00086 0.00109
In16 -0.00008 -0.00021 0.00012

Si22 moved by -0.01500 0.00000 0.00028; energy -245367.654529
Si1 0.00008 0.00003 0.00027
Si2 0.00003 -0.00011 0.00008
Si3 -0.00013 0.00006 0.00004
Si4 0.00022 0.00009 -0.00005
Si5 -0.00009 0.00013 -0.00041
Si6 0.00013 -0.00023 -0.00010
Si7 -0.00010 0.00011 -0.00004
Si8 -0.00011 0.00001 0.00039
Si9 0.00017 -0.00033 -0.00019
Si10 -0.00001 -0.00008 -0.00005
Si11 0.00016 0.00003 0.00028
Si12 -0.00043 0.00036 -0.00023
Si13 -0.00001 0.00017 0.00001
Si14 -0.00141 0.00025 0.00315
Si15 -0.00047 0.00007 -0.00294
Si16 0.00020 -0.00007 0.00008
Si17 -0.00004 0.00007 0.00017
Si18 0.00020 -0.00044 -0.00033
Si19 -0.00335 -0.00107 -0.00139
Si20 -0.00002 -0.00012 0.00012
Si21 -0.00008 0.00015 0.00011
Si22 0.21664 0.00040 0.01624
Si23 -0.01429 0.00051 -0.00382
Si24 -0.00004 -0.00002 -0.00005
Ni1 -0.00014 0.00008 0.00002
Ni2 0.00030 0.00004 -0.00004
Ni3 -0.00020 0.00001 0.00006
Ni4 0.00012 -0.00006 -0.00051
Ni5 -0.00010 -0.00002 0.00004
Ni6 0.00002 0.00010 0.00010
Ni7 0.00017 0.00000 -0.00026
Ni8 -0.00040 0.00031 -0.00032
Ni9 0.00003 0.00006 -0.00006
Ni10 -0.00042 -0.00007 -0.00005
Ni11 0.00043 -0.00006 -0.00016
Ni12 0.00014 0.00000 -0.00004
Ni13 -0.00026 -0.00008 -0.00010
Ni14 -0.00057 -0.00009 -0.00123
Ni15 -0.00009 -0.00007 -0.00002
Ni16 0.00046 0.00002 -0.00017
Ni17 -0.00014 -0.00011 -0.00016
Ni18 0.00018 0.00011 0.00008
Ni19 -0.09589 0.00346 0.00479
Ni20 -0.00012 0.00015 0.00026
Ni21 -0.00745 -0.00599 -0.00841
Ni22 -0.00671 0.00504 -0.00957
Ni23 -0.00009 -0.00003 0.00002
Ni24 -0.08214 -0.00193 0.00340
In1 0.00009 0.00030 0.00002
In2 -0.00016 -0.00034 0.00010
In3 -0.00098 -0.00068 -0.00065
In4 -0.00007 -0.00009 0.00012
In5 0.00080 -0.00015 0.00030
In6 -0.00001 -0.00012 -0.00026
In7 -0.00006 -0.00012 0.00013
In8 -0.00037 0.00000 0.00029
In9 0.00015 0.00047 -0.00013
In10 -0.00011 -0.00040 -0.00019
In11 0.00013 -0.00015 0.00043
In12 0.00007 0.00014 -0.00026
In13 0.00011 0.00020 0.00006
In14 0.00020 0.00000 -0.00011
In15 -0.00408 0.00033 0.00104
In16 -0.00008 -0.00025 0.00011

Si22 moved by -0.00002 0.01500 -0.00033; energy -245367.655401
Si1 0.00010 0.00002 0.00040
Si2 0.00001 -0.00009 0.00005
Si3 -0.00014 0.00002 -0.00002
Si4 0.00024 0.00011 -0.00007
Si5 -0.00010 0.00010 -0.00032
Si6 0.00017 -0.00018 -0.00006
Si7 -0.00011 0.00006 -0.00004
Si8 -0.00008 -0.00002 0.00022
Si9 0.00013 -0.00032 -0.00039
Si10 0.00000 -0.00010 -0.00007
Si11 0.00016 0.00006 0.00023
Si12 -0.00054 0.00016 -0.00054
Si13 -0.00013 0.00038 0.00000
Si14 -0.00026 -0.00286 0.00099
Si15 -0.00013 0.00312 0.00106
Si16 0.00031 -0.00015 0.00025
Si17 -0.00024 -0.00002 0.00010
Si18 -0.00072 0.00011 -0.00079
Si19 0.00093 0.00772 -0.00084
Si20 -0.00010 -0.00028 0.00013
Si21 -0.00005 0.00015 0.00010
Si22 0.00009 -0.11002 0.00131
Si23 -0.00089 0.01793 -0.00101
Si24 -0.00004 0.00000 0.00002
Ni1 -0.00018 0.00002 -0.00010
Ni2 0.00032 -0.00004 -0.00006
Ni3 -0.00020 0.00007 -0.00008
Ni4 0.00009 -0.00006 -0.00040
Ni5 -0.00012 0.00004 0.00004
Ni6 0.00001 0.00004 0.00019
Ni7 0.00017 0.00003 -0.00019
Ni8 -0.00040 0.00020 0.00009
Ni9 0.00005 0.00008 -0.00007
Ni10 -0.00044 -0.00008 0.00001
Ni11 0.00042 -0.00006 0.00027
Ni12 0.00014 -0.00002 -0.00005
Ni13 -0.00024 -0.00009 -0.00026
Ni14 0.00000 0.00008 0.00141
Ni15 -0.00007 -0.00019 -0.00003
Ni16 0.00043 0.00013 -0.00016
Ni17 0.00069 -0.00029 -0.00001
Ni18 0.00044 0.00010 0.00003
Ni19 0.00016 0.03616 0.01680
Ni20 -0.00012 0.00027 0.00029
Ni21 0.00425 0.00936 0.01021
Ni22 -0.00286 0.00705 -0.01055
Ni23 -0.00010 -0.00004 -0.00001
Ni24 -0.00234 0.03369 -0.01746
In1 0.00008 0.00035 0.00004
In2 -0.00017 -0.00037 0.00011
In3 0.00065 -0.00162 0.00017
In4 -0.00006 -0.00030 -0.00064
In5 0.00092 -0.00004 0.00047
In6 -0.00002 -0.00013 -0.00024
In7 -0.00006 -0.00014 0.00012
In8 -0.00063 -0.00020 0.00039
In9 0.00024 0.00046 -0.00019
In10 -0.00005 -0.00030 0.00010
In11 0.00036 0.00026 0.00009
In12 0.00008 0.00015 -0.00029
In13 0.00010 0.00016 0.00009
In14 -0.00045 -0.00005 -0.00073
In15 0.00034 -0.00041 -0.00020
In16 -0.00008 -0.00021 0.00010

Si22 moved by 0.00002 -0.01500 0.00033; energy -245367.655353
Si1 0.00002 -0.00004 0.00002
Si2 0.00005 -0.00010 0.00011
Si3 -0.00012 0.00004 0.00002
Si4 0.00020 0.00011 -0.00009
Si5 -0.00009 0.00009 -0.00047
Si6 0.00010 -0.00024 -0.00006
Si7 -0.00009 0.00012 -0.00006
Si8 -0.00018 0.00014 0.00048
Si9 0.00015 -0.00042 -0.00002
Si10 -0.00003 -0.00008 -0.00004
Si11 0.00017 0.00002 0.00026
Si12 -0.00035 0.00057 0.00000
Si13 0.00009 0.00013 -0.00006
Si14 0.00022 0.00258 -0.00120
Si15 -0.00034 -0.00297 -0.00114
Si16 0.00009 0.00001 -0.00006
Si17 0.00019 0.00016 0.00017
Si18 0.00072 -0.00018 0.00023
Si19 -0.00108 -0.00842 0.00078
Si20 0.00005 -0.00015 0.00008
Si21 -0.00010 0.00017 0.00010
Si22 -0.00043 0.10959 -0.00111
Si23 0.00089 -0.01843 0.00105
Si24 -0.00006 -0.00002 -0.00006
Ni1 -0.00010 0.00015 0.00024
Ni2 0.00028 0.00006 -0.00003
Ni3 -0.00016 -0.00006 0.00008
Ni4 0.00014 0.00000 -0.00045
Ni5 -0.00009 -0.00005 0.00005
Ni6 0.00006 0.00013 0.00014
Ni7 0.00016 -0.00003 -0.00029
Ni8 -0.00034 0.00023 -0.00064
Ni9 0.00002 0.00004 -0.00007
Ni10 -0.00040 -0.00005 -0.00007
Ni11 0.00031 -0.00003 -0.00024
Ni12 0.00014 0.00002 -0.00001
Ni13 -0.00026 -0.00004 0.00029
Ni14 0.00037 -0.00055 -0.00038
Ni15 -0.00009 0.00012 -0.00001
Ni16 0.00047 -0.00014 -0.00012
Ni17 -0.00096 0.00001 -0.00017
Ni18 -0.00005 -0.00012 -0.00010
Ni19 -0.00010 -0.03591 -0.01816
Ni20 -0.00013 0.00012 0.00040
Ni21 -0.00451 -0.00900 -0.00945
Ni22 0.00302 -0.00661 0.01046
Ni23 -0.00010 -0.00007 0.00003
Ni24 0.00261 -0.03297 0.01637
In1 0.00008 0.00030 0.00005
In2 -0.00014 -0.00035 0.00001
In3 -0.00031 0.00081 -0.00073
In4 0.00008 0.00043 0.00048
In5 0.00069 -0.00022 0.00019
In6 -0.00002 -0.00012 -0.00027
In7 -0.00006 -0.00012 0.00014
In8 -0.00024 0.00008 0.00037
In9 -0.00013 0.00032 -0.00008
In10 -0.00011 -0.00050 -0.00015
In11 0.00009 -0.00047 0.00045
In12 0.00007 0.00015 -0.00025
In13 0.00012 0.00021 0.00003
In14 0.00026 0.00023 0.00025
In15 -0.00063 0.00158 0.00256
In16 -0.00008 -0.00025 0.00014

Si22 moved by -0.00049 -0.00091 0.01496; energy -245367.655306
Si1 0.00004 0.00002 0.00028
Si2 0.00003 -0.00007 0.00009
Si3 -0.00013 0.00005 0.00001
Si4 0.00023 0.00011 -0.00006
Si5 -0.00011 0.00012 -0.00048
Si6 0.00013 -0.00020 -0.00004
Si7 -0.00010 0.00007 -0.00004
Si8 -0.00017 -0.00002 0.00031
Si9 0.00015 -0.00041 -0.00025
Si10 -0.00002 -0.00007 -0.00004
Si11 0.00016 0.00001 0.00025
Si12 -0.00042 0.00044 -0.00021
Si13 -0.00001 0.00027 0.00002
Si14 -0.00158 0.00103 0.01500
Si15 -0.00049 0.00057 0.00888
Si16 0.00014 -0.00011 -0.00007
Si17 0.00001 0.00019 0.00041
Si18 0.00017 -0.00039 0.00045
Si19 0.00133 -0.00217 -0.00919
Si20 -0.00001 -0.00026 0.00007
Si21 -0.00008 0.00016 0.00002
Si22 -0.01039 0.00512 -0.11082
Si23 0.00123 -0.00280 0.00902
Si24 -0.00004 -0.00002 -0.00004
Ni1 -0.00017 0.00005 0.00005
Ni2 0.00031 0.00001 -0.00003
Ni3 -0.00016 0.00002 0.00005
Ni4 0.00011 0.00000 -0.00033
Ni5 -0.00013 -0.00002 0.00000
Ni6 0.00005 0.00013 0.00015
Ni7 0.00015 0.00002 -0.00021
Ni8 -0.00031 0.00024 -0.00030
Ni9 0.00005 0.00008 -0.00007
Ni10 -0.00041 -0.00010 -0.00006
Ni11 0.00033 0.00016 -0.00009
Ni12 0.00015 -0.00001 -0.00005
Ni13 -0.00021 -0.00006 -0.00009
Ni14 -0.00167 -0.00060 0.00144
Ni15 -0.00012 -0.00009 -0.00003
Ni16 0.00046 0.00000 -0.00021
Ni17 0.00012 -0.00055 -0.00049
Ni18 0.00014 -0.00008 0.00005
Ni19 -0.00270 0.01370 0.00830
Ni20 -0.00011 0.00023 0.00050
Ni21 0.00738 0.01565 0.02338
Ni22 0.00844 -0.01419 0.02915
Ni23 -0.00009 -0.00004 0.00003
Ni24 -0.00186 -0.01545 0.01133
In1 0.00008 0.00031 0.00005
In2 -0.00015 -0.00038 0.00004
In3 -0.00024 0.00010 -0.00239
In4 0.00007 -0.00001 0.00081
In5 0.00079 -0.00020 -0.00009
In6 -0.00002 -0.00012 -0.00028
In7 -0.00005 -0.00015 0.00011
In8 -0.00031 0.00000 0.00027
In9 0.00043 0.00043 -0.00030
In10 -0.00015 -0.00049 0.00012
In11 0.00036 -0.00054 0.00031
In12 0.00008 0.00012 -0.00027
In13 0.00011 0.00017 0.00003
In14 -0.00010 -0.00060 0.00020
In15 -0.00065 0.00084 0.01519
In16 -0.00009 -0.00023 0.00014

Si22 moved by 0.00049 0.00091 -0.01496; energy -245367.655465
Si1 0.00008 -0.00003 0.00014
Si2 0.00003 -0.00012 0.00007
Si3 -0.00014 0.00002 0.00000
Si4 0.00021 0.00010 -0.00011
Si5 -0.00008 0.00008 -0.00031
Si6 0.00014 -0.00022 -0.00008
Si7 -0.00010 0.00012 -0.00006
Si8 -0.00009 0.00013 0.00040
Si9 0.00014 -0.00033 -0.00017
Si10 -0.00001 -0.00011 -0.00007
Si11 0.00017 0.00006 0.00024
Si12 -0.00048 0.00028 -0.00032
Si13 -0.00003 0.00024 -0.00008
Si14 0.00145 -0.00119 -0.01473
Si15 0.00001 -0.00044 -0.00886
Si16 0.00025 -0.00004 0.00025
Si17 -0.00006 -0.00004 -0.00014
Si18 -0.00016 0.00030 -0.00101
Si19 -0.00136 0.00141 0.00869
Si20 -0.00004 -0.00017 0.00015
Si21 -0.00007 0.00016 0.00018
Si22 0.00857 -0.00575 0.10605
Si23 -0.00126 0.00251 -0.00838
Si24 -0.00006 0.00000 -0.00002
Ni1 -0.00012 0.00012 0.00009
Ni2 0.00029 0.00001 -0.00007
Ni3 -0.00020 -0.00001 -0.00005
Ni4 0.00012 -0.00007 -0.00052
Ni5 -0.00008 0.00000 0.00008
Ni6 0.00002 0.00005 0.00018
Ni7 0.00018 -0.00002 -0.00027
Ni8 -0.00043 0.00019 -0.00027
Ni9 0.00002 0.00004 -0.00007
Ni10 -0.00043 -0.00003 -0.00001
Ni11 0.00041 -0.00025 0.00012
Ni12 0.00014 0.00001 -0.00001
Ni13 -0.00028 -0.00008 0.00011
Ni14 0.00202 0.00009 -0.00039
Ni15 -0.00005 0.00003 -0.00002
Ni16 0.00044 -0.00002 -0.00007
Ni17 -0.00039 0.00026 0.00030
Ni18 0.00025 0.00006 -0.00012
Ni19 0.00288 -0.01260 -0.00849
Ni20 -0.00013 0.00016 0.00018
Ni21 -0.00722 -0.01420 -0.02182
Ni22 -0.00754 0.01343 -0.02772
Ni23 -0.00011 -0.00006 -0.00001
Ni24 0.00235 0.01552 -0.01131
In1 0.00008 0.00034 0.00003
In2 -0.00015 -0.00034 0.00008
In3 0.00056 -0.00091 0.00182
In4 -0.00004 0.00013 -0.00094
In5 0.00082 -0.00005 0.00074
In6 -0.00001 -0.00013 -0.00023
In7 -0.00007 -0.00011 0.00015
In8 -0.00056 -0.00011 0.00048
In9 -0.00031 0.00035 0.00006
In10 -0.00001 -0.00030 -0.00014
In11 0.00007 0.00032 0.00021
In12 0.00007 0.00017 -0.00028
In13 0.00011 0.00020 0.00009
In14 -0.00009 0.00079 -0.00067
In15 0.00035 0.00029 -0.01320
In16 -0.00007 -0.00024 0.00009

Si23 moved by 0.01500 0.00000 -0.00028; energy -245367.655230
Si1 0.00006 -0.00001 0.00023
Si2 0.00003 -0.00010 0.00008
Si3 -0.00013 0.00004 0.00001
Si4 0.00023 0.00010 -0.00007
Si5 -0.00010 0.00010 -0.00040
Si6 0.00014 -0.00021 -0.00007
Si7 -0.00011 0.00010 -0.00004
Si8 -0.00014 0.00005 0.00038
Si9 0.00009 -0.00037 -0.00016
Si10 -0.00001 -0.00010 -0.00007
Si11 0.00016 0.00003 0.00023
Si12 -0.00037 0.00044 -0.00039
Si13 -0.00002 0.00025 -0.00007
Si14 -0.00009 -0.00025 -0.00006
Si15 -0.00026 0.00008 -0.00076
Si16 0.00019 -0.00006 0.00004
Si17 -0.00001 0.00004 0.00010
Si18 0.00001 0.00006 -0.00056
Si19 0.00231 0.00004 -0.00431
Si20 -0.00002 -0.00024 0.00004
Si21 -0.00008 0.00016 0.00009
Si22 0.01439 -0.00106 0.00144
Si23 -0.12659 -0.00074 0.00148
Si24 -0.00004 0.00000 -0.00004
Ni1 -0.00014 0.00007 0.00009
Ni2 0.00031 0.00001 -0.00006
Ni3 -0.00017 0.00005 -0.00003
Ni4 0.00008 -0.00006 -0.00041
Ni5 -0.00010 -0.00001 0.00005
Ni6 0.00004 0.00009 0.00015
Ni7 0.00017 0.00001 -0.00021
Ni8 -0.00027 0.00023 -0.00030
Ni9 0.00004 0.00007 -0.00009
Ni10 -0.00042 -0.00008 -0.00003
Ni11 0.00026 -0.00003 0.00000
Ni12 0.00014 0.00002 0.00000
Ni13 -0.00025 -0.00010 0.00018
Ni14 0.00043 -0.00033 0.00230
Ni15 -0.00008 0.00001 -0.00002
Ni16 0.00045 -0.00006 -0.00011
Ni17 -0.00011 -0.00018 -0.00023
Ni18 0.00022 -0.00003 -0.00001
Ni19 0.04876 0.00450 -0.00235
Ni20 -0.00013 0.00019 0.00043
Ni21 0.00025 0.00003 0.00072
Ni22 0.00061 0.00074 0.00211
Ni23 -0.00010 -0.00005 0.00002
Ni24 0.05718 -0.00240 -0.00185
In1 0.00008 0.00032 0.00005
In2 -0.00016 -0.00036 0.00006
In3 0.00176 -0.00069 0.00188
In4 0.00006 0.00014 -0.00011
In5 0.00100 -0.00026 0.00027
In6 -0.00002 -0.00014 -0.00026
In7 -0.00006 -0.00013 0.00013
In8 -0.00051 0.00004 0.00055
In9 0.00008 0.00029 -0.00034
In10 -0.00008 -0.00035 0.00004
In11 0.00004 -0.00005 0.00027
In12 0.00007 0.00015 -0.00028
In13 0.00011 0.00015 0.00004
In14 -0.00038 -0.00005 -0.00005
In15 0.00126 0.00010 0.00018
In16 -0.00007 -0.00023 0.00012

Si23 moved by -0.01500 0.00000 0.00028; energy -245367.655265
Si1 0.00005 0.00000 0.00018
Si2 0.00003 -0.00010 0.00008
Si3 -0.00013 0.00003 -0.00001
Si4 0.00021 0.00011 -0.00010
Si5 -0.00009 0.00010 -0.00039
Si6 0.00014 -0.00021 -0.00006
Si7 -0.00010 0.00009 -0.00006
Si8 -0.00012 0.00007 0.00034
Si9 0.00019 -0.00037 -0.00026
Si10 -0.00002 -0.00007 -0.00004
Si11 0.00017 0.00005 0.00026
Si12 -0.00053 0.00028 -0.00013
Si13 -0.00002 0.00026 0.00000
Si14 0.00005 -0.00002 -0.00011
Si15 -0.00020 0.00008 0.00064
Si16 0.00021 -0.00009 0.00015
Si17 -0.00004 0.00010 0.00017
Si18 -0.00001 -0.00013 0.00000
Si19 -0.00221 -0.00068 0.00409
Si20 -0.00003 -0.00019 0.00017
Si21 -0.00007 0.00016 0.00011
Si22 -0.01413 0.00057 -0.00157
Si23 0.12657 0.00046 -0.00474
Si24 -0.00005 -0.00002 -0.00001
Ni1 -0.00015 0.00010 0.00006
Ni2 0.00030 0.00001 -0.00004
Ni3 -0.00019 -0.00005 0.00002
Ni4 0.00015 0.00000 -0.00045
Ni5 -0.00011 0.00000 0.00004
Ni6 0.00003 0.00009 0.00019
Ni7 0.00016 0.00000 -0.00026
Ni8 -0.00047 0.00019 -0.00028
Ni9 0.00003 0.00004 -0.00005
Ni10 -0.00042 -0.00005 -0.00004
Ni11 0.00047 -0.00005 0.00005
Ni12 0.00015 -0.00001 -0.00005
Ni13 -0.00025 -0.00004 -0.00015
Ni14 -0.00008 -0.00016 -0.00119
Ni15 -0.00008 -0.00008 -0.00003
Ni16 0.00045 0.00005 -0.00016
Ni17 -0.00015 -0.00009 0.00005
Ni18 0.00017 0.00002 -0.00007
Ni19 -0.04880 -0.00100 0.00348
Ni20 -0.00011 0.00019 0.00026
Ni21 -0.00086 0.00016 -0.00064
Ni22 -0.00071 -0.00017 -0.00283
Ni23 -0.00009 -0.00005 0.00000
Ni24 -0.05699 -0.00025 0.00361
In1 0.00008 0.00033 0.00004
In2 -0.00015 -0.00036 0.00007
In3 -0.00140 -0.00009 -0.00236
In4 -0.00004 -0.00004 -0.00002
In5 0.00061 0.00001 0.00038
In6 -0.00002 -0.00012 -0.00025
In7 -0.00006 -0.00013 0.00013
In8 -0.00035 -0.00016 0.00019
In9 0.00004 0.00048 0.00009
In10 -0.00008 -0.00044 -0.00008
In11 0.00040 -0.00017 0.00025
In12 0.00008 0.00015 -0.00026
In13 0.00011 0.00021 0.00008
In14 0.00018 0.00026 -0.00048
In15 -0.00160 0.00099 0.00184
In16 -0.00009 -0.00024 0.00012

Si23 moved by -0.00002 0.01500 -0.00033; energy -245367.655585
Si1 0.00005 -0.00008 0.00021
Si2 0.00003 -0.00010 0.00005
Si3 -0.00012 0.00005 -0.00002
Si4 0.00021 0.00012 -0.00013
Si5 -0.00008 0.00005 -0.00044
Si6 0.00011 -0.00027 -0.00012
Si7 -0.00010 0.00013 -0.00003
Si8 -0.00015 0.00016 0.00015
Si9 0.00017 -0.00054 0.00007
Si10 -0.00002 -0.00009 -0.00005
Si11 0.00017 0.00001 0.00027
Si12 -0.00047 0.00062 -0.00029
Si13 0.00004 0.00018 -0.00002
Si14 0.00002 -0.00088 -0.00012
Si15 -0.00031 0.00000 -0.00027
Si16 0.00016 -0.00008 -0.00010
Si17 0.00006 0.00016 -0.00002
Si18 0.00013 -0.00016 -0.00081
Si19 0.00038 -0.00317 0.00030
Si20 0.00002 -0.00019 0.00010
Si21 -0.00009 0.00017 0.00009
Si22 -0.00073 0.01795 -0.00141
Si23 -0.00044 -0.07251 0.00573
Si24 -0.00006 -0.00003 -0.00005
Ni1 -0.00012 0.00009 0.00023
Ni2 0.00029 0.00006 0.00000
Ni3 -0.00023 -0.00009 -0.00001
Ni4 0.00018 0.00001 -0.00031
Ni5 -0.00009 -0.00005 0.00013
Ni6 0.00004 0.00013 0.00019
Ni7 0.00016 -0.00003 -0.00032
Ni8 -0.00037 0.00021 -0.00043
Ni9 0.00003 0.00003 -0.00005
Ni10 -0.00041 -0.00002 -0.00005
Ni11 0.00040 -0.00004 -0.00005
Ni12 0.00013 0.00001 0.00001
Ni13 -0.00030 -0.00008 0.00029
Ni14 0.00029 0.00037 0.00006
Ni15 -0.00008 0.00014 -0.00013
Ni16 0.00048 -0.00009 -0.00010
Ni17 -0.00026 -0.00022 0.00056
Ni18 0.00015 -0.00013 0.00013
Ni19 0.00207 0.02614 0.00732
Ni20 -0.00014 0.00011 0.00037
Ni21 -0.00110 -0.00035 0.00082
Ni22 0.00086 -0.00001 -0.00243
Ni23 -0.00011 -0.00005 0.00007
Ni24 -0.00078 0.02533 -0.01004
In1 0.00008 0.00032 0.00006
In2 -0.00014 -0.00036 0.00002
In3 -0.00038 -0.00043 -0.00581
In4 0.00015 0.00058 0.00018
In5 0.00073 -0.00011 -0.00022
In6 -0.00002 -0.00013 -0.00028
In7 -0.00006 -0.00012 0.00013
In8 -0.00029 -0.00030 0.00047
In9 0.00004 0.00031 -0.00008
In10 -0.00007 -0.00057 0.00000
In11 0.00016 -0.00040 -0.00053
In12 0.00007 0.00015 -0.00024
In13 0.00011 0.00018 0.00000
In14 0.00015 -0.00064 0.00246
In15 -0.00048 0.00882 0.00432
In16 -0.00008 -0.00023 0.00011

Si23 moved by 0.00002 -0.01500 0.00033; energy -245367.655728
Si1 0.00007 0.00007 0.00020
Si2 0.00003 -0.00009 0.00011
Si3 -0.00014 0.00002 0.00002
Si4 0.00023 0.00009 -0.00003
Si5 -0.00011 0.00015 -0.00035
Si6 0.00016 -0.00015 0.00000
Si7 -0.00011 0.00005 -0.00007
Si8 -0.00011 -0.00004 0.00057
Si9 0.00011 -0.00020 -0.00049
Si10 -0.00001 -0.00009 -0.00006
Si11 0.00016 0.00007 0.00023
Si12 -0.00043 0.00011 -0.00023
Si13 -0.00008 0.00034 -0.00004
Si14 -0.00005 0.00061 -0.00008
Si15 -0.00014 0.00016 0.00017
Si16 0.00024 -0.00007 0.00028
Si17 -0.00011 -0.00002 0.00029
Si18 -0.00013 0.00009 0.00025
Si19 -0.00033 0.00254 -0.00074
Si20 -0.00007 -0.00023 0.00012
Si21 -0.00006 0.00015 0.00011
Si22 0.00107 -0.01837 0.00216
Si23 0.00028 0.07206 -0.00647
Si24 -0.00004 0.00001 0.00001
Ni1 -0.00016 0.00008 -0.00009
Ni2 0.00031 -0.00004 -0.00010
Ni3 -0.00013 0.00010 0.00001
Ni4 0.00005 -0.00007 -0.00055
Ni5 -0.00012 0.00003 -0.00004
Ni6 0.00002 0.00005 0.00015
Ni7 0.00017 0.00003 -0.00016
Ni8 -0.00037 0.00021 -0.00015
Ni9 0.00003 0.00009 -0.00009
Ni10 -0.00043 -0.00010 -0.00002
Ni11 0.00033 -0.00004 0.00010
Ni12 0.00015 -0.00001 -0.00007
Ni13 -0.00020 -0.00005 -0.00026
Ni14 0.00007 -0.00086 0.00102
Ni15 -0.00008 -0.00020 0.00008
Ni16 0.00042 0.00008 -0.00019
Ni17 0.00000 -0.00005 -0.00074
Ni18 0.00024 0.00010 -0.00021
Ni19 -0.00207 -0.02468 -0.00751
Ni20 -0.00011 0.00027 0.00032
Ni21 0.00051 0.00050 -0.00074
Ni22 -0.00097 0.00061 0.00169
Ni23 -0.00008 -0.00006 -0.00005
Ni24 0.00098 -0.02585 0.01027
In1 0.00008 0.00033 0.00003
In2 -0.00016 -0.00035 0.00011
In3 0.00072 -0.00038 0.00522
In4 -0.00012 -0.00050 -0.00027
In5 0.00089 -0.00013 0.00085
In6 -0.00002 -0.00012 -0.00024
In7 -0.00006 -0.00014 0.00013
In8 -0.00057 0.00019 0.00025
In9 0.00007 0.00046 -0.00019
In10 -0.00010 -0.00022 -0.00004
In11 0.00027 0.00020 0.00105
In12 0.00008 0.00015 -0.00031
In13 0.00010 0.00018 0.00012
In14 -0.00036 0.00084 -0.00298
In15 0.00022 -0.00768 -0.00246
In16 -0.00008 -0.00023 0.00013

Si23 moved by -0.00049 -0.00091 0.01496; energy -245367.655495
Si1 0.00004 0.00017 0.00009
Si2 0.00004 -0.00011 0.00009
Si3 -0.00013 0.00005 -0.00003
Si4 0.00024 0.00003 -0.00019
Si5 -0.00013 0.00000 -0.00039
Si6 0.00013 -0.00033 -0.00013
Si7 -0.00010 0.00012 -0.00004
Si8 -0.00012 0.00007 0.00083
Si9 0.00008 -0.00043 -0.00067
Si10 -0.00001 -0.00011 -0.00006
Si11 0.00016 0.00004 0.00026
Si12 -0.00036 0.00032 -0.00007
Si13 -0.00003 0.00034 0.00004
Si14 0.00011 0.00033 0.00162
Si15 -0.00022 0.00004 0.00159
Si16 0.00023 -0.00005 0.00009
Si17 -0.00006 -0.00018 0.00015
Si18 -0.00016 0.00007 0.00023
Si19 -0.00231 0.00046 0.01743
Si20 -0.00003 -0.00021 0.00025
Si21 -0.00007 0.00018 0.00017
Si22 0.00396 -0.00221 0.00877
Si23 0.00615 0.00860 -0.07683
Si24 -0.00004 0.00002 0.00000
Ni1 -0.00015 0.00005 0.00014
Ni2 0.00030 0.00003 0.00000
Ni3 -0.00020 -0.00002 -0.00019
Ni4 0.00012 0.00007 -0.00065
Ni5 -0.00009 0.00005 0.00002
Ni6 0.00005 0.00018 0.00027
Ni7 0.00017 -0.00001 -0.00037
Ni8 -0.00034 -0.00016 -0.00057
Ni9 0.00004 0.00001 -0.00008
Ni10 -0.00044 0.00000 -0.00001
Ni11 0.00035 0.00019 0.00079
Ni12 0.00014 0.00001 0.00000
Ni13 -0.00026 -0.00007 0.00014
Ni14 0.00008 -0.00024 0.00109
Ni15 -0.00007 -0.00002 -0.00010
Ni16 0.00049 -0.00001 -0.00027
Ni17 -0.00003 0.00043 -0.00131
Ni18 0.00022 0.00005 -0.00020
Ni19 -0.00405 0.01415 0.01362
Ni20 -0.00013 0.00012 0.00020
Ni21 0.00114 -0.00094 0.00152
Ni22 -0.00008 0.00194 0.00182
Ni23 -0.00009 -0.00006 -0.00005
Ni24 -0.00546 -0.01982 0.01482
In1 0.00008 0.00032 0.00000
In2 -0.00015 -0.00035 0.00000
In3 0.00131 -0.00073 0.02221
In4 0.00008 -0.00045 0.00088
In5 0.00082 0.00033 -0.00016
In6 -0.00004 -0.00009 -0.00023
In7 -0.00005 -0.00014 0.00012
In8 -0.00046 -0.00023 -0.00033
In9 0.00005 0.00022 0.00001
In10 -0.00013 -0.00031 -0.00008
In11 0.00046 -0.00111 0.00034
In12 0.00008 0.00014 -0.00026
In13 0.00010 0.00019 0.00009
In14 -0.00051 0.00135 -0.00250
In15 -0.00062 -0.00203 -0.00404
In16 -0.00009 -0.00023 0.00010

Si23 moved by 0.00049 0.00091 -0.01496; energy -245367.655704
Si1 0.00007 -0.00017 0.00031
Si2 0.00002 -0.00009 0.00006
Si3 -0.00013 0.00002 0.00003
Si4 0.00020 0.00019 0.00002
Si5 -0.00006 0.00021 -0.00040
Si6 0.00014 -0.00009 0.00000
Si7 -0.00010 0.00006 -0.00007
Si8 -0.00013 0.00004 -0.00012
Si9 0.00020 -0.00031 0.00024
Si10 -0.00002 -0.00006 -0.00005
Si11 0.00017 0.00004 0.00024
Si12 -0.00054 0.00040 -0.00043
Si13 -0.00002 0.00017 -0.00009
Si14 -0.00015 -0.00057 -0.00188
Si15 -0.00026 0.00010 -0.00173
Si16 0.00017 -0.00009 0.00009
Si17 0.00001 0.00032 0.00013
Si18 0.00016 -0.00016 -0.00082
Si19 0.00221 -0.00109 -0.01721
Si20 -0.00002 -0.00021 -0.00004
Si21 -0.00008 0.00014 0.00003
Si22 -0.00369 0.00160 -0.00888
Si23 -0.00541 -0.00890 0.08008
Si24 -0.00005 -0.00004 -0.00005
Ni1 -0.00014 0.00012 0.00000
Ni2 0.00031 -0.00001 -0.00011
Ni3 -0.00016 0.00002 0.00020
Ni4 0.00011 -0.00013 -0.00019
Ni5 -0.00012 -0.00007 0.00007
Ni6 0.00002 0.00000 0.00007
Ni7 0.00016 0.00002 -0.00011
Ni8 -0.00040 0.00058 -0.00001
Ni9 0.00003 0.00011 -0.00006
Ni10 -0.00040 -0.00013 -0.00006
Ni11 0.00038 -0.00028 -0.00074
Ni12 0.00014 -0.00001 -0.00006
Ni13 -0.00024 -0.00007 -0.00011
Ni14 0.00029 -0.00024 0.00009
Ni15 -0.00010 -0.00004 0.00005
Ni16 0.00042 -0.00001 -0.00001
Ni17 -0.00024 -0.00070 0.00114
Ni18 0.00017 -0.00007 0.00012
Ni19 0.00379 -0.01316 -0.01479
Ni20 -0.00011 0.00026 0.00049
Ni21 -0.00175 0.00120 -0.00153
Ni22 0.00002 -0.00138 -0.00254
Ni23 -0.00010 -0.00005 0.00008
Ni24 0.00539 0.01943 -0.01552
In1 0.00008 0.00033 0.00009
In2 -0.00015 -0.00037 0.00012
In3 -0.00116 0.00016 -0.02497
In4 -0.00005 0.00055 -0.00097
In5 0.00079 -0.00056 0.00077
In6 0.00000 -0.00016 -0.00029
In7 -0.00007 -0.00012 0.00014
In8 -0.00040 0.00013 0.00109
In9 0.00006 0.00056 -0.00027
In10 -0.00003 -0.00049 0.00005
In11 -0.00001 0.00086 0.00020
In12 0.00007 0.00015 -0.00028
In13 0.00011 0.00018 0.00003
In14 0.00031 -0.00111 0.00187
In15 0.00033 0.00321 0.00636
In16 -0.00007 -0.00024 0.00013

Si24 moved by 0.01500 0.00000 -0.00028; energy -245367.655257
Si1 0.00003 -0.00001 0.00021
Si2 0.00006 -0.00011 0.00007
Si3 -0.00016 0.00003 0.00000
Si4 0.00023 0.00012 -0.00007
Si5 -0.00007 0.00009 -0.00040
Si6 0.00018 -0.00022 -0.00008
Si7 -0.00015 0.00010 -0.00005
Si8 -0.00014 0.00006 0.00036
Si9 0.00015 -0.00036 -0.00021
Si10 -0.00009 -0.00009 -0.00005
Si11 0.00058 0.00005 0.00024
Si12 -0.00047 0.00037 -0.00025
Si13 0.00084 0.00028 -0.00001
Si14 -0.00004 -0.00013 -0.00010
Si15 -0.00019 0.00008 -0.00006
Si16 0.00023 -0.00010 0.00012
Si17 -0.00028 0.00010 0.00016
Si18 -0.00005 -0.00001 -0.00024
Si19 0.00004 -0.00033 -0.00016
Si20 0.00331 -0.00024 0.00000
Si21 0.03608 -0.00045 -0.00116
Si22 0.00012 -0.00023 -0.00015
Si23 0.00003 -0.00024 0.00040
Si24 -0.12580 -0.00134 0.00405
Ni1 -0.00015 0.00008 0.00006
Ni2 0.00037 0.00001 -0.00002
Ni3 -0.00018 0.00001 0.00001
Ni4 0.00013 -0.00004 -0.00044
Ni5 -0.00011 -0.00001 0.00004
Ni6 0.00001 0.00009 0.00016
Ni7 0.00028 0.00001 -0.00025
Ni8 -0.00037 0.00023 -0.00028
Ni9 -0.00005 0.00007 -0.00006
Ni10 -0.00039 -0.00007 -0.00004
Ni11 0.00037 -0.00005 0.00002
Ni12 0.00024 -0.00001 -0.00004
Ni13 -0.00020 -0.00008 -0.00002
Ni14 0.00018 -0.00024 0.00053
Ni15 -0.00233 -0.00003 0.00000
Ni16 0.00263 0.00002 -0.00015
Ni17 -0.00006 -0.00014 -0.00012
Ni18 0.00066 -0.00001 -0.00005
Ni19 -0.00004 0.00046 -0.00033
Ni20 0.06905 0.00164 -0.00249
Ni21 -0.00029 0.00010 0.00005
Ni22 -0.00005 0.00028 -0.00036
Ni23 -0.00113 0.00010 0.00011
Ni24 0.00010 0.00001 -0.00015
In1 0.00008 0.00033 0.00003
In2 -0.00017 -0.00036 0.00007
In3 0.00016 -0.00041 -0.00029
In4 0.00003 0.00006 -0.00006
In5 0.00081 -0.00014 0.00032
In6 0.00011 -0.00012 -0.00026
In7 -0.00011 -0.00013 0.00015
In8 -0.00044 -0.00005 0.00037
In9 0.00012 0.00037 -0.00011
In10 0.00004 -0.00038 -0.00004
In11 0.00023 -0.00011 0.00028
In12 0.00003 0.00015 -0.00026
In13 0.01533 0.00052 0.00015
In14 -0.00012 0.00010 -0.00028
In15 -0.00016 0.00059 0.00110
In16 0.00094 -0.00026 0.00000

Si24 moved by -0.01500 0.00000 0.00028; energy -245367.655251
Si1 0.00008 0.00000 0.00020
Si2 0.00000 -0.00009 0.00009
Si3 -0.00010 0.00003 0.00000
Si4 0.00020 0.00010 -0.00009
Si5 -0.00012 0.00011 -0.00039
Si6 0.00009 -0.00020 -0.00005
Si7 -0.00005 0.00008 -0.00006
Si8 -0.00012 0.00005 0.00036
Si9 0.00013 -0.00037 -0.00020
Si10 0.00006 -0.00008 -0.00007
Si11 -0.00025 0.00003 0.00026
Si12 -0.00043 0.00036 -0.00027
Si13 -0.00089 0.00021 -0.00001
Si14 0.00002 -0.00014 -0.00008
Si15 -0.00026 0.00008 -0.00006
Si16 0.00017 -0.00006 0.00007
Si17 0.00023 0.00004 0.00013
Si18 0.00005 -0.00007 -0.00032
Si19 0.00001 -0.00031 -0.00018
Si20 -0.00336 -0.00018 0.00016
Si21 -0.03626 -0.00081 0.00001
Si22 0.00013 -0.00025 -0.00017
Si23 0.00002 -0.00022 0.00040
Si24 0.12577 -0.00068 -0.00052
Ni1 -0.00013 0.00009 0.00008
Ni2 0.00023 0.00000 -0.00008
Ni3 -0.00019 0.00000 -0.00001
Ni4 0.00010 -0.00002 -0.00042
Ni5 -0.00010 -0.00001 0.00005
Ni6 0.00006 0.00009 0.00017
Ni7 0.00005 0.00000 -0.00022
Ni8 -0.00037 0.00020 -0.00030
Ni9 0.00011 0.00005 -0.00008
Ni10 -0.00045 -0.00006 -0.00003
Ni11 0.00036 -0.00003 0.00002
Ni12 0.00005 0.00001 -0.00002
Ni13 -0.00030 -0.00006 0.00003
Ni14 0.00018 -0.00024 0.00055
Ni15 0.00217 0.00000 -0.00005
Ni16 -0.00173 0.00000 -0.00009
Ni17 -0.00021 -0.00013 -0.00006
Ni18 -0.00027 0.00000 -0.00005
Ni19 -0.00003 0.00044 -0.00031
Ni20 -0.06934 0.00131 0.00041
Ni21 -0.00028 0.00010 0.00002
Ni22 -0.00006 0.00030 -0.00035
Ni23 0.00094 0.00015 -0.00002
Ni24 0.00008 0.00002 -0.00016
In1 0.00008 0.00032 0.00005
In2 -0.00014 -0.00036 0.00006
In3 0.00019 -0.00041 -0.00029
In4 0.00000 0.00006 -0.00009
In5 0.00080 -0.00012 0.00033
In6 -0.00014 -0.00013 -0.00026
In7 -0.00001 -0.00013 0.00011
In8 -0.00043 -0.00006 0.00038
In9 0.00000 0.00040 -0.00013
In10 -0.00020 -0.00040 0.00000
In11 0.00021 -0.00011 0.00026
In12 0.00012 0.00016 -0.00025
In13 -0.01511 0.00041 0.00062
In14 -0.00008 0.00011 -0.00021
In15 -0.00018 0.00059 0.00110
In16 -0.00110 -0.00021 0.00002

Si24 moved by -0.00002 0.01500 -0.00033; energy -245367.654954
Si1 0.00006 0.00000 0.00025
Si2 0.00003 -0.00023 -0.00003
Si3 -0.00013 0.00010 0.00002
Si4 0.00022 0.00011 -0.00013
Si5 -0.00010 0.00013 -0.00034
Si6 0.00013 -0.00023 -0.00015
Si7 -0.00011 0.00020 -0.00008
Si8 -0.00013 0.00005 0.00035
Si9 0.00014 -0.00037 -0.00022
Si10 -0.00002 -0.00010 -0.00002
Si11 0.00017 0.00030 0.00053
Si12 -0.00044 0.00038 -0.00026
Si13 -0.00001 0.00010 0.00053
Si14 0.00002 -0.00007 -0.00005
Si15 -0.00023 0.00003 -0.00012
Si16 0.00018 0.00004 -0.00042
Si17 -0.00001 0.00020 0.00030
Si18 -0.00001 0.00004 -0.00024
Si19 0.00001 -0.00043 -0.00013
Si20 -0.00020 0.00291 -0.00850
Si21 0.00034 0.02176 0.01493
Si22 0.00013 -0.00023 -0.00018
Si23 0.00003 -0.00025 0.00043
Si24 0.00007 -0.16294 0.01509
Ni1 -0.00014 0.00010 0.00008
Ni2 0.00030 0.00018 -0.00001
Ni3 -0.00018 -0.00002 0.00001
Ni4 0.00011 -0.00006 -0.00047
Ni5 -0.00010 0.00002 -0.00001
Ni6 0.00003 0.00006 0.00011
Ni7 0.00017 -0.00031 -0.00040
Ni8 -0.00037 0.00021 -0.00028
Ni9 0.00003 -0.00019 0.00001
Ni10 -0.00041 0.00009 0.00009
Ni11 0.00036 -0.00003 0.00000
Ni12 0.00014 -0.00001 0.00015
Ni13 -0.00023 -0.00045 0.00047
Ni14 0.00017 -0.00032 0.00041
Ni15 -0.00013 0.00145 -0.00144
Ni16 0.00047 0.00172 0.00000
Ni17 -0.00011 -0.00016 -0.00008
Ni18 0.00018 0.00014 -0.00004
Ni19 -0.00005 0.00049 -0.00026
Ni20 -0.00048 0.02685 -0.02233
Ni21 -0.00029 0.00005 -0.00006
Ni22 -0.00007 0.00028 -0.00038
Ni23 -0.00003 0.09048 0.00469
Ni24 0.00007 0.00000 -0.00021
In1 0.00008 0.00031 0.00003
In2 -0.00015 -0.00034 0.00014
In3 0.00017 -0.00039 -0.00031
In4 0.00003 0.00008 -0.00006
In5 0.00079 -0.00011 0.00036
In6 -0.00001 -0.00071 -0.00019
In7 -0.00006 -0.00005 -0.00004
In8 -0.00042 -0.00007 0.00037
In9 0.00006 0.00045 0.00010
In10 -0.00008 -0.00052 0.00015
In11 0.00021 -0.00012 0.00027
In12 0.00009 0.00178 0.00066
In13 0.00036 0.01189 0.01231
In14 -0.00011 0.00011 -0.00023
In15 -0.00018 0.00061 0.00112
In16 -0.00039 0.00500 -0.01630

Si24 moved by 0.00002 -0.01500 0.00033; energy -245367.654973
Si1 0.00006 -0.00002 0.00016
Si2 0.00003 0.00003 0.00019
Si3 -0.00014 -0.00003 -0.00001
Si4 0.00022 0.00011 -0.00004
Si5 -0.00009 0.00008 -0.00045
Si6 0.00014 -0.00019 0.00003
Si7 -0.00010 -0.00002 -0.00002
Si8 -0.00013 0.00007 0.00037
Si9 0.00014 -0.00036 -0.00019
Si10 -0.00001 -0.00008 -0.00009
Si11 0.00016 -0.00020 -0.00004
Si12 -0.00046 0.00035 -0.00026
Si13 -0.00004 0.00040 -0.00057
Si14 -0.00004 -0.00020 -0.00013
Si15 -0.00023 0.00013 -0.00001
Si16 0.00022 -0.00020 0.00061
Si17 -0.00005 -0.00005 -0.00001
Si18 0.00001 -0.00012 -0.00033
Si19 0.00003 -0.00021 -0.00021
Si20 0.00015 -0.00347 0.00850
Si21 -0.00050 -0.02158 -0.01541
Si22 0.00012 -0.00025 -0.00015
Si23 0.00001 -0.00022 0.00037
Si24 -0.00014 0.16575 -0.01364
Ni1 -0.00014 0.00007 0.00006
Ni2 0.00031 -0.00016 -0.00009
Ni3 -0.00018 0.00002 -0.00001
Ni4 0.00012 0.00000 -0.00039
Ni5 -0.00011 -0.00003 0.00009
Ni6 0.00004 0.00011 0.00022
Ni7 0.00016 0.00031 -0.00008
Ni8 -0.00037 0.00022 -0.00030
Ni9 0.00004 0.00032 -0.00015
Ni10 -0.00043 -0.00023 -0.00016
Ni11 0.00037 -0.00006 0.00004
Ni12 0.00014 0.00001 -0.00021
Ni13 -0.00027 0.00031 -0.00042
Ni14 0.00018 -0.00017 0.00067
Ni15 -0.00004 -0.00151 0.00131
Ni16 0.00043 -0.00173 -0.00026
Ni17 -0.00015 -0.00011 -0.00009
Ni18 0.00021 -0.00016 -0.00005
Ni19 -0.00002 0.00042 -0.00038
Ni20 0.00023 -0.02630 0.02238
Ni21 -0.00029 0.00015 0.00013
Ni22 -0.00004 0.00029 -0.00033
Ni23 -0.00017 -0.09344 -0.00532
Ni24 0.00011 0.00003 -0.00011
In1 0.00008 0.00033 0.00006
In2 -0.00015 -0.00038 -0.00001
In3 0.00017 -0.00042 -0.00027
In4 0.00000 0.00003 -0.00009
In5 0.00082 -0.00015 0.00030
In6 -0.00002 0.00046 -0.00031
In7 -0.00006 -0.00021 0.00030
In8 -0.00045 -0.00004 0.00038
In9 0.00006 0.00032 -0.00034
In10 -0.00008 -0.00026 -0.00019
In11 0.00023 -0.00010 0.00027
In12 0.00006 -0.00148 -0.00114
In13 -0.00014 -0.01148 -0.01183
In14 -0.00009 0.00010 -0.00025
In15 -0.00015 0.00057 0.00108
In16 0.00024 -0.00539 0.01682

Si24 moved by -0.00049 -0.00091 0.01496; energy -245367.655413
Si1 0.00006 -0.00001 0.00018
Si2 0.00003 -0.00003 0.00000
Si3 -0.00013 0.00003 -0.00003
Si4 0.00022 0.00011 -0.00013
Si5 -0.00010 0.00006 -0.00037
Si6 0.00013 -0.00036 0.00007
Si7 -0.00010 0.00018 -0.00005
Si8 -0.00013 0.00007 0.00039
Si9 0.00014 -0.00037 -0.00021
Si10 -0.00001 -0.00024 0.00016
Si11 0.00013 0.00027 0.00012
Si12 -0.00046 0.00033 -0.00025
Si13 -0.00004 -0.00053 0.00176
Si14 0.00003 -0.00009 -0.00012
Si15 -0.00027 0.00000 -0.00009
Si16 0.00022 -0.00016 0.00154
Si17 -0.00004 -0.00011 -0.00088
Si18 0.00000 0.00004 -0.00062
Si19 0.00001 -0.00042 -0.00019
Si20 0.00020 -0.00544 0.02095
Si21 -0.00151 0.01744 0.01428
Si22 0.00015 -0.00020 -0.00017
Si23 0.00001 -0.00026 0.00042
Si24 0.00407 0.02170 -0.11137
Ni1 -0.00014 0.00008 0.00012
Ni2 0.00030 -0.00011 0.00003
Ni3 -0.00018 -0.00002 0.00000
Ni4 0.00011 0.00000 -0.00040
Ni5 -0.00011 0.00005 0.00017
Ni6 0.00004 0.00014 0.00017
Ni7 0.00016 0.00038 -0.00048
Ni8 -0.00036 0.00022 -0.00037
Ni9 0.00003 0.00003 -0.00017
Ni10 -0.00042 0.00007 -0.00012
Ni11 0.00038 -0.00002 0.00003
Ni12 0.00014 0.00002 -0.00061
Ni13 -0.00023 0.00163 0.00142
Ni14 0.00018 -0.00016 0.00079
Ni15 0.00000 -0.00120 -0.00205
Ni16 0.00047 -0.00115 0.00643
Ni17 -0.00015 -0.00018 -0.00003
Ni18 0.00015 -0.00025 -0.00077
Ni19 0.00000 0.00037 -0.00030
Ni20 -0.00320 -0.01748 0.02364
Ni21 -0.00028 0.00014 -0.00001
Ni22 -0.00007 0.00024 -0.00033
Ni23 0.00000 -0.01271 0.00050
Ni24 0.00011 0.00011 -0.00021
In1 0.00007 0.00031 -0.00007
In2 -0.00015 -0.00031 -0.00002
In3 0.00017 -0.00039 -0.00033
In4 0.00002 0.00007 -0.00001
In5 0.00082 -0.00013 0.00028
In6 -0.00005 0.00061 -0.00113
In7 -0.00005 -0.00016 -0.00015
In8 -0.00045 -0.00003 0.00033
In9 0.00006 0.00033 -0.00003
In10 -0.00008 -0.00009 -0.00017
In11 0.00021 -0.00015 0.00031
In12 0.00012 -0.00062 0.00153
In13 -0.00049 0.01440 0.01014
In14 -0.00008 0.00012 -0.00025
In15 -0.00017 0.00061 0.00110
In16 0.00055 -0.01681 0.03560

Si24 moved by 0.00049 0.00091 -0.01496; energy -245367.655312
Si1 0.00006 0.00000 0.00023
Si2 0.00003 -0.00016 0.00015
Si3 -0.00013 0.00003 0.00003
Si4 0.00021 0.00011 -0.00004
Si5 -0.00009 0.00014 -0.00041
Si6 0.00014 -0.00006 -0.00020
Si7 -0.00011 0.00000 -0.00008
Si8 -0.00013 0.00005 0.00032
Si9 0.00014 -0.00036 -0.00021
Si10 -0.00003 0.00006 -0.00027
Si11 0.00020 -0.00019 0.00036
Si12 -0.00044 0.00039 -0.00027
Si13 0.00000 0.00097 -0.00187
Si14 -0.00005 -0.00018 -0.00006
Si15 -0.00018 0.00016 -0.00004
Si16 0.00017 0.00002 -0.00135
Si17 -0.00001 0.00025 0.00118
Si18 0.00000 -0.00012 0.00006
Si19 0.00004 -0.00022 -0.00014
Si20 -0.00027 0.00552 -0.02166
Si21 0.00149 -0.01769 -0.01392
Si22 0.00011 -0.00028 -0.00016
Si23 0.00004 -0.00020 0.00038
Si24 -0.00457 -0.02198 0.10967
Ni1 -0.00014 0.00009 0.00002
Ni2 0.00030 0.00013 -0.00012
Ni3 -0.00018 0.00003 -0.00001
Ni4 0.00012 -0.00006 -0.00046
Ni5 -0.00010 -0.00007 -0.00008
Ni6 0.00003 0.00003 0.00016
Ni7 0.00018 -0.00039 0.00000
Ni8 -0.00038 0.00021 -0.00020
Ni9 0.00003 0.00008 0.00003
Ni10 -0.00042 -0.00020 0.00008
Ni11 0.00035 -0.00007 0.00001
Ni12 0.00015 -0.00001 0.00058
Ni13 -0.00027 -0.00178 -0.00139
Ni14 0.00017 -0.00033 0.00027
Ni15 -0.00016 0.00113 0.00191
Ni16 0.00044 0.00114 -0.00667
Ni17 -0.00011 -0.00010 -0.00012
Ni18 0.00024 0.00025 0.00072
Ni19 -0.00007 0.00054 -0.00034
Ni20 0.00325 0.01850 -0.02331
Ni21 -0.00029 0.00005 0.00009
Ni22 -0.00003 0.00033 -0.00038
Ni23 -0.00019 0.01308 -0.00004
Ni24 0.00007 -0.00009 -0.00010
In1 0.00009 0.00034 0.00015
In2 -0.00016 -0.00041 0.00014
In3 0.00017 -0.00042 -0.00025
In4 0.00001 0.00004 -0.00014
In5 0.00079 -0.00012 0.00038
In6 0.00002 -0.00090 0.00065
In7 -0.00007 -0.00009 0.00040
In8 -0.00042 -0.00008 0.00042
In9 0.00005 0.00043 -0.00021
In10 -0.00008 -0.00068 0.00015
In11 0.00023 -0.00007 0.00023
In12 0.00002 0.00088 -0.00202
In13 0.00064 -0.01361 -0.00992
In14 -0.00011 0.00009 -0.00023
In15 -0.00016 0.00057 0.00109
In16 -0.00065 0.01527 -0.03320

Ni1 moved by 0.01500 0.00000 -0.00028; energy -245367.655187
Si1 0.03447 0.00001 0.00078
Si2 0.00011 -0.00009 0.00007
Si3 -0.00015 0.00003 0.00000
Si4 -0.00605 -0.00013 0.00003
Si5 0.08176 0.00179 -0.00343
Si6 0.00118 -0.00022 -0.00011
Si7 -0.00010 0.00008 -0.00006
Si8 0.00066 0.00001 0.00036
Si9 0.00200 -0.00036 -0.00025
Si10 -0.00005 -0.00008 -0.00005
Si11 0.00016 0.00004 0.00026
Si12 -0.00044 0.00034 -0.00030
Si13 -0.00002 0.00025 -0.00003
Si14 0.00000 -0.00013 -0.00008
Si15 -0.00024 0.00007 -0.00006
Si16 0.00020 -0.00006 0.00009
Si17 -0.00002 0.00007 0.00016
Si18 0.00003 -0.00005 -0.00028
Si19 0.00002 -0.00029 -0.00020
Si20 -0.00003 -0.00022 0.00011
Si21 -0.00008 0.00016 0.00012
Si22 0.00013 -0.00028 -0.00019
Si23 0.00003 -0.00022 0.00039
Si24 -0.00005 -0.00001 -0.00003
Ni1 -0.13435 -0.00013 0.00395
Ni2 0.00002 0.00002 -0.00004
Ni3 -0.01005 0.00004 0.00009
Ni4 -0.01360 -0.00016 -0.00044
Ni5 0.00011 0.00000 0.00004
Ni6 0.04945 -0.00108 -0.00148
Ni7 0.00019 -0.00001 -0.00026
Ni8 -0.00108 0.00021 -0.00024
Ni9 0.00017 0.00006 -0.00008
Ni10 -0.00031 -0.00005 -0.00003
Ni11 0.00095 -0.00003 -0.00001
Ni12 0.00019 0.00000 -0.00001
Ni13 -0.00025 -0.00006 0.00001
Ni14 0.00018 -0.00025 0.00053
Ni15 -0.00009 -0.00003 -0.00002
Ni16 0.00045 -0.00002 -0.00015
Ni17 -0.00014 -0.00012 -0.00009
Ni18 0.00020 -0.00001 -0.00004
Ni19 -0.00003 0.00045 -0.00030
Ni20 -0.00010 0.00018 0.00034
Ni21 -0.00031 0.00009 0.00006
Ni22 -0.00005 0.00031 -0.00034
Ni23 -0.00010 -0.00005 -0.00001
Ni24 0.00007 0.00002 -0.00015
In1 0.00027 0.00033 0.00001
In2 -0.00587 -0.00033 0.00024
In3 0.00014 -0.00041 -0.00027
In4 0.00004 0.00006 -0.00010
In5 0.00079 -0.00011 0.00035
In6 -0.00005 -0.00013 -0.00025
In7 -0.00005 -0.00014 0.00012
In8 -0.00041 -0.00006 0.00040
In9 0.00006 0.00041 -0.00012
In10 -0.00009 -0.00041 -0.00002
In11 0.00024 -0.00012 0.00026
In12 0.00007 0.00016 -0.00027
In13 0.00012 0.00019 0.00006
In14 -0.00006 0.00011 -0.00022
In15 -0.00016 0.00060 0.00110
In16 -0.00006 -0.00024 0.00011

Ni1 moved by -0.01500 0.00000 0.00028; energy -245367.655193
Si1 -0.03431 -0.00018 0.00213
Si2 -0.00005 -0.00011 0.00010
Si3 -0.00012 0.00004 0.00001
Si4 0.00649 -0.00004 -0.00026
Si5 -0.08200 0.00156 -0.00032
Si6 -0.00091 -0.00021 -0.00005
Si7 -0.00011 0.00011 -0.00004
Si8 -0.00092 0.00008 0.00034
Si9 -0.00172 -0.00036 -0.00020
Si10 0.00002 -0.00009 -0.00006
Si11 0.00017 0.00003 0.00024
Si12 -0.00046 0.00038 -0.00022
Si13 -0.00002 0.00026 -0.00003
Si14 -0.00001 -0.00014 -0.00009
Si15 -0.00022 0.00008 -0.00007
Si16 0.00020 -0.00008 0.00009
Si17 -0.00003 0.00007 0.00011
Si18 -0.00003 -0.00003 -0.00029
Si19 0.00003 -0.00034 -0.00013
Si20 -0.00002 -0.00021 0.00011
Si21 -0.00007 0.00016 0.00008
Si22 0.00013 -0.00020 -0.00014
Si23 0.00002 -0.00024 0.00040
Si24 -0.00004 -0.00001 -0.00002
Ni1 0.13411 0.00030 -0.00116
Ni2 0.00059 0.00001 -0.00009
Ni3 0.00969 0.00004 -0.00031
Ni4 0.01383 -0.00013 -0.00089
Ni5 -0.00032 0.00000 0.00006
Ni6 -0.04941 -0.00126 0.00032
Ni7 0.00015 0.00001 -0.00023
Ni8 0.00034 0.00021 -0.00030
Ni9 -0.00011 0.00006 -0.00007
Ni10 -0.00053 -0.00007 -0.00004
Ni11 -0.00022 -0.00004 0.00004
Ni12 0.00009 0.00001 -0.00005
Ni13 -0.00025 -0.00008 0.00002
Ni14 0.00017 -0.00023 0.00055
Ni15 -0.00007 -0.00003 -0.00003
Ni16 0.00046 0.00000 -0.00013
Ni17 -0.00013 -0.00015 -0.00008
Ni18 0.00019 0.00000 -0.00003
Ni19 -0.00005 0.00046 -0.00034
Ni20 -0.00014 0.00020 0.00034
Ni21 -0.00027 0.00011 0.00002
Ni22 -0.00006 0.00026 -0.00037
Ni23 -0.00009 -0.00006 0.00003
Ni24 0.00011 0.00000 -0.00016
In1 -0.00011 0.00030 0.00006
In2 0.00557 -0.00030 0.00003
In3 0.00020 -0.00041 -0.00029
In4 -0.00002 0.00006 -0.00006
In5 0.00083 -0.00015 0.00033
In6 0.00002 -0.00013 -0.00026
In7 -0.00007 -0.00012 0.00014
In8 -0.00046 -0.00005 0.00036
In9 0.00006 0.00037 -0.00012
In10 -0.00008 -0.00038 -0.00002
In11 0.00020 -0.00009 0.00028
In12 0.00007 0.00014 -0.00027
In13 0.00010 0.00018 0.00007
In14 -0.00014 0.00010 -0.00026
In15 -0.00018 0.00059 0.00110
In16 -0.00010 -0.00022 0.00013

Ni1 moved by -0.00002 0.01500 -0.00033; energy -245367.654967
Si1 -0.00007 0.00225 -0.00483
Si2 0.00003 -0.00022 0.00015
Si3 -0.00012 0.00025 0.00069
Si4 0.00014 0.08228 -0.00213
Si5 -0.00042 0.03008 -0.02026
Si6 0.00013 0.00055 0.00000
Si7 -0.00011 0.00012 -0.00004
Si8 -0.00011 -0.00046 0.00130
Si9 0.00012 0.00111 -0.00048
Si10 -0.00001 0.00000 0.00004
Si11 0.00016 0.00002 0.00023
Si12 -0.00042 0.00002 0.00130
Si13 -0.00003 0.00022 0.00000
Si14 -0.00002 -0.00011 -0.00014
Si15 -0.00021 0.00005 -0.00006
Si16 0.00020 -0.00005 0.00011
Si17 -0.00002 0.00008 0.00016
Si18 0.00003 -0.00002 -0.00022
Si19 0.00001 -0.00038 -0.00018
Si20 -0.00002 -0.00020 0.00009
Si21 -0.00008 0.00014 0.00008
Si22 0.00013 -0.00030 -0.00021
Si23 0.00001 -0.00023 0.00036
Si24 -0.00005 0.00001 -0.00004
Ni1 -0.00049 -0.16547 -0.01628
Ni2 0.00030 0.00051 -0.00042
Ni3 -0.00043 0.00538 -0.01217
Ni4 0.00065 0.00621 0.02694
Ni5 -0.00011 -0.00008 -0.00089
Ni6 0.00038 0.03740 0.01816
Ni7 0.00017 0.00003 -0.00032
Ni8 -0.00036 -0.00105 -0.00010
Ni9 0.00003 0.00005 0.00008
Ni10 -0.00042 -0.00005 -0.00038
Ni11 0.00037 -0.00007 -0.00094
Ni12 0.00013 -0.00002 -0.00008
Ni13 -0.00025 -0.00007 -0.00002
Ni14 0.00017 -0.00029 0.00047
Ni15 -0.00008 -0.00002 -0.00003
Ni16 0.00045 -0.00003 -0.00013
Ni17 -0.00016 -0.00014 -0.00009
Ni18 0.00020 0.00001 -0.00005
Ni19 -0.00007 0.00051 -0.00021
Ni20 -0.00013 0.00020 0.00038
Ni21 -0.00030 0.00016 -0.00001
Ni22 -0.00001 0.00032 -0.00025
Ni23 -0.00009 -0.00005 -0.00001
Ni24 0.00010 -0.00003 -0.00021
In1 0.00010 0.00009 0.00090
In2 0.00003 0.00120 0.00865
In3 0.00016 -0.00035 -0.00025
In4 0.00002 0.00016 -0.00002
In5 0.00080 -0.00028 0.00023
In6 -0.00002 -0.00012 -0.00028
In7 -0.00006 -0.00019 0.00011
In8 -0.00043 0.00011 0.00012
In9 0.00003 0.00040 -0.00010
In10 -0.00008 -0.00040 -0.00002
In11 0.00023 -0.00017 0.00038
In12 0.00007 0.00020 -0.00024
In13 0.00011 0.00019 0.00009
In14 -0.00009 0.00019 -0.00024
In15 -0.00017 0.00059 0.00113
In16 -0.00007 -0.00024 0.00014

Ni1 moved by 0.00002 -0.01500 0.00033; energy -245367.654957
Si1 0.00018 -0.00230 0.00497
Si2 0.00003 0.00002 0.00001
Si3 -0.00014 -0.00018 -0.00067
Si4 0.00030 -0.08076 0.00258
Si5 0.00022 -0.02978 0.01889
Si6 0.00015 -0.00099 -0.00013
Si7 -0.00010 0.00006 -0.00006
Si8 -0.00015 0.00054 -0.00051
Si9 0.00016 -0.00182 0.00003
Si10 -0.00003 -0.00018 -0.00015
Si11 0.00017 0.00006 0.00026
Si12 -0.00048 0.00069 -0.00185
Si13 -0.00002 0.00029 -0.00006
Si14 0.00000 -0.00016 -0.00004
Si15 -0.00025 0.00010 -0.00007
Si16 0.00020 -0.00010 0.00008
Si17 -0.00003 0.00006 0.00011
Si18 -0.00003 -0.00006 -0.00035
Si19 0.00003 -0.00025 -0.00016
Si20 -0.00003 -0.00023 0.00013
Si21 -0.00008 0.00018 0.00012
Si22 0.00012 -0.00018 -0.00012
Si23 0.00004 -0.00023 0.00044
Si24 -0.00004 -0.00003 -0.00002
Ni1 0.00021 0.16464 0.01665
Ni2 0.00030 -0.00049 0.00030
Ni3 0.00008 -0.00558 0.01272
Ni4 -0.00041 -0.00641 -0.02742
Ni5 -0.00010 0.00006 0.00094
Ni6 -0.00033 -0.03737 -0.01887
Ni7 0.00016 -0.00002 -0.00016
Ni8 -0.00038 0.00150 -0.00047
Ni9 0.00004 0.00006 -0.00021
Ni10 -0.00042 -0.00007 0.00031
Ni11 0.00036 0.00000 0.00101
Ni12 0.00015 0.00002 0.00002
Ni13 -0.00025 -0.00006 0.00006
Ni14 0.00019 -0.00018 0.00062
Ni15 -0.00008 -0.00004 -0.00002
Ni16 0.00045 0.00002 -0.00014
Ni17 -0.00011 -0.00014 -0.00008
Ni18 0.00019 -0.00002 -0.00003
Ni19 -0.00001 0.00039 -0.00043
Ni20 -0.00012 0.00018 0.00030
Ni21 -0.00028 0.00004 0.00009
Ni22 -0.00010 0.00025 -0.00046
Ni23 -0.00011 -0.00005 0.00004
Ni24 0.00008 0.00006 -0.00011
In1 0.00006 0.00053 -0.00088
In2 -0.00033 -0.00177 -0.00836
In3 0.00018 -0.00047 -0.00033
In4 0.00000 -0.00005 -0.00013
In5 0.00081 0.00002 0.00043
In6 -0.00001 -0.00014 -0.00023
In7 -0.00006 -0.00007 0.00015
In8 -0.00043 -0.00022 0.00064
In9 0.00008 0.00037 -0.00014
In10 -0.00009 -0.00038 -0.00002
In11 0.00021 -0.00005 0.00016
In12 0.00007 0.00010 -0.00030
In13 0.00011 0.00017 0.00003
In14 -0.00010 0.00002 -0.00024
In15 -0.00017 0.00059 0.00107
In16 -0.00009 -0.00022 0.00010

Ni1 moved by -0.00049 -0.00091 0.01496; energy -245367.654995
Si1 -0.00140 0.00158 0.02543
Si2 0.00000 0.00038 -0.00104
Si3 -0.00014 -0.00052 -0.00085
Si4 0.00073 -0.00718 0.00802
Si5 -0.00382 -0.02582 0.02097
Si6 0.00004 -0.00034 -0.00252
Si7 -0.00011 -0.00003 -0.00039
Si8 -0.00012 -0.00043 0.00274
Si9 0.00007 -0.00080 0.00206
Si10 -0.00003 -0.00026 -0.00054
Si11 0.00017 -0.00005 0.00040
Si12 -0.00043 0.00151 0.00124
Si13 -0.00003 0.00024 0.00002
Si14 -0.00007 -0.00008 -0.00011
Si15 -0.00024 0.00001 -0.00013
Si16 0.00020 -0.00005 0.00014
Si17 -0.00003 0.00009 0.00019
Si18 0.00001 0.00001 -0.00026
Si19 0.00004 -0.00026 -0.00022
Si20 -0.00002 -0.00021 0.00012
Si21 -0.00008 0.00016 0.00007
Si22 0.00018 -0.00041 -0.00018
Si23 0.00004 -0.00007 0.00049
Si24 -0.00006 0.00000 0.00003
Ni1 0.00376 -0.00995 -0.15464
Ni2 0.00039 -0.00035 0.00371
Ni3 0.00080 -0.00784 0.02119
Ni4 0.00168 0.02337 0.04691
Ni5 -0.00014 -0.00092 -0.00093
Ni6 -0.00253 0.01883 -0.00759
Ni7 0.00018 0.00015 -0.00004
Ni8 -0.00047 0.00034 -0.00869
Ni9 0.00003 0.00019 -0.00029
Ni10 -0.00042 0.00005 0.00081
Ni11 0.00035 -0.00010 0.00142
Ni12 0.00015 -0.00010 0.00052
Ni13 -0.00026 -0.00008 0.00003
Ni14 0.00018 -0.00030 0.00042
Ni15 -0.00009 0.00000 -0.00003
Ni16 0.00048 -0.00009 -0.00019
Ni17 -0.00015 -0.00012 -0.00009
Ni18 0.00020 0.00001 -0.00013
Ni19 -0.00001 0.00049 -0.00011
Ni20 -0.00012 0.00023 0.00039
Ni21 -0.00030 -0.00001 0.00011
Ni22 -0.00008 0.00039 -0.00015
Ni23 -0.00010 -0.00008 -0.00004
Ni24 0.00017 0.00004 -0.00042
In1 0.00010 0.00301 0.00278
In2 0.00085 0.00533 0.03813
In3 0.00014 -0.00022 -0.00039
In4 0.00001 0.00042 0.00032
In5 0.00085 -0.00078 0.00042
In6 -0.00003 -0.00020 -0.00026
In7 -0.00006 -0.00011 -0.00003
In8 -0.00043 0.00041 -0.00006
In9 0.00002 0.00041 -0.00015
In10 -0.00008 -0.00040 0.00000
In11 0.00022 -0.00023 0.00057
In12 0.00008 0.00024 -0.00031
In13 0.00011 0.00015 0.00004
In14 -0.00014 0.00010 -0.00045
In15 -0.00017 0.00047 0.00140
In16 -0.00009 -0.00019 0.00016

Ni1 moved by 0.00049 0.00091 -0.01496; energy -245367.655100
Si1 0.00129 -0.00178 -0.02393
Si2 0.00006 -0.00057 0.00123
Si3 -0.00013 0.00059 0.00084
Si4 -0.00030 0.00722 -0.00842
Si5 0.00397 0.02673 -0.02206
Si6 0.00023 -0.00011 0.00243
Si7 -0.00010 0.00024 0.00030
Si8 -0.00015 0.00049 -0.00187
Si9 0.00021 0.00008 -0.00238
Si10 -0.00001 0.00008 0.00042
Si11 0.00016 0.00013 0.00009
Si12 -0.00047 -0.00078 -0.00178
Si13 -0.00002 0.00027 -0.00008
Si14 0.00006 -0.00019 -0.00007
Si15 -0.00023 0.00014 -0.00001
Si16 0.00019 -0.00009 0.00005
Si17 -0.00002 0.00005 0.00009
Si18 -0.00001 -0.00009 -0.00030
Si19 0.00001 -0.00037 -0.00011
Si20 -0.00002 -0.00022 0.00010
Si21 -0.00008 0.00016 0.00014
Si22 0.00008 -0.00008 -0.00014
Si23 0.00001 -0.00040 0.00033
Si24 -0.00004 -0.00002 -0.00008
Ni1 -0.00434 0.00976 0.15325
Ni2 0.00022 0.00039 -0.00395
Ni3 -0.00109 0.00678 -0.01960
Ni4 -0.00136 -0.02197 -0.04542
Ni5 -0.00007 0.00094 0.00112
Ni6 0.00272 -0.01856 0.00813
Ni7 0.00016 -0.00015 -0.00046
Ni8 -0.00027 0.00013 0.00791
Ni9 0.00004 -0.00009 0.00013
Ni10 -0.00042 -0.00017 -0.00093
Ni11 0.00037 0.00011 -0.00139
Ni12 0.00014 0.00011 -0.00058
Ni13 -0.00024 -0.00005 0.00002
Ni14 0.00017 -0.00018 0.00067
Ni15 -0.00007 -0.00007 -0.00001
Ni16 0.00042 0.00007 -0.00009
Ni17 -0.00012 -0.00015 -0.00009
Ni18 0.00019 -0.00002 0.00005
Ni19 -0.00007 0.00042 -0.00053
Ni20 -0.00012 0.00016 0.00029
Ni21 -0.00028 0.00021 -0.00003
Ni22 -0.00003 0.00018 -0.00054
Ni23 -0.00009 -0.00003 0.00005
Ni24 0.00001 -0.00002 0.00010
In1 0.00006 -0.00224 -0.00288
In2 -0.00123 -0.00672 -0.04096
In3 0.00020 -0.00059 -0.00018
In4 0.00002 -0.00032 -0.00044
In5 0.00077 0.00051 0.00023
In6 0.00000 -0.00007 -0.00026
In7 -0.00006 -0.00014 0.00030
In8 -0.00043 -0.00052 0.00080
In9 0.00010 0.00037 -0.00009
In10 -0.00009 -0.00038 -0.00004
In11 0.00022 0.00001 -0.00002
In12 0.00007 0.00007 -0.00023
In13 0.00011 0.00022 0.00008
In14 -0.00006 0.00012 -0.00004
In15 -0.00016 0.00071 0.00079
In16 -0.00007 -0.00027 0.00008

Ni2 moved by 0.01500 0.00000 -0.00028; energy -245367.655208
Si1 0.00010 0.00000 0.00019
Si2 0.03404 -0.00001 -0.00174
Si3 -0.00645 0.00019 0.00015
Si4 0.00025 0.00010 -0.00009
Si5 0.00091 0.00010 -0.00041
Si6 0.08171 -0.00164 -0.00019
Si7 0.00077 0.00012 -0.00007
Si8 -0.00012 0.00006 0.00036
Si9 0.00011 -0.00036 -0.00022
Si10 0.00178 -0.00010 -0.00008
Si11 0.00024 0.00005 0.00026
Si12 -0.00045 0.00037 -0.00025
Si13 -0.00002 0.00026 -0.00003
Si14 -0.00002 -0.00011 -0.00009
Si15 -0.00021 0.00007 -0.00006
Si16 0.00019 -0.00008 0.00009
Si17 -0.00003 0.00007 0.00012
Si18 -0.00002 -0.00003 -0.00028
Si19 0.00003 -0.00035 -0.00014
Si20 -0.00002 -0.00022 0.00011
Si21 -0.00009 0.00016 0.00009
Si22 0.00013 -0.00022 -0.00015
Si23 0.00003 -0.00024 0.00039
Si24 0.00002 -0.00001 -0.00002
Ni1 -0.00042 0.00009 0.00009
Ni2 -0.13281 -0.00022 0.00114
Ni3 -0.00001 0.00001 -0.00001
Ni4 0.00020 -0.00004 -0.00042
Ni5 0.04920 0.00138 -0.00009
Ni6 0.00026 0.00009 0.00018
Ni7 -0.00062 0.00001 -0.00023
Ni8 -0.00033 0.00022 -0.00028
Ni9 -0.00993 0.00001 0.00021
Ni10 -0.01417 0.00004 0.00045
Ni11 0.00037 -0.00004 0.00003
Ni12 0.00059 -0.00001 -0.00003
Ni13 -0.00025 -0.00007 0.00001
Ni14 0.00018 -0.00025 0.00054
Ni15 -0.00006 -0.00003 -0.00002
Ni16 0.00046 0.00000 -0.00014
Ni17 -0.00015 -0.00013 -0.00008
Ni18 0.00020 -0.00001 -0.00003
Ni19 -0.00004 0.00045 -0.00032
Ni20 -0.00014 0.00018 0.00034
Ni21 -0.00029 0.00012 0.00003
Ni22 -0.00005 0.00028 -0.00035
Ni23 -0.00008 -0.00006 0.00001
Ni24 0.00009 0.00001 -0.00016
In1 -0.00569 0.00028 0.00008
In2 0.00007 -0.00035 0.00006
In3 0.00018 -0.00041 -0.00029
In4 -0.00002 0.00005 -0.00007
In5 0.00080 -0.00014 0.00032
In6 0.00004 -0.00013 -0.00028
In7 -0.00007 -0.00012 0.00012
In8 -0.00043 -0.00004 0.00037
In9 0.00005 0.00038 -0.00013
In10 -0.00007 -0.00039 -0.00002
In11 0.00021 -0.00011 0.00027
In12 0.00006 0.00015 -0.00027
In13 0.00010 0.00018 0.00006
In14 -0.00009 0.00010 -0.00025
In15 -0.00017 0.00059 0.00110
In16 -0.00010 -0.00024 0.00011

Ni2 moved by -0.01500 0.00000 0.00028; energy -245367.655193
Si1 0.00002 0.00000 0.00020
Si2 -0.03403 -0.00006 -0.00061
Si3 0.00618 0.00027 -0.00009
Si4 0.00019 0.00011 -0.00008
Si5 -0.00110 0.00010 -0.00035
Si6 -0.08139 -0.00193 0.00301
Si7 -0.00098 0.00011 -0.00001
Si8 -0.00014 0.00005 0.00036
Si9 0.00017 -0.00036 -0.00020
Si10 -0.00181 -0.00009 0.00001
Si11 0.00009 0.00004 0.00024
Si12 -0.00045 0.00036 -0.00027
Si13 -0.00003 0.00025 -0.00004
Si14 0.00000 -0.00015 -0.00009
Si15 -0.00024 0.00009 -0.00007
Si16 0.00021 -0.00007 0.00009
Si17 -0.00002 0.00007 0.00015
Si18 0.00001 -0.00005 -0.00028
Si19 0.00002 -0.00029 -0.00019
Si20 -0.00003 -0.00021 0.00011
Si21 -0.00006 0.00016 0.00011
Si22 0.00012 -0.00026 -0.00018
Si23 0.00002 -0.00022 0.00041
Si24 -0.00011 -0.00001 -0.00003
Ni1 0.00014 0.00007 0.00008
Ni2 0.13338 0.00023 -0.00386
Ni3 -0.00035 0.00000 0.00002
Ni4 0.00003 -0.00003 -0.00043
Ni5 -0.04938 0.00113 0.00169
Ni6 -0.00020 0.00008 0.00015
Ni7 0.00095 0.00000 -0.00029
Ni8 -0.00041 0.00022 -0.00027
Ni9 0.01000 0.00004 -0.00016
Ni10 0.01334 0.00008 -0.00003
Ni11 0.00036 -0.00005 0.00000
Ni12 -0.00031 -0.00001 -0.00002
Ni13 -0.00025 -0.00007 0.00002
Ni14 0.00017 -0.00023 0.00055
Ni15 -0.00010 -0.00003 -0.00003
Ni16 0.00044 -0.00001 -0.00013
Ni17 -0.00012 -0.00014 -0.00010
Ni18 0.00019 0.00000 -0.00005
Ni19 -0.00004 0.00045 -0.00032
Ni20 -0.00011 0.00020 0.00035
Ni21 -0.00029 0.00008 0.00004
Ni22 -0.00006 0.00029 -0.00036
Ni23 -0.00011 -0.00005 0.00000
Ni24 0.00009 0.00001 -0.00016
In1 0.00584 0.00029 -0.00014
In2 -0.00037 -0.00035 0.00008
In3 0.00016 -0.00041 -0.00028
In4 0.00004 0.00006 -0.00008
In5 0.00081 -0.00012 0.00033
In6 -0.00007 -0.00012 -0.00025
In7 -0.00005 -0.00014 0.00012
In8 -0.00044 -0.00007 0.00039
In9 0.00006 0.00039 -0.00011
In10 -0.00009 -0.00039 -0.00002
In11 0.00023 -0.00011 0.00027
In12 0.00008 0.00015 -0.00027
In13 0.00012 0.00018 0.00005
In14 -0.00011 0.00011 -0.00024
In15 -0.00017 0.00059 0.00110
In16 -0.00006 -0.00023 0.00012

Ni2 moved by -0.00002 0.01500 -0.00033; energy -245367.654953
Si1 0.00006 -0.00003 0.00028
Si2 -0.00011 0.00174 -0.00491
Si3 -0.00023 0.08128 -0.00291
Si4 0.00022 0.00024 0.00050
Si5 -0.00009 0.00088 -0.00016
Si6 -0.00017 0.02965 -0.01906
Si7 -0.00008 -0.00008 0.00113
Si8 -0.00013 0.00007 0.00030
Si9 0.00015 -0.00025 -0.00007
Si10 -0.00003 0.00139 -0.00044
Si11 0.00019 -0.00027 0.00177
Si12 -0.00045 0.00027 -0.00030
Si13 -0.00002 0.00024 -0.00003
Si14 0.00001 -0.00013 -0.00012
Si15 -0.00025 0.00009 -0.00006
Si16 0.00019 -0.00006 0.00008
Si17 -0.00002 -0.00002 0.00016
Si18 -0.00001 -0.00008 -0.00032
Si19 0.00004 -0.00030 -0.00015
Si20 -0.00003 -0.00022 0.00001
Si21 -0.00008 0.00011 0.00015
Si22 0.00010 -0.00029 -0.00017
Si23 0.00002 -0.00019 0.00042
Si24 -0.00004 0.00016 -0.00014
Ni1 -0.00014 0.00058 -0.00034
Ni2 -0.00007 -0.16346 -0.01685
Ni3 -0.00018 -0.00004 0.00008
Ni4 0.00010 0.00005 -0.00073
Ni5 0.00031 0.03707 0.01903
Ni6 0.00003 -0.00008 -0.00071
Ni7 0.00017 -0.00140 -0.00015
Ni8 -0.00037 0.00024 -0.00040
Ni9 -0.00020 0.00531 -0.01237
Ni10 0.00011 0.00629 0.02721
Ni11 0.00036 -0.00002 -0.00001
Ni12 0.00013 -0.00011 -0.00087
Ni13 -0.00024 -0.00002 0.00009
Ni14 0.00017 -0.00025 0.00052
Ni15 -0.00008 -0.00007 0.00001
Ni16 0.00045 0.00005 -0.00012
Ni17 -0.00012 -0.00013 -0.00004
Ni18 0.00019 0.00000 0.00001
Ni19 -0.00002 0.00044 -0.00030
Ni20 -0.00012 0.00015 0.00029
Ni21 -0.00028 0.00009 0.00007
Ni22 -0.00006 0.00030 -0.00037
Ni23 -0.00010 -0.00012 0.00004
Ni24 0.00009 0.00002 -0.00015
In1 0.00026 0.00159 0.00831
In2 -0.00014 -0.00052 0.00102
In3 0.00016 -0.00039 -0.00031
In4 0.00001 0.00000 0.00001
In5 0.00081 -0.00013 0.00027
In6 -0.00002 -0.00024 -0.00039
In7 -0.00006 -0.00002 0.00004
In8 -0.00043 -0.00007 0.00038
In9 0.00007 0.00040 -0.00015
In10 -0.00009 -0.00039 -0.00004
In11 0.00022 -0.00007 0.00027
In12 0.00008 0.00025 -0.00044
In13 0.00011 0.00016 0.00016
In14 -0.00011 0.00007 -0.00033
In15 -0.00016 0.00058 0.00111
In16 -0.00010 -0.00031 0.00017

Ni2 moved by 0.00002 -0.01500 0.00033; energy -245367.654991
Si1 0.00006 0.00002 0.00013
Si2 0.00018 -0.00189 0.00532
Si3 -0.00005 -0.08248 0.00229
Si4 0.00021 -0.00003 -0.00069
Si5 -0.00010 -0.00066 -0.00062
Si6 0.00045 -0.03016 0.01951
Si7 -0.00012 0.00030 -0.00131
Si8 -0.00013 0.00005 0.00041
Si9 0.00013 -0.00048 -0.00035
Si10 0.00000 -0.00158 0.00036
Si11 0.00014 0.00036 -0.00126
Si12 -0.00045 0.00046 -0.00022
Si13 -0.00003 0.00027 -0.00003
Si14 -0.00003 -0.00014 -0.00006
Si15 -0.00021 0.00006 -0.00006
Si16 0.00020 -0.00009 0.00011
Si17 -0.00003 0.00016 0.00011
Si18 0.00000 0.00001 -0.00025
Si19 0.00001 -0.00034 -0.00019
Si20 -0.00002 -0.00020 0.00021
Si21 -0.00008 0.00021 0.00005
Si22 0.00015 -0.00019 -0.00016
Si23 0.00003 -0.00028 0.00038
Si24 -0.00005 -0.00018 0.00009
Ni1 -0.00014 -0.00041 0.00051
Ni2 0.00066 0.16441 0.01651
Ni3 -0.00019 0.00005 -0.00008
Ni4 0.00013 -0.00011 -0.00012
Ni5 -0.00050 -0.03694 -0.01789
Ni6 0.00004 0.00027 0.00108
Ni7 0.00016 0.00137 -0.00033
Ni8 -0.00037 0.00019 -0.00016
Ni9 0.00025 -0.00499 0.01169
Ni10 -0.00095 -0.00628 -0.02765
Ni11 0.00037 -0.00007 0.00005
Ni12 0.00015 0.00009 0.00077
Ni13 -0.00026 -0.00012 -0.00006
Ni14 0.00018 -0.00023 0.00056
Ni15 -0.00008 0.00000 -0.00006
Ni16 0.00045 -0.00007 -0.00015
Ni17 -0.00015 -0.00015 -0.00013
Ni18 0.00020 -0.00001 -0.00008
Ni19 -0.00005 0.00047 -0.00034
Ni20 -0.00012 0.00023 0.00039
Ni21 -0.00030 0.00011 0.00000
Ni22 -0.00005 0.00027 -0.00034
Ni23 -0.00010 0.00001 -0.00002
Ni24 0.00009 0.00000 -0.00016
In1 -0.00010 -0.00108 -0.00837
In2 -0.00016 -0.00018 -0.00083
In3 0.00018 -0.00042 -0.00027
In4 0.00002 0.00011 -0.00017
In5 0.00080 -0.00012 0.00038
In6 -0.00001 -0.00001 -0.00012
In7 -0.00006 -0.00024 0.00022
In8 -0.00044 -0.00004 0.00037
In9 0.00004 0.00037 -0.00009
In10 -0.00007 -0.00039 0.00000
In11 0.00022 -0.00015 0.00027
In12 0.00007 0.00004 -0.00011
In13 0.00010 0.00021 -0.00004
In14 -0.00009 0.00013 -0.00016
In15 -0.00018 0.00061 0.00109
In16 -0.00006 -0.00016 0.00007

Ni2 moved by -0.00049 -0.00091 0.01496; energy -245367.655191
Si1 0.00006 0.00056 -0.00098
Si2 -0.00106 0.00147 0.02383
Si3 0.00035 -0.00733 0.00747
Si4 0.00017 -0.00041 -0.00108
Si5 -0.00018 0.00008 -0.00262
Si6 -0.00393 -0.02667 0.02131
Si7 -0.00009 0.00007 0.00228
Si8 -0.00013 -0.00028 -0.00027
Si9 0.00014 -0.00042 -0.00060
Si10 -0.00007 -0.00024 0.00261
Si11 0.00020 0.00088 0.00229
Si12 -0.00044 0.00039 -0.00019
Si13 -0.00002 0.00015 -0.00003
Si14 -0.00002 -0.00012 -0.00020
Si15 -0.00023 0.00007 -0.00017
Si16 0.00021 -0.00001 0.00006
Si17 -0.00004 0.00000 0.00011
Si18 0.00000 -0.00008 -0.00024
Si19 0.00004 -0.00034 -0.00013
Si20 -0.00002 -0.00006 0.00006
Si21 -0.00009 0.00007 0.00026
Si22 0.00012 -0.00025 -0.00014
Si23 0.00002 -0.00019 0.00045
Si24 -0.00001 0.00001 0.00006
Ni1 -0.00003 -0.00022 0.00397
Ni2 0.00447 -0.00986 -0.15023
Ni3 -0.00018 0.00015 0.00001
Ni4 0.00011 -0.00004 0.00034
Ni5 -0.00281 0.01876 -0.00784
Ni6 -0.00001 -0.00094 -0.00084
Ni7 0.00005 -0.00017 -0.00891
Ni8 -0.00038 0.00044 0.00011
Ni9 0.00086 -0.00634 0.01921
Ni10 0.00110 0.02188 0.04494
Ni11 0.00036 -0.00017 0.00044
Ni12 0.00016 -0.00010 0.00095
Ni13 -0.00025 -0.00002 0.00001
Ni14 0.00020 -0.00024 0.00059
Ni15 -0.00008 -0.00014 -0.00001
Ni16 0.00043 0.00010 -0.00015
Ni17 -0.00013 -0.00013 -0.00004
Ni18 0.00021 0.00003 0.00003
Ni19 -0.00002 0.00046 -0.00030
Ni20 -0.00012 0.00009 0.00025
Ni21 -0.00030 0.00010 0.00006
Ni22 -0.00005 0.00028 -0.00034
Ni23 -0.00011 -0.00005 -0.00029
Ni24 0.00006 0.00001 -0.00024
In1 0.00113 0.00678 0.04047
In2 -0.00012 0.00211 0.00292
In3 0.00017 -0.00034 -0.00025
In4 0.00002 -0.00007 -0.00009
In5 0.00081 -0.00014 0.00020
In6 -0.00003 0.00100 -0.00061
In7 -0.00005 -0.00098 0.00015
In8 -0.00045 -0.00006 0.00041
In9 0.00006 0.00038 -0.00015
In10 -0.00009 -0.00038 -0.00005
In11 0.00023 -0.00007 0.00020
In12 0.00007 -0.00015 -0.00005
In13 0.00011 0.00037 0.00021
In14 -0.00010 0.00007 -0.00027
In15 -0.00016 0.00051 0.00104
In16 -0.00008 -0.00028 0.00000

Ni2 moved by 0.00049 0.00091 -0.01496; energy -245367.654951
Si1 0.00006 -0.00057 0.00136
Si2 0.00135 -0.00147 -0.02475
Si3 -0.00061 0.00757 -0.00722
Si4 0.00027 0.00063 0.00093
Si5 -0.00001 0.00016 0.00180
Si6 0.00386 0.02556 -0.02114
Si7 -0.00011 0.00016 -0.00255
Si8 -0.00013 0.00037 0.00097
Si9 0.00014 -0.00031 0.00020
Si10 0.00004 0.00006 -0.00287
Si11 0.00013 -0.00084 -0.00179
Si12 -0.00046 0.00033 -0.00032
Si13 -0.00002 0.00036 -0.00003
Si14 0.00001 -0.00015 0.00002
Si15 -0.00023 0.00008 0.00004
Si16 0.00019 -0.00014 0.00013
Si17 -0.00002 0.00014 0.00016
Si18 0.00000 0.00000 -0.00031
Si19 0.00001 -0.00030 -0.00020
Si20 -0.00003 -0.00037 0.00015
Si21 -0.00006 0.00025 -0.00006
Si22 0.00013 -0.00023 -0.00018
Si23 0.00003 -0.00029 0.00034
Si24 -0.00008 -0.00004 -0.00011
Ni1 -0.00025 0.00038 -0.00370
Ni2 -0.00356 0.01029 0.15158
Ni3 -0.00018 -0.00013 0.00002
Ni4 0.00012 -0.00001 -0.00115
Ni5 0.00248 -0.01890 0.00771
Ni6 0.00008 0.00108 0.00108
Ni7 0.00029 0.00014 0.00873
Ni8 -0.00036 -0.00001 -0.00067
Ni9 -0.00086 0.00746 -0.02091
Ni10 -0.00202 -0.02343 -0.04734
Ni11 0.00037 0.00008 -0.00041
Ni12 0.00013 0.00002 -0.00099
Ni13 -0.00025 -0.00012 0.00001
Ni14 0.00015 -0.00024 0.00050
Ni15 -0.00009 0.00007 -0.00004
Ni16 0.00047 -0.00011 -0.00011
Ni17 -0.00014 -0.00015 -0.00014
Ni18 0.00018 -0.00003 -0.00010
Ni19 -0.00005 0.00045 -0.00034
Ni20 -0.00012 0.00030 0.00045
Ni21 -0.00028 0.00010 0.00001
Ni22 -0.00006 0.00029 -0.00037
Ni23 -0.00008 -0.00006 0.00032
Ni24 0.00012 0.00001 -0.00008
In1 -0.00090 -0.00545 -0.03743
In2 -0.00019 -0.00295 -0.00262
In3 0.00017 -0.00048 -0.00033
In4 0.00001 0.00019 -0.00006
In5 0.00080 -0.00013 0.00045
In6 0.00000 -0.00125 0.00010
In7 -0.00007 0.00074 0.00011
In8 -0.00042 -0.00004 0.00033
In9 0.00006 0.00039 -0.00010
In10 -0.00008 -0.00040 0.00001
In11 0.00021 -0.00015 0.00034
In12 0.00008 0.00044 -0.00052
In13 0.00010 -0.00001 -0.00010
In14 -0.00010 0.00014 -0.00022
In15 -0.00017 0.00068 0.00115
In16 -0.00008 -0.00019 0.00022

Ni3 moved by 0.01500 0.00000 -0.00028; energy -245367.655359
Si1 0.08149 0.00199 -0.00252
Si2 0.00003 -0.00010 0.00008
Si3 -0.00020 0.00003 -0.00001
Si4 0.00200 0.00016 0.00008
Si5 -0.00219 0.00008 -0.00040
Si6 0.00027 -0.00021 -0.00009
Si7 -0.00005 0.00009 -0.00005
Si8 0.07686 -0.00156 -0.00003
Si9 0.00135 -0.00047 -0.00045
Si10 -0.00002 -0.00009 -0.00006
Si11 0.00014 0.00004 0.00024
Si12 -0.00284 0.00038 -0.00014
Si13 -0.00003 0.00027 -0.00004
Si14 0.00000 -0.00012 -0.00008
Si15 -0.00023 0.00007 -0.00006
Si16 0.00020 -0.00008 0.00009
Si17 -0.00003 0.00007 0.00014
Si18 0.00001 -0.00004 -0.00027
Si19 0.00001 -0.00028 -0.00017
Si20 -0.00002 -0.00023 0.00011
Si21 -0.00008 0.00016 0.00010
Si22 0.00014 -0.00026 -0.00015
Si23 0.00003 -0.00029 0.00038
Si24 -0.00004 -0.00001 -0.00003
Ni1 -0.01001 0.00005 0.00045
Ni2 0.00047 0.00001 -0.00005
Ni3 -0.11070 -0.00019 0.00226
Ni4 -0.03195 -0.00017 0.00019
Ni5 0.00005 0.00000 0.00007
Ni6 0.00241 0.00008 0.00010
Ni7 0.00016 0.00000 -0.00024
Ni8 -0.01048 0.00021 -0.00029
Ni9 -0.00010 0.00005 -0.00006
Ni10 -0.00038 -0.00005 -0.00003
Ni11 0.00254 0.00000 -0.00005
Ni12 0.00015 0.00000 -0.00003
Ni13 -0.00026 -0.00007 0.00004
Ni14 0.00018 -0.00025 0.00054
Ni15 -0.00007 -0.00004 -0.00002
Ni16 0.00044 -0.00001 -0.00013
Ni17 -0.00014 -0.00013 -0.00011
Ni18 0.00020 -0.00001 -0.00005
Ni19 -0.00009 0.00047 -0.00030
Ni20 -0.00013 0.00019 0.00034
Ni21 -0.00029 0.00007 0.00001
Ni22 -0.00005 0.00029 -0.00035
Ni23 -0.00009 -0.00005 0.00002
Ni24 0.00011 0.00002 -0.00016
In1 0.00013 0.00031 0.00004
In2 0.00010 -0.00034 0.00007
In3 0.00016 -0.00043 -0.00027
In4 -0.00006 0.00008 -0.00006
In5 0.00110 -0.00013 0.00030
In6 -0.00002 -0.00013 -0.00025
In7 -0.00005 -0.00013 0.00014
In8 -0.00031 -0.00006 0.00037
In9 0.00007 0.00038 -0.00012
In10 -0.00008 -0.00039 -0.00002
In11 0.00025 -0.00012 0.00026
In12 0.00007 0.00015 -0.00028
In13 0.00011 0.00018 0.00007
In14 -0.00001 0.00014 -0.00024
In15 -0.00017 0.00059 0.00109
In16 -0.00008 -0.00023 0.00012

Ni3 moved by -0.01500 0.00000 0.00028; energy -245367.655377
Si1 -0.08141 0.00164 0.00063
Si2 0.00003 -0.00010 0.00008
Si3 -0.00007 0.00004 0.00000
Si4 -0.00156 0.00016 0.00014
Si5 0.00200 0.00010 -0.00047
Si6 0.00000 -0.00021 -0.00005
Si7 -0.00016 0.00009 -0.00004
Si8 -0.07708 -0.00182 0.00295
Si9 -0.00108 -0.00036 -0.00036
Si10 -0.00001 -0.00009 -0.00005
Si11 0.00019 0.00004 0.00025
Si12 0.00195 0.00038 -0.00030
Si13 -0.00001 0.00024 -0.00002
Si14 -0.00002 -0.00015 -0.00010
Si15 -0.00023 0.00008 -0.00006
Si16 0.00019 -0.00007 0.00009
Si17 -0.00002 0.00007 0.00013
Si18 -0.00001 -0.00003 -0.00029
Si19 0.00004 -0.00036 -0.00017
Si20 -0.00003 -0.00020 0.00011
Si21 -0.00007 0.00016 0.00011
Si22 0.00011 -0.00023 -0.00018
Si23 0.00001 -0.00018 0.00042
Si24 -0.00005 -0.00001 -0.00003
Ni1 0.00973 0.00011 -0.00003
Ni2 0.00013 0.00001 -0.00006
Ni3 0.11033 0.00001 -0.00214
Ni4 0.03219 0.00009 -0.00102
Ni5 -0.00026 0.00000 0.00004
Ni6 -0.00234 0.00008 0.00023
Ni7 0.00017 0.00000 -0.00025
Ni8 0.00973 0.00022 -0.00057
Ni9 0.00017 0.00007 -0.00008
Ni10 -0.00046 -0.00007 -0.00003
Ni11 -0.00181 -0.00004 0.00006
Ni12 0.00013 0.00000 -0.00002
Ni13 -0.00024 -0.00007 0.00000
Ni14 0.00017 -0.00023 0.00054
Ni15 -0.00009 -0.00003 -0.00003
Ni16 0.00046 -0.00001 -0.00014
Ni17 -0.00013 -0.00015 -0.00006
Ni18 0.00019 -0.00001 -0.00002
Ni19 0.00001 0.00044 -0.00034
Ni20 -0.00012 0.00019 0.00035
Ni21 -0.00029 0.00013 0.00006
Ni22 -0.00006 0.00028 -0.00036
Ni23 -0.00010 -0.00006 0.00001
Ni24 0.00007 0.00000 -0.00015
In1 0.00003 0.00032 0.00005
In2 -0.00041 -0.00035 0.00007
In3 0.00019 -0.00039 -0.00030
In4 0.00009 0.00003 -0.00008
In5 0.00051 -0.00015 0.00033
In6 -0.00001 -0.00013 -0.00026
In7 -0.00007 -0.00013 0.00012
In8 -0.00056 -0.00003 0.00039
In9 0.00005 0.00040 -0.00012
In10 -0.00008 -0.00040 -0.00002
In11 0.00019 -0.00009 0.00027
In12 0.00007 0.00015 -0.00027
In13 0.00010 0.00018 0.00006
In14 -0.00019 0.00008 -0.00023
In15 -0.00016 0.00059 0.00110
In16 -0.00008 -0.00023 0.00012

Ni3 moved by -0.00002 0.01500 -0.00033; energy -245367.654039
Si1 -0.00009 0.02909 -0.01488
Si2 0.00003 -0.00012 0.00015
Si3 -0.00014 -0.00004 -0.00005
Si4 0.00054 0.01269 0.01902
Si5 -0.00011 0.00216 -0.00132
Si6 0.00015 -0.00009 -0.00036
Si7 -0.00011 0.00009 -0.00006
Si8 -0.00035 0.02714 -0.01344
Si9 0.00054 0.01244 0.01977
Si10 -0.00002 -0.00015 -0.00014
Si11 0.00018 0.00002 0.00021
Si12 -0.00052 0.00238 -0.00137
Si13 -0.00003 0.00026 -0.00004
Si14 -0.00010 -0.00016 0.00005
Si15 -0.00018 0.00009 -0.00001
Si16 0.00020 -0.00008 0.00011
Si17 -0.00004 0.00007 0.00008
Si18 -0.00001 -0.00003 -0.00034
Si19 0.00004 -0.00029 -0.00014
Si20 -0.00003 -0.00022 0.00012
Si21 -0.00007 0.00017 0.00010
Si22 0.00013 -0.00017 -0.00015
Si23 0.00007 -0.00033 0.00039
Si24 -0.00004 -0.00003 -0.00005
Ni1 -0.00028 0.00583 -0.00761
Ni2 0.00031 -0.00004 0.00007
Ni3 0.00020 -0.28971 0.01533
Ni4 -0.00026 0.19229 -0.01217
Ni5 -0.00011 -0.00009 0.00037
Ni6 0.00008 0.00000 0.00231
Ni7 0.00017 0.00001 -0.00001
Ni8 -0.00056 0.00640 -0.00922
Ni9 0.00003 0.00019 -0.00033
Ni10 -0.00042 0.00000 0.00015
Ni11 0.00038 -0.00037 0.00201
Ni12 0.00015 0.00000 0.00010
Ni13 -0.00025 -0.00009 0.00001
Ni14 0.00021 -0.00023 0.00053
Ni15 -0.00008 -0.00001 -0.00004
Ni16 0.00046 -0.00002 -0.00011
Ni17 -0.00017 -0.00011 -0.00006
Ni18 0.00020 -0.00002 -0.00004
Ni19 -0.00003 0.00043 -0.00052
Ni20 -0.00012 0.00020 0.00040
Ni21 -0.00033 0.00009 0.00002
Ni22 -0.00001 0.00023 -0.00046
Ni23 -0.00010 -0.00005 0.00000
Ni24 0.00010 0.00005 -0.00007
In1 0.00008 0.00022 0.00055
In2 -0.00015 -0.00009 -0.00019
In3 0.00014 -0.00055 -0.00033
In4 0.00001 0.00021 -0.00049
In5 0.00081 -0.00009 0.00028
In6 -0.00002 -0.00010 -0.00026
In7 -0.00006 -0.00014 0.00005
In8 -0.00045 0.00005 0.00088
In9 0.00003 0.00038 -0.00012
In10 -0.00007 -0.00038 -0.00001
In11 0.00026 -0.00014 0.00029
In12 0.00006 0.00009 -0.00028
In13 0.00011 0.00019 0.00005
In14 -0.00011 0.00005 0.00004
In15 -0.00019 0.00066 0.00110
In16 -0.00007 -0.00022 0.00014

Ni3 moved by 0.00002 -0.01500 0.00033; energy -245367.654009
Si1 0.00019 -0.02880 0.01420
Si2 0.00003 -0.00007 0.00003
Si3 -0.00013 0.00011 0.00006
Si4 -0.00013 -0.01249 -0.02018
Si5 -0.00008 -0.00191 0.00034
Si6 0.00012 -0.00032 0.00023
Si7 -0.00009 0.00009 -0.00005
Si8 0.00012 -0.02730 0.01527
Si9 -0.00025 -0.01318 -0.01924
Si10 -0.00002 -0.00002 0.00003
Si11 0.00015 0.00006 0.00028
Si12 -0.00038 -0.00167 0.00103
Si13 -0.00002 0.00025 -0.00003
Si14 0.00008 -0.00011 -0.00022
Si15 -0.00027 0.00006 -0.00011
Si16 0.00019 -0.00007 0.00007
Si17 -0.00001 0.00007 0.00019
Si18 0.00001 -0.00005 -0.00022
Si19 0.00001 -0.00035 -0.00019
Si20 -0.00002 -0.00021 0.00009
Si21 -0.00008 0.00015 0.00011
Si22 0.00013 -0.00031 -0.00018
Si23 -0.00003 -0.00014 0.00042
Si24 -0.00005 0.00001 0.00000
Ni1 -0.00001 -0.00535 0.00726
Ni2 0.00029 0.00006 -0.00021
Ni3 -0.00055 0.28967 -0.01523
Ni4 0.00049 -0.19237 0.01126
Ni5 -0.00010 0.00008 -0.00026
Ni6 -0.00001 0.00019 -0.00184
Ni7 0.00017 0.00000 -0.00047
Ni8 -0.00017 -0.00626 0.00918
Ni9 0.00003 -0.00008 0.00018
Ni10 -0.00042 -0.00012 -0.00022
Ni11 0.00035 0.00029 -0.00212
Ni12 0.00014 0.00001 -0.00016
Ni13 -0.00025 -0.00005 0.00002
Ni14 0.00014 -0.00025 0.00055
Ni15 -0.00008 -0.00005 -0.00001
Ni16 0.00044 0.00000 -0.00016
Ni17 -0.00010 -0.00016 -0.00012
Ni18 0.00019 0.00001 -0.00003
Ni19 -0.00005 0.00048 -0.00012
Ni20 -0.00012 0.00018 0.00028
Ni21 -0.00025 0.00012 0.00005
Ni22 -0.00009 0.00034 -0.00025
Ni23 -0.00009 -0.00006 0.00002
Ni24 0.00008 -0.00003 -0.00023
In1 0.00008 0.00042 -0.00045
In2 -0.00016 -0.00061 0.00033
In3 0.00020 -0.00028 -0.00024
In4 0.00001 -0.00011 0.00032
In5 0.00081 -0.00018 0.00037
In6 -0.00001 -0.00016 -0.00026
In7 -0.00006 -0.00012 0.00021
In8 -0.00042 -0.00016 -0.00013
In9 0.00008 0.00039 -0.00012
In10 -0.00009 -0.00040 -0.00002
In11 0.00018 -0.00008 0.00023
In12 0.00008 0.00020 -0.00026
In13 0.00011 0.00018 0.00007
In14 -0.00009 0.00017 -0.00052
In15 -0.00015 0.00052 0.00109
In16 -0.00009 -0.00024 0.00009

Ni3 moved by -0.00049 -0.00091 0.01496; energy -245367.655134
Si1 -0.00382 -0.01825 0.01473
Si2 0.00002 0.00005 -0.00028
Si3 -0.00012 -0.00011 0.00000
Si4 0.00093 0.02152 0.04295
Si5 -0.00003 -0.00226 -0.00260
Si6 0.00011 0.00008 -0.00017
Si7 -0.00010 0.00005 -0.00018
Si8 -0.00401 -0.01904 0.01474
Si9 0.00083 0.02298 0.04296
Si10 -0.00002 -0.00006 -0.00012
Si11 0.00015 0.00002 0.00018
Si12 -0.00032 -0.00166 -0.00228
Si13 -0.00001 0.00024 0.00002
Si14 0.00005 -0.00005 -0.00018
Si15 -0.00023 0.00007 0.00000
Si16 0.00019 -0.00007 0.00013
Si17 -0.00002 0.00013 0.00019
Si18 0.00000 -0.00001 -0.00008
Si19 0.00000 -0.00039 -0.00012
Si20 -0.00001 -0.00021 0.00009
Si21 -0.00009 0.00016 0.00010
Si22 0.00007 -0.00032 -0.00013
Si23 -0.00001 -0.00024 0.00021
Si24 -0.00004 0.00000 -0.00002
Ni1 0.00073 -0.01163 0.01944
Ni2 0.00028 0.00008 -0.00010
Ni3 0.00304 0.02976 -0.13677
Ni4 0.00122 -0.00963 -0.03076
Ni5 -0.00009 -0.00003 0.00042
Ni6 0.00004 0.00026 0.00744
Ni7 0.00018 0.00019 -0.00025
Ni8 0.00059 -0.01394 0.02183
Ni9 0.00004 -0.00011 0.00012
Ni10 -0.00042 -0.00004 0.00002
Ni11 0.00040 0.00008 0.00810
Ni12 0.00014 -0.00001 -0.00006
Ni13 -0.00027 -0.00007 -0.00008
Ni14 0.00016 -0.00028 0.00036
Ni15 -0.00009 -0.00004 -0.00003
Ni16 0.00044 -0.00004 -0.00015
Ni17 -0.00011 -0.00021 -0.00018
Ni18 0.00020 0.00004 -0.00008
Ni19 -0.00002 0.00056 -0.00017
Ni20 -0.00012 0.00021 0.00036
Ni21 -0.00025 0.00010 0.00004
Ni22 -0.00012 0.00032 -0.00026
Ni23 -0.00009 -0.00002 -0.00001
Ni24 0.00011 -0.00010 -0.00039
In1 0.00008 0.00098 0.00009
In2 -0.00017 -0.00001 0.00003
In3 0.00016 -0.00042 -0.00038
In4 0.00000 0.00010 0.00024
In5 0.00077 0.00060 -0.00027
In6 -0.00001 -0.00018 -0.00022
In7 -0.00006 -0.00009 0.00019
In8 -0.00040 0.00016 0.00067
In9 0.00006 0.00041 -0.00006
In10 -0.00007 -0.00039 -0.00003
In11 0.00021 -0.00030 0.00016
In12 0.00008 0.00015 -0.00027
In13 0.00011 0.00020 0.00005
In14 -0.00008 0.00046 -0.00047
In15 -0.00012 0.00050 0.00118
In16 -0.00008 -0.00025 0.00011

Ni3 moved by 0.00049 0.00091 -0.01496; energy -245367.655181
Si1 0.00423 0.01866 -0.01426
Si2 0.00004 -0.00024 0.00046
Si3 -0.00014 0.00017 0.00000
Si4 -0.00056 -0.02324 -0.04589
Si5 -0.00016 0.00245 0.00160
Si6 0.00016 -0.00049 0.00003
Si7 -0.00010 0.00012 0.00008
Si8 0.00347 0.01870 -0.01412
Si9 -0.00049 -0.02182 -0.04081
Si10 -0.00001 -0.00012 0.00000
Si11 0.00018 0.00005 0.00030
Si12 -0.00058 0.00239 0.00195
Si13 -0.00003 0.00027 -0.00008
Si14 -0.00007 -0.00022 0.00001
Si15 -0.00023 0.00009 -0.00012
Si16 0.00021 -0.00007 0.00006
Si17 -0.00003 0.00002 0.00008
Si18 0.00000 -0.00007 -0.00049
Si19 0.00005 -0.00025 -0.00022
Si20 -0.00004 -0.00022 0.00013
Si21 -0.00006 0.00016 0.00010
Si22 0.00018 -0.00016 -0.00020
Si23 0.00005 -0.00023 0.00060
Si24 -0.00005 -0.00002 -0.00003
Ni1 -0.00107 0.01299 -0.02074
Ni2 0.00033 -0.00008 -0.00008
Ni3 -0.00341 -0.02965 0.13690
Ni4 -0.00099 0.00957 0.02996
Ni5 -0.00012 0.00003 -0.00026
Ni6 0.00004 -0.00003 -0.00702
Ni7 0.00016 -0.00018 -0.00023
Ni8 -0.00127 0.01312 -0.02089
Ni9 0.00003 0.00021 -0.00028
Ni10 -0.00042 -0.00006 -0.00009
Ni11 0.00032 -0.00022 -0.00813
Ni12 0.00015 0.00002 0.00001
Ni13 -0.00023 -0.00007 0.00012
Ni14 0.00019 -0.00021 0.00072
Ni15 -0.00008 -0.00002 -0.00002
Ni16 0.00046 0.00002 -0.00013
Ni17 -0.00017 -0.00006 0.00001
Ni18 0.00020 -0.00005 0.00000
Ni19 -0.00005 0.00035 -0.00048
Ni20 -0.00013 0.00018 0.00032
Ni21 -0.00033 0.00010 0.00003
Ni22 0.00002 0.00026 -0.00044
Ni23 -0.00011 -0.00008 0.00002
Ni24 0.00006 0.00012 0.00008
In1 0.00008 -0.00036 0.00003
In2 -0.00013 -0.00065 0.00014
In3 0.00018 -0.00040 -0.00018
In4 0.00002 0.00003 -0.00039
In5 0.00084 -0.00088 0.00088
In6 -0.00002 -0.00008 -0.00029
In7 -0.00006 -0.00017 0.00008
In8 -0.00047 -0.00027 0.00008
In9 0.00005 0.00036 -0.00018
In10 -0.00009 -0.00039 0.00000
In11 0.00023 0.00008 0.00035
In12 0.00007 0.00015 -0.00027
In13 0.00011 0.00016 0.00007
In14 -0.00012 -0.00023 0.00000
In15 -0.00021 0.00068 0.00101
In16 -0.00008 -0.00021 0.00013

Ni4 moved by 0.01500 0.00000 -0.00028; energy -245367.655749
Si1 0.05323 -0.00120 -0.00135
Si2 0.00010 -0.00011 0.00008
Si3 -0.00013 0.00004 0.00001
Si4 0.00752 0.00010 -0.00006
Si5 0.00143 0.00011 -0.00034
Si6 0.00040 -0.00022 -0.00005
Si7 -0.00007 0.00010 -0.00005
Si8 0.04893 0.00147 0.00015
Si9 0.00688 -0.00035 -0.00050
Si10 0.00000 -0.00009 -0.00005
Si11 0.00016 0.00003 0.00023
Si12 0.00166 0.00036 -0.00039
Si13 -0.00001 0.00024 -0.00003
Si14 0.00001 -0.00016 -0.00009
Si15 -0.00025 0.00008 -0.00005
Si16 0.00020 -0.00007 0.00009
Si17 -0.00003 0.00007 0.00015
Si18 0.00000 -0.00004 -0.00028
Si19 0.00005 -0.00031 -0.00016
Si20 -0.00002 -0.00020 0.00011
Si21 -0.00008 0.00016 0.00011
Si22 0.00012 -0.00026 -0.00017
Si23 -0.00001 -0.00017 0.00041
Si24 -0.00003 -0.00001 -0.00003
Ni1 -0.01385 0.00014 0.00048
Ni2 0.00039 0.00000 -0.00007
Ni3 -0.03225 -0.00012 0.00061
Ni4 -0.06019 -0.00016 0.00064
Ni5 -0.00001 0.00000 0.00002
Ni6 -0.00051 0.00015 0.00014
Ni7 0.00015 0.00000 -0.00024
Ni8 -0.01363 0.00014 -0.00027
Ni9 0.00008 0.00006 -0.00007
Ni10 -0.00037 -0.00006 -0.00003
Ni11 0.00027 -0.00010 0.00006
Ni12 0.00012 0.00000 -0.00002
Ni13 -0.00025 -0.00007 0.00000
Ni14 0.00016 -0.00024 0.00053
Ni15 -0.00009 -0.00003 -0.00003
Ni16 0.00046 -0.00001 -0.00014
Ni17 -0.00013 -0.00014 -0.00007
Ni18 0.00019 -0.00001 -0.00003
Ni19 0.00001 0.00045 -0.00032
Ni20 -0.00013 0.00019 0.00035
Ni21 -0.00029 0.00013 0.00000
Ni22 -0.00005 0.00026 -0.00034
Ni23 -0.00010 -0.00005 0.00001
Ni24 0.00004 0.00001 -0.00015
In1 0.00073 0.00031 0.00002
In2 -0.00102 -0.00036 0.00007
In3 0.00015 -0.00041 -0.00029
In4 0.00003 0.00005 -0.00009
In5 0.00000 -0.00011 0.00037
In6 0.00000 -0.00013 -0.00026
In7 -0.00006 -0.00012 0.00013
In8 0.00004 -0.00005 0.00037
In9 0.00007 0.00040 -0.00014
In10 -0.00009 -0.00040 -0.00002
In11 0.00022 -0.00011 0.00026
In12 0.00007 0.00015 -0.00027
In13 0.00011 0.00018 0.00005
In14 -0.00009 0.00010 -0.00023
In15 -0.00011 0.00058 0.00109
In16 -0.00009 -0.00024 0.00012

Ni4 moved by -0.01500 0.00000 0.00028; energy -245367.655746
Si1 -0.05314 -0.00164 0.00046
Si2 -0.00004 -0.00009 0.00008
Si3 -0.00013 0.00003 -0.00001
Si4 -0.00707 0.00011 0.00017
Si5 -0.00161 0.00008 -0.00028
Si6 -0.00013 -0.00021 -0.00005
Si7 -0.00013 0.00009 -0.00006
Si8 -0.04916 0.00124 0.00185
Si9 -0.00661 -0.00039 -0.00021
Si10 -0.00003 -0.00008 -0.00006
Si11 0.00017 0.00004 0.00026
Si12 -0.00256 0.00039 -0.00026
Si13 -0.00004 0.00027 -0.00004
Si14 -0.00002 -0.00011 -0.00009
Si15 -0.00021 0.00007 -0.00008
Si16 0.00020 -0.00008 0.00010
Si17 -0.00002 0.00008 0.00012
Si18 0.00000 -0.00003 -0.00029
Si19 0.00000 -0.00033 -0.00017
Si20 -0.00003 -0.00023 0.00011
Si21 -0.00007 0.00016 0.00010
Si22 0.00014 -0.00022 -0.00016
Si23 0.00006 -0.00029 0.00039
Si24 -0.00006 -0.00001 -0.00002
Ni1 0.01358 0.00012 0.00003
Ni2 0.00022 0.00001 -0.00004
Ni3 0.03189 0.00012 -0.00064
Ni4 0.06042 0.00032 -0.00146
Ni5 -0.00020 0.00000 0.00005
Ni6 0.00058 0.00015 0.00010
Ni7 0.00018 0.00000 -0.00023
Ni8 0.01289 0.00020 -0.00068
Ni9 -0.00002 0.00006 -0.00007
Ni10 -0.00047 -0.00007 -0.00004
Ni11 0.00046 -0.00011 0.00007
Ni12 0.00016 0.00000 -0.00003
Ni13 -0.00025 -0.00007 0.00003
Ni14 0.00020 -0.00024 0.00055
Ni15 -0.00007 -0.00004 -0.00002
Ni16 0.00044 0.00000 -0.00013
Ni17 -0.00014 -0.00014 -0.00010
Ni18 0.00020 0.00000 -0.00004
Ni19 -0.00008 0.00046 -0.00033
Ni20 -0.00012 0.00019 0.00033
Ni21 -0.00028 0.00007 0.00007
Ni22 -0.00006 0.00031 -0.00037
Ni23 -0.00009 -0.00005 0.00001
Ni24 0.00014 0.00001 -0.00017
In1 -0.00057 0.00032 0.00005
In2 0.00071 -0.00036 0.00005
In3 0.00019 -0.00041 -0.00028
In4 -0.00001 0.00007 -0.00007
In5 0.00162 -0.00011 0.00029
In6 -0.00003 -0.00012 -0.00026
In7 -0.00006 -0.00014 0.00013
In8 -0.00091 -0.00008 0.00040
In9 0.00005 0.00037 -0.00010
In10 -0.00007 -0.00038 -0.00001
In11 0.00022 -0.00011 0.00027
In12 0.00007 0.00015 -0.00028
In13 0.00011 0.00018 0.00007
In14 -0.00010 0.00011 -0.00025
In15 -0.00023 0.00060 0.00110
In16 -0.00007 -0.00023 0.00011

Ni4 moved by -0.00002 0.01500 -0.00033; energy -245367.654071
Si1 0.00033 0.02547 0.00750
Si2 0.00004 -0.00020 0.00025
Si3 -0.00014 0.00023 -0.00011
Si4 0.00000 0.01210 -0.01211
Si5 -0.00011 0.00167 -0.00144
Si6 0.00013 -0.00032 0.00010
Si7 -0.00010 0.00022 0.00001
Si8 0.00014 0.02441 0.00897
Si9 -0.00005 0.00986 -0.00921
Si10 -0.00001 -0.00008 -0.00005
Si11 0.00015 0.00004 0.00031
Si12 -0.00046 0.00140 -0.00153
Si13 -0.00002 0.00027 -0.00002
Si14 0.00007 -0.00021 -0.00017
Si15 -0.00028 0.00008 -0.00009
Si16 0.00020 -0.00008 0.00006
Si17 -0.00002 0.00003 0.00016
Si18 0.00003 -0.00007 -0.00036
Si19 0.00001 -0.00027 -0.00019
Si20 -0.00003 -0.00019 0.00013
Si21 -0.00007 0.00014 0.00011
Si22 0.00016 -0.00027 -0.00013
Si23 -0.00001 -0.00020 0.00051
Si24 -0.00005 -0.00004 0.00000
Ni1 0.00026 0.00630 0.02185
Ni2 0.00030 0.00010 -0.00009
Ni3 -0.00029 0.19266 0.00276
Ni4 -0.00066 -0.28458 -0.03718
Ni5 -0.00010 0.00013 0.00017
Ni6 0.00002 0.00228 -0.00065
Ni7 0.00016 -0.00009 -0.00047
Ni8 0.00002 0.00635 0.02194
Ni9 0.00003 0.00008 0.00003
Ni10 -0.00042 -0.00018 -0.00033
Ni11 0.00036 0.00250 -0.00127
Ni12 0.00014 0.00000 -0.00010
Ni13 -0.00024 -0.00004 0.00008
Ni14 0.00013 -0.00020 0.00061
Ni15 -0.00009 -0.00005 -0.00004
Ni16 0.00045 0.00003 -0.00016
Ni17 -0.00013 -0.00013 -0.00004
Ni18 0.00019 -0.00002 -0.00002
Ni19 -0.00004 0.00045 -0.00040
Ni20 -0.00012 0.00016 0.00023
Ni21 -0.00023 0.00012 0.00004
Ni22 -0.00013 0.00033 -0.00024
Ni23 -0.00009 -0.00006 0.00003
Ni24 0.00005 0.00002 -0.00016
In1 0.00009 0.00025 0.00004
In2 -0.00017 -0.00036 -0.00040
In3 0.00020 -0.00045 -0.00018
In4 0.00000 -0.00014 -0.00002
In5 0.00079 0.00008 -0.00002
In6 -0.00001 -0.00018 -0.00026
In7 -0.00006 -0.00009 0.00017
In8 -0.00041 -0.00010 0.00062
In9 0.00009 0.00040 -0.00016
In10 -0.00009 -0.00040 -0.00002
In11 0.00020 0.00000 0.00024
In12 0.00008 0.00021 -0.00026
In13 0.00011 0.00020 0.00006
In14 -0.00007 0.00017 -0.00028
In15 -0.00014 0.00056 0.00105
In16 -0.00008 -0.00026 0.00010

Ni4 moved by 0.00002 -0.01500 0.00033; energy -245367.654072
Si1 -0.00023 -0.02638 -0.00801
Si2 0.00002 0.00000 -0.00009
Si3 -0.00013 -0.00015 0.00013
Si4 0.00042 -0.01164 0.01102
Si5 -0.00008 -0.00144 0.00073
Si6 0.00014 -0.00010 -0.00021
Si7 -0.00011 -0.00003 -0.00011
Si8 -0.00038 -0.02346 -0.00734
Si9 0.00034 -0.01081 0.00957
Si10 -0.00002 -0.00010 -0.00006
Si11 0.00018 0.00004 0.00018
Si12 -0.00044 -0.00070 0.00091
Si13 -0.00002 0.00025 -0.00004
Si14 -0.00008 -0.00006 0.00000
Si15 -0.00018 0.00007 -0.00003
Si16 0.00020 -0.00007 0.00013
Si17 -0.00003 0.00011 0.00011
Si18 -0.00003 -0.00001 -0.00021
Si19 0.00004 -0.00036 -0.00015
Si20 -0.00002 -0.00024 0.00009
Si21 -0.00008 0.00018 0.00010
Si22 0.00010 -0.00021 -0.00020
Si23 0.00005 -0.00027 0.00030
Si24 -0.00004 0.00002 -0.00005
Ni1 -0.00056 -0.00610 -0.02228
Ni2 0.00030 -0.00008 -0.00003
Ni3 -0.00007 -0.19265 -0.00268
Ni4 0.00090 0.28455 0.03644
Ni5 -0.00011 -0.00014 -0.00010
Ni6 0.00005 -0.00209 0.00094
Ni7 0.00017 0.00010 -0.00001
Ni8 -0.00075 -0.00595 -0.02198
Ni9 0.00003 0.00004 -0.00017
Ni10 -0.00042 0.00005 0.00025
Ni11 0.00037 -0.00259 0.00136
Ni12 0.00015 0.00000 0.00004
Ni13 -0.00026 -0.00010 -0.00005
Ni14 0.00022 -0.00028 0.00048
Ni15 -0.00008 -0.00002 -0.00001
Ni16 0.00045 -0.00004 -0.00011
Ni17 -0.00014 -0.00014 -0.00013
Ni18 0.00020 0.00001 -0.00005
Ni19 -0.00004 0.00046 -0.00025
Ni20 -0.00012 0.00022 0.00045
Ni21 -0.00035 0.00008 0.00004
Ni22 0.00002 0.00025 -0.00047
Ni23 -0.00011 -0.00004 -0.00001
Ni24 0.00013 0.00000 -0.00015
In1 0.00007 0.00042 0.00002
In2 -0.00014 -0.00036 0.00054
In3 0.00015 -0.00038 -0.00039
In4 0.00002 0.00025 -0.00015
In5 0.00083 -0.00031 0.00067
In6 -0.00002 -0.00008 -0.00025
In7 -0.00006 -0.00017 0.00009
In8 -0.00046 -0.00003 0.00016
In9 0.00003 0.00038 -0.00008
In10 -0.00007 -0.00038 -0.00002
In11 0.00024 -0.00021 0.00030
In12 0.00006 0.00009 -0.00029
In13 0.00011 0.00016 0.00006
In14 -0.00013 0.00005 -0.00020
In15 -0.00020 0.00063 0.00115
In16 -0.00008 -0.00020 0.00013

Ni4 moved by -0.00049 -0.00091 0.01496; energy -245367.655001
Si1 -0.00225 0.00716 0.01331
Si2 0.00002 -0.00023 -0.00010
Si3 -0.00014 0.00023 -0.00059
Si4 0.00027 -0.01120 0.02300
Si5 -0.00005 0.00014 0.00617
Si6 0.00013 -0.00043 0.00042
Si7 -0.00010 0.00032 0.00002
Si8 -0.00241 0.00761 0.01312
Si9 0.00020 -0.01051 0.02140
Si10 -0.00002 -0.00018 -0.00021
Si11 0.00016 0.00008 0.00029
Si12 -0.00045 0.00032 0.00585
Si13 -0.00003 0.00031 -0.00003
Si14 -0.00002 -0.00033 0.00004
Si15 -0.00021 0.00012 0.00001
Si16 0.00020 -0.00009 0.00009
Si17 -0.00004 0.00006 0.00010
Si18 0.00002 -0.00003 -0.00044
Si19 -0.00008 -0.00022 -0.00028
Si20 -0.00003 -0.00025 0.00012
Si21 -0.00007 0.00017 0.00008
Si22 0.00021 -0.00021 -0.00006
Si23 0.00004 -0.00012 0.00017
Si24 -0.00006 -0.00005 0.00000
Ni1 0.00134 0.02698 0.04538
Ni2 0.00032 -0.00028 0.00065
Ni3 0.00089 -0.02400 -0.03128
Ni4 0.00029 -0.02298 -0.15277
Ni5 -0.00009 -0.00013 0.00116
Ni6 0.00012 0.00121 0.00301
Ni7 0.00016 -0.00007 -0.00018
Ni8 0.00116 0.02742 0.04753
Ni9 0.00003 0.00020 -0.00007
Ni10 -0.00042 -0.00026 -0.00007
Ni11 0.00049 0.00099 0.00408
Ni12 0.00014 -0.00006 0.00006
Ni13 -0.00023 -0.00008 0.00009
Ni14 0.00016 -0.00016 0.00053
Ni15 -0.00008 -0.00003 -0.00004
Ni16 0.00045 0.00000 -0.00013
Ni17 -0.00017 -0.00017 -0.00004
Ni18 0.00020 -0.00004 -0.00001
Ni19 0.00006 0.00044 -0.00070
Ni20 -0.00011 0.00020 0.00036
Ni21 -0.00017 0.00018 -0.00005
Ni22 -0.00023 0.00028 -0.00014
Ni23 -0.00009 -0.00005 0.00000
Ni24 0.00003 -0.00010 -0.00004
In1 0.00005 0.00120 0.00027
In2 -0.00012 -0.00204 -0.00073
In3 0.00018 -0.00059 0.00007
In4 0.00004 -0.00009 0.00005
In5 0.00079 -0.00179 -0.00058
In6 -0.00001 -0.00016 -0.00026
In7 -0.00006 -0.00016 0.00004
In8 -0.00043 0.00058 0.00085
In9 0.00008 0.00036 -0.00012
In10 -0.00008 -0.00039 0.00004
In11 0.00018 -0.00030 -0.00031
In12 0.00008 0.00018 -0.00022
In13 0.00010 0.00020 0.00002
In14 -0.00007 0.00047 -0.00008
In15 -0.00017 0.00056 0.00100
In16 -0.00008 -0.00022 0.00011

Ni4 moved by 0.00049 0.00091 -0.01496; energy -245367.655132
Si1 0.00253 -0.00747 -0.01288
Si2 0.00004 0.00003 0.00026
Si3 -0.00012 -0.00015 0.00060
Si4 0.00013 0.01299 -0.02540
Si5 -0.00013 0.00003 -0.00673
Si6 0.00014 0.00001 -0.00050
Si7 -0.00010 -0.00012 -0.00013
Si8 0.00200 -0.00718 -0.01246
Si9 0.00012 0.00837 -0.01984
Si10 -0.00001 0.00001 0.00010
Si11 0.00017 0.00000 0.00021
Si12 -0.00046 0.00043 -0.00656
Si13 -0.00002 0.00020 -0.00004
Si14 0.00000 0.00006 -0.00022
Si15 -0.00025 0.00004 -0.00013
Si16 0.00020 -0.00006 0.00009
Si17 -0.00001 0.00008 0.00017
Si18 -0.00002 -0.00005 -0.00012
Si19 0.00013 -0.00042 -0.00006
Si20 -0.00002 -0.00018 0.00010
Si21 -0.00008 0.00015 0.00012
Si22 0.00004 -0.00027 -0.00026
Si23 0.00001 -0.00035 0.00064
Si24 -0.00004 0.00003 -0.00006
Ni1 -0.00171 -0.02856 -0.04756
Ni2 0.00028 0.00030 -0.00080
Ni3 -0.00126 0.02396 0.03119
Ni4 -0.00006 0.02279 0.15222
Ni5 -0.00012 0.00012 -0.00111
Ni6 -0.00005 -0.00103 -0.00287
Ni7 0.00017 0.00008 -0.00029
Ni8 -0.00182 -0.02528 -0.04572
Ni9 0.00003 -0.00009 -0.00006
Ni10 -0.00042 0.00012 -0.00001
Ni11 0.00024 -0.00106 -0.00386
Ni12 0.00014 0.00006 -0.00013
Ni13 -0.00026 -0.00006 -0.00005
Ni14 0.00019 -0.00032 0.00056
Ni15 -0.00008 -0.00004 -0.00001
Ni16 0.00045 -0.00001 -0.00014
Ni17 -0.00010 -0.00010 -0.00014
Ni18 0.00019 0.00002 -0.00006
Ni19 -0.00013 0.00047 0.00005
Ni20 -0.00013 0.00018 0.00033
Ni21 -0.00041 0.00001 0.00013
Ni22 0.00012 0.00029 -0.00058
Ni23 -0.00010 -0.00005 0.00002
Ni24 0.00015 0.00012 -0.00027
In1 0.00010 -0.00052 -0.00025
In2 -0.00019 0.00131 0.00084
In3 0.00016 -0.00025 -0.00063
In4 -0.00001 0.00019 -0.00022
In5 0.00082 0.00157 0.00124
In6 -0.00002 -0.00009 -0.00025
In7 -0.00006 -0.00010 0.00022
In8 -0.00044 -0.00073 -0.00001
In9 0.00004 0.00041 -0.00012
In10 -0.00008 -0.00039 -0.00008
In11 0.00026 0.00010 0.00082
In12 0.00006 0.00011 -0.00032
In13 0.00011 0.00016 0.00010
In14 -0.00013 -0.00026 -0.00039
In15 -0.00016 0.00063 0.00120
In16 -0.00009 -0.00024 0.00012

Ni5 moved by 0.01500 0.00000 -0.00028; energy -245367.655192
Si1 0.00005 -0.00002 0.00019
Si2 0.00191 -0.00013 0.00004
Si3 0.05933 0.00133 -0.00252
Si4 0.00082 0.00011 -0.00010
Si5 -0.00132 0.00011 -0.00039
Si6 -0.00176 -0.00040 -0.00007
Si7 0.00058 0.00008 -0.00003
Si8 -0.00018 0.00007 0.00035
Si9 0.00016 -0.00037 -0.00021
Si10 -0.00003 -0.00008 -0.00004
Si11 0.00045 0.00004 0.00026
Si12 -0.00041 0.00036 -0.00027
Si13 0.00000 0.00025 -0.00004
Si14 -0.00002 -0.00014 -0.00009
Si15 -0.00022 0.00008 -0.00006
Si16 0.00018 -0.00007 0.00009
Si17 -0.00003 0.00007 0.00014
Si18 0.00000 -0.00005 -0.00029
Si19 0.00002 -0.00032 -0.00020
Si20 -0.00002 -0.00021 0.00011
Si21 -0.00008 0.00016 0.00011
Si22 0.00012 -0.00025 -0.00019
Si23 0.00003 -0.00022 0.00042
Si24 -0.00005 -0.00001 -0.00004
Ni1 0.00007 0.00010 0.00007
Ni2 0.04958 -0.00111 -0.00161
Ni3 -0.00003 0.00000 0.00001
Ni4 0.00021 -0.00003 -0.00042
Ni5 -0.13399 0.00035 0.00405
Ni6 0.00243 0.00008 0.00013
Ni7 0.00050 -0.00002 -0.00026
Ni8 -0.00037 0.00020 -0.00028
Ni9 0.00236 0.00004 -0.00010
Ni10 -0.00085 -0.00007 -0.00006
Ni11 0.00031 -0.00003 0.00003
Ni12 -0.00041 0.00001 -0.00003
Ni13 -0.00026 -0.00008 0.00003
Ni14 0.00018 -0.00024 0.00054
Ni15 -0.00008 -0.00003 -0.00002
Ni16 0.00043 -0.00001 -0.00013
Ni17 -0.00012 -0.00013 -0.00008
Ni18 0.00023 0.00000 -0.00004
Ni19 -0.00004 0.00045 -0.00031
Ni20 -0.00010 0.00019 0.00033
Ni21 -0.00029 0.00009 0.00005
Ni22 -0.00006 0.00030 -0.00034
Ni23 -0.00014 -0.00005 0.00001
Ni24 0.00009 0.00002 -0.00016
In1 0.02011 0.00003 0.00026
In2 0.00016 -0.00035 0.00002
In3 0.00018 -0.00041 -0.00029
In4 -0.00001 0.00006 -0.00007
In5 0.00080 -0.00011 0.00033
In6 0.00004 -0.00012 -0.00025
In7 -0.00013 -0.00013 0.00014
In8 -0.00042 -0.00008 0.00037
In9 0.00005 0.00039 -0.00012
In10 -0.00008 -0.00039 -0.00002
In11 0.00023 -0.00011 0.00026
In12 0.00011 0.00015 -0.00027
In13 0.00014 0.00018 0.00006
In14 -0.00009 0.00012 -0.00024
In15 -0.00018 0.00060 0.00112
In16 -0.00009 -0.00024 0.00012

Ni5 moved by -0.01500 0.00000 0.00028; energy -245367.655195
Si1 0.00006 0.00002 0.00021
Si2 -0.00185 -0.00020 0.00009
Si3 -0.05964 0.00114 -0.00016
Si4 -0.00038 0.00009 -0.00007
Si5 0.00113 0.00011 -0.00045
Si6 0.00203 -0.00031 -0.00017
Si7 -0.00078 0.00012 -0.00003
Si8 -0.00008 0.00004 0.00036
Si9 0.00012 -0.00036 -0.00021
Si10 0.00000 -0.00009 -0.00007
Si11 -0.00012 0.00005 0.00025
Si12 -0.00049 0.00037 -0.00025
Si13 -0.00004 0.00026 -0.00002
Si14 0.00001 -0.00013 -0.00008
Si15 -0.00024 0.00008 -0.00006
Si16 0.00021 -0.00007 0.00010
Si17 -0.00002 0.00007 0.00013
Si18 0.00000 -0.00003 -0.00028
Si19 0.00003 -0.00032 -0.00014
Si20 -0.00003 -0.00021 0.00011
Si21 -0.00007 0.00016 0.00010
Si22 0.00013 -0.00023 -0.00014
Si23 0.00001 -0.00024 0.00039
Si24 -0.00004 -0.00001 -0.00002
Ni1 -0.00035 0.00008 0.00009
Ni2 -0.04900 -0.00134 0.00017
Ni3 -0.00034 0.00001 -0.00002
Ni4 0.00002 -0.00003 -0.00042
Ni5 0.13383 0.00075 -0.00099
Ni6 -0.00236 0.00010 0.00025
Ni7 -0.00017 -0.00001 -0.00023
Ni8 -0.00037 0.00023 -0.00029
Ni9 -0.00229 0.00005 0.00000
Ni10 0.00001 -0.00007 -0.00007
Ni11 0.00042 -0.00005 0.00001
Ni12 0.00070 -0.00001 -0.00004
Ni13 -0.00024 -0.00006 0.00000
Ni14 0.00017 -0.00024 0.00055
Ni15 -0.00008 -0.00004 -0.00003
Ni16 0.00047 0.00000 -0.00014
Ni17 -0.00014 -0.00014 -0.00009
Ni18 0.00016 -0.00001 -0.00003
Ni19 -0.00004 0.00045 -0.00033
Ni20 -0.00015 0.00019 0.00035
Ni21 -0.00029 0.00011 0.00002
Ni22 -0.00005 0.00028 -0.00037
Ni23 -0.00005 -0.00005 0.00001
Ni24 0.00009 0.00001 -0.00016
In1 -0.01992 -0.00001 0.00102
In2 -0.00047 -0.00033 0.00005
In3 0.00016 -0.00041 -0.00028
In4 0.00003 0.00005 -0.00008
In5 0.00081 -0.00015 0.00032
In6 -0.00007 -0.00014 -0.00025
In7 0.00001 -0.00012 0.00013
In8 -0.00044 -0.00003 0.00038
In9 0.00006 0.00039 -0.00013
In10 -0.00009 -0.00039 -0.00002
In11 0.00021 -0.00011 0.00028
In12 0.00004 0.00015 -0.00028
In13 0.00008 0.00018 0.00006
In14 -0.00010 0.00009 -0.00024
In15 -0.00016 0.00058 0.00108
In16 -0.00007 -0.00023 0.00012

Ni5 moved by -0.00002 0.01500 -0.00033; energy -245367.655023
Si1 0.00005 0.00009 0.00014
Si2 0.00003 -0.00267 -0.00027
Si3 -0.00049 0.02176 -0.02017
Si4 0.00022 0.00044 -0.00036
Si5 -0.00008 -0.00050 0.00024
Si6 -0.00011 0.09541 -0.01033
Si7 -0.00010 0.00078 0.00032
Si8 -0.00013 0.00002 0.00054
Si9 0.00014 -0.00042 -0.00020
Si10 -0.00001 -0.00045 -0.00023
Si11 0.00016 0.00028 0.00021
Si12 -0.00045 0.00039 -0.00026
Si13 -0.00002 0.00029 -0.00007
Si14 -0.00001 -0.00015 -0.00006
Si15 -0.00023 0.00008 -0.00007
Si16 0.00020 -0.00008 0.00011
Si17 -0.00002 0.00008 0.00015
Si18 0.00000 -0.00002 -0.00028
Si19 0.00002 -0.00031 -0.00017
Si20 -0.00002 -0.00028 0.00016
Si21 -0.00008 0.00022 0.00009
Si22 0.00014 -0.00020 -0.00017
Si23 0.00002 -0.00027 0.00046
Si24 -0.00005 0.00002 0.00003
Ni1 -0.00016 0.00001 -0.00082
Ni2 0.00076 0.03706 0.02075
Ni3 -0.00018 -0.00009 -0.00004
Ni4 0.00011 0.00010 -0.00056
Ni5 0.00013 -0.15801 0.01383
Ni6 0.00003 0.00085 0.00014
Ni7 0.00016 -0.00011 -0.00059
Ni8 -0.00037 0.00020 -0.00038
Ni9 0.00003 -0.00016 -0.00007
Ni10 -0.00039 0.00226 0.00107
Ni11 0.00037 0.00002 -0.00003
Ni12 0.00015 0.00008 0.00010
Ni13 -0.00025 -0.00006 0.00001
Ni14 0.00018 -0.00025 0.00055
Ni15 -0.00008 -0.00002 0.00002
Ni16 0.00045 -0.00004 -0.00019
Ni17 -0.00014 -0.00012 -0.00010
Ni18 0.00020 -0.00002 -0.00006
Ni19 -0.00004 0.00043 -0.00036
Ni20 -0.00013 0.00017 0.00036
Ni21 -0.00028 0.00010 0.00003
Ni22 -0.00006 0.00027 -0.00036
Ni23 -0.00010 -0.00007 -0.00004
Ni24 0.00009 0.00002 -0.00014
In1 -0.00016 0.00130 -0.01198
In2 0.00000 0.00179 0.00832
In3 0.00017 -0.00042 -0.00030
In4 0.00001 0.00006 -0.00005
In5 0.00081 -0.00012 0.00025
In6 -0.00002 -0.00004 -0.00038
In7 -0.00007 -0.00023 -0.00008
In8 -0.00043 -0.00007 0.00036
In9 0.00006 0.00037 -0.00010
In10 -0.00009 -0.00039 -0.00002
In11 0.00022 -0.00010 0.00024
In12 0.00007 0.00013 -0.00030
In13 0.00011 0.00011 0.00008
In14 -0.00009 0.00010 -0.00019
In15 -0.00017 0.00059 0.00110
In16 -0.00007 -0.00018 0.00012

Ni5 moved by 0.00002 -0.01500 0.00033; energy -245367.655024
Si1 0.00007 -0.00009 0.00025
Si2 0.00002 0.00224 0.00019
Si3 0.00021 -0.02135 0.01938
Si4 0.00021 -0.00023 0.00016
Si5 -0.00011 0.00070 -0.00104
Si6 0.00037 -0.09291 0.01022
Si7 -0.00011 -0.00055 -0.00037
Si8 -0.00013 0.00009 0.00018
Si9 0.00014 -0.00031 -0.00022
Si10 -0.00002 0.00027 0.00013
Si11 0.00017 -0.00020 0.00028
Si12 -0.00045 0.00034 -0.00026
Si13 -0.00002 0.00022 0.00000
Si14 -0.00001 -0.00012 -0.00012
Si15 -0.00023 0.00008 -0.00006
Si16 0.00020 -0.00006 0.00007
Si17 -0.00003 0.00006 0.00013
Si18 0.00000 -0.00006 -0.00028
Si19 0.00003 -0.00032 -0.00016
Si20 -0.00003 -0.00015 0.00005
Si21 -0.00008 0.00010 0.00011
Si22 0.00011 -0.00029 -0.00016
Si23 0.00003 -0.00019 0.00034
Si24 -0.00005 -0.00004 -0.00009
Ni1 -0.00012 0.00016 0.00101
Ni2 -0.00017 -0.03708 -0.02188
Ni3 -0.00018 0.00010 0.00004
Ni4 0.00012 -0.00016 -0.00028
Ni5 -0.00030 0.15490 -0.01218
Ni6 0.00004 -0.00068 0.00024
Ni7 0.00017 0.00011 0.00011
Ni8 -0.00037 0.00023 -0.00020
Ni9 0.00004 0.00030 -0.00003
Ni10 -0.00045 -0.00239 -0.00122
Ni11 0.00036 -0.00010 0.00007
Ni12 0.00014 -0.00007 -0.00017
Ni13 -0.00025 -0.00008 0.00002
Ni14 0.00017 -0.00023 0.00054
Ni15 -0.00009 -0.00005 -0.00006
Ni16 0.00045 0.00002 -0.00008
Ni17 -0.00012 -0.00015 -0.00007
Ni18 0.00020 0.00001 -0.00002
Ni19 -0.00004 0.00047 -0.00028
Ni20 -0.00011 0.00021 0.00032
Ni21 -0.00029 0.00010 0.00004
Ni22 -0.00005 0.00031 -0.00034
Ni23 -0.00009 -0.00004 0.00006
Ni24 0.00009 0.00001 -0.00017
In1 0.00032 -0.00061 0.01224
In2 -0.00029 -0.00247 -0.00793
In3 0.00017 -0.00040 -0.00028
In4 0.00002 0.00006 -0.00010
In5 0.00081 -0.00013 0.00041
In6 -0.00002 -0.00021 -0.00013
In7 -0.00005 -0.00002 0.00034
In8 -0.00043 -0.00004 0.00039
In9 0.00006 0.00040 -0.00014
In10 -0.00008 -0.00039 -0.00002
In11 0.00022 -0.00012 0.00030
In12 0.00008 0.00017 -0.00025
In13 0.00011 0.00025 0.00004
In14 -0.00010 0.00010 -0.00030
In15 -0.00017 0.00059 0.00111
In16 -0.00009 -0.00028 0.00012

Ni5 moved by -0.00049 -0.00091 0.01496; energy -245367.655659
Si1 0.00005 -0.00115 -0.00063
Si2 -0.00009 -0.00755 -0.00163
Si3 -0.00252 -0.02177 0.02939
Si4 0.00017 0.00044 -0.00143
Si5 -0.00019 0.00006 -0.00905
Si6 0.00020 -0.00235 -0.00167
Si7 -0.00012 0.00055 0.00034
Si8 -0.00013 -0.00008 0.00027
Si9 0.00014 -0.00040 -0.00037
Si10 -0.00004 0.00009 -0.00066
Si11 0.00016 0.00006 -0.00057
Si12 -0.00045 0.00057 -0.00028
Si13 -0.00002 0.00025 -0.00005
Si14 -0.00005 -0.00016 0.00005
Si15 -0.00020 0.00004 0.00003
Si16 0.00021 -0.00001 0.00019
Si17 -0.00004 0.00012 0.00015
Si18 -0.00003 0.00000 -0.00033
Si19 0.00001 -0.00030 -0.00023
Si20 -0.00003 -0.00018 0.00014
Si21 -0.00007 0.00023 0.00026
Si22 0.00013 -0.00025 -0.00020
Si23 0.00002 -0.00014 0.00038
Si24 -0.00005 -0.00005 0.00009
Ni1 -0.00017 -0.00085 -0.00097
Ni2 -0.00229 0.01606 -0.00786
Ni3 -0.00017 0.00034 0.00034
Ni4 0.00012 0.00013 0.00075
Ni5 0.00535 0.02070 -0.06792
Ni6 0.00008 0.00029 0.00940
Ni7 0.00017 -0.00103 0.00064
Ni8 -0.00037 -0.00030 -0.00034
Ni9 0.00005 0.00213 0.00743
Ni10 -0.00036 -0.00082 0.00262
Ni11 0.00038 -0.00006 0.00042
Ni12 0.00019 -0.00008 0.00147
Ni13 -0.00025 -0.00006 0.00008
Ni14 0.00017 -0.00022 0.00044
Ni15 -0.00008 0.00000 0.00012
Ni16 0.00046 -0.00015 -0.00028
Ni17 -0.00013 -0.00014 -0.00011
Ni18 0.00020 -0.00007 -0.00019
Ni19 0.00000 0.00045 -0.00034
Ni20 -0.00012 0.00029 0.00046
Ni21 -0.00024 0.00009 -0.00004
Ni22 -0.00008 0.00031 -0.00028
Ni23 -0.00010 -0.00001 -0.00026
Ni24 0.00008 -0.00002 -0.00012
In1 -0.00056 -0.00601 0.02345
In2 0.00012 0.00146 0.01541
In3 0.00016 -0.00040 -0.00011
In4 0.00001 0.00015 -0.00006
In5 0.00082 -0.00025 0.00026
In6 -0.00001 -0.00028 -0.00035
In7 -0.00007 -0.00025 0.00020
In8 -0.00045 -0.00007 0.00048
In9 0.00005 0.00039 -0.00014
In10 -0.00008 -0.00042 -0.00004
In11 0.00022 -0.00009 0.00011
In12 0.00008 0.00008 0.00009
In13 0.00009 0.00014 -0.00013
In14 -0.00012 0.00015 -0.00018
In15 -0.00013 0.00055 0.00113
In16 -0.00006 -0.00013 0.00021

Ni5 moved by 0.00049 0.00091 -0.01496; energy -245367.655701
Si1 0.00007 0.00118 0.00098
Si2 0.00014 0.00687 0.00100
Si3 0.00256 0.02291 -0.02979
Si4 0.00027 -0.00025 0.00118
Si5 0.00000 0.00014 0.00814
Si6 0.00006 0.00154 0.00131
Si7 -0.00009 -0.00029 -0.00048
Si8 -0.00013 0.00018 0.00044
Si9 0.00014 -0.00033 -0.00006
Si10 0.00001 -0.00026 0.00058
Si11 0.00017 0.00002 0.00111
Si12 -0.00045 0.00015 -0.00025
Si13 -0.00002 0.00026 -0.00002
Si14 0.00004 -0.00011 -0.00022
Si15 -0.00026 0.00012 -0.00016
Si16 0.00019 -0.00014 0.00000
Si17 -0.00001 0.00001 0.00012
Si18 0.00003 -0.00008 -0.00023
Si19 0.00003 -0.00033 -0.00010
Si20 -0.00002 -0.00025 0.00008
Si21 -0.00009 0.00009 -0.00005
Si22 0.00012 -0.00023 -0.00012
Si23 0.00002 -0.00032 0.00042
Si24 -0.00005 0.00004 -0.00014
Ni1 -0.00011 0.00101 0.00109
Ni2 0.00301 -0.01590 0.00804
Ni3 -0.00020 -0.00032 -0.00038
Ni4 0.00011 -0.00018 -0.00155
Ni5 -0.00587 -0.02116 0.06733
Ni6 -0.00001 -0.00010 -0.00866
Ni7 0.00017 0.00100 -0.00116
Ni8 -0.00037 0.00073 -0.00024
Ni9 0.00002 -0.00207 -0.00756
Ni10 -0.00048 0.00083 -0.00279
Ni11 0.00035 -0.00002 -0.00036
Ni12 0.00009 0.00007 -0.00159
Ni13 -0.00024 -0.00007 -0.00004
Ni14 0.00018 -0.00026 0.00065
Ni15 -0.00009 -0.00006 -0.00017
Ni16 0.00044 0.00014 0.00000
Ni17 -0.00013 -0.00013 -0.00006
Ni18 0.00020 0.00006 0.00011
Ni19 -0.00007 0.00045 -0.00031
Ni20 -0.00013 0.00009 0.00022
Ni21 -0.00033 0.00011 0.00011
Ni22 -0.00003 0.00026 -0.00043
Ni23 -0.00009 -0.00010 0.00028
Ni24 0.00010 0.00005 -0.00019
In1 0.00061 0.00624 -0.02258
In2 -0.00040 -0.00179 -0.01426
In3 0.00018 -0.00042 -0.00047
In4 0.00001 -0.00003 -0.00009
In5 0.00080 -0.00002 0.00039
In6 -0.00003 0.00003 -0.00014
In7 -0.00005 -0.00001 0.00007
In8 -0.00042 -0.00004 0.00026
In9 0.00007 0.00038 -0.00011
In10 -0.00008 -0.00036 0.00000
In11 0.00022 -0.00013 0.00043
In12 0.00007 0.00022 -0.00063
In13 0.00012 0.00022 0.00026
In14 -0.00008 0.00005 -0.00031
In15 -0.00020 0.00064 0.00107
In16 -0.00010 -0.00033 0.00002

Ni6 moved by 0.01500 0.00000 -0.00028; energy -245367.655179
Si1 0.00190 0.00008 0.00018
Si2 0.00002 -0.00010 0.00007
Si3 0.00048 0.00003 -0.00002
Si4 0.06000 -0.00102 0.00006
Si5 -0.00186 0.00023 -0.00029
Si6 -0.00110 -0.00021 -0.00001
Si7 -0.00018 0.00010 -0.00005
Si8 0.00067 0.00004 0.00034
Si9 0.00001 -0.00036 -0.00022
Si10 0.00002 -0.00009 -0.00007
Si11 0.00020 0.00004 0.00025
Si12 -0.00003 0.00035 -0.00026
Si13 -0.00002 0.00026 -0.00003
Si14 0.00000 -0.00014 -0.00008
Si15 -0.00022 0.00008 -0.00007
Si16 0.00020 -0.00008 0.00010
Si17 -0.00002 0.00007 0.00012
Si18 -0.00001 -0.00003 -0.00031
Si19 0.00003 -0.00032 -0.00016
Si20 -0.00002 -0.00021 0.00011
Si21 -0.00008 0.00016 0.00009
Si22 0.00014 -0.00026 -0.00015
Si23 0.00003 -0.00022 0.00042
Si24 -0.00007 -0.00001 -0.00002
Ni1 0.04930 0.00139 -0.00012
Ni2 0.00053 0.00002 -0.00007
Ni3 0.00220 0.00002 -0.00007
Ni4 -0.00043 -0.00002 -0.00039
Ni5 0.00229 -0.00001 -0.00003
Ni6 -0.13448 -0.00062 0.00120
Ni7 0.00013 0.00000 -0.00023
Ni8 0.00001 0.00023 -0.00029
Ni9 0.00022 0.00005 -0.00006
Ni10 -0.00033 -0.00006 -0.00004
Ni11 -0.00023 -0.00003 0.00004
Ni12 0.00010 0.00000 -0.00004
Ni13 -0.00024 -0.00008 0.00002
Ni14 0.00016 -0.00024 0.00055
Ni15 -0.00008 -0.00003 -0.00002
Ni16 0.00046 0.00000 -0.00013
Ni17 -0.00014 -0.00014 -0.00006
Ni18 0.00018 -0.00001 -0.00003
Ni19 -0.00003 0.00047 -0.00034
Ni20 -0.00013 0.00019 0.00034
Ni21 -0.00028 0.00010 0.00001
Ni22 -0.00006 0.00027 -0.00035
Ni23 -0.00009 -0.00005 0.00002
Ni24 0.00009 0.00001 -0.00016
In1 0.00039 0.00030 0.00006
In2 0.01987 -0.00004 -0.00091
In3 0.00019 -0.00041 -0.00029
In4 -0.00001 0.00005 -0.00008
In5 0.00072 -0.00013 0.00034
In6 0.00002 -0.00013 -0.00026
In7 -0.00007 -0.00012 0.00014
In8 -0.00043 -0.00005 0.00036
In9 0.00006 0.00038 -0.00013
In10 -0.00009 -0.00039 -0.00001
In11 0.00023 -0.00011 0.00029
In12 0.00008 0.00015 -0.00027
In13 0.00012 0.00018 0.00006
In14 -0.00005 0.00010 -0.00026
In15 -0.00021 0.00059 0.00111
In16 -0.00010 -0.00023 0.00012

Ni6 moved by -0.01500 0.00000 0.00028; energy -245367.655199
Si1 -0.00178 0.00005 0.00027
Si2 0.00004 -0.00010 0.00009
Si3 -0.00075 0.00005 0.00002
Si4 -0.05951 -0.00119 0.00245
Si5 0.00168 0.00028 -0.00038
Si6 0.00138 -0.00023 -0.00007
Si7 -0.00002 0.00009 -0.00005
Si8 -0.00093 0.00006 0.00033
Si9 0.00027 -0.00037 -0.00021
Si10 -0.00006 -0.00008 -0.00004
Si11 0.00013 0.00004 0.00024
Si12 -0.00087 0.00036 -0.00028
Si13 -0.00002 0.00025 -0.00004
Si14 -0.00002 -0.00013 -0.00010
Si15 -0.00024 0.00008 -0.00006
Si16 0.00020 -0.00007 0.00009
Si17 -0.00003 0.00007 0.00015
Si18 0.00000 -0.00005 -0.00025
Si19 0.00001 -0.00031 -0.00018
Si20 -0.00003 -0.00022 0.00011
Si21 -0.00007 0.00016 0.00011
Si22 0.00012 -0.00022 -0.00018
Si23 0.00001 -0.00024 0.00038
Si24 -0.00002 -0.00001 -0.00003
Ni1 -0.04956 0.00125 0.00161
Ni2 0.00007 -0.00001 -0.00004
Ni3 -0.00256 0.00001 0.00003
Ni4 0.00066 -0.00002 -0.00041
Ni5 -0.00250 -0.00001 0.00007
Ni6 0.13450 -0.00031 -0.00383
Ni7 0.00020 0.00000 -0.00025
Ni8 -0.00075 0.00023 -0.00027
Ni9 -0.00015 0.00007 -0.00007
Ni10 -0.00052 -0.00006 -0.00004
Ni11 0.00096 -0.00005 0.00001
Ni12 0.00018 -0.00001 -0.00002
Ni13 -0.00025 -0.00006 0.00002
Ni14 0.00019 -0.00024 0.00054
Ni15 -0.00009 -0.00003 -0.00002
Ni16 0.00044 -0.00001 -0.00014
Ni17 -0.00013 -0.00013 -0.00011
Ni18 0.00021 -0.00001 -0.00005
Ni19 -0.00005 0.00043 -0.00030
Ni20 -0.00011 0.00019 0.00035
Ni21 -0.00030 0.00010 0.00006
Ni22 -0.00005 0.00030 -0.00036
Ni23 -0.00011 -0.00005 0.00000
Ni24 0.00009 0.00002 -0.00015
In1 -0.00023 0.00031 0.00009
In2 -0.02020 -0.00005 -0.00017
In3 0.00015 -0.00041 -0.00028
In4 0.00004 0.00006 -0.00007
In5 0.00089 -0.00013 0.00031
In6 -0.00006 -0.00012 -0.00025
In7 -0.00005 -0.00014 0.00012
In8 -0.00044 -0.00006 0.00038
In9 0.00005 0.00040 -0.00011
In10 -0.00008 -0.00039 -0.00002
In11 0.00021 -0.00011 0.00026
In12 0.00007 0.00015 -0.00028
In13 0.00010 0.00018 0.00006
In14 -0.00015 0.00011 -0.00022
In15 -0.00013 0.00059 0.00109
In16 -0.00006 -0.00023 0.00012

Ni6 moved by -0.00002 0.01500 -0.00033; energy -245367.655045
Si1 0.00008 -0.00199 0.00043
Si2 0.00003 0.00005 0.00015
Si3 -0.00014 0.00034 -0.00028
Si4 -0.00012 0.02166 -0.01954
Si5 -0.00034 0.09278 -0.01081
Si6 0.00015 -0.00089 0.00058
Si7 -0.00010 0.00007 0.00011
Si8 -0.00013 0.00055 0.00069
Si9 0.00014 -0.00073 -0.00043
Si10 -0.00002 -0.00013 -0.00003
Si11 0.00016 0.00002 0.00017
Si12 -0.00046 0.00050 -0.00038
Si13 -0.00002 0.00029 -0.00006
Si14 0.00003 -0.00016 -0.00013
Si15 -0.00025 0.00006 -0.00007
Si16 0.00020 -0.00007 0.00008
Si17 -0.00003 0.00008 0.00014
Si18 -0.00002 -0.00004 -0.00030
Si19 0.00003 -0.00028 -0.00015
Si20 -0.00003 -0.00025 0.00011
Si21 -0.00007 0.00018 0.00013
Si22 0.00012 -0.00029 -0.00013
Si23 0.00002 -0.00019 0.00049
Si24 -0.00004 -0.00003 0.00003
Ni1 0.00030 0.03755 0.02179
Ni2 0.00029 -0.00016 -0.00107
Ni3 -0.00018 -0.00014 -0.00004
Ni4 0.00014 0.00220 0.00081
Ni5 -0.00011 0.00076 0.00006
Ni6 0.00028 -0.15532 0.01246
Ni7 0.00016 0.00000 -0.00037
Ni8 -0.00037 0.00012 -0.00044
Ni9 0.00003 -0.00008 -0.00019
Ni10 -0.00043 0.00014 -0.00019
Ni11 0.00037 0.00011 0.00016
Ni12 0.00015 0.00005 -0.00003
Ni13 -0.00025 -0.00007 0.00003
Ni14 0.00016 -0.00021 0.00061
Ni15 -0.00008 -0.00004 0.00002
Ni16 0.00046 -0.00001 -0.00016
Ni17 -0.00012 -0.00015 -0.00008
Ni18 0.00020 -0.00003 -0.00003
Ni19 -0.00001 0.00042 -0.00033
Ni20 -0.00012 0.00022 0.00033
Ni21 -0.00027 0.00011 -0.00001
Ni22 -0.00009 0.00028 -0.00034
Ni23 -0.00009 -0.00003 -0.00004
Ni24 0.00008 0.00008 -0.00018
In1 0.00024 0.00244 0.00806
In2 -0.00041 0.00045 -0.01215
In3 0.00018 -0.00034 -0.00039
In4 0.00002 0.00009 -0.00016
In5 0.00081 -0.00014 0.00018
In6 -0.00001 -0.00015 -0.00031
In7 -0.00006 -0.00016 0.00010
In8 -0.00045 -0.00005 0.00015
In9 0.00008 0.00039 -0.00012
In10 -0.00008 -0.00040 -0.00001
In11 0.00020 -0.00023 0.00035
In12 0.00008 0.00016 -0.00017
In13 0.00010 0.00016 0.00001
In14 -0.00009 0.00009 -0.00028
In15 -0.00017 0.00054 0.00112
In16 -0.00009 -0.00020 0.00009

Ni6 moved by 0.00002 -0.01500 0.00033; energy -245367.654993
Si1 0.00005 0.00221 0.00023
Si2 0.00003 -0.00027 0.00003
Si3 -0.00013 -0.00027 0.00031
Si4 0.00058 -0.02178 0.02017
Si5 0.00015 -0.09552 0.01000
Si6 0.00012 0.00047 -0.00069
Si7 -0.00011 0.00012 -0.00022
Si8 -0.00013 -0.00047 -0.00003
Si9 0.00014 0.00001 -0.00001
Si10 -0.00001 -0.00005 -0.00008
Si11 0.00017 0.00006 0.00033
Si12 -0.00044 0.00023 -0.00014
Si13 -0.00003 0.00023 0.00000
Si14 -0.00005 -0.00011 -0.00005
Si15 -0.00020 0.00009 -0.00005
Si16 0.00020 -0.00008 0.00011
Si17 -0.00002 0.00006 0.00013
Si18 0.00002 -0.00003 -0.00026
Si19 0.00001 -0.00035 -0.00019
Si20 -0.00002 -0.00018 0.00011
Si21 -0.00008 0.00014 0.00007
Si22 0.00014 -0.00020 -0.00020
Si23 0.00002 -0.00027 0.00031
Si24 -0.00005 0.00001 -0.00008
Ni1 -0.00056 -0.03735 -0.02062
Ni2 0.00031 0.00019 0.00093
Ni3 -0.00018 0.00014 0.00000
Ni4 0.00009 -0.00226 -0.00158
Ni5 -0.00010 -0.00077 -0.00002
Ni6 -0.00024 0.15862 -0.01370
Ni7 0.00017 0.00000 -0.00011
Ni8 -0.00037 0.00032 -0.00013
Ni9 0.00003 0.00020 0.00005
Ni10 -0.00042 -0.00027 0.00011
Ni11 0.00036 -0.00020 -0.00012
Ni12 0.00014 -0.00005 -0.00003
Ni13 -0.00025 -0.00007 0.00000
Ni14 0.00020 -0.00027 0.00048
Ni15 -0.00008 -0.00002 -0.00007
Ni16 0.00045 0.00000 -0.00012
Ni17 -0.00015 -0.00012 -0.00009
Ni18 0.00019 0.00001 -0.00004
Ni19 -0.00006 0.00049 -0.00031
Ni20 -0.00012 0.00016 0.00035
Ni21 -0.00031 0.00008 0.00009
Ni22 -0.00001 0.00029 -0.00037
Ni23 -0.00010 -0.00007 0.00006
Ni24 0.00011 -0.00005 -0.00013
In1 -0.00008 -0.00183 -0.00824
In2 0.00010 -0.00120 0.01210
In3 0.00016 -0.00048 -0.00018
In4 0.00000 0.00003 0.00001
In5 0.00080 -0.00013 0.00048
In6 -0.00002 -0.00011 -0.00020
In7 -0.00006 -0.00010 0.00016
In8 -0.00042 -0.00006 0.00060
In9 0.00004 0.00038 -0.00012
In10 -0.00008 -0.00039 -0.00003
In11 0.00024 0.00001 0.00019
In12 0.00006 0.00013 -0.00038
In13 0.00011 0.00020 0.00012
In14 -0.00010 0.00012 -0.00020
In15 -0.00016 0.00064 0.00108
In16 -0.00007 -0.00026 0.00015

Ni6 moved by -0.00049 -0.00091 0.01496; energy -245367.655702
Si1 -0.00002 -0.00640 -0.00058
Si2 0.00002 -0.00117 -0.00070
Si3 -0.00019 0.00035 -0.00120
Si4 -0.00252 -0.02300 0.02942
Si5 0.00000 -0.00154 -0.00197
Si6 0.00005 -0.00027 -0.00847
Si7 -0.00010 -0.00006 -0.00005
Si8 -0.00015 0.00002 0.00077
Si9 0.00013 -0.00031 -0.00092
Si10 -0.00001 0.00001 -0.00008
Si11 0.00013 0.00015 0.00016
Si12 -0.00048 0.00056 -0.00097
Si13 -0.00003 0.00027 -0.00012
Si14 -0.00003 -0.00026 -0.00005
Si15 -0.00022 0.00007 -0.00008
Si16 0.00020 -0.00003 0.00010
Si17 -0.00004 0.00000 0.00008
Si18 0.00001 -0.00005 -0.00040
Si19 0.00002 -0.00021 -0.00021
Si20 -0.00003 -0.00019 0.00014
Si21 -0.00006 0.00016 0.00020
Si22 0.00020 -0.00021 -0.00017
Si23 0.00000 -0.00022 0.00050
Si24 -0.00005 -0.00006 -0.00003
Ni1 -0.00286 0.01604 -0.00809
Ni2 0.00029 -0.00088 -0.00100
Ni3 -0.00019 0.00227 0.00736
Ni4 0.00020 -0.00096 0.00245
Ni5 -0.00008 0.00009 0.00886
Ni6 0.00581 0.02135 -0.06705
Ni7 0.00015 -0.00047 -0.00032
Ni8 -0.00037 -0.00084 0.00079
Ni9 0.00004 0.00035 0.00033
Ni10 -0.00041 0.00008 0.00094
Ni11 0.00043 -0.00006 0.00176
Ni12 0.00016 -0.00002 0.00017
Ni13 -0.00023 -0.00002 0.00011
Ni14 0.00016 -0.00022 0.00062
Ni15 -0.00008 -0.00006 0.00004
Ni16 0.00046 0.00003 -0.00014
Ni17 -0.00016 -0.00011 -0.00006
Ni18 0.00020 -0.00006 -0.00003
Ni19 0.00002 0.00036 -0.00049
Ni20 -0.00013 0.00018 0.00035
Ni21 -0.00026 0.00013 -0.00001
Ni22 -0.00014 0.00028 -0.00027
Ni23 -0.00011 -0.00004 -0.00014
Ni24 0.00005 0.00006 -0.00002
In1 0.00033 0.00165 0.01434
In2 -0.00068 -0.00618 0.02279
In3 0.00018 -0.00043 -0.00031
In4 0.00003 -0.00003 -0.00009
In5 0.00079 -0.00055 0.00027
In6 -0.00002 0.00000 -0.00015
In7 -0.00004 -0.00025 0.00001
In8 -0.00042 0.00010 0.00046
In9 0.00005 0.00039 -0.00011
In10 -0.00008 -0.00040 -0.00005
In11 0.00021 -0.00005 0.00023
In12 0.00008 0.00001 -0.00009
In13 0.00010 0.00029 0.00005
In14 -0.00009 0.00003 -0.00014
In15 -0.00016 0.00062 0.00113
In16 -0.00007 -0.00028 0.00013

Ni6 moved by 0.00049 0.00091 -0.01496; energy -245367.655661
Si1 0.00016 0.00689 0.00178
Si2 0.00004 0.00093 0.00091
Si3 -0.00007 -0.00026 0.00129
Si4 0.00264 0.02214 -0.02919
Si5 -0.00018 0.00213 0.00141
Si6 0.00022 -0.00014 0.00846
Si7 -0.00011 0.00027 -0.00005
Si8 -0.00011 0.00002 -0.00001
Si9 0.00015 -0.00043 0.00047
Si10 -0.00002 -0.00018 -0.00002
Si11 0.00020 -0.00006 0.00035
Si12 -0.00042 0.00017 0.00040
Si13 -0.00002 0.00024 0.00006
Si14 0.00002 -0.00001 -0.00013
Si15 -0.00024 0.00009 -0.00005
Si16 0.00020 -0.00012 0.00009
Si17 -0.00001 0.00013 0.00019
Si18 -0.00001 -0.00003 -0.00016
Si19 0.00002 -0.00043 -0.00012
Si20 -0.00002 -0.00024 0.00007
Si21 -0.00009 0.00016 0.00000
Si22 0.00006 -0.00027 -0.00015
Si23 0.00004 -0.00025 0.00031
Si24 -0.00004 0.00004 -0.00003
Ni1 0.00246 -0.01600 0.00795
Ni2 0.00031 0.00092 0.00092
Ni3 -0.00017 -0.00221 -0.00736
Ni4 0.00002 0.00077 -0.00320
Ni5 -0.00014 -0.00012 -0.00918
Ni6 -0.00542 -0.02073 0.06806
Ni7 0.00018 0.00047 -0.00016
Ni8 -0.00037 0.00129 -0.00132
Ni9 0.00003 -0.00024 -0.00043
Ni10 -0.00043 -0.00022 -0.00107
Ni11 0.00030 -0.00002 -0.00166
Ni12 0.00013 0.00002 -0.00025
Ni13 -0.00027 -0.00012 -0.00008
Ni14 0.00020 -0.00026 0.00047
Ni15 -0.00008 -0.00001 -0.00008
Ni16 0.00044 -0.00004 -0.00013
Ni17 -0.00011 -0.00016 -0.00011
Ni18 0.00020 0.00005 -0.00004
Ni19 -0.00010 0.00054 -0.00015
Ni20 -0.00011 0.00020 0.00033
Ni21 -0.00032 0.00007 0.00008
Ni22 0.00003 0.00029 -0.00045
Ni23 -0.00008 -0.00007 0.00016
Ni24 0.00013 -0.00003 -0.00030
In1 -0.00020 -0.00139 -0.01528
In2 0.00049 0.00589 -0.02346
In3 0.00016 -0.00040 -0.00027
In4 0.00000 0.00014 -0.00006
In5 0.00082 0.00029 0.00037
In6 -0.00001 -0.00026 -0.00035
In7 -0.00008 0.00000 0.00025
In8 -0.00044 -0.00021 0.00028
In9 0.00007 0.00038 -0.00013
In10 -0.00008 -0.00039 0.00001
In11 0.00023 -0.00017 0.00032
In12 0.00006 0.00029 -0.00046
In13 0.00011 0.00008 0.00007
In14 -0.00011 0.00017 -0.00036
In15 -0.00017 0.00057 0.00107
In16 -0.00009 -0.00018 0.00011

Ni7 moved by 0.01500 0.00000 -0.00028; energy -245367.655206
Si1 0.00006 -0.00002 0.00020
Si2 0.00098 -0.00011 0.00005
Si3 0.00180 0.00004 -0.00006
Si4 0.00022 0.00012 -0.00009
Si5 0.00002 0.00011 -0.00039
Si6 0.00016 -0.00021 -0.00009
Si7 0.04413 0.00004 0.00076
Si8 -0.00010 0.00006 0.00036
Si9 0.00007 -0.00037 -0.00021
Si10 -0.00593 -0.00034 0.00006
Si11 0.06514 0.00145 -0.00236
Si12 -0.00040 0.00037 -0.00026
Si13 -0.00001 0.00025 -0.00003
Si14 -0.00003 -0.00014 -0.00009
Si15 -0.00022 0.00008 -0.00007
Si16 0.00017 -0.00007 0.00010
Si17 -0.00001 0.00008 0.00015
Si18 0.00000 -0.00005 -0.00030
Si19 0.00002 -0.00032 -0.00018
Si20 -0.00005 -0.00021 0.00011
Si21 -0.00004 0.00016 0.00011
Si22 0.00012 -0.00024 -0.00018
Si23 0.00003 -0.00023 0.00041
Si24 0.00007 0.00000 -0.00002
Ni1 -0.00012 0.00009 0.00008
Ni2 -0.00049 0.00001 -0.00002
Ni3 -0.00019 0.00000 0.00001
Ni4 0.00010 -0.00004 -0.00044
Ni5 0.00023 0.00000 0.00004
Ni6 0.00000 0.00008 0.00015
Ni7 -0.13319 0.00024 0.00305
Ni8 -0.00039 0.00022 -0.00027
Ni9 -0.01045 0.00008 0.00005
Ni10 -0.01360 -0.00019 -0.00004
Ni11 0.00040 -0.00005 0.00000
Ni12 0.05489 -0.00126 -0.00178
Ni13 -0.00025 -0.00006 0.00002
Ni14 0.00019 -0.00025 0.00055
Ni15 -0.00006 -0.00003 -0.00002
Ni16 0.00040 -0.00002 -0.00015
Ni17 -0.00014 -0.00013 -0.00008
Ni18 0.00021 -0.00001 -0.00004
Ni19 -0.00004 0.00045 -0.00031
Ni20 -0.00004 0.00019 0.00034
Ni21 -0.00029 0.00011 0.00004
Ni22 -0.00005 0.00029 -0.00035
Ni23 -0.00003 -0.00005 0.00001
Ni24 0.00009 0.00002 -0.00016
In1 0.00007 0.00033 0.00005
In2 -0.00011 -0.00037 0.00008
In3 0.00016 -0.00040 -0.00029
In4 0.00000 0.00008 -0.00008
In5 0.00083 -0.00013 0.00033
In6 -0.00098 -0.00011 -0.00024
In7 -0.00332 -0.00012 0.00022
In8 -0.00043 -0.00006 0.00037
In9 0.00004 0.00040 -0.00012
In10 -0.00007 -0.00039 -0.00001
In11 0.00022 -0.00013 0.00028
In12 0.00002 0.00014 -0.00027
In13 0.00013 0.00017 0.00005
In14 -0.00010 0.00010 -0.00024
In15 -0.00017 0.00059 0.00111
In16 0.00030 -0.00022 0.00013

Ni7 moved by -0.01500 0.00000 0.00028; energy -245367.655191
Si1 0.00006 0.00000 0.00020
Si2 -0.00092 -0.00010 0.00009
Si3 -0.00207 0.00003 0.00002
Si4 0.00021 0.00010 -0.00008
Si5 -0.00021 0.00009 -0.00039
Si6 0.00011 -0.00021 -0.00004
Si7 -0.04427 -0.00004 0.00206
Si8 -0.00016 0.00006 0.00036
Si9 0.00021 -0.00036 -0.00021
Si10 0.00590 -0.00021 -0.00016
Si11 -0.06485 0.00122 0.00026
Si12 -0.00050 0.00036 -0.00026
Si13 -0.00003 0.00026 -0.00003
Si14 0.00001 -0.00012 -0.00008
Si15 -0.00023 0.00008 -0.00006
Si16 0.00023 -0.00008 0.00009
Si17 -0.00004 0.00007 0.00012
Si18 0.00000 -0.00003 -0.00027
Si19 0.00002 -0.00032 -0.00016
Si20 0.00000 -0.00022 0.00010
Si21 -0.00011 0.00016 0.00010
Si22 0.00013 -0.00025 -0.00015
Si23 0.00001 -0.00023 0.00040
Si24 -0.00016 -0.00002 -0.00002
Ni1 -0.00016 0.00008 0.00007
Ni2 0.00109 0.00000 -0.00006
Ni3 -0.00018 0.00000 -0.00001
Ni4 0.00013 -0.00003 -0.00042
Ni5 -0.00044 0.00000 0.00005
Ni6 0.00007 0.00009 0.00018
Ni7 0.13353 0.00053 -0.00182
Ni8 -0.00035 0.00021 -0.00031
Ni9 0.01051 0.00013 -0.00036
Ni10 0.01276 -0.00014 -0.00044
Ni11 0.00033 -0.00004 0.00003
Ni12 -0.05463 -0.00144 0.00023
Ni13 -0.00025 -0.00007 0.00001
Ni14 0.00016 -0.00023 0.00054
Ni15 -0.00011 -0.00003 -0.00002
Ni16 0.00050 -0.00001 -0.00013
Ni17 -0.00013 -0.00014 -0.00009
Ni18 0.00019 0.00000 -0.00004
Ni19 -0.00004 0.00045 -0.00033
Ni20 -0.00020 0.00019 0.00035
Ni21 -0.00029 0.00009 0.00003
Ni22 -0.00006 0.00029 -0.00036
Ni23 -0.00017 -0.00006 0.00001
Ni24 0.00009 0.00001 -0.00016
In1 0.00009 0.00031 0.00007
In2 -0.00020 -0.00035 0.00006
In3 0.00018 -0.00042 -0.00029
In4 0.00002 0.00004 -0.00008
In5 0.00078 -0.00012 0.00033
In6 0.00095 -0.00013 -0.00028
In7 0.00320 -0.00013 0.00009
In8 -0.00044 -0.00005 0.00037
In9 0.00007 0.00038 -0.00012
In10 -0.00009 -0.00039 -0.00002
In11 0.00022 -0.00009 0.00027
In12 0.00012 0.00015 -0.00028
In13 0.00008 0.00019 0.00007
In14 -0.00010 0.00011 -0.00025
In15 -0.00017 0.00059 0.00109
In16 -0.00046 -0.00024 0.00013

Ni7 moved by -0.00002 0.01500 -0.00033; energy -245367.654958
Si1 0.00006 -0.00006 0.00012
Si2 0.00006 -0.00038 0.00135
Si3 -0.00014 0.00147 0.00030
Si4 0.00022 0.00020 -0.00001
Si5 -0.00010 0.00009 -0.00004
Si6 0.00017 -0.00047 0.00106
Si7 -0.00028 0.00207 -0.00604
Si8 -0.00013 0.00011 0.00031
Si9 0.00014 -0.00036 -0.00019
Si10 -0.00012 0.08745 -0.00238
Si11 -0.00007 0.02509 -0.01609
Si12 -0.00045 0.00040 -0.00021
Si13 -0.00002 0.00030 0.00007
Si14 -0.00001 -0.00012 -0.00014
Si15 -0.00021 0.00009 -0.00005
Si16 0.00019 -0.00015 -0.00002
Si17 -0.00003 0.00008 0.00014
Si18 -0.00001 -0.00009 -0.00028
Si19 0.00002 -0.00034 -0.00016
Si20 -0.00001 -0.00017 0.00038
Si21 -0.00009 0.00033 -0.00037
Si22 0.00013 -0.00021 -0.00014
Si23 0.00003 -0.00026 0.00039
Si24 -0.00004 -0.00032 0.00034
Ni1 -0.00015 0.00012 0.00022
Ni2 0.00030 -0.00136 -0.00011
Ni3 -0.00017 0.00001 0.00019
Ni4 0.00011 -0.00012 -0.00051
Ni5 -0.00013 -0.00012 -0.00098
Ni6 0.00002 0.00008 -0.00030
Ni7 -0.00001 -0.17064 -0.01161
Ni8 -0.00037 0.00024 -0.00023
Ni9 -0.00023 0.00699 -0.01501
Ni10 0.00006 0.00663 0.02665
Ni11 0.00037 -0.00010 -0.00007
Ni12 0.00047 0.04167 0.01704
Ni13 -0.00026 -0.00010 -0.00006
Ni14 0.00019 -0.00021 0.00056
Ni15 -0.00009 -0.00008 -0.00008
Ni16 0.00044 -0.00005 -0.00034
Ni17 -0.00014 -0.00013 -0.00013
Ni18 0.00021 0.00008 0.00002
Ni19 -0.00005 0.00048 -0.00032
Ni20 -0.00012 0.00018 0.00009
Ni21 -0.00031 0.00010 0.00003
Ni22 -0.00004 0.00029 -0.00033
Ni23 -0.00008 -0.00005 0.00087
Ni24 0.00010 -0.00001 -0.00016
In1 0.00008 0.00021 -0.00008
In2 -0.00015 -0.00022 -0.00019
In3 0.00016 -0.00044 -0.00030
In4 0.00001 0.00009 -0.00009
In5 0.00081 -0.00012 0.00036
In6 0.00000 0.00064 -0.00010
In7 0.00006 0.00184 0.00668
In8 -0.00043 -0.00007 0.00037
In9 0.00005 0.00036 -0.00016
In10 -0.00007 -0.00037 0.00002
In11 0.00022 -0.00013 0.00028
In12 0.00006 -0.00120 -0.00095
In13 0.00010 -0.00003 -0.00001
In14 -0.00010 0.00014 -0.00024
In15 -0.00018 0.00060 0.00110
In16 -0.00008 0.00005 -0.00043

Ni7 moved by 0.00002 -0.01500 0.00033; energy -245367.654897
Si1 0.00006 0.00004 0.00029
Si2 0.00001 0.00014 -0.00110
Si3 -0.00013 -0.00139 -0.00031
Si4 0.00021 0.00002 -0.00016
Si5 -0.00009 0.00011 -0.00075
Si6 0.00011 0.00004 -0.00121
Si7 0.00008 -0.00188 0.00579
Si8 -0.00013 0.00001 0.00041
Si9 0.00014 -0.00037 -0.00022
Si10 0.00009 -0.08548 0.00283
Si11 0.00039 -0.02493 0.01597
Si12 -0.00045 0.00033 -0.00031
Si13 -0.00003 0.00021 -0.00014
Si14 -0.00001 -0.00015 -0.00004
Si15 -0.00024 0.00006 -0.00008
Si16 0.00020 0.00001 0.00022
Si17 -0.00002 0.00006 0.00013
Si18 0.00001 0.00002 -0.00028
Si19 0.00003 -0.00030 -0.00017
Si20 -0.00004 -0.00026 -0.00016
Si21 -0.00006 -0.00001 0.00057
Si22 0.00012 -0.00027 -0.00019
Si23 0.00002 -0.00020 0.00042
Si24 -0.00006 0.00028 -0.00039
Ni1 -0.00013 0.00005 -0.00007
Ni2 0.00030 0.00142 -0.00002
Ni3 -0.00019 0.00000 -0.00019
Ni4 0.00012 0.00006 -0.00035
Ni5 -0.00008 0.00013 0.00111
Ni6 0.00004 0.00009 0.00064
Ni7 0.00035 0.16891 0.01142
Ni8 -0.00037 0.00019 -0.00035
Ni9 0.00031 -0.00707 0.01551
Ni10 -0.00090 -0.00687 -0.02640
Ni11 0.00036 0.00001 0.00011
Ni12 -0.00020 -0.04191 -0.01812
Ni13 -0.00024 -0.00004 0.00009
Ni14 0.00016 -0.00027 0.00053
Ni15 -0.00008 0.00002 0.00003
Ni16 0.00046 0.00003 0.00006
Ni17 -0.00013 -0.00014 -0.00004
Ni18 0.00019 -0.00009 -0.00009
Ni19 -0.00003 0.00042 -0.00032
Ni20 -0.00013 0.00021 0.00059
Ni21 -0.00027 0.00010 0.00004
Ni22 -0.00007 0.00029 -0.00038
Ni23 -0.00011 -0.00005 -0.00083
Ni24 0.00008 0.00003 -0.00015
In1 0.00009 0.00044 0.00018
In2 -0.00015 -0.00050 0.00031
In3 0.00018 -0.00038 -0.00028
In4 0.00002 0.00002 -0.00006
In5 0.00080 -0.00013 0.00029
In6 -0.00003 -0.00094 -0.00047
In7 -0.00018 -0.00201 -0.00641
In8 -0.00044 -0.00004 0.00038
In9 0.00007 0.00042 -0.00008
In10 -0.00009 -0.00042 -0.00006
In11 0.00022 -0.00009 0.00026
In12 0.00008 0.00149 0.00038
In13 0.00012 0.00039 0.00012
In14 -0.00010 0.00006 -0.00024
In15 -0.00016 0.00058 0.00110
In16 -0.00008 -0.00050 0.00067

Ni7 moved by -0.00049 -0.00091 0.01496; energy -245367.655096
Si1 0.00006 -0.00009 0.00024
Si2 0.00004 -0.00038 0.00341
Si3 -0.00018 -0.00008 0.00200
Si4 0.00023 0.00013 0.00022
Si5 -0.00011 0.00061 -0.00052
Si6 0.00016 0.00051 0.00166
Si7 -0.00183 0.00110 0.02629
Si8 -0.00013 0.00011 0.00038
Si9 0.00015 -0.00037 -0.00004
Si10 0.00038 -0.00589 0.00348
Si11 -0.00270 -0.02391 0.02344
Si12 -0.00047 0.00039 -0.00035
Si13 -0.00003 0.00034 0.00009
Si14 0.00001 -0.00012 -0.00007
Si15 -0.00023 0.00010 0.00000
Si16 0.00020 -0.00014 -0.00011
Si17 -0.00004 0.00008 0.00021
Si18 -0.00002 -0.00002 -0.00031
Si19 -0.00002 -0.00035 -0.00019
Si20 -0.00004 -0.00044 -0.00011
Si21 -0.00007 0.00028 -0.00010
Si22 0.00015 -0.00019 -0.00013
Si23 0.00005 -0.00031 0.00027
Si24 -0.00007 -0.00015 -0.00029
Ni1 -0.00015 0.00001 0.00027
Ni2 0.00019 0.00002 -0.00902
Ni3 -0.00018 0.00023 0.00000
Ni4 0.00011 -0.00025 -0.00039
Ni5 -0.00011 -0.00030 0.00099
Ni6 0.00004 -0.00004 0.00011
Ni7 0.00419 -0.00453 -0.14236
Ni8 -0.00036 0.00026 -0.00022
Ni9 0.00102 -0.01083 0.02416
Ni10 0.00111 0.02291 0.04754
Ni11 0.00035 -0.00006 -0.00010
Ni12 -0.00265 0.01594 -0.00352
Ni13 -0.00026 -0.00023 -0.00018
Ni14 0.00015 -0.00022 0.00056
Ni15 -0.00009 0.00013 -0.00008
Ni16 0.00047 -0.00013 0.00010
Ni17 -0.00010 -0.00012 -0.00008
Ni18 0.00020 0.00001 0.00005
Ni19 -0.00003 0.00049 -0.00035
Ni20 -0.00010 0.00028 0.00108
Ni21 -0.00032 0.00010 0.00005
Ni22 -0.00006 0.00027 -0.00030
Ni23 -0.00006 0.00014 0.00121
Ni24 0.00014 -0.00001 -0.00015
In1 0.00009 -0.00013 0.00083
In2 -0.00016 -0.00022 -0.00015
In3 0.00017 -0.00048 -0.00025
In4 0.00001 0.00007 -0.00009
In5 0.00081 -0.00005 0.00039
In6 0.00003 -0.00169 0.00121
In7 0.00051 0.00665 0.02180
In8 -0.00043 -0.00012 0.00043
In9 0.00007 0.00044 -0.00014
In10 -0.00008 -0.00041 0.00009
In11 0.00023 -0.00010 0.00023
In12 0.00002 0.00003 -0.00389
In13 0.00010 0.00032 -0.00023
In14 -0.00008 0.00016 -0.00023
In15 -0.00019 0.00062 0.00110
In16 -0.00012 -0.00034 0.00007

Ni7 moved by 0.00049 0.00091 -0.01496; energy -245367.655192
Si1 0.00006 0.00006 0.00017
Si2 0.00001 0.00010 -0.00314
Si3 -0.00008 0.00016 -0.00190
Si4 0.00021 0.00010 -0.00039
Si5 -0.00008 -0.00041 -0.00026
Si6 0.00011 -0.00089 -0.00184
Si7 0.00136 -0.00115 -0.02514
Si8 -0.00013 0.00002 0.00035
Si9 0.00013 -0.00036 -0.00038
Si10 -0.00042 0.00554 -0.00385
Si11 0.00332 0.02478 -0.02341
Si12 -0.00043 0.00034 -0.00017
Si13 -0.00002 0.00017 -0.00016
Si14 -0.00003 -0.00014 -0.00011
Si15 -0.00023 0.00006 -0.00012
Si16 0.00020 -0.00001 0.00030
Si17 -0.00001 0.00006 0.00007
Si18 0.00002 -0.00005 -0.00026
Si19 0.00007 -0.00029 -0.00015
Si20 -0.00001 0.00000 0.00031
Si21 -0.00008 0.00005 0.00031
Si22 0.00010 -0.00029 -0.00020
Si23 0.00000 -0.00016 0.00054
Si24 -0.00002 0.00014 0.00025
Ni1 -0.00013 0.00017 -0.00012
Ni2 0.00041 0.00006 0.00861
Ni3 -0.00018 -0.00023 0.00001
Ni4 0.00012 0.00019 -0.00048
Ni5 -0.00010 0.00035 -0.00089
Ni6 0.00003 0.00022 0.00022
Ni7 -0.00410 0.00414 0.13876
Ni8 -0.00039 0.00016 -0.00037
Ni9 -0.00089 0.00977 -0.02258
Ni10 -0.00187 -0.02162 -0.04523
Ni11 0.00038 -0.00002 0.00013
Ni12 0.00306 -0.01579 0.00383
Ni13 -0.00024 0.00010 0.00023
Ni14 0.00020 -0.00026 0.00052
Ni15 -0.00008 -0.00019 0.00005
Ni16 0.00044 0.00010 -0.00037
Ni17 -0.00017 -0.00015 -0.00008
Ni18 0.00019 -0.00003 -0.00014
Ni19 -0.00005 0.00041 -0.00029
Ni20 -0.00015 0.00010 -0.00039
Ni21 -0.00025 0.00009 0.00002
Ni22 -0.00005 0.00031 -0.00041
Ni23 -0.00013 -0.00023 -0.00120
Ni24 0.00004 0.00003 -0.00016
In1 0.00007 0.00077 -0.00068
In2 -0.00014 -0.00051 0.00027
In3 0.00018 -0.00034 -0.00032
In4 0.00002 0.00004 -0.00006
In5 0.00080 -0.00020 0.00027
In6 -0.00006 0.00163 -0.00177
In7 -0.00068 -0.00754 -0.02338
In8 -0.00043 0.00001 0.00032
In9 0.00005 0.00034 -0.00010
In10 -0.00009 -0.00038 -0.00013
In11 0.00021 -0.00012 0.00031
In12 0.00013 0.00023 0.00337
In13 0.00011 0.00005 0.00036
In14 -0.00011 0.00005 -0.00026
In15 -0.00015 0.00057 0.00110
In16 -0.00004 -0.00012 0.00020

Ni8 moved by 0.01500 0.00000 -0.00028; energy -245367.655148
Si1 0.00107 0.00003 0.00019
Si2 0.00002 -0.00010 0.00009
Si3 -0.00012 0.00003 0.00000
Si4 0.00207 0.00009 -0.00011
Si5 -0.00011 0.00011 -0.00040
Si6 0.00019 -0.00019 -0.00006
Si7 -0.00009 0.00009 -0.00006
Si8 0.04306 0.00017 -0.00160
Si9 -0.00569 -0.00020 -0.00012
Si10 -0.00006 -0.00009 -0.00005
Si11 0.00021 0.00004 0.00024
Si12 0.06870 -0.00083 -0.00038
Si13 -0.00002 0.00026 -0.00003
Si14 -0.00001 -0.00012 -0.00011
Si15 -0.00020 0.00008 -0.00006
Si16 0.00018 -0.00007 0.00008
Si17 -0.00001 0.00005 0.00011
Si18 -0.00003 -0.00004 -0.00029
Si19 0.00002 -0.00034 -0.00016
Si20 -0.00002 -0.00022 0.00010
Si21 -0.00007 0.00016 0.00008
Si22 0.00016 -0.00028 -0.00010
Si23 0.00012 -0.00023 0.00043
Si24 -0.00005 -0.00001 -0.00002
Ni1 -0.00086 0.00009 0.00009
Ni2 0.00034 0.00001 -0.00007
Ni3 -0.01029 -0.00007 0.00029
Ni4 -0.01315 0.00004 -0.00002
Ni5 -0.00011 0.00000 0.00005
Ni6 0.00041 0.00009 0.00016
Ni7 0.00015 0.00001 -0.00023
Ni8 -0.13741 -0.00032 0.00128
Ni9 0.00004 0.00006 -0.00006
Ni10 -0.00044 -0.00007 -0.00003
Ni11 0.05617 0.00135 -0.00023
Ni12 0.00014 0.00000 -0.00004
Ni13 -0.00023 -0.00008 0.00002
Ni14 0.00017 -0.00024 0.00060
Ni15 -0.00008 -0.00003 -0.00003
Ni16 0.00045 0.00000 -0.00013
Ni17 -0.00013 -0.00013 -0.00009
Ni18 0.00019 -0.00001 -0.00002
Ni19 -0.00010 0.00050 -0.00026
Ni20 -0.00013 0.00020 0.00035
Ni21 -0.00026 0.00012 -0.00003
Ni22 -0.00005 0.00022 -0.00044
Ni23 -0.00010 -0.00006 0.00001
Ni24 0.00009 0.00002 -0.00017
In1 0.00012 0.00032 0.00005
In2 -0.00013 -0.00035 0.00005
In3 0.00015 -0.00039 -0.00025
In4 0.00033 0.00009 -0.00004
In5 -0.00382 -0.00010 0.00038
In6 -0.00001 -0.00012 -0.00026
In7 -0.00005 -0.00013 0.00012
In8 -0.00058 -0.00009 0.00033
In9 0.00005 0.00039 -0.00013
In10 -0.00007 -0.00038 -0.00001
In11 0.00029 -0.00008 0.00025
In12 0.00008 0.00014 -0.00028
In13 0.00010 0.00018 0.00007
In14 -0.00022 0.00007 -0.00031
In15 -0.00032 0.00059 0.00108
In16 -0.00008 -0.00023 0.00012

Ni8 moved by -0.01500 0.00000 0.00028; energy -245367.655189
Si1 -0.00095 -0.00001 0.00024
Si2 0.00004 -0.00010 0.00006
Si3 -0.00015 0.00003 0.00001
Si4 -0.00164 0.00011 -0.00002
Si5 -0.00008 0.00009 -0.00038
Si6 0.00008 -0.00022 -0.00008
Si7 -0.00011 0.00009 -0.00004
Si8 -0.04338 0.00015 -0.00059
Si9 0.00597 -0.00016 -0.00032
Si10 0.00003 -0.00009 -0.00006
Si11 0.00012 0.00004 0.00025
Si12 -0.06956 -0.00111 0.00257
Si13 -0.00003 0.00025 -0.00003
Si14 -0.00001 -0.00016 -0.00007
Si15 -0.00026 0.00008 -0.00006
Si16 0.00021 -0.00007 0.00010
Si17 -0.00004 0.00009 0.00016
Si18 0.00003 -0.00004 -0.00027
Si19 0.00003 -0.00029 -0.00018
Si20 -0.00003 -0.00021 0.00011
Si21 -0.00009 0.00016 0.00012
Si22 0.00009 -0.00021 -0.00023
Si23 -0.00007 -0.00023 0.00036
Si24 -0.00005 -0.00001 -0.00004
Ni1 0.00057 0.00008 0.00003
Ni2 0.00026 0.00001 -0.00003
Ni3 0.00992 -0.00001 -0.00011
Ni4 0.01338 0.00011 -0.00040
Ni5 -0.00010 -0.00001 0.00005
Ni6 -0.00034 0.00008 0.00018
Ni7 0.00019 0.00000 -0.00025
Ni8 0.13668 -0.00002 -0.00376
Ni9 0.00003 0.00005 -0.00008
Ni10 -0.00040 -0.00005 -0.00003
Ni11 -0.05542 0.00134 0.00176
Ni12 0.00014 0.00000 -0.00002
Ni13 -0.00027 -0.00006 0.00001
Ni14 0.00019 -0.00024 0.00048
Ni15 -0.00008 -0.00003 -0.00002
Ni16 0.00045 -0.00002 -0.00015
Ni17 -0.00014 -0.00014 -0.00008
Ni18 0.00021 0.00000 -0.00006
Ni19 0.00002 0.00040 -0.00038
Ni20 -0.00012 0.00018 0.00034
Ni21 -0.00032 0.00008 0.00010
Ni22 -0.00006 0.00035 -0.00027
Ni23 -0.00009 -0.00004 0.00000
Ni24 0.00009 0.00000 -0.00015
In1 0.00004 0.00033 0.00002
In2 -0.00017 -0.00036 0.00005
In3 0.00020 -0.00043 -0.00032
In4 -0.00030 0.00002 -0.00008
In5 0.00543 -0.00023 0.00018
In6 -0.00002 -0.00013 -0.00025
In7 -0.00007 -0.00013 0.00014
In8 -0.00028 -0.00002 0.00045
In9 0.00007 0.00039 -0.00011
In10 -0.00009 -0.00041 -0.00002
In11 0.00015 -0.00013 0.00028
In12 0.00006 0.00015 -0.00027
In13 0.00011 0.00018 0.00005
In14 0.00002 0.00016 -0.00017
In15 -0.00002 0.00060 0.00112
In16 -0.00008 -0.00023 0.00011

Ni8 moved by -0.00002 0.01500 -0.00033; energy -245367.654951
Si1 0.00007 -0.00015 0.00122
Si2 0.00004 -0.00008 -0.00006
Si3 -0.00013 0.00004 0.00005
Si4 0.00021 0.00157 -0.00004
Si5 -0.00006 -0.00023 0.00096
Si6 0.00014 -0.00025 0.00029
Si7 -0.00009 0.00011 -0.00011
Si8 -0.00028 0.00206 -0.00528
Si9 0.00003 0.08459 -0.00251
Si10 -0.00002 -0.00006 -0.00003
Si11 0.00016 0.00006 0.00028
Si12 -0.00066 0.02669 -0.01626
Si13 -0.00002 0.00025 -0.00004
Si14 0.00003 -0.00005 -0.00013
Si15 -0.00024 0.00007 -0.00008
Si16 0.00020 -0.00009 0.00010
Si17 -0.00002 0.00008 0.00014
Si18 -0.00005 -0.00003 -0.00024
Si19 0.00004 -0.00037 -0.00015
Si20 -0.00002 -0.00021 0.00010
Si21 -0.00008 0.00016 0.00011
Si22 0.00004 -0.00026 -0.00014
Si23 0.00004 -0.00024 0.00004
Si24 -0.00003 -0.00002 -0.00002
Ni1 -0.00014 -0.00121 0.00029
Ni2 0.00031 0.00004 0.00016
Ni3 -0.00044 0.00634 -0.01396
Ni4 0.00057 0.00626 0.02517
Ni5 -0.00013 -0.00003 -0.00048
Ni6 0.00002 -0.00004 -0.00094
Ni7 0.00017 0.00003 -0.00019
Ni8 -0.00064 -0.17008 -0.01660
Ni9 0.00004 0.00005 0.00008
Ni10 -0.00043 -0.00014 -0.00004
Ni11 0.00066 0.04330 0.01802
Ni12 0.00015 -0.00002 -0.00010
Ni13 -0.00025 -0.00007 0.00001
Ni14 0.00017 -0.00023 0.00056
Ni15 -0.00009 -0.00004 -0.00004
Ni16 0.00045 0.00001 -0.00012
Ni17 -0.00009 -0.00016 -0.00011
Ni18 0.00019 0.00000 -0.00005
Ni19 -0.00003 0.00047 -0.00020
Ni20 -0.00011 0.00018 0.00032
Ni21 -0.00025 0.00009 0.00009
Ni22 -0.00006 0.00028 -0.00048
Ni23 -0.00011 -0.00005 0.00004
Ni24 0.00006 0.00016 -0.00018
In1 0.00008 0.00056 -0.00018
In2 -0.00016 -0.00056 -0.00003
In3 0.00017 -0.00033 -0.00036
In4 0.00002 0.00028 -0.00040
In5 0.00101 0.00126 0.00879
In6 -0.00001 -0.00012 -0.00021
In7 -0.00006 -0.00012 0.00016
In8 -0.00041 -0.00030 0.00109
In9 0.00008 0.00040 -0.00010
In10 -0.00009 -0.00039 -0.00002
In11 0.00024 -0.00016 0.00108
In12 0.00007 0.00013 -0.00031
In13 0.00011 0.00018 0.00005
In14 -0.00011 -0.00005 -0.00014
In15 -0.00017 0.00068 0.00100
In16 -0.00009 -0.00022 0.00010

Ni8 moved by 0.00002 -0.01500 0.00033; energy -245367.654881
Si1 0.00005 0.00017 -0.00088
Si2 0.00002 -0.00012 0.00023
Si3 -0.00014 0.00002 -0.00004
Si4 0.00023 -0.00137 -0.00011
Si5 -0.00013 0.00044 -0.00173
Si6 0.00013 -0.00016 -0.00042
Si7 -0.00011 0.00008 0.00000
Si8 0.00002 -0.00195 0.00613
Si9 0.00024 -0.08756 0.00147
Si10 -0.00002 -0.00012 -0.00008
Si11 0.00016 0.00002 0.00021
Si12 -0.00023 -0.02603 0.01631
Si13 -0.00003 0.00026 -0.00002
Si14 -0.00005 -0.00022 -0.00005
Si15 -0.00022 0.00009 -0.00004
Si16 0.00020 -0.00005 0.00009
Si17 -0.00003 0.00006 0.00013
Si18 0.00005 -0.00005 -0.00033
Si19 0.00001 -0.00026 -0.00019
Si20 -0.00002 -0.00022 0.00011
Si21 -0.00007 0.00016 0.00010
Si22 0.00022 -0.00022 -0.00018
Si23 0.00001 -0.00023 0.00077
Si24 -0.00006 0.00000 -0.00004
Ni1 -0.00014 0.00134 -0.00013
Ni2 0.00030 -0.00002 -0.00027
Ni3 0.00006 -0.00612 0.01335
Ni4 -0.00035 -0.00620 -0.02632
Ni5 -0.00008 0.00002 0.00057
Ni6 0.00005 0.00020 0.00125
Ni7 0.00017 -0.00002 -0.00029
Ni8 -0.00010 0.17231 0.01580
Ni9 0.00003 0.00007 -0.00022
Ni10 -0.00041 0.00001 -0.00003
Ni11 0.00008 -0.04312 -0.01693
Ni12 0.00014 0.00002 0.00004
Ni13 -0.00024 -0.00007 0.00002
Ni14 0.00018 -0.00025 0.00052
Ni15 -0.00008 -0.00003 -0.00001
Ni16 0.00045 -0.00003 -0.00015
Ni17 -0.00018 -0.00011 -0.00006
Ni18 0.00020 -0.00001 -0.00003
Ni19 -0.00005 0.00044 -0.00045
Ni20 -0.00013 0.00020 0.00037
Ni21 -0.00033 0.00011 -0.00002
Ni22 -0.00004 0.00029 -0.00022
Ni23 -0.00008 -0.00006 -0.00002
Ni24 0.00012 -0.00014 -0.00014
In1 0.00008 0.00009 0.00027
In2 -0.00014 -0.00015 0.00016
In3 0.00018 -0.00049 -0.00020
In4 0.00001 -0.00016 0.00027
In5 0.00061 -0.00165 -0.00821
In6 -0.00002 -0.00014 -0.00030
In7 -0.00006 -0.00014 0.00011
In8 -0.00046 0.00024 -0.00026
In9 0.00003 0.00038 -0.00015
In10 -0.00007 -0.00039 -0.00001
In11 0.00019 -0.00005 -0.00054
In12 0.00008 0.00016 -0.00024
In13 0.00011 0.00018 0.00007
In14 -0.00009 0.00027 -0.00035
In15 -0.00016 0.00051 0.00120
In16 -0.00007 -0.00024 0.00014

Ni8 moved by -0.00049 -0.00091 0.01496; energy -245367.655108
Si1 0.00009 -0.00008 0.00300
Si2 0.00003 -0.00026 -0.00002
Si3 -0.00013 0.00009 0.00027
Si4 0.00014 -0.00030 0.00148
Si5 -0.00007 0.00089 0.00148
Si6 0.00013 0.00032 -0.00018
Si7 -0.00009 0.00015 -0.00007
Si8 -0.00141 0.00102 0.02513
Si9 0.00052 -0.00647 0.00414
Si10 -0.00002 -0.00011 0.00014
Si11 0.00016 0.00011 0.00034
Si12 -0.00385 -0.02414 0.02137
Si13 -0.00002 0.00026 -0.00006
Si14 -0.00013 -0.00024 0.00016
Si15 -0.00008 0.00012 0.00000
Si16 0.00019 -0.00010 0.00009
Si17 -0.00001 0.00012 0.00003
Si18 -0.00003 0.00000 -0.00024
Si19 -0.00008 -0.00032 -0.00051
Si20 -0.00003 -0.00024 0.00007
Si21 -0.00008 0.00015 0.00008
Si22 0.00016 0.00012 -0.00016
Si23 0.00001 -0.00038 0.00016
Si24 -0.00004 0.00000 -0.00011
Ni1 -0.00024 0.00014 -0.00812
Ni2 0.00030 -0.00010 0.00030
Ni3 0.00066 -0.00852 0.02079
Ni4 0.00157 0.02183 0.04478
Ni5 -0.00010 -0.00010 0.00003
Ni6 0.00004 -0.00008 0.00128
Ni7 0.00019 0.00006 -0.00016
Ni8 0.00405 -0.00867 -0.14333
Ni9 0.00002 0.00037 -0.00009
Ni10 -0.00041 -0.00033 0.00004
Ni11 -0.00261 0.01616 -0.00555
Ni12 0.00014 -0.00004 -0.00016
Ni13 -0.00026 -0.00010 0.00000
Ni14 0.00028 -0.00017 0.00044
Ni15 -0.00008 -0.00002 -0.00005
Ni16 0.00043 0.00002 -0.00002
Ni17 -0.00016 -0.00017 -0.00011
Ni18 0.00021 -0.00003 -0.00001
Ni19 0.00002 0.00081 -0.00069
Ni20 -0.00012 0.00021 0.00043
Ni21 -0.00021 0.00011 -0.00003
Ni22 -0.00001 0.00019 -0.00021
Ni23 -0.00009 -0.00002 0.00005
Ni24 -0.00011 -0.00057 0.00008
In1 0.00008 0.00047 -0.00031
In2 -0.00013 -0.00066 0.00076
In3 0.00006 -0.00128 -0.00003
In4 -0.00010 0.00052 -0.00235
In5 0.00161 0.00888 0.03412
In6 0.00000 -0.00005 -0.00021
In7 -0.00006 -0.00014 0.00019
In8 -0.00038 -0.00094 0.00287
In9 0.00004 0.00032 -0.00004
In10 -0.00008 -0.00038 0.00000
In11 0.00010 0.00032 -0.00162
In12 0.00005 0.00003 -0.00035
In13 0.00011 0.00021 0.00007
In14 0.00000 0.00067 -0.00018
In15 -0.00009 0.00059 0.00070
In16 -0.00007 -0.00024 0.00009

Ni8 moved by 0.00049 0.00091 -0.01496; energy -245367.655133
Si1 0.00003 0.00014 -0.00271
Si2 0.00003 0.00007 0.00018
Si3 -0.00013 -0.00004 -0.00027
Si4 0.00029 0.00049 -0.00172
Si5 -0.00012 -0.00071 -0.00223
Si6 0.00014 -0.00073 0.00006
Si7 -0.00011 0.00004 -0.00004
Si8 0.00140 -0.00069 -0.02558
Si9 -0.00023 0.00592 -0.00435
Si10 -0.00001 -0.00007 -0.00026
Si11 0.00017 -0.00003 0.00015
Si12 0.00264 0.02418 -0.02145
Si13 -0.00002 0.00025 -0.00001
Si14 0.00010 -0.00002 -0.00033
Si15 -0.00037 0.00004 -0.00012
Si16 0.00021 -0.00004 0.00010
Si17 -0.00004 0.00002 0.00024
Si18 0.00003 -0.00008 -0.00033
Si19 0.00014 -0.00031 0.00019
Si20 -0.00002 -0.00019 0.00015
Si21 -0.00007 0.00017 0.00012
Si22 0.00009 -0.00061 -0.00017
Si23 0.00004 -0.00008 0.00069
Si24 -0.00005 -0.00002 0.00006
Ni1 -0.00004 -0.00002 0.00849
Ni2 0.00030 0.00012 -0.00043
Ni3 -0.00109 0.00965 -0.02246
Ni4 -0.00143 -0.02331 -0.04801
Ni5 -0.00011 0.00008 0.00008
Ni6 0.00004 0.00017 -0.00094
Ni7 0.00015 -0.00005 -0.00031
Ni8 -0.00453 0.00933 0.14494
Ni9 0.00005 -0.00025 -0.00007
Ni10 -0.00043 0.00021 -0.00009
Ni11 0.00322 -0.01643 0.00537
Ni12 0.00014 0.00004 0.00012
Ni13 -0.00024 -0.00004 0.00004
Ni14 0.00007 -0.00032 0.00063
Ni15 -0.00009 -0.00004 0.00001
Ni16 0.00047 -0.00004 -0.00026
Ni17 -0.00011 -0.00009 -0.00006
Ni18 0.00019 0.00001 -0.00007
Ni19 -0.00010 0.00009 0.00006
Ni20 -0.00012 0.00018 0.00025
Ni21 -0.00038 0.00008 0.00010
Ni22 -0.00008 0.00038 -0.00051
Ni23 -0.00010 -0.00008 -0.00004
Ni24 0.00030 0.00060 -0.00042
In1 0.00008 0.00018 0.00041
In2 -0.00018 -0.00004 -0.00068
In3 0.00029 0.00048 -0.00058
In4 0.00013 -0.00038 0.00219
In5 0.00007 -0.00851 -0.03109
In6 -0.00003 -0.00021 -0.00031
In7 -0.00006 -0.00012 0.00007
In8 -0.00049 0.00075 -0.00196
In9 0.00007 0.00045 -0.00021
In10 -0.00009 -0.00040 -0.00004
In11 0.00033 -0.00050 0.00222
In12 0.00009 0.00027 -0.00019
In13 0.00011 0.00015 0.00006
In14 -0.00021 -0.00048 -0.00034
In15 -0.00026 0.00059 0.00153
In16 -0.00009 -0.00022 0.00015

Ni9 moved by 0.01500 0.00000 -0.00028; energy -245367.655370
Si1 0.00006 0.00000 0.00021
Si2 0.08040 -0.00174 -0.00033
Si3 0.00198 -0.00002 -0.00025
Si4 0.00015 0.00010 -0.00008
Si5 0.00005 0.00010 -0.00040
Si6 -0.00197 -0.00021 0.00003
Si7 0.07707 0.00198 -0.00266
Si8 -0.00009 0.00006 0.00035
Si9 0.00013 -0.00036 -0.00021
Si10 0.00162 -0.00005 0.00009
Si11 -0.00198 0.00002 0.00026
Si12 -0.00047 0.00036 -0.00026
Si13 -0.00002 0.00025 -0.00004
Si14 -0.00001 -0.00013 -0.00008
Si15 -0.00022 0.00007 -0.00007
Si16 0.00019 -0.00008 0.00010
Si17 -0.00002 0.00007 0.00012
Si18 -0.00001 -0.00003 -0.00027
Si19 0.00002 -0.00033 -0.00016
Si20 -0.00003 -0.00022 0.00010
Si21 -0.00006 0.00017 0.00010
Si22 0.00013 -0.00023 -0.00015
Si23 0.00003 -0.00023 0.00041
Si24 -0.00012 -0.00002 -0.00002
Ni1 0.00000 0.00008 0.00008
Ni2 -0.00967 0.00001 -0.00004
Ni3 -0.00032 0.00001 0.00000
Ni4 0.00016 -0.00003 -0.00043
Ni5 0.00222 0.00000 0.00000
Ni6 0.00022 0.00009 0.00017
Ni7 -0.01031 0.00000 0.00009
Ni8 -0.00037 0.00022 -0.00030
Ni9 -0.11036 -0.00002 0.00214
Ni10 -0.03214 -0.00019 0.00055
Ni11 0.00037 -0.00004 0.00002
Ni12 0.00226 0.00000 -0.00008
Ni13 -0.00026 -0.00007 0.00001
Ni14 0.00017 -0.00024 0.00054
Ni15 -0.00007 -0.00003 -0.00002
Ni16 0.00044 -0.00001 -0.00013
Ni17 -0.00013 -0.00014 -0.00009
Ni18 0.00019 0.00000 -0.00003
Ni19 -0.00004 0.00045 -0.00033
Ni20 -0.00012 0.00019 0.00035
Ni21 -0.00029 0.00009 0.00003
Ni22 -0.00006 0.00029 -0.00037
Ni23 -0.00014 -0.00006 0.00001
Ni24 0.00009 0.00001 -0.00016
In1 0.00026 0.00031 0.00004
In2 -0.00010 -0.00035 0.00005
In3 0.00018 -0.00040 -0.00028
In4 0.00002 0.00006 -0.00008
In5 0.00083 -0.00012 0.00033
In6 0.00009 -0.00012 -0.00025
In7 0.00031 -0.00013 0.00013
In8 -0.00043 -0.00006 0.00038
In9 0.00006 0.00038 -0.00012
In10 -0.00009 -0.00039 -0.00003
In11 0.00021 -0.00010 0.00027
In12 0.00027 0.00014 -0.00028
In13 0.00011 0.00019 0.00007
In14 -0.00011 0.00010 -0.00024
In15 -0.00019 0.00059 0.00109
In16 -0.00013 -0.00023 0.00011

Ni9 moved by -0.01500 0.00000 0.00028; energy -245367.655371
Si1 0.00006 -0.00001 0.00021
Si2 -0.08030 -0.00207 0.00276
Si3 -0.00225 -0.00001 -0.00013
Si4 0.00028 0.00011 -0.00009
Si5 -0.00024 0.00010 -0.00038
Si6 0.00224 -0.00019 -0.00008
Si7 -0.07731 0.00171 0.00034
Si8 -0.00017 0.00006 0.00036
Si9 0.00015 -0.00036 -0.00022
Si10 -0.00164 -0.00005 0.00019
Si11 0.00230 0.00003 0.00016
Si12 -0.00043 0.00036 -0.00026
Si13 -0.00003 0.00026 -0.00003
Si14 -0.00001 -0.00014 -0.00010
Si15 -0.00024 0.00008 -0.00006
Si16 0.00021 -0.00007 0.00009
Si17 -0.00003 0.00007 0.00016
Si18 0.00001 -0.00005 -0.00029
Si19 0.00002 -0.00030 -0.00018
Si20 -0.00002 -0.00021 0.00011
Si21 -0.00009 0.00016 0.00010
Si22 0.00013 -0.00026 -0.00018
Si23 0.00002 -0.00023 0.00040
Si24 0.00003 0.00000 -0.00002
Ni1 -0.00028 0.00009 0.00007
Ni2 0.01026 0.00003 -0.00036
Ni3 -0.00005 0.00000 0.00000
Ni4 0.00007 -0.00003 -0.00043
Ni5 -0.00243 0.00001 0.00011
Ni6 -0.00015 0.00008 0.00016
Ni7 0.01065 -0.00001 -0.00027
Ni8 -0.00037 0.00021 -0.00027
Ni9 0.11043 0.00027 -0.00238
Ni10 0.03130 0.00009 -0.00062
Ni11 0.00036 -0.00004 0.00001
Ni12 -0.00198 -0.00002 0.00004
Ni13 -0.00024 -0.00006 0.00002
Ni14 0.00018 -0.00025 0.00054
Ni15 -0.00010 -0.00004 -0.00002
Ni16 0.00046 -0.00001 -0.00015
Ni17 -0.00014 -0.00013 -0.00008
Ni18 0.00020 -0.00001 -0.00005
Ni19 -0.00004 0.00045 -0.00031
Ni20 -0.00013 0.00019 0.00034
Ni21 -0.00029 0.00011 0.00005
Ni22 -0.00005 0.00029 -0.00034
Ni23 -0.00005 -0.00005 0.00001
Ni24 0.00009 0.00002 -0.00015
In1 -0.00010 0.00032 0.00004
In2 -0.00020 -0.00035 0.00008
In3 0.00017 -0.00042 -0.00029
In4 0.00000 0.00005 -0.00007
In5 0.00079 -0.00013 0.00033
In6 -0.00013 -0.00013 -0.00026
In7 -0.00043 -0.00012 0.00015
In8 -0.00044 -0.00005 0.00037
In9 0.00006 0.00039 -0.00013
In10 -0.00008 -0.00040 -0.00001
In11 0.00023 -0.00011 0.00027
In12 -0.00012 0.00015 -0.00028
In13 0.00011 0.00018 0.00006
In14 -0.00009 0.00011 -0.00025
In15 -0.00015 0.00059 0.00110
In16 -0.00004 -0.00023 0.00012

Ni9 moved by -0.00002 0.01500 -0.00033; energy -245367.654077
Si1 0.00006 -0.00003 0.00024
Si2 -0.00016 0.02908 -0.01378
Si3 0.00021 0.01225 0.01931
Si4 0.00022 0.00008 -0.00013
Si5 -0.00011 0.00031 -0.00069
Si6 0.00013 0.00181 -0.00063
Si7 -0.00033 0.02766 -0.01504
Si8 -0.00013 0.00002 0.00030
Si9 0.00014 -0.00039 -0.00030
Si10 0.00033 0.01235 0.01797
Si11 0.00013 0.00155 -0.00083
Si12 -0.00046 0.00036 -0.00030
Si13 -0.00003 0.00021 0.00003
Si14 -0.00001 -0.00014 -0.00008
Si15 -0.00023 0.00009 -0.00007
Si16 0.00020 -0.00010 0.00007
Si17 -0.00004 0.00012 0.00010
Si18 0.00000 -0.00003 -0.00029
Si19 0.00002 -0.00034 -0.00015
Si20 -0.00002 -0.00007 0.00013
Si21 -0.00008 0.00008 0.00002
Si22 0.00012 -0.00022 -0.00014
Si23 0.00004 -0.00026 0.00035
Si24 -0.00004 -0.00027 -0.00006
Ni1 -0.00014 0.00008 0.00023
Ni2 0.00017 0.00513 -0.00688
Ni3 -0.00019 0.00014 -0.00016
Ni4 0.00012 -0.00001 -0.00028
Ni5 -0.00007 -0.00020 0.00191
Ni6 0.00003 -0.00005 0.00044
Ni7 -0.00005 0.00728 -0.01090
Ni8 -0.00036 0.00021 0.00003
Ni9 0.00042 -0.28996 0.01812
Ni10 -0.00077 0.19281 -0.01172
Ni11 0.00037 -0.00006 0.00011
Ni12 0.00019 -0.00027 0.00181
Ni13 -0.00026 -0.00011 -0.00011
Ni14 0.00018 -0.00022 0.00057
Ni15 -0.00008 -0.00002 -0.00017
Ni16 0.00045 0.00002 -0.00002
Ni17 -0.00013 -0.00015 -0.00009
Ni18 0.00020 0.00001 0.00001
Ni19 -0.00003 0.00046 -0.00034
Ni20 -0.00011 0.00026 0.00046
Ni21 -0.00030 0.00011 0.00003
Ni22 -0.00006 0.00028 -0.00036
Ni23 -0.00010 -0.00005 0.00000
Ni24 0.00009 0.00001 -0.00017
In1 0.00008 0.00057 -0.00007
In2 -0.00013 -0.00047 0.00054
In3 0.00017 -0.00041 -0.00024
In4 0.00000 0.00007 -0.00012
In5 0.00082 -0.00014 0.00028
In6 -0.00002 -0.00009 -0.00031
In7 -0.00005 0.00011 0.00017
In8 -0.00044 -0.00002 0.00036
In9 0.00005 0.00037 -0.00012
In10 -0.00007 -0.00038 0.00002
In11 0.00022 -0.00016 0.00023
In12 0.00007 0.00000 -0.00004
In13 0.00010 0.00046 -0.00011
In14 -0.00008 0.00013 -0.00023
In15 -0.00018 0.00059 0.00110
In16 -0.00007 -0.00044 0.00003

Ni9 moved by 0.00002 -0.01500 0.00033; energy -245367.653972
Si1 0.00006 0.00002 0.00016
Si2 0.00024 -0.02956 0.01501
Si3 -0.00046 -0.01216 -0.01830
Si4 0.00021 0.00014 -0.00004
Si5 -0.00007 -0.00012 -0.00009
Si6 0.00014 -0.00225 0.00067
Si7 0.00010 -0.02719 0.01382
Si8 -0.00013 0.00010 0.00042
Si9 0.00014 -0.00034 -0.00012
Si10 -0.00038 -0.01254 -0.01905
Si11 0.00020 -0.00145 0.00120
Si12 -0.00044 0.00037 -0.00022
Si13 -0.00002 0.00030 -0.00009
Si14 0.00000 -0.00013 -0.00010
Si15 -0.00023 0.00006 -0.00006
Si16 0.00020 -0.00005 0.00012
Si17 -0.00001 0.00003 0.00018
Si18 0.00000 -0.00005 -0.00028
Si19 0.00003 -0.00029 -0.00018
Si20 -0.00003 -0.00035 0.00009
Si21 -0.00007 0.00023 0.00018
Si22 0.00013 -0.00026 -0.00019
Si23 0.00001 -0.00020 0.00045
Si24 -0.00006 0.00025 0.00002
Ni1 -0.00014 0.00009 -0.00007
Ni2 0.00045 -0.00540 0.00720
Ni3 -0.00017 -0.00013 0.00016
Ni4 0.00011 -0.00005 -0.00058
Ni5 -0.00014 0.00017 -0.00194
Ni6 0.00004 0.00022 -0.00012
Ni7 0.00038 -0.00700 0.00991
Ni8 -0.00038 0.00022 -0.00060
Ni9 -0.00035 0.29006 -0.01832
Ni10 -0.00007 -0.19291 0.01175
Ni11 0.00036 -0.00003 -0.00007
Ni12 0.00010 0.00029 -0.00174
Ni13 -0.00024 -0.00003 0.00014
Ni14 0.00017 -0.00026 0.00051
Ni15 -0.00008 -0.00004 0.00012
Ni16 0.00045 -0.00004 -0.00025
Ni17 -0.00014 -0.00012 -0.00008
Ni18 0.00019 -0.00003 -0.00008
Ni19 -0.00004 0.00044 -0.00029
Ni20 -0.00013 0.00012 0.00023
Ni21 -0.00028 0.00009 0.00004
Ni22 -0.00005 0.00030 -0.00034
Ni23 -0.00009 -0.00005 0.00002
Ni24 0.00009 0.00001 -0.00014
In1 0.00009 0.00007 0.00015
In2 -0.00017 -0.00024 -0.00043
In3 0.00017 -0.00040 -0.00033
In4 0.00002 0.00005 -0.00004
In5 0.00080 -0.00011 0.00038
In6 -0.00001 -0.00014 -0.00019
In7 -0.00007 -0.00038 0.00011
In8 -0.00043 -0.00009 0.00039
In9 0.00007 0.00040 -0.00012
In10 -0.00009 -0.00040 -0.00005
In11 0.00021 -0.00006 0.00031
In12 0.00008 0.00029 -0.00052
In13 0.00011 -0.00009 0.00024
In14 -0.00012 0.00008 -0.00026
In15 -0.00015 0.00059 0.00110
In16 -0.00009 -0.00003 0.00021

Ni9 moved by -0.00049 -0.00091 0.01496; energy -245367.655142
Si1 0.00005 0.00017 -0.00013
Si2 -0.00403 -0.01830 0.01451
Si3 0.00058 0.02285 0.04530
Si4 0.00023 -0.00004 -0.00009
Si5 -0.00010 0.00033 -0.00041
Si6 0.00020 -0.00267 -0.00222
Si7 -0.00370 -0.01840 0.01494
Si8 -0.00014 0.00002 0.00024
Si9 0.00014 -0.00031 -0.00024
Si10 0.00059 0.02011 0.03856
Si11 0.00024 -0.00189 -0.00153
Si12 -0.00045 0.00032 -0.00032
Si13 -0.00002 0.00024 -0.00009
Si14 0.00002 -0.00013 -0.00014
Si15 -0.00025 0.00008 -0.00011
Si16 0.00019 -0.00012 -0.00011
Si17 -0.00002 -0.00004 0.00020
Si18 0.00000 -0.00010 -0.00031
Si19 0.00002 -0.00031 -0.00014
Si20 -0.00002 -0.00024 0.00005
Si21 -0.00008 0.00015 -0.00003
Si22 0.00012 -0.00024 -0.00016
Si23 0.00000 -0.00021 0.00040
Si24 -0.00004 0.00008 -0.00012
Ni1 -0.00016 0.00023 -0.00011
Ni2 0.00121 -0.01245 0.02041
Ni3 -0.00016 -0.00025 0.00021
Ni4 0.00011 0.00006 -0.00044
Ni5 -0.00009 0.00013 0.00738
Ni6 0.00004 -0.00003 0.00049
Ni7 0.00112 -0.01450 0.02206
Ni8 -0.00036 0.00036 -0.00030
Ni9 0.00334 0.03262 -0.13583
Ni10 0.00066 -0.01017 -0.03032
Ni11 0.00035 -0.00004 -0.00002
Ni12 0.00016 0.00023 0.00760
Ni13 -0.00025 -0.00006 0.00007
Ni14 0.00019 -0.00025 0.00059
Ni15 -0.00009 -0.00012 -0.00004
Ni16 0.00045 0.00012 -0.00004
Ni17 -0.00012 -0.00009 -0.00003
Ni18 0.00021 0.00005 0.00013
Ni19 -0.00003 0.00044 -0.00030
Ni20 -0.00011 0.00014 0.00021
Ni21 -0.00030 0.00010 0.00008
Ni22 -0.00007 0.00028 -0.00031
Ni23 -0.00009 -0.00002 0.00051
Ni24 0.00010 0.00001 -0.00016
In1 0.00008 0.00061 -0.00010
In2 -0.00017 0.00029 0.00023
In3 0.00016 -0.00040 -0.00030
In4 0.00002 0.00000 -0.00004
In5 0.00081 -0.00010 0.00032
In6 -0.00001 0.00086 0.00033
In7 -0.00010 0.00021 -0.00018
In8 -0.00045 -0.00008 0.00043
In9 0.00007 0.00042 -0.00014
In10 -0.00009 -0.00041 -0.00003
In11 0.00022 -0.00012 0.00025
In12 0.00005 -0.00012 -0.00160
In13 0.00011 0.00025 0.00033
In14 -0.00011 0.00012 -0.00026
In15 -0.00016 0.00056 0.00105
In16 -0.00009 -0.00028 -0.00016

Ni9 moved by 0.00049 0.00091 -0.01496; energy -245367.655191
Si1 0.00007 -0.00019 0.00052
Si2 0.00380 0.01768 -0.01443
Si3 -0.00078 -0.02087 -0.04255
Si4 0.00021 0.00027 -0.00007
Si5 -0.00009 -0.00013 -0.00034
Si6 0.00007 0.00225 0.00230
Si7 0.00378 0.01906 -0.01496
Si8 -0.00012 0.00011 0.00047
Si9 0.00014 -0.00042 -0.00018
Si10 -0.00069 -0.02216 -0.04119
Si11 0.00009 0.00198 0.00186
Si12 -0.00045 0.00041 -0.00019
Si13 -0.00003 0.00027 0.00004
Si14 -0.00003 -0.00014 -0.00004
Si15 -0.00021 0.00007 -0.00001
Si16 0.00021 -0.00003 0.00030
Si17 -0.00003 0.00019 0.00007
Si18 0.00000 0.00002 -0.00025
Si19 0.00002 -0.00033 -0.00019
Si20 -0.00002 -0.00019 0.00018
Si21 -0.00007 0.00018 0.00022
Si22 0.00014 -0.00024 -0.00016
Si23 0.00004 -0.00025 0.00040
Si24 -0.00005 -0.00011 0.00007
Ni1 -0.00012 -0.00005 0.00032
Ni2 -0.00055 0.01132 -0.01910
Ni3 -0.00020 0.00026 -0.00018
Ni4 0.00012 -0.00013 -0.00042
Ni5 -0.00013 -0.00019 -0.00738
Ni6 0.00003 0.00018 -0.00022
Ni7 -0.00085 0.01579 -0.02410
Ni8 -0.00038 0.00007 -0.00026
Ni9 -0.00326 -0.03274 0.13566
Ni10 -0.00150 0.01004 0.03019
Ni11 0.00038 -0.00006 0.00005
Ni12 0.00014 -0.00017 -0.00761
Ni13 -0.00025 -0.00009 -0.00005
Ni14 0.00016 -0.00023 0.00050
Ni15 -0.00008 0.00005 -0.00002
Ni16 0.00046 -0.00014 -0.00025
Ni17 -0.00015 -0.00019 -0.00015
Ni18 0.00019 -0.00006 -0.00020
Ni19 -0.00004 0.00047 -0.00034
Ni20 -0.00013 0.00024 0.00047
Ni21 -0.00028 0.00010 -0.00001
Ni22 -0.00003 0.00029 -0.00040
Ni23 -0.00010 -0.00009 -0.00048
Ni24 0.00008 0.00001 -0.00016
In1 0.00008 0.00000 0.00014
In2 -0.00014 -0.00098 -0.00013
In3 0.00018 -0.00042 -0.00028
In4 0.00001 0.00012 -0.00011
In5 0.00080 -0.00015 0.00034
In6 -0.00002 -0.00110 -0.00083
In7 -0.00002 -0.00046 0.00048
In8 -0.00042 -0.00003 0.00033
In9 0.00005 0.00035 -0.00010
In10 -0.00007 -0.00037 0.00000
In11 0.00021 -0.00010 0.00029
In12 0.00010 0.00041 0.00105
In13 0.00011 0.00010 -0.00020
In14 -0.00009 0.00009 -0.00023
In15 -0.00018 0.00063 0.00115
In16 -0.00007 -0.00017 0.00041

Ni10 moved by 0.01500 0.00000 -0.00028; energy -245367.655730
Si1 0.00013 0.00000 0.00020
Si2 0.05399 0.00151 -0.00015
Si3 0.00715 0.00002 -0.00028
Si4 0.00023 0.00010 -0.00009
Si5 0.00013 0.00011 -0.00040
Si6 0.00155 -0.00019 -0.00020
Si7 0.04930 -0.00102 -0.00156
Si8 -0.00010 0.00005 0.00036
Si9 0.00017 -0.00036 -0.00021
Si10 0.00651 -0.00008 -0.00002
Si11 0.00197 0.00003 0.00026
Si12 -0.00045 0.00036 -0.00026
Si13 -0.00003 0.00025 -0.00002
Si14 0.00000 -0.00013 -0.00010
Si15 -0.00024 0.00008 -0.00006
Si16 0.00021 -0.00006 0.00010
Si17 -0.00003 0.00007 0.00014
Si18 0.00000 -0.00005 -0.00029
Si19 0.00002 -0.00032 -0.00016
Si20 -0.00002 -0.00021 0.00010
Si21 -0.00006 0.00015 0.00010
Si22 0.00013 -0.00026 -0.00016
Si23 0.00002 -0.00022 0.00039
Si24 -0.00002 0.00000 -0.00003
Ni1 -0.00003 0.00009 0.00007
Ni2 -0.01345 -0.00003 0.00002
Ni3 -0.00014 0.00000 0.00000
Ni4 0.00017 -0.00003 -0.00043
Ni5 -0.00054 -0.00006 0.00009
Ni6 0.00013 0.00008 0.00018
Ni7 -0.01301 0.00001 0.00014
Ni8 -0.00039 0.00020 -0.00029
Ni9 -0.03169 -0.00005 0.00056
Ni10 -0.06204 -0.00043 0.00096
Ni11 0.00034 -0.00004 0.00002
Ni12 0.00013 0.00006 -0.00006
Ni13 -0.00024 -0.00007 0.00001
Ni14 0.00017 -0.00024 0.00055
Ni15 -0.00010 -0.00004 -0.00002
Ni16 0.00048 0.00000 -0.00014
Ni17 -0.00013 -0.00014 -0.00008
Ni18 0.00018 -0.00001 -0.00004
Ni19 -0.00004 0.00045 -0.00031
Ni20 -0.00012 0.00019 0.00033
Ni21 -0.00029 0.00010 0.00003
Ni22 -0.00005 0.00028 -0.00035
Ni23 -0.00002 -0.00005 0.00001
Ni24 0.00009 0.00002 -0.00016
In1 -0.00072 0.00033 0.00006
In2 0.00048 -0.00036 0.00007
In3 0.00018 -0.00042 -0.00029
In4 0.00001 0.00005 -0.00007
In5 0.00078 -0.00013 0.00033
In6 0.00029 -0.00014 -0.00027
In7 -0.00052 -0.00014 0.00015
In8 -0.00044 -0.00005 0.00038
In9 0.00006 0.00039 -0.00013
In10 -0.00009 -0.00039 -0.00001
In11 0.00023 -0.00011 0.00027
In12 -0.00005 0.00016 -0.00028
In13 0.00011 0.00018 0.00006
In14 -0.00009 0.00011 -0.00025
In15 -0.00016 0.00059 0.00110
In16 -0.00004 -0.00023 0.00013

Ni10 moved by -0.01500 0.00000 0.00028; energy -245367.655744
Si1 -0.00001 -0.00001 0.00020
Si2 -0.05390 0.00116 0.00165
Si3 -0.00742 0.00003 -0.00002
Si4 0.00021 0.00011 -0.00008
Si5 -0.00031 0.00010 -0.00041
Si6 -0.00128 -0.00020 -0.00011
Si7 -0.04953 -0.00139 0.00016
Si8 -0.00016 0.00006 0.00035
Si9 0.00011 -0.00037 -0.00021
Si10 -0.00654 -0.00009 0.00022
Si11 -0.00163 0.00002 0.00036
Si12 -0.00045 0.00036 -0.00026
Si13 -0.00001 0.00026 -0.00004
Si14 -0.00001 -0.00013 -0.00007
Si15 -0.00022 0.00007 -0.00007
Si16 0.00019 -0.00008 0.00009
Si17 -0.00002 0.00007 0.00013
Si18 0.00000 -0.00003 -0.00028
Si19 0.00002 -0.00032 -0.00017
Si20 -0.00003 -0.00022 0.00011
Si21 -0.00009 0.00017 0.00010
Si22 0.00013 -0.00023 -0.00017
Si23 0.00002 -0.00024 0.00042
Si24 -0.00007 -0.00002 -0.00003
Ni1 -0.00025 0.00008 0.00009
Ni2 0.01405 -0.00004 -0.00050
Ni3 -0.00022 0.00000 0.00000
Ni4 0.00006 -0.00003 -0.00043
Ni5 0.00033 -0.00008 0.00011
Ni6 -0.00006 0.00009 0.00019
Ni7 0.01335 0.00006 -0.00027
Ni8 -0.00035 0.00022 -0.00029
Ni9 0.03175 0.00015 -0.00066
Ni10 0.06120 0.00009 -0.00107
Ni11 0.00039 -0.00005 0.00002
Ni12 0.00015 0.00006 -0.00009
Ni13 -0.00026 -0.00007 0.00002
Ni14 0.00018 -0.00024 0.00053
Ni15 -0.00007 -0.00002 -0.00002
Ni16 0.00042 -0.00002 -0.00014
Ni17 -0.00013 -0.00014 -0.00009
Ni18 0.00021 0.00000 -0.00003
Ni19 -0.00003 0.00045 -0.00033
Ni20 -0.00012 0.00019 0.00035
Ni21 -0.00029 0.00010 0.00004
Ni22 -0.00006 0.00029 -0.00036
Ni23 -0.00017 -0.00006 0.00000
Ni24 0.00009 0.00001 -0.00016
In1 0.00088 0.00032 0.00001
In2 -0.00079 -0.00035 0.00006
In3 0.00017 -0.00040 -0.00028
In4 0.00002 0.00007 -0.00008
In5 0.00083 -0.00013 0.00033
In6 -0.00032 -0.00012 -0.00025
In7 0.00040 -0.00014 0.00011
In8 -0.00042 -0.00006 0.00037
In9 0.00005 0.00038 -0.00011
In10 -0.00008 -0.00039 -0.00002
In11 0.00021 -0.00011 0.00027
In12 0.00020 0.00014 -0.00026
In13 0.00010 0.00018 0.00007
In14 -0.00011 0.00009 -0.00024
In15 -0.00017 0.00059 0.00110
In16 -0.00012 -0.00023 0.00012

Ni10 moved by -0.00002 0.01500 -0.00033; energy -245367.654033
Si1 0.00006 -0.00012 0.00034
Si2 0.00035 0.02644 0.00841
Si3 -0.00034 0.01203 -0.01122
Si4 0.00021 0.00024 -0.00025
Si5 -0.00008 -0.00011 -0.00039
Si6 0.00010 0.00130 -0.00125
Si7 0.00021 0.02326 0.00780
Si8 -0.00013 0.00021 0.00046
Si9 0.00014 -0.00038 -0.00021
Si10 -0.00020 0.00985 -0.00872
Si11 0.00016 0.00175 -0.00090
Si12 -0.00044 0.00039 -0.00018
Si13 -0.00002 0.00028 -0.00012
Si14 -0.00003 -0.00011 -0.00007
Si15 -0.00022 0.00005 -0.00004
Si16 0.00020 -0.00001 0.00018
Si17 -0.00001 0.00011 0.00014
Si18 0.00001 -0.00001 -0.00029
Si19 0.00003 -0.00032 -0.00020
Si20 -0.00003 -0.00033 0.00008
Si21 -0.00006 0.00025 0.00020
Si22 0.00013 -0.00026 -0.00020
Si23 0.00001 -0.00019 0.00047
Si24 -0.00005 0.00015 0.00012
Ni1 -0.00013 0.00011 0.00018
Ni2 0.00071 0.00616 0.02229
Ni3 -0.00018 0.00006 0.00001
Ni4 0.00011 -0.00014 -0.00062
Ni5 -0.00012 0.00227 -0.00067
Ni6 0.00004 0.00030 0.00032
Ni7 0.00056 0.00666 0.02119
Ni8 -0.00039 0.00013 -0.00057
Ni9 -0.00010 0.19322 0.00211
Ni10 -0.00125 -0.28539 -0.03845
Ni11 0.00036 -0.00004 0.00004
Ni12 0.00012 0.00229 -0.00108
Ni13 -0.00024 -0.00003 0.00018
Ni14 0.00017 -0.00026 0.00049
Ni15 -0.00008 0.00000 0.00020
Ni16 0.00045 -0.00015 -0.00026
Ni17 -0.00015 -0.00014 -0.00008
Ni18 0.00019 -0.00006 -0.00019
Ni19 -0.00004 0.00044 -0.00030
Ni20 -0.00014 0.00016 0.00031
Ni21 -0.00027 0.00009 0.00001
Ni22 -0.00005 0.00029 -0.00036
Ni23 -0.00009 -0.00002 -0.00003
Ni24 0.00008 0.00002 -0.00014
In1 0.00007 0.00023 -0.00045
In2 -0.00016 -0.00034 0.00008
In3 0.00017 -0.00040 -0.00030
In4 0.00002 0.00007 -0.00010
In5 0.00080 -0.00013 0.00039
In6 0.00000 -0.00030 0.00004
In7 -0.00007 -0.00013 -0.00027
In8 -0.00043 -0.00006 0.00040
In9 0.00006 0.00040 -0.00008
In10 -0.00009 -0.00043 -0.00006
In11 0.00021 -0.00007 0.00028
In12 0.00009 0.00003 0.00000
In13 0.00010 0.00013 0.00001
In14 -0.00011 0.00008 -0.00023
In15 -0.00015 0.00058 0.00110
In16 -0.00008 -0.00009 0.00045

Ni10 moved by 0.00002 -0.01500 0.00033; energy -245367.654100
Si1 0.00006 0.00012 0.00006
Si2 -0.00027 -0.02574 -0.00735
Si3 0.00009 -0.01222 0.01216
Si4 0.00023 -0.00003 0.00007
Si5 -0.00011 0.00032 -0.00042
Si6 0.00017 -0.00174 0.00103
Si7 -0.00043 -0.02391 -0.00882
Si8 -0.00013 -0.00010 0.00025
Si9 0.00014 -0.00035 -0.00021
Si10 0.00016 -0.00982 0.00785
Si11 0.00017 -0.00165 0.00148
Si12 -0.00046 0.00034 -0.00034
Si13 -0.00002 0.00023 0.00005
Si14 0.00001 -0.00016 -0.00011
Si15 -0.00024 0.00011 -0.00009
Si16 0.00020 -0.00013 0.00001
Si17 -0.00004 0.00003 0.00013
Si18 -0.00001 -0.00006 -0.00028
Si19 0.00002 -0.00032 -0.00013
Si20 -0.00002 -0.00009 0.00014
Si21 -0.00009 0.00007 0.00001
Si22 0.00012 -0.00023 -0.00013
Si23 0.00003 -0.00027 0.00033
Si24 -0.00004 -0.00017 -0.00017
Ni1 -0.00015 0.00006 -0.00001
Ni2 -0.00010 -0.00617 -0.02181
Ni3 -0.00019 -0.00005 -0.00001
Ni4 0.00012 0.00009 -0.00023
Ni5 -0.00009 -0.00230 0.00083
Ni6 0.00003 -0.00013 0.00003
Ni7 -0.00023 -0.00663 -0.02219
Ni8 -0.00035 0.00030 -0.00001
Ni9 0.00016 -0.19311 -0.00238
Ni10 0.00041 0.28527 0.03827
Ni11 0.00037 -0.00004 0.00000
Ni12 0.00017 -0.00227 0.00097
Ni13 -0.00026 -0.00011 -0.00014
Ni14 0.00018 -0.00022 0.00060
Ni15 -0.00009 -0.00007 -0.00025
Ni16 0.00045 0.00013 -0.00001
Ni17 -0.00011 -0.00013 -0.00009
Ni18 0.00021 0.00005 0.00012
Ni19 -0.00004 0.00046 -0.00034
Ni20 -0.00011 0.00022 0.00036
Ni21 -0.00030 0.00011 0.00006
Ni22 -0.00006 0.00028 -0.00035
Ni23 -0.00011 -0.00009 0.00005
Ni24 0.00010 0.00001 -0.00018
In1 0.00009 0.00043 0.00052
In2 -0.00015 -0.00039 0.00006
In3 0.00017 -0.00042 -0.00027
In4 0.00001 0.00004 -0.00006
In5 0.00081 -0.00013 0.00027
In6 -0.00003 0.00006 -0.00057
In7 -0.00005 -0.00014 0.00054
In8 -0.00044 -0.00005 0.00035
In9 0.00006 0.00038 -0.00016
In10 -0.00007 -0.00036 0.00002
In11 0.00023 -0.00015 0.00026
In12 0.00006 0.00025 -0.00053
In13 0.00011 0.00023 0.00012
In14 -0.00008 0.00013 -0.00026
In15 -0.00018 0.00060 0.00110
In16 -0.00008 -0.00037 -0.00020

Ni10 moved by -0.00049 -0.00091 0.01496; energy -245367.655061
Si1 0.00004 -0.00016 0.00005
Si2 -0.00246 0.00729 0.01351
Si3 -0.00003 -0.01341 0.02595
Si4 0.00021 0.00034 -0.00070
Si5 -0.00010 -0.00007 0.00012
Si6 0.00019 -0.00002 0.00661
Si7 -0.00222 0.00763 0.01318
Si8 -0.00013 0.00019 0.00037
Si9 0.00014 -0.00044 -0.00039
Si10 -0.00002 -0.00796 0.01807
Si11 0.00020 0.00001 0.00698
Si12 -0.00045 0.00052 -0.00023
Si13 -0.00003 0.00026 -0.00011
Si14 -0.00002 -0.00014 -0.00006
Si15 -0.00023 0.00006 -0.00001
Si16 0.00020 -0.00004 0.00015
Si17 -0.00002 0.00013 0.00014
Si18 0.00001 0.00005 -0.00027
Si19 0.00002 -0.00032 -0.00023
Si20 -0.00003 -0.00032 -0.00014
Si21 -0.00006 0.00018 0.00036
Si22 0.00015 -0.00020 -0.00019
Si23 0.00003 -0.00025 0.00042
Si24 -0.00005 0.00011 -0.00014
Ni1 -0.00012 -0.00024 0.00094
Ni2 0.00189 0.02891 0.04759
Ni3 -0.00018 0.00019 0.00006
Ni4 0.00012 -0.00031 -0.00046
Ni5 -0.00004 0.00105 0.00296
Ni6 0.00005 -0.00006 0.00118
Ni7 0.00162 0.02622 0.04525
Ni8 -0.00037 0.00022 -0.00021
Ni9 0.00108 -0.02394 -0.03111
Ni10 -0.00028 -0.02436 -0.15471
Ni11 0.00036 -0.00008 0.00010
Ni12 0.00023 0.00100 0.00396
Ni13 -0.00024 -0.00006 0.00012
Ni14 0.00017 -0.00023 0.00052
Ni15 -0.00007 0.00006 0.00016
Ni16 0.00046 -0.00010 0.00009
Ni17 -0.00014 -0.00015 -0.00008
Ni18 0.00018 -0.00009 -0.00016
Ni19 -0.00002 0.00046 -0.00033
Ni20 -0.00013 0.00017 0.00081
Ni21 -0.00030 0.00008 0.00005
Ni22 -0.00004 0.00026 -0.00038
Ni23 -0.00010 0.00006 -0.00029
Ni24 0.00010 0.00001 -0.00015
In1 0.00011 -0.00132 -0.00062
In2 -0.00019 0.00044 0.00031
In3 0.00017 -0.00042 -0.00022
In4 0.00001 0.00007 -0.00006
In5 0.00082 -0.00012 0.00029
In6 -0.00003 -0.00039 -0.00029
In7 -0.00004 -0.00114 -0.00045
In8 -0.00044 -0.00012 0.00041
In9 0.00007 0.00042 -0.00009
In10 -0.00010 -0.00043 -0.00003
In11 0.00022 -0.00007 0.00019
In12 0.00009 -0.00008 -0.00013
In13 0.00010 0.00044 -0.00013
In14 -0.00012 0.00009 -0.00022
In15 -0.00017 0.00058 0.00111
In16 -0.00007 -0.00045 0.00060

Ni10 moved by 0.00049 0.00091 -0.01496; energy -245367.655042
Si1 0.00007 0.00015 0.00036
Si2 0.00237 -0.00716 -0.01336
Si3 -0.00020 0.01186 -0.02370
Si4 0.00022 -0.00014 0.00051
Si5 -0.00009 0.00028 -0.00094
Si6 0.00007 -0.00037 -0.00695
Si7 0.00217 -0.00779 -0.01324
Si8 -0.00013 -0.00008 0.00036
Si9 0.00014 -0.00029 -0.00003
Si10 -0.00004 0.00914 -0.02009
Si11 0.00013 0.00003 -0.00633
Si12 -0.00045 0.00021 -0.00029
Si13 -0.00002 0.00025 0.00005
Si14 0.00001 -0.00013 -0.00012
Si15 -0.00023 0.00009 -0.00011
Si16 0.00020 -0.00010 0.00004
Si17 -0.00003 0.00001 0.00013
Si18 -0.00001 -0.00013 -0.00029
Si19 0.00003 -0.00031 -0.00010
Si20 -0.00002 -0.00011 0.00035
Si21 -0.00009 0.00014 -0.00014
Si22 0.00011 -0.00028 -0.00014
Si23 0.00002 -0.00022 0.00038
Si24 -0.00004 -0.00012 0.00007
Ni1 -0.00016 0.00041 -0.00075
Ni2 -0.00120 -0.02714 -0.04535
Ni3 -0.00018 -0.00018 -0.00007
Ni4 0.00011 0.00026 -0.00039
Ni5 -0.00018 -0.00107 -0.00268
Ni6 0.00002 0.00023 -0.00080
Ni7 -0.00137 -0.02797 -0.04810
Ni8 -0.00037 0.00021 -0.00038
Ni9 -0.00102 0.02412 0.03109
Ni10 -0.00057 0.02449 0.15422
Ni11 0.00037 -0.00001 -0.00006
Ni12 0.00006 -0.00100 -0.00420
Ni13 -0.00026 -0.00008 -0.00008
Ni14 0.00019 -0.00025 0.00057
Ni15 -0.00009 -0.00013 -0.00021
Ni16 0.00045 0.00009 -0.00037
Ni17 -0.00012 -0.00012 -0.00009
Ni18 0.00021 0.00008 0.00009
Ni19 -0.00005 0.00044 -0.00031
Ni20 -0.00011 0.00021 -0.00013
Ni21 -0.00028 0.00012 0.00002
Ni22 -0.00006 0.00032 -0.00033
Ni23 -0.00010 -0.00018 0.00030
Ni24 0.00008 0.00002 -0.00017
In1 0.00005 0.00200 0.00072
In2 -0.00012 -0.00118 -0.00013
In3 0.00017 -0.00039 -0.00036
In4 0.00002 0.00005 -0.00009
In5 0.00079 -0.00014 0.00037
In6 0.00000 0.00018 -0.00025
In7 -0.00008 0.00084 0.00070
In8 -0.00043 0.00002 0.00034
In9 0.00005 0.00036 -0.00016
In10 -0.00007 -0.00035 -0.00001
In11 0.00021 -0.00015 0.00035
In12 0.00006 0.00039 -0.00044
In13 0.00011 -0.00008 0.00028
In14 -0.00008 0.00011 -0.00027
In15 -0.00017 0.00061 0.00109
In16 -0.00009 -0.00003 -0.00035

Ni11 moved by 0.01500 0.00000 -0.00028; energy -245367.655078
Si1 0.00067 -0.00004 0.00020
Si2 0.00006 -0.00009 0.00009
Si3 -0.00014 0.00004 0.00001
Si4 0.00007 0.00010 -0.00011
Si5 0.00031 0.00012 -0.00040
Si6 0.00020 -0.00022 -0.00007
Si7 -0.00010 0.00009 -0.00006
Si8 0.00153 0.00007 0.00035
Si9 0.07698 0.00125 -0.00319
Si10 -0.00004 -0.00009 -0.00004
Si11 0.00017 0.00004 0.00024
Si12 -0.00216 0.00022 -0.00021
Si13 -0.00001 0.00026 -0.00002
Si14 0.00001 -0.00007 -0.00005
Si15 -0.00025 0.00007 0.00000
Si16 0.00020 -0.00008 0.00009
Si17 -0.00003 0.00007 0.00014
Si18 0.00002 -0.00005 -0.00029
Si19 0.00005 -0.00042 -0.00012
Si20 -0.00002 -0.00023 0.00011
Si21 -0.00008 0.00017 0.00010
Si22 0.00005 -0.00019 -0.00020
Si23 -0.00008 -0.00019 0.00037
Si24 -0.00004 -0.00002 -0.00002
Ni1 0.00044 0.00009 0.00005
Ni2 0.00031 0.00000 -0.00006
Ni3 0.00199 -0.00003 -0.00001
Ni4 0.00002 -0.00002 -0.00039
Ni5 -0.00016 0.00000 0.00005
Ni6 -0.00056 0.00009 0.00018
Ni7 0.00020 0.00001 -0.00025
Ni8 0.05541 -0.00112 -0.00196
Ni9 0.00004 0.00006 -0.00008
Ni10 -0.00044 -0.00007 -0.00004
Ni11 -0.15126 0.00000 0.00476
Ni12 0.00015 -0.00001 -0.00003
Ni13 -0.00026 -0.00007 0.00001
Ni14 0.00018 -0.00024 0.00047
Ni15 -0.00008 -0.00003 -0.00002
Ni16 0.00044 -0.00001 -0.00015
Ni17 -0.00014 -0.00014 -0.00006
Ni18 0.00020 -0.00001 -0.00003
Ni19 -0.00001 0.00039 -0.00016
Ni20 -0.00011 0.00019 0.00034
Ni21 -0.00030 0.00017 0.00002
Ni22 -0.00002 0.00028 -0.00049
Ni23 -0.00010 -0.00006 0.00001
Ni24 0.00006 0.00001 -0.00014
In1 0.00015 0.00034 0.00006
In2 -0.00033 -0.00037 0.00009
In3 0.00012 -0.00045 -0.00025
In4 -0.00066 0.00007 -0.00009
In5 0.01846 -0.00035 0.00018
In6 -0.00002 -0.00013 -0.00025
In7 -0.00007 -0.00013 0.00013
In8 -0.00130 0.00000 0.00036
In9 0.00006 0.00040 -0.00014
In10 -0.00008 -0.00040 -0.00003
In11 0.00065 -0.00011 0.00026
In12 0.00007 0.00014 -0.00026
In13 0.00011 0.00017 0.00005
In14 -0.00036 0.00014 -0.00026
In15 -0.00009 0.00057 0.00112
In16 -0.00008 -0.00022 0.00011

Ni11 moved by -0.01500 0.00000 0.00028; energy -245367.655043
Si1 -0.00055 0.00005 0.00023
Si2 0.00000 -0.00011 0.00006
Si3 -0.00013 0.00003 -0.00001
Si4 0.00037 0.00011 -0.00006
Si5 -0.00050 0.00010 -0.00037
Si6 0.00007 -0.00020 -0.00005
Si7 -0.00011 0.00010 -0.00005
Si8 -0.00178 -0.00011 0.00034
Si9 -0.07676 0.00107 -0.00019
Si10 0.00001 -0.00009 -0.00007
Si11 0.00016 0.00004 0.00025
Si12 0.00126 0.00013 -0.00048
Si13 -0.00003 0.00025 -0.00004
Si14 -0.00002 -0.00019 -0.00012
Si15 -0.00021 0.00009 -0.00012
Si16 0.00020 -0.00007 0.00009
Si17 -0.00002 0.00007 0.00013
Si18 -0.00003 -0.00003 -0.00027
Si19 0.00000 -0.00022 -0.00021
Si20 -0.00003 -0.00020 0.00011
Si21 -0.00007 0.00015 0.00010
Si22 0.00020 -0.00029 -0.00012
Si23 0.00012 -0.00027 0.00043
Si24 -0.00005 0.00000 -0.00004
Ni1 -0.00072 0.00004 0.00008
Ni2 0.00029 0.00002 -0.00003
Ni3 -0.00235 0.00001 0.00007
Ni4 0.00021 -0.00006 -0.00049
Ni5 -0.00005 -0.00001 0.00004
Ni6 0.00063 0.00009 0.00014
Ni7 0.00013 0.00000 -0.00023
Ni8 -0.05617 -0.00119 0.00004
Ni9 0.00003 0.00005 -0.00006
Ni10 -0.00040 -0.00006 -0.00003
Ni11 0.15206 0.00058 -0.00135
Ni12 0.00013 0.00000 -0.00003
Ni13 -0.00024 -0.00007 0.00002
Ni14 0.00017 -0.00024 0.00061
Ni15 -0.00008 -0.00004 -0.00002
Ni16 0.00047 0.00000 -0.00012
Ni17 -0.00013 -0.00013 -0.00011
Ni18 0.00019 0.00000 -0.00005
Ni19 -0.00006 0.00052 -0.00048
Ni20 -0.00013 0.00019 0.00034
Ni21 -0.00028 0.00003 0.00006
Ni22 -0.00009 0.00029 -0.00022
Ni23 -0.00009 -0.00005 0.00001
Ni24 0.00012 0.00002 -0.00018
In1 0.00001 0.00031 0.00004
In2 0.00003 -0.00035 0.00005
In3 0.00023 -0.00037 -0.00032
In4 0.00069 0.00004 -0.00004
In5 -0.01683 -0.00035 0.00150
In6 -0.00001 -0.00013 -0.00026
In7 -0.00006 -0.00013 0.00013
In8 0.00043 -0.00008 0.00044
In9 0.00006 0.00037 -0.00010
In10 -0.00008 -0.00038 -0.00001
In11 -0.00021 -0.00011 0.00028
In12 0.00008 0.00016 -0.00028
In13 0.00011 0.00020 0.00008
In14 0.00016 0.00008 -0.00023
In15 -0.00024 0.00061 0.00107
In16 -0.00008 -0.00025 0.00012

Ni11 moved by -0.00002 0.01500 -0.00033; energy -245367.654961
Si1 0.00006 0.00050 0.00049
Si2 0.00003 -0.00019 0.00018
Si3 -0.00013 0.00012 0.00011
Si4 0.00021 -0.00002 -0.00043
Si5 -0.00011 0.00022 -0.00050
Si6 0.00013 -0.00023 -0.00009
Si7 -0.00010 0.00016 -0.00012
Si8 -0.00007 -0.00111 0.00353
Si9 -0.00023 0.02712 -0.02318
Si10 -0.00001 -0.00012 -0.00007
Si11 0.00016 0.00005 0.00026
Si12 -0.00063 0.09237 -0.00640
Si13 -0.00002 0.00027 -0.00004
Si14 0.00009 -0.00015 -0.00007
Si15 -0.00027 0.00010 -0.00012
Si16 0.00020 -0.00008 0.00011
Si17 -0.00003 0.00009 0.00013
Si18 0.00002 -0.00003 -0.00034
Si19 0.00002 -0.00030 -0.00016
Si20 -0.00002 -0.00024 0.00009
Si21 -0.00008 0.00017 0.00007
Si22 0.00014 -0.00025 0.00005
Si23 0.00003 -0.00023 0.00062
Si24 -0.00006 0.00000 0.00000
Ni1 -0.00014 0.00007 -0.00007
Ni2 0.00030 0.00003 -0.00018
Ni3 -0.00016 -0.00037 -0.00004
Ni4 0.00014 0.00256 0.00064
Ni5 -0.00010 0.00005 0.00002
Ni6 0.00004 0.00024 0.00011
Ni7 0.00016 -0.00005 -0.00026
Ni8 -0.00008 0.04339 0.01830
Ni9 0.00003 0.00004 -0.00006
Ni10 -0.00042 -0.00006 -0.00007
Ni11 0.00053 -0.16204 0.01435
Ni12 0.00014 0.00002 -0.00002
Ni13 -0.00024 -0.00006 0.00001
Ni14 0.00016 -0.00022 0.00067
Ni15 -0.00008 -0.00006 0.00001
Ni16 0.00044 0.00000 -0.00015
Ni17 -0.00012 -0.00016 -0.00007
Ni18 0.00019 -0.00001 -0.00004
Ni19 -0.00005 0.00043 -0.00038
Ni20 -0.00012 0.00020 0.00038
Ni21 -0.00030 0.00014 -0.00005
Ni22 -0.00004 0.00024 -0.00045
Ni23 -0.00010 -0.00007 -0.00002
Ni24 0.00006 0.00014 -0.00013
In1 0.00007 0.00031 -0.00023
In2 -0.00014 -0.00042 -0.00015
In3 0.00020 -0.00043 -0.00038
In4 0.00011 -0.00097 0.00032
In5 0.00072 -0.00174 -0.00958
In6 -0.00002 -0.00016 -0.00025
In7 -0.00005 -0.00009 0.00014
In8 -0.00042 0.00015 0.00265
In9 0.00009 0.00039 -0.00013
In10 -0.00008 -0.00040 0.00001
In11 0.00021 -0.00029 0.00039
In12 0.00008 0.00015 -0.00026
In13 0.00011 0.00018 0.00008
In14 -0.00013 0.00025 -0.00031
In15 -0.00025 0.00061 0.00097
In16 -0.00008 -0.00023 0.00011

Ni11 moved by 0.00002 -0.01500 0.00033; energy -245367.655020
Si1 0.00006 -0.00049 -0.00004
Si2 0.00003 -0.00001 -0.00002
Si3 -0.00013 -0.00005 -0.00010
Si4 0.00022 0.00024 0.00027
Si5 -0.00008 -0.00003 -0.00028
Si6 0.00014 -0.00019 -0.00003
Si7 -0.00010 0.00002 0.00002
Si8 -0.00020 0.00097 -0.00328
Si9 0.00050 -0.02752 0.02183
Si10 -0.00002 -0.00006 -0.00004
Si11 0.00017 0.00003 0.00023
Si12 -0.00026 -0.08895 0.00655
Si13 -0.00002 0.00024 -0.00002
Si14 -0.00010 -0.00012 -0.00010
Si15 -0.00019 0.00006 -0.00001
Si16 0.00019 -0.00007 0.00008
Si17 -0.00002 0.00005 0.00014
Si18 -0.00002 -0.00005 -0.00022
Si19 0.00003 -0.00034 -0.00017
Si20 -0.00003 -0.00019 0.00013
Si21 -0.00007 0.00015 0.00013
Si22 0.00011 -0.00023 -0.00037
Si23 0.00001 -0.00024 0.00018
Si24 -0.00004 -0.00002 -0.00005
Ni1 -0.00014 0.00010 0.00021
Ni2 0.00030 -0.00001 0.00008
Ni3 -0.00020 0.00038 0.00007
Ni4 0.00009 -0.00263 -0.00155
Ni5 -0.00011 -0.00006 0.00007
Ni6 0.00002 -0.00006 0.00021
Ni7 0.00017 0.00006 -0.00022
Ni8 -0.00068 -0.04310 -0.01989
Ni9 0.00003 0.00008 -0.00008
Ni10 -0.00043 -0.00006 0.00000
Ni11 0.00023 0.15930 -0.01278
Ni12 0.00014 -0.00002 -0.00004
Ni13 -0.00026 -0.00008 0.00003
Ni14 0.00020 -0.00026 0.00041
Ni15 -0.00009 -0.00001 -0.00005
Ni16 0.00046 -0.00002 -0.00012
Ni17 -0.00014 -0.00011 -0.00010
Ni18 0.00020 0.00000 -0.00003
Ni19 -0.00003 0.00048 -0.00026
Ni20 -0.00012 0.00018 0.00030
Ni21 -0.00028 0.00006 0.00012
Ni22 -0.00006 0.00034 -0.00026
Ni23 -0.00009 -0.00003 0.00004
Ni24 0.00012 -0.00012 -0.00018
In1 0.00009 0.00035 0.00031
In2 -0.00016 -0.00030 0.00027
In3 0.00014 -0.00039 -0.00020
In4 -0.00008 0.00107 -0.00045
In5 0.00090 0.00151 0.01032
In6 -0.00001 -0.00010 -0.00026
In7 -0.00007 -0.00017 0.00013
In8 -0.00045 -0.00025 -0.00180
In9 0.00003 0.00039 -0.00011
In10 -0.00009 -0.00038 -0.00004
In11 0.00023 0.00006 0.00014
In12 0.00007 0.00014 -0.00029
In13 0.00010 0.00018 0.00004
In14 -0.00006 -0.00003 -0.00017
In15 -0.00009 0.00058 0.00122
In16 -0.00008 -0.00023 0.00013

Ni11 moved by -0.00049 -0.00091 0.01496; energy -245367.655683
Si1 0.00002 -0.00030 0.00082
Si2 0.00002 -0.00017 -0.00002
Si3 -0.00014 0.00009 -0.00020
Si4 0.00021 -0.00014 -0.00097
Si5 -0.00012 0.00021 -0.00136
Si6 0.00012 -0.00051 -0.00023
Si7 -0.00011 0.00022 0.00004
Si8 -0.00009 -0.00110 0.00644
Si9 -0.00307 -0.02755 0.02768
Si10 -0.00001 -0.00014 -0.00006
Si11 0.00017 0.00004 0.00025
Si12 -0.00040 -0.00026 -0.00010
Si13 -0.00004 0.00033 -0.00001
Si14 -0.00011 -0.00046 -0.00030
Si15 -0.00028 0.00016 -0.00020
Si16 0.00021 -0.00012 0.00002
Si17 -0.00004 0.00000 0.00008
Si18 0.00002 -0.00009 -0.00045
Si19 0.00003 0.00004 -0.00008
Si20 -0.00004 -0.00026 0.00015
Si21 -0.00007 0.00017 0.00012
Si22 0.00030 0.00001 -0.00025
Si23 0.00001 -0.00030 0.00116
Si24 -0.00005 -0.00003 -0.00002
Ni1 -0.00016 -0.00088 0.00141
Ni2 0.00032 0.00000 0.00038
Ni3 -0.00015 0.00226 0.00825
Ni4 0.00019 -0.00133 0.00336
Ni5 -0.00009 -0.00005 0.00043
Ni6 0.00010 0.00026 0.00186
Ni7 0.00015 -0.00008 -0.00036
Ni8 -0.00323 0.01498 -0.00575
Ni9 0.00004 0.00015 -0.00009
Ni10 -0.00042 -0.00004 0.00004
Ni11 0.00705 0.02195 -0.06065
Ni12 0.00014 -0.00001 0.00005
Ni13 -0.00024 -0.00010 0.00009
Ni14 0.00015 0.00002 0.00071
Ni15 -0.00009 -0.00003 -0.00008
Ni16 0.00046 0.00003 -0.00012
Ni17 -0.00022 -0.00007 -0.00001
Ni18 0.00019 -0.00003 0.00000
Ni19 0.00037 0.00004 -0.00125
Ni20 -0.00012 0.00019 0.00027
Ni21 -0.00032 -0.00010 0.00030
Ni22 -0.00046 0.00021 0.00020
Ni23 -0.00009 -0.00006 0.00000
Ni24 0.00012 0.00004 0.00020
In1 0.00009 0.00015 0.00012
In2 -0.00017 -0.00044 0.00003
In3 0.00030 0.00001 -0.00045
In4 -0.00021 0.00186 -0.00513
In5 0.00007 -0.00627 0.02136
In6 0.00000 -0.00015 -0.00025
In7 -0.00008 -0.00010 0.00009
In8 -0.00038 -0.00154 0.00275
In9 0.00005 0.00033 -0.00015
In10 -0.00010 -0.00037 0.00005
In11 0.00022 -0.00033 -0.00048
In12 0.00007 0.00014 -0.00025
In13 0.00011 0.00020 0.00007
In14 -0.00010 -0.00037 -0.00147
In15 -0.00007 -0.00006 0.00184
In16 -0.00007 -0.00024 0.00012

Ni11 moved by 0.00049 0.00091 -0.01496; energy -245367.655774
Si1 0.00009 0.00038 -0.00046
Si2 0.00004 -0.00003 0.00017
Si3 -0.00013 -0.00001 0.00021
Si4 0.00022 0.00036 0.00082
Si5 -0.00007 -0.00001 0.00061
Si6 0.00015 0.00009 0.00013
Si7 -0.00009 -0.00002 -0.00014
Si8 -0.00020 0.00029 -0.00699
Si9 0.00371 0.02782 -0.02830
Si10 -0.00002 -0.00003 -0.00004
Si11 0.00016 0.00004 0.00024
Si12 -0.00051 0.00076 -0.00086
Si13 -0.00001 0.00018 -0.00005
Si14 0.00009 0.00019 0.00011
Si15 -0.00018 0.00000 0.00008
Si16 0.00019 -0.00003 0.00016
Si17 -0.00001 0.00014 0.00019
Si18 -0.00003 0.00001 -0.00010
Si19 0.00002 -0.00066 -0.00025
Si20 -0.00001 -0.00018 0.00007
Si21 -0.00008 0.00015 0.00009
Si22 -0.00005 -0.00049 -0.00006
Si23 0.00003 -0.00018 -0.00033
Si24 -0.00005 0.00001 -0.00003
Ni1 -0.00012 0.00101 -0.00130
Ni2 0.00028 0.00003 -0.00049
Ni3 -0.00021 -0.00227 -0.00824
Ni4 0.00005 0.00143 -0.00429
Ni5 -0.00012 0.00004 -0.00035
Ni6 -0.00003 -0.00008 -0.00158
Ni7 0.00018 0.00009 -0.00012
Ni8 0.00260 -0.01440 0.00536
Ni9 0.00003 -0.00003 -0.00004
Ni10 -0.00042 -0.00009 -0.00012
Ni11 -0.00663 -0.02186 0.06165
Ni12 0.00015 0.00001 -0.00011
Ni13 -0.00026 -0.00004 -0.00006
Ni14 0.00020 -0.00049 0.00038
Ni15 -0.00008 -0.00004 0.00003
Ni16 0.00044 -0.00004 -0.00015
Ni17 -0.00004 -0.00020 -0.00017
Ni18 0.00020 0.00002 -0.00008
Ni19 -0.00043 0.00086 0.00058
Ni20 -0.00012 0.00019 0.00041
Ni21 -0.00026 0.00029 -0.00021
Ni22 0.00034 0.00036 -0.00091
Ni23 -0.00010 -0.00005 0.00002
Ni24 0.00006 -0.00001 -0.00051
In1 0.00007 0.00050 -0.00004
In2 -0.00013 -0.00027 0.00011
In3 0.00004 -0.00084 -0.00014
In4 0.00024 -0.00179 0.00499
In5 0.00143 0.00564 -0.02002
In6 -0.00003 -0.00011 -0.00026
In7 -0.00004 -0.00016 0.00017
In8 -0.00048 0.00148 -0.00170
In9 0.00007 0.00044 -0.00010
In10 -0.00007 -0.00042 -0.00008
In11 0.00021 0.00009 0.00100
In12 0.00007 0.00016 -0.00030
In13 0.00011 0.00016 0.00005
In14 -0.00010 0.00060 0.00089
In15 -0.00026 0.00123 0.00036
In16 -0.00009 -0.00023 0.00012

Ni12 moved by 0.01500 0.00000 -0.00028; energy -245367.655083
Si1 0.00007 0.00000 0.00021
Si2 0.00073 -0.00013 0.00004
Si3 -0.00018 0.00003 -0.00001
Si4 0.00021 0.00010 -0.00009
Si5 -0.00007 0.00011 -0.00040
Si6 0.00048 -0.00020 -0.00006
Si7 0.00166 0.00019 -0.00004
Si8 -0.00012 0.00005 0.00036
Si9 0.00015 -0.00035 -0.00021
Si10 0.07582 -0.00148 -0.00008
Si11 -0.00064 0.00020 0.00035
Si12 -0.00046 0.00035 -0.00026
Si13 -0.00005 0.00024 -0.00002
Si14 0.00000 -0.00014 -0.00009
Si15 -0.00022 0.00008 -0.00008
Si16 0.00025 -0.00007 0.00010
Si17 -0.00002 0.00007 0.00011
Si18 -0.00001 -0.00003 -0.00030
Si19 0.00003 -0.00031 -0.00015
Si20 0.00003 -0.00020 0.00011
Si21 -0.00009 0.00015 0.00010
Si22 0.00013 -0.00024 -0.00016
Si23 0.00002 -0.00024 0.00040
Si24 0.00005 -0.00001 -0.00002
Ni1 -0.00009 0.00008 0.00007
Ni2 0.00075 0.00003 -0.00004
Ni3 -0.00017 0.00001 0.00000
Ni4 0.00010 -0.00003 -0.00043
Ni5 -0.00066 -0.00001 0.00005
Ni6 0.00000 0.00009 0.00018
Ni7 0.05494 0.00142 -0.00057
Ni8 -0.00037 0.00022 -0.00029
Ni9 0.00215 0.00008 -0.00016
Ni10 -0.00043 -0.00005 0.00000
Ni11 0.00037 -0.00004 0.00002
Ni12 -0.14897 -0.00050 0.00114
Ni13 -0.00026 -0.00007 0.00001
Ni14 0.00016 -0.00023 0.00055
Ni15 -0.00008 -0.00003 -0.00003
Ni16 0.00047 0.00000 -0.00013
Ni17 -0.00013 -0.00014 -0.00008
Ni18 0.00016 -0.00001 -0.00003
Ni19 -0.00004 0.00046 -0.00032
Ni20 0.00006 0.00020 0.00034
Ni21 -0.00029 0.00010 0.00003
Ni22 -0.00006 0.00029 -0.00035
Ni23 0.00004 -0.00005 0.00002
Ni24 0.00009 0.00001 -0.00016
In1 -0.00008 0.00032 0.00005
In2 -0.00007 -0.00035 0.00006
In3 0.00016 -0.00042 -0.00030
In4 0.00002 0.00004 -0.00008
In5 0.00081 -0.00013 0.00032
In6 -0.00090 -0.00018 -0.00028
In7 0.01495 0.00010 -0.00069
In8 -0.00043 -0.00004 0.00037
In9 0.00007 0.00038 -0.00011
In10 -0.00010 -0.00039 -0.00001
In11 0.00022 -0.00009 0.00028
In12 -0.00021 0.00016 -0.00028
In13 0.00025 0.00018 0.00005
In14 -0.00011 0.00010 -0.00024
In15 -0.00016 0.00059 0.00109
In16 0.00010 -0.00023 0.00013

Ni12 moved by -0.01500 0.00000 0.00028; energy -245367.655077
Si1 0.00005 -0.00001 0.00021
Si2 -0.00067 -0.00010 0.00009
Si3 -0.00008 0.00003 0.00000
Si4 0.00023 0.00012 -0.00008
Si5 -0.00012 0.00009 -0.00040
Si6 -0.00021 -0.00023 -0.00007
Si7 -0.00187 0.00016 -0.00001
Si8 -0.00014 0.00007 0.00036
Si9 0.00013 -0.00038 -0.00021
Si10 -0.07580 -0.00172 0.00290
Si11 0.00097 0.00025 0.00028
Si12 -0.00044 0.00037 -0.00026
Si13 0.00001 0.00027 -0.00004
Si14 -0.00002 -0.00013 -0.00008
Si15 -0.00023 0.00008 -0.00005
Si16 0.00015 -0.00008 0.00009
Si17 -0.00003 0.00007 0.00015
Si18 0.00001 -0.00005 -0.00027
Si19 0.00002 -0.00032 -0.00018
Si20 -0.00008 -0.00023 0.00011
Si21 -0.00006 0.00018 0.00010
Si22 0.00012 -0.00024 -0.00017
Si23 0.00003 -0.00022 0.00040
Si24 -0.00014 -0.00001 -0.00004
Ni1 -0.00019 0.00009 0.00007
Ni2 -0.00015 0.00002 -0.00005
Ni3 -0.00019 0.00000 0.00000
Ni4 0.00013 -0.00003 -0.00043
Ni5 0.00045 -0.00001 0.00005
Ni6 0.00007 0.00008 0.00016
Ni7 -0.05458 0.00127 0.00143
Ni8 -0.00037 0.00021 -0.00029
Ni9 -0.00209 0.00005 -0.00004
Ni10 -0.00041 -0.00004 -0.00002
Ni11 0.00036 -0.00004 0.00002
Ni12 0.14920 -0.00008 -0.00458
Ni13 -0.00024 -0.00006 0.00002
Ni14 0.00019 -0.00025 0.00053
Ni15 -0.00009 -0.00003 -0.00002
Ni16 0.00043 -0.00001 -0.00014
Ni17 -0.00014 -0.00013 -0.00010
Ni18 0.00023 -0.00001 -0.00004
Ni19 -0.00003 0.00045 -0.00032
Ni20 -0.00031 0.00018 0.00034
Ni21 -0.00029 0.00010 0.00005
Ni22 -0.00005 0.00029 -0.00036
Ni23 -0.00023 -0.00005 0.00001
Ni24 0.00009 0.00002 -0.00015
In1 0.00024 0.00033 0.00003
In2 -0.00024 -0.00037 0.00005
In3 0.00018 -0.00040 -0.00028
In4 0.00001 0.00008 -0.00008
In5 0.00080 -0.00012 0.00033
In6 0.00087 -0.00020 -0.00028
In7 -0.01509 0.00008 -0.00003
In8 -0.00043 -0.00007 0.00038
In9 0.00005 0.00039 -0.00013
In10 -0.00006 -0.00039 -0.00003
In11 0.00022 -0.00012 0.00026
In12 0.00036 0.00017 -0.00025
In13 -0.00004 0.00018 0.00006
In14 -0.00009 0.00011 -0.00025
In15 -0.00017 0.00059 0.00111
In16 -0.00026 -0.00024 0.00012

Ni12 moved by -0.00002 0.01500 -0.00033; energy -245367.655004
Si1 0.00006 -0.00008 0.00034
Si2 0.00003 0.00047 0.00026
Si3 -0.00013 -0.00016 -0.00046
Si4 0.00022 0.00018 -0.00001
Si5 -0.00009 0.00006 -0.00037
Si6 0.00012 -0.00005 -0.00005
Si7 -0.00005 -0.00005 0.00263
Si8 -0.00013 0.00013 0.00031
Si9 0.00014 -0.00038 -0.00023
Si10 -0.00036 0.02654 -0.02123
Si11 -0.00005 0.08878 -0.00753
Si12 -0.00045 0.00036 -0.00025
Si13 -0.00002 0.00034 -0.00004
Si14 0.00000 -0.00014 -0.00010
Si15 -0.00024 0.00008 -0.00005
Si16 0.00020 -0.00005 0.00013
Si17 -0.00002 0.00008 0.00021
Si18 0.00001 -0.00001 -0.00030
Si19 0.00002 -0.00030 -0.00020
Si20 -0.00004 -0.00038 0.00007
Si21 -0.00007 0.00025 0.00008
Si22 0.00013 -0.00026 -0.00018
Si23 0.00004 -0.00022 0.00041
Si24 -0.00005 -0.00002 0.00000
Ni1 -0.00015 0.00007 -0.00005
Ni2 0.00030 -0.00007 -0.00014
Ni3 -0.00018 0.00000 -0.00002
Ni4 0.00012 -0.00003 -0.00049
Ni5 -0.00010 0.00006 -0.00006
Ni6 0.00004 0.00013 0.00015
Ni7 0.00055 0.04187 0.01877
Ni8 -0.00037 0.00019 -0.00033
Ni9 0.00004 -0.00026 -0.00007
Ni10 -0.00040 0.00227 0.00104
Ni11 0.00036 -0.00002 0.00001
Ni12 0.00036 -0.15747 0.01305
Ni13 -0.00025 -0.00012 0.00011
Ni14 0.00016 -0.00024 0.00057
Ni15 -0.00008 0.00003 0.00012
Ni16 0.00046 -0.00008 -0.00017
Ni17 -0.00014 -0.00014 -0.00007
Ni18 0.00019 -0.00006 -0.00012
Ni19 -0.00004 0.00043 -0.00031
Ni20 -0.00013 0.00015 0.00037
Ni21 -0.00030 0.00008 0.00007
Ni22 -0.00005 0.00031 -0.00034
Ni23 -0.00009 0.00003 0.00014
Ni24 0.00010 0.00003 -0.00015
In1 0.00008 0.00031 -0.00009
In2 -0.00016 -0.00037 -0.00019
In3 0.00017 -0.00040 -0.00029
In4 0.00002 0.00003 -0.00006
In5 0.00081 -0.00010 0.00036
In6 0.00001 -0.00027 0.00068
In7 -0.00022 -0.00168 -0.00829
In8 -0.00043 -0.00007 0.00040
In9 0.00006 0.00040 -0.00016
In10 -0.00009 -0.00040 -0.00005
In11 0.00022 -0.00008 0.00027
In12 0.00010 -0.00046 0.00067
In13 0.00010 0.00028 -0.00012
In14 -0.00010 0.00008 -0.00026
In15 -0.00017 0.00059 0.00111
In16 -0.00009 -0.00019 0.00048

Ni12 moved by 0.00002 -0.01500 0.00033; energy -245367.655007
Si1 0.00006 0.00007 0.00006
Si2 0.00003 -0.00068 -0.00015
Si3 -0.00013 0.00023 0.00046
Si4 0.00021 0.00004 -0.00016
Si5 -0.00010 0.00014 -0.00042
Si6 0.00015 -0.00036 -0.00009
Si7 -0.00015 0.00047 -0.00229
Si8 -0.00012 -0.00002 0.00040
Si9 0.00014 -0.00035 -0.00019
Si10 0.00034 -0.02703 0.02204
Si11 0.00037 -0.09121 0.00736
Si12 -0.00045 0.00036 -0.00027
Si13 -0.00002 0.00017 -0.00003
Si14 -0.00002 -0.00013 -0.00007
Si15 -0.00022 0.00007 -0.00008
Si16 0.00020 -0.00009 0.00007
Si17 -0.00003 0.00006 0.00006
Si18 -0.00001 -0.00006 -0.00026
Si19 0.00002 -0.00033 -0.00014
Si20 -0.00001 -0.00005 0.00014
Si21 -0.00009 0.00007 0.00013
Si22 0.00013 -0.00023 -0.00015
Si23 0.00001 -0.00024 0.00039
Si24 -0.00004 0.00001 -0.00005
Ni1 -0.00013 0.00011 0.00019
Ni2 0.00031 0.00010 0.00003
Ni3 -0.00018 0.00001 0.00002
Ni4 0.00011 -0.00003 -0.00037
Ni5 -0.00011 -0.00008 0.00016
Ni6 0.00003 0.00004 0.00019
Ni7 -0.00020 -0.04175 -0.01830
Ni8 -0.00037 0.00023 -0.00025
Ni9 0.00002 0.00037 -0.00010
Ni10 -0.00044 -0.00238 -0.00105
Ni11 0.00037 -0.00006 0.00003
Ni12 -0.00010 0.15992 -0.01462
Ni13 -0.00025 -0.00002 -0.00007
Ni14 0.00019 -0.00024 0.00052
Ni15 -0.00009 -0.00010 -0.00017
Ni16 0.00044 0.00006 -0.00010
Ni17 -0.00013 -0.00013 -0.00010
Ni18 0.00021 0.00005 0.00004
Ni19 -0.00004 0.00048 -0.00033
Ni20 -0.00012 0.00023 0.00031
Ni21 -0.00027 0.00012 0.00001
Ni22 -0.00006 0.00027 -0.00037
Ni23 -0.00010 -0.00014 -0.00012
Ni24 0.00008 0.00000 -0.00017
In1 0.00008 0.00034 0.00018
In2 -0.00014 -0.00035 0.00032
In3 0.00017 -0.00042 -0.00029
In4 0.00001 0.00009 -0.00009
In5 0.00081 -0.00016 0.00030
In6 -0.00004 0.00001 -0.00126
In7 0.00010 0.00140 0.00845
In8 -0.00043 -0.00003 0.00035
In9 0.00005 0.00037 -0.00008
In10 -0.00008 -0.00038 0.00001
In11 0.00023 -0.00014 0.00028
In12 0.00005 0.00079 -0.00121
In13 0.00011 0.00008 0.00025
In14 -0.00009 0.00013 -0.00023
In15 -0.00017 0.00060 0.00109
In16 -0.00008 -0.00028 -0.00024

Ni12 moved by -0.00049 -0.00091 0.01496; energy -245367.655749
Si1 0.00006 -0.00006 0.00015
Si2 0.00001 -0.00069 0.00087
Si3 -0.00015 -0.00007 -0.00060
Si4 0.00021 0.00019 -0.00027
Si5 -0.00010 -0.00017 -0.00060
Si6 0.00011 -0.00002 -0.00098
Si7 -0.00008 -0.00111 0.00577
Si8 -0.00013 0.00012 0.00043
Si9 0.00015 -0.00043 -0.00019
Si10 -0.00364 -0.02761 0.02731
Si11 0.00025 0.00015 0.00115
Si12 -0.00045 0.00041 -0.00024
Si13 -0.00002 0.00026 -0.00008
Si14 -0.00001 -0.00014 -0.00007
Si15 -0.00023 0.00005 -0.00001
Si16 0.00020 0.00001 0.00030
Si17 -0.00002 0.00016 0.00023
Si18 0.00001 0.00004 -0.00024
Si19 0.00003 -0.00031 -0.00023
Si20 -0.00004 -0.00027 -0.00020
Si21 -0.00005 -0.00013 0.00084
Si22 0.00013 -0.00026 -0.00019
Si23 0.00005 -0.00019 0.00043
Si24 -0.00007 0.00017 -0.00062
Ni1 -0.00011 0.00005 0.00063
Ni2 0.00030 -0.00076 0.00089
Ni3 -0.00018 0.00013 -0.00003
Ni4 0.00012 -0.00009 -0.00033
Ni5 -0.00006 0.00016 0.00162
Ni6 0.00003 0.00009 0.00039
Ni7 -0.00275 0.01487 -0.00408
Ni8 -0.00038 0.00015 -0.00043
Ni9 0.00005 0.00202 0.00763
Ni10 -0.00033 -0.00121 0.00397
Ni11 0.00036 -0.00003 0.00010
Ni12 0.00687 0.02197 -0.06159
Ni13 -0.00023 -0.00010 -0.00019
Ni14 0.00015 -0.00028 0.00044
Ni15 -0.00008 0.00010 -0.00005
Ni16 0.00045 0.00004 0.00018
Ni17 -0.00014 -0.00013 -0.00008
Ni18 0.00019 -0.00013 -0.00005
Ni19 -0.00004 0.00045 -0.00028
Ni20 -0.00013 0.00010 0.00127
Ni21 -0.00028 0.00008 0.00003
Ni22 -0.00006 0.00029 -0.00035
Ni23 -0.00012 0.00023 -0.00133
Ni24 0.00008 0.00001 -0.00018
In1 0.00008 0.00016 0.00005
In2 -0.00015 -0.00045 0.00007
In3 0.00017 -0.00038 -0.00027
In4 0.00001 0.00007 -0.00010
In5 0.00080 -0.00009 0.00034
In6 0.00005 -0.00609 0.00007
In7 -0.00046 -0.00428 0.01766
In8 -0.00042 -0.00009 0.00042
In9 0.00007 0.00044 -0.00005
In10 -0.00008 -0.00043 0.00002
In11 0.00022 -0.00008 0.00024
In12 0.00006 0.00299 -0.00149
In13 0.00009 0.00049 -0.00052
In14 -0.00010 0.00009 -0.00024
In15 -0.00018 0.00056 0.00111
In16 -0.00007 -0.00100 0.00153

Ni12 moved by 0.00049 0.00091 -0.01496; energy -245367.655713
Si1 0.00006 0.00006 0.00026
Si2 0.00006 0.00041 -0.00066
Si3 -0.00011 0.00013 0.00058
Si4 0.00023 0.00002 0.00008
Si5 -0.00009 0.00037 -0.00021
Si6 0.00016 -0.00040 0.00082
Si7 -0.00010 0.00217 -0.00469
Si8 -0.00013 -0.00001 0.00028
Si9 0.00013 -0.00030 -0.00024
Si10 0.00326 0.02641 -0.02723
Si11 0.00009 0.00009 -0.00024
Si12 -0.00045 0.00032 -0.00028
Si13 -0.00003 0.00025 0.00001
Si14 -0.00001 -0.00013 -0.00011
Si15 -0.00023 0.00011 -0.00012
Si16 0.00020 -0.00016 -0.00011
Si17 -0.00003 -0.00003 0.00004
Si18 -0.00001 -0.00012 -0.00033
Si19 0.00001 -0.00033 -0.00010
Si20 -0.00001 -0.00016 0.00042
Si21 -0.00010 0.00045 -0.00063
Si22 0.00012 -0.00022 -0.00014
Si23 0.00000 -0.00027 0.00037
Si24 -0.00002 -0.00016 0.00055
Ni1 -0.00017 0.00011 -0.00048
Ni2 0.00030 0.00082 -0.00096
Ni3 -0.00018 -0.00012 0.00003
Ni4 0.00011 0.00004 -0.00052
Ni5 -0.00015 -0.00017 -0.00147
Ni6 0.00004 0.00009 -0.00004
Ni7 0.00297 -0.01496 0.00338
Ni8 -0.00036 0.00028 -0.00015
Ni9 0.00002 -0.00189 -0.00779
Ni10 -0.00051 0.00094 -0.00393
Ni11 0.00037 -0.00005 -0.00006
Ni12 -0.00625 -0.02211 0.06070
Ni13 -0.00026 -0.00003 0.00023
Ni14 0.00020 -0.00020 0.00065
Ni15 -0.00008 -0.00016 0.00000
Ni16 0.00045 -0.00006 -0.00047
Ni17 -0.00013 -0.00014 -0.00009
Ni18 0.00021 0.00011 -0.00002
Ni19 -0.00003 0.00045 -0.00036
Ni20 -0.00011 0.00029 -0.00060
Ni21 -0.00029 0.00012 0.00005
Ni22 -0.00005 0.00028 -0.00036
Ni23 -0.00008 -0.00035 0.00136
Ni24 0.00010 0.00001 -0.00014
In1 0.00008 0.00049 0.00002
In2 -0.00015 -0.00027 0.00006
In3 0.00017 -0.00044 -0.00031
In4 0.00001 0.00005 -0.00005
In5 0.00081 -0.00017 0.00031
In6 -0.00008 0.00578 -0.00075
In7 0.00044 0.00443 -0.01815
In8 -0.00045 -0.00002 0.00033
In9 0.00005 0.00033 -0.00019
In10 -0.00008 -0.00035 -0.00006
In11 0.00022 -0.00014 0.00030
In12 0.00008 -0.00262 0.00100
In13 0.00013 -0.00014 0.00066
In14 -0.00009 0.00011 -0.00025
In15 -0.00016 0.00062 0.00108
In16 -0.00009 0.00053 -0.00131

Ni13 moved by 0.01500 0.00000 -0.00028; energy -245367.655195
Si1 0.00006 0.00000 0.00020
Si2 0.00004 -0.00011 0.00008
Si3 -0.00014 0.00004 0.00000
Si4 0.00022 0.00011 -0.00010
Si5 -0.00010 0.00010 -0.00039
Si6 0.00015 -0.00021 -0.00006
Si7 -0.00012 0.00010 -0.00006
Si8 -0.00013 0.00006 0.00036
Si9 0.00014 -0.00038 -0.00021
Si10 -0.00002 -0.00010 -0.00007
Si11 0.00016 0.00004 0.00025
Si12 -0.00045 0.00036 -0.00027
Si13 0.03489 0.00015 0.00076
Si14 0.00011 -0.00006 -0.00001
Si15 -0.00024 0.00006 -0.00003
Si16 -0.00610 -0.00028 0.00022
Si17 0.08082 0.00178 -0.00299
Si18 0.00092 -0.00006 -0.00037
Si19 0.00002 -0.00038 -0.00014
Si20 0.00082 -0.00019 0.00007
Si21 0.00168 0.00015 0.00006
Si22 0.00014 -0.00022 -0.00013
Si23 0.00001 -0.00028 0.00038
Si24 0.00001 0.00000 -0.00003
Ni1 -0.00014 0.00008 0.00006
Ni2 0.00031 0.00002 -0.00005
Ni3 -0.00019 0.00000 -0.00002
Ni4 0.00011 -0.00002 -0.00041
Ni5 -0.00012 0.00000 0.00004
Ni6 0.00004 0.00009 0.00019
Ni7 0.00016 -0.00001 -0.00025
Ni8 -0.00035 0.00021 -0.00030
Ni9 0.00003 0.00006 -0.00007
Ni10 -0.00041 -0.00006 -0.00002
Ni11 0.00036 -0.00004 0.00003
Ni12 0.00013 0.00000 -0.00001
Ni13 -0.13346 -0.00016 0.00376
Ni14 -0.00009 -0.00026 0.00049
Ni15 -0.01004 0.00000 0.00006
Ni16 -0.01330 -0.00017 -0.00020
Ni17 0.00001 -0.00014 -0.00007
Ni18 0.04943 -0.00117 -0.00164
Ni19 -0.00005 0.00046 -0.00030
Ni20 -0.00076 0.00017 0.00038
Ni21 -0.00021 0.00013 -0.00009
Ni22 0.00007 0.00028 -0.00043
Ni23 0.00046 -0.00005 -0.00001
Ni24 0.00008 0.00000 -0.00004
In1 0.00008 0.00033 0.00005
In2 -0.00015 -0.00036 0.00006
In3 0.00019 -0.00042 -0.00030
In4 0.00001 0.00007 -0.00007
In5 0.00080 -0.00013 0.00032
In6 -0.00003 -0.00013 -0.00025
In7 -0.00005 -0.00013 0.00013
In8 -0.00043 -0.00006 0.00036
In9 0.00026 0.00044 -0.00009
In10 -0.00581 -0.00040 0.00013
In11 0.00023 -0.00013 0.00026
In12 0.00009 0.00014 -0.00028
In13 0.00017 0.00020 0.00006
In14 -0.00011 0.00010 -0.00021
In15 -0.00017 0.00062 0.00105
In16 -0.00004 -0.00024 0.00013

Ni13 moved by -0.01500 0.00000 0.00028; energy -245367.655202
Si1 0.00006 -0.00001 0.00021
Si2 0.00002 -0.00008 0.00008
Si3 -0.00012 0.00003 0.00001
Si4 0.00021 0.00011 -0.00007
Si5 -0.00009 0.00010 -0.00040
Si6 0.00012 -0.00021 -0.00006
Si7 -0.00008 0.00008 -0.00005
Si8 -0.00013 0.00006 0.00035
Si9 0.00015 -0.00035 -0.00021
Si10 -0.00001 -0.00008 -0.00004
Si11 0.00017 0.00004 0.00024
Si12 -0.00045 0.00037 -0.00025
Si13 -0.03488 0.00022 0.00173
Si14 -0.00013 -0.00021 -0.00016
Si15 -0.00022 0.00010 -0.00010
Si16 0.00650 -0.00026 -0.00008
Si17 -0.08091 0.00149 0.00033
Si18 -0.00092 -0.00002 -0.00023
Si19 0.00002 -0.00025 -0.00018
Si20 -0.00087 -0.00028 0.00013
Si21 -0.00183 0.00017 0.00011
Si22 0.00011 -0.00026 -0.00020
Si23 0.00003 -0.00018 0.00042
Si24 -0.00010 -0.00002 -0.00003
Ni1 -0.00014 0.00009 0.00008
Ni2 0.00030 0.00000 -0.00005
Ni3 -0.00017 0.00000 0.00002
Ni4 0.00012 -0.00004 -0.00044
Ni5 -0.00009 -0.00001 0.00005
Ni6 0.00003 0.00009 0.00015
Ni7 0.00017 0.00001 -0.00023
Ni8 -0.00039 0.00022 -0.00028
Ni9 0.00004 0.00006 -0.00007
Ni10 -0.00043 -0.00007 -0.00004
Ni11 0.00037 -0.00005 0.00001
Ni12 0.00015 0.00000 -0.00004
Ni13 0.13299 0.00007 -0.00112
Ni14 0.00044 -0.00022 0.00057
Ni15 0.00987 0.00001 -0.00033
Ni16 0.01420 -0.00009 -0.00057
Ni17 -0.00028 -0.00012 -0.00010
Ni18 -0.04906 -0.00137 0.00005
Ni19 -0.00002 0.00044 -0.00035
Ni20 0.00052 0.00020 0.00033
Ni21 -0.00037 0.00007 0.00016
Ni22 -0.00018 0.00030 -0.00029
Ni23 -0.00065 -0.00004 0.00002
Ni24 0.00010 0.00002 -0.00028
In1 0.00008 0.00032 0.00004
In2 -0.00016 -0.00036 0.00006
In3 0.00016 -0.00040 -0.00027
In4 0.00002 0.00004 -0.00008
In5 0.00081 -0.00013 0.00034
In6 -0.00001 -0.00013 -0.00026
In7 -0.00007 -0.00013 0.00014
In8 -0.00044 -0.00005 0.00038
In9 -0.00014 0.00032 -0.00017
In10 0.00565 -0.00030 -0.00004
In11 0.00021 -0.00009 0.00028
In12 0.00006 0.00016 -0.00027
In13 0.00005 0.00017 0.00009
In14 -0.00008 0.00011 -0.00028
In15 -0.00017 0.00056 0.00115
In16 -0.00012 -0.00023 0.00012

Ni13 moved by -0.00002 0.01500 -0.00033; energy -245367.654945
Si1 0.00006 0.00000 0.00019
Si2 0.00003 -0.00014 0.00003
Si3 -0.00014 0.00006 0.00003
Si4 0.00022 0.00010 -0.00010
Si5 -0.00009 0.00006 -0.00040
Si6 0.00015 -0.00028 -0.00004
Si7 -0.00010 0.00016 -0.00008
Si8 -0.00013 0.00008 0.00038
Si9 0.00014 -0.00037 -0.00019
Si10 -0.00002 -0.00011 -0.00005
Si11 0.00017 0.00009 0.00030
Si12 -0.00045 0.00035 -0.00023
Si13 -0.00016 0.00199 -0.00487
Si14 0.00002 -0.00026 -0.00013
Si15 -0.00023 0.00031 0.00052
Si16 0.00010 0.08246 -0.00206
Si17 -0.00039 0.02993 -0.01949
Si18 0.00001 0.00069 -0.00030
Si19 0.00005 -0.00024 -0.00017
Si20 -0.00001 -0.00043 0.00104
Si21 -0.00008 0.00168 -0.00012
Si22 0.00014 -0.00026 -0.00015
Si23 -0.00001 -0.00025 0.00040
Si24 -0.00003 -0.00037 0.00162
Ni1 -0.00013 0.00008 0.00005
Ni2 0.00030 0.00006 0.00001
Ni3 -0.00018 -0.00002 0.00000
Ni4 0.00012 0.00000 -0.00044
Ni5 -0.00011 0.00000 0.00005
Ni6 0.00003 0.00009 0.00021
Ni7 0.00017 -0.00003 -0.00040
Ni8 -0.00038 0.00022 -0.00032
Ni9 0.00003 0.00003 -0.00006
Ni10 -0.00042 -0.00003 -0.00002
Ni11 0.00036 -0.00003 -0.00001
Ni12 0.00014 -0.00005 -0.00006
Ni13 -0.00049 -0.16517 -0.01579
Ni14 0.00020 0.00022 0.00028
Ni15 -0.00031 0.00556 -0.01239
Ni16 0.00095 0.00622 0.02707
Ni17 -0.00019 -0.00018 -0.00075
Ni18 0.00056 0.03709 0.01802
Ni19 -0.00002 0.00039 -0.00028
Ni20 -0.00011 -0.00122 0.00020
Ni21 -0.00026 0.00018 0.00001
Ni22 -0.00010 0.00029 -0.00061
Ni23 -0.00012 -0.00009 -0.00088
Ni24 0.00007 0.00009 -0.00013
In1 0.00007 0.00032 0.00001
In2 -0.00014 -0.00033 0.00004
In3 0.00017 -0.00037 -0.00027
In4 0.00002 0.00003 -0.00003
In5 0.00080 -0.00014 0.00029
In6 -0.00002 -0.00004 -0.00015
In7 -0.00006 -0.00008 0.00015
In8 -0.00043 -0.00004 0.00035
In9 0.00008 0.00011 0.00072
In10 0.00010 0.00112 0.00839
In11 0.00023 -0.00013 0.00029
In12 0.00008 0.00004 -0.00027
In13 0.00011 0.00024 -0.00001
In14 -0.00011 0.00010 -0.00029
In15 -0.00016 0.00062 0.00113
In16 -0.00008 -0.00039 -0.00022

Ni13 moved by 0.00002 -0.01500 0.00033; energy -245367.654985
Si1 0.00006 -0.00001 0.00022
Si2 0.00003 -0.00005 0.00012
Si3 -0.00013 0.00001 -0.00003
Si4 0.00022 0.00011 -0.00006
Si5 -0.00009 0.00014 -0.00039
Si6 0.00012 -0.00014 -0.00008
Si7 -0.00010 0.00002 -0.00002
Si8 -0.00012 0.00004 0.00034
Si9 0.00014 -0.00036 -0.00022
Si10 -0.00001 -0.00006 -0.00006
Si11 0.00016 -0.00001 0.00020
Si12 -0.00045 0.00037 -0.00029
Si13 0.00011 -0.00152 0.00453
Si14 -0.00003 -0.00002 -0.00006
Si15 -0.00022 -0.00014 -0.00063
Si16 0.00031 -0.08132 0.00286
Si17 0.00032 -0.02971 0.01921
Si18 -0.00001 -0.00080 -0.00028
Si19 0.00000 -0.00039 -0.00016
Si20 -0.00004 -0.00003 -0.00074
Si21 -0.00008 -0.00134 0.00030
Si22 0.00011 -0.00023 -0.00017
Si23 0.00005 -0.00021 0.00041
Si24 -0.00007 0.00034 -0.00170
Ni1 -0.00015 0.00009 0.00009
Ni2 0.00030 -0.00004 -0.00010
Ni3 -0.00018 0.00002 0.00000
Ni4 0.00011 -0.00006 -0.00042
Ni5 -0.00010 -0.00002 0.00004
Ni6 0.00004 0.00008 0.00012
Ni7 0.00017 0.00003 -0.00008
Ni8 -0.00036 0.00021 -0.00026
Ni9 0.00004 0.00009 -0.00008
Ni10 -0.00042 -0.00010 -0.00005
Ni11 0.00037 -0.00006 0.00005
Ni12 0.00015 0.00005 0.00000
Ni13 0.00000 0.16407 0.01608
Ni14 0.00016 -0.00070 0.00078
Ni15 0.00016 -0.00581 0.01288
Ni16 -0.00004 -0.00637 -0.02696
Ni17 -0.00008 -0.00010 0.00054
Ni18 -0.00019 -0.03725 -0.01914
Ni19 -0.00005 0.00051 -0.00036
Ni20 -0.00013 0.00163 0.00046
Ni21 -0.00032 0.00002 0.00007
Ni22 -0.00001 0.00029 -0.00010
Ni23 -0.00007 0.00000 0.00094
Ni24 0.00011 -0.00006 -0.00019
In1 0.00009 0.00033 0.00008
In2 -0.00016 -0.00039 0.00009
In3 0.00017 -0.00044 -0.00031
In4 0.00001 0.00009 -0.00012
In5 0.00081 -0.00012 0.00036
In6 -0.00001 -0.00021 -0.00036
In7 -0.00006 -0.00018 0.00011
In8 -0.00044 -0.00007 0.00039
In9 0.00004 0.00063 -0.00104
In10 -0.00026 -0.00175 -0.00826
In11 0.00021 -0.00009 0.00026
In12 0.00006 0.00025 -0.00028
In13 0.00011 0.00011 0.00013
In14 -0.00009 0.00011 -0.00020
In15 -0.00017 0.00056 0.00107
In16 -0.00008 -0.00008 0.00046

Ni13 moved by -0.00049 -0.00091 0.01496; energy -245367.654996
Si1 0.00005 0.00003 0.00016
Si2 0.00003 -0.00017 0.00003
Si3 -0.00013 0.00007 -0.00008
Si4 0.00023 0.00005 -0.00016
Si5 -0.00009 0.00009 -0.00038
Si6 0.00013 -0.00025 -0.00006
Si7 -0.00010 0.00016 -0.00019
Si8 -0.00014 0.00004 0.00043
Si9 0.00013 -0.00037 -0.00021
Si10 -0.00001 -0.00018 0.00010
Si11 0.00017 0.00018 0.00022
Si12 -0.00046 0.00036 -0.00038
Si13 -0.00124 0.00188 0.02513
Si14 -0.00021 0.00034 -0.00124
Si15 -0.00033 -0.00032 -0.00107
Si16 0.00067 -0.00739 0.00766
Si17 -0.00375 -0.02579 0.02145
Si18 -0.00005 -0.00040 -0.00268
Si19 0.00005 -0.00040 -0.00032
Si20 -0.00003 -0.00082 0.00212
Si21 -0.00010 0.00025 0.00228
Si22 0.00024 -0.00052 -0.00028
Si23 0.00019 0.00005 0.00056
Si24 -0.00005 0.00051 0.00128
Ni1 -0.00015 0.00004 0.00007
Ni2 0.00030 0.00008 -0.00004
Ni3 -0.00016 0.00000 -0.00010
Ni4 0.00010 0.00004 -0.00035
Ni5 -0.00009 -0.00001 0.00010
Ni6 0.00003 0.00011 0.00026
Ni7 0.00017 -0.00007 -0.00045
Ni8 -0.00037 0.00021 -0.00031
Ni9 0.00003 -0.00007 -0.00002
Ni10 -0.00043 0.00009 0.00007
Ni11 0.00036 -0.00005 0.00010
Ni12 0.00013 0.00009 -0.00024
Ni13 0.00355 -0.00954 -0.15168
Ni14 0.00029 -0.00037 0.00415
Ni15 0.00083 -0.00826 0.02193
Ni16 0.00203 0.02338 0.04676
Ni17 -0.00010 -0.00091 -0.00114
Ni18 -0.00245 0.01851 -0.00799
Ni19 0.00004 0.00047 -0.00060
Ni20 -0.00024 0.00042 -0.00735
Ni21 -0.00035 0.00008 0.00025
Ni22 -0.00014 0.00032 0.00038
Ni23 -0.00009 -0.00012 0.00110
Ni24 0.00016 -0.00010 -0.00045
In1 0.00009 0.00026 0.00002
In2 -0.00016 -0.00030 0.00004
In3 0.00021 -0.00044 -0.00022
In4 0.00005 0.00012 -0.00011
In5 0.00084 -0.00016 0.00032
In6 -0.00001 -0.00001 -0.00012
In7 -0.00007 -0.00013 0.00016
In8 -0.00046 -0.00012 0.00049
In9 0.00009 0.00285 0.00236
In10 0.00078 0.00565 0.03718
In11 0.00018 -0.00010 0.00019
In12 0.00009 0.00046 0.00011
In13 0.00010 -0.00054 -0.00008
In14 -0.00014 0.00012 -0.00030
In15 -0.00015 0.00053 0.00117
In16 -0.00008 0.00007 -0.00006

Ni13 moved by 0.00049 0.00091 -0.01496; energy -245367.655141
Si1 0.00007 -0.00004 0.00025
Si2 0.00003 -0.00003 0.00013
Si3 -0.00013 -0.00001 0.00008
Si4 0.00020 0.00017 -0.00001
Si5 -0.00009 0.00011 -0.00041
Si6 0.00014 -0.00016 -0.00006
Si7 -0.00010 0.00003 0.00008
Si8 -0.00011 0.00007 0.00029
Si9 0.00015 -0.00036 -0.00021
Si10 -0.00002 0.00001 -0.00020
Si11 0.00016 -0.00010 0.00029
Si12 -0.00044 0.00036 -0.00014
Si13 0.00097 -0.00157 -0.02407
Si14 0.00019 -0.00062 0.00106
Si15 -0.00012 0.00049 0.00092
Si16 -0.00027 0.00705 -0.00773
Si17 0.00403 0.02665 -0.02145
Si18 0.00005 0.00027 0.00212
Si19 0.00000 -0.00021 0.00000
Si20 -0.00003 0.00032 -0.00175
Si21 -0.00005 0.00010 -0.00194
Si22 0.00001 0.00003 -0.00005
Si23 -0.00015 -0.00051 0.00025
Si24 -0.00004 -0.00049 -0.00138
Ni1 -0.00014 0.00012 0.00006
Ni2 0.00030 -0.00006 -0.00005
Ni3 -0.00020 0.00001 0.00010
Ni4 0.00013 -0.00009 -0.00050
Ni5 -0.00012 0.00000 -0.00001
Ni6 0.00003 0.00007 0.00007
Ni7 0.00016 0.00008 -0.00005
Ni8 -0.00038 0.00022 -0.00027
Ni9 0.00003 0.00018 -0.00012
Ni10 -0.00042 -0.00023 -0.00015
Ni11 0.00037 -0.00003 -0.00005
Ni12 0.00015 -0.00009 0.00017
Ni13 -0.00436 0.00904 0.15020
Ni14 0.00007 -0.00010 -0.00317
Ni15 -0.00093 0.00713 -0.02039
Ni16 -0.00104 -0.02198 -0.04473
Ni17 -0.00016 0.00067 0.00105
Ni18 0.00297 -0.01843 0.00812
Ni19 -0.00011 0.00044 -0.00006
Ni20 -0.00001 0.00002 0.00777
Ni21 -0.00023 0.00011 -0.00017
Ni22 0.00003 0.00026 -0.00111
Ni23 -0.00010 0.00010 -0.00109
Ni24 0.00003 0.00011 0.00014
In1 0.00007 0.00038 0.00007
In2 -0.00015 -0.00041 0.00008
In3 0.00013 -0.00039 -0.00035
In4 -0.00002 -0.00001 -0.00004
In5 0.00077 -0.00009 0.00033
In6 -0.00002 -0.00023 -0.00039
In7 -0.00005 -0.00013 0.00011
In8 -0.00041 0.00001 0.00026
In9 0.00002 -0.00198 -0.00281
In10 -0.00101 -0.00708 -0.04011
In11 0.00025 -0.00011 0.00035
In12 0.00006 -0.00018 -0.00064
In13 0.00011 0.00089 0.00020
In14 -0.00005 0.00009 -0.00020
In15 -0.00018 0.00065 0.00103
In16 -0.00008 -0.00055 0.00028

Ni14 moved by 0.01500 0.00000 -0.00028; energy -245367.655119
Si1 0.00008 -0.00002 0.00027
Si2 0.00003 -0.00009 0.00006
Si3 -0.00013 0.00004 0.00002
Si4 0.00019 0.00011 -0.00008
Si5 -0.00007 0.00010 -0.00037
Si6 0.00014 -0.00019 -0.00011
Si7 -0.00011 0.00008 -0.00004
Si8 -0.00012 0.00008 0.00034
Si9 0.00014 -0.00036 -0.00019
Si10 -0.00001 -0.00008 -0.00003
Si11 0.00017 0.00004 0.00028
Si12 -0.00047 0.00037 -0.00033
Si13 0.00004 0.00027 -0.00001
Si14 0.04079 0.00072 -0.00463
Si15 -0.00614 0.00038 0.00039
Si16 0.00018 -0.00005 0.00004
Si17 0.00119 -0.00007 0.00011
Si18 0.08214 -0.00148 -0.00124
Si19 0.00058 -0.00037 -0.00073
Si20 -0.00001 -0.00019 0.00016
Si21 -0.00009 0.00014 0.00013
Si22 0.00081 -0.00049 -0.00199
Si23 0.00024 -0.00010 0.00031
Si24 -0.00005 -0.00001 -0.00002
Ni1 -0.00014 0.00008 0.00008
Ni2 0.00031 0.00000 -0.00002
Ni3 -0.00017 0.00004 -0.00001
Ni4 0.00010 -0.00008 -0.00045
Ni5 -0.00010 0.00000 0.00004
Ni6 0.00002 0.00007 0.00015
Ni7 0.00018 0.00002 -0.00027
Ni8 -0.00038 0.00021 -0.00018
Ni9 0.00003 0.00006 -0.00005
Ni10 -0.00043 -0.00007 -0.00004
Ni11 0.00037 -0.00007 -0.00001
Ni12 0.00012 -0.00001 -0.00005
Ni13 -0.00051 -0.00005 0.00006
Ni14 -0.14306 -0.00022 0.00504
Ni15 0.00000 -0.00005 -0.00009
Ni16 0.00058 0.00003 -0.00017
Ni17 0.05066 -0.00022 -0.00124
Ni18 0.00037 0.00000 0.00000
Ni19 -0.00013 0.00107 0.00104
Ni20 -0.00014 0.00016 0.00023
Ni21 -0.00874 -0.00047 0.00016
Ni22 -0.01310 0.00144 0.00048
Ni23 -0.00007 -0.00004 0.00002
Ni24 0.00017 -0.00055 0.00112
In1 0.00008 0.00033 0.00001
In2 -0.00016 -0.00037 0.00009
In3 0.00015 -0.00043 -0.00019
In4 0.00003 0.00011 -0.00009
In5 0.00084 -0.00015 0.00035
In6 -0.00001 -0.00011 -0.00024
In7 -0.00007 -0.00013 0.00014
In8 -0.00041 -0.00011 0.00049
In9 -0.00609 0.00047 0.00029
In10 0.00021 -0.00037 0.00006
In11 0.00022 -0.00010 0.00017
In12 0.00006 0.00015 -0.00027
In13 0.00011 0.00019 0.00004
In14 -0.00015 0.00011 -0.00011
In15 -0.00022 0.00048 0.00102
In16 -0.00008 -0.00024 0.00009

Ni14 moved by -0.01500 0.00000 0.00028; energy -245367.655128
Si1 0.00004 0.00001 0.00014
Si2 0.00003 -0.00010 0.00009
Si3 -0.00013 0.00003 -0.00001
Si4 0.00024 0.00011 -0.00009
Si5 -0.00012 0.00010 -0.00042
Si6 0.00013 -0.00022 -0.00002
Si7 -0.00009 0.00010 -0.00007
Si8 -0.00014 0.00004 0.00038
Si9 0.00014 -0.00037 -0.00023
Si10 -0.00002 -0.00009 -0.00008
Si11 0.00016 0.00004 0.00021
Si12 -0.00043 0.00035 -0.00019
Si13 -0.00008 0.00025 -0.00007
Si14 -0.04093 -0.00075 0.00151
Si15 0.00570 0.00018 -0.00047
Si16 0.00022 -0.00010 0.00015
Si17 -0.00123 0.00020 0.00021
Si18 -0.08218 -0.00180 0.00361
Si19 -0.00051 -0.00022 0.00044
Si20 -0.00004 -0.00025 0.00005
Si21 -0.00006 0.00018 0.00006
Si22 -0.00056 -0.00001 0.00172
Si23 -0.00020 -0.00034 0.00051
Si24 -0.00005 -0.00001 -0.00003
Ni1 -0.00014 0.00009 0.00006
Ni2 0.00030 0.00001 -0.00007
Ni3 -0.00019 -0.00003 0.00000
Ni4 0.00014 0.00002 -0.00042
Ni5 -0.00011 -0.00001 0.00005
Ni6 0.00005 0.00011 0.00019
Ni7 0.00016 -0.00001 -0.00021
Ni8 -0.00036 0.00022 -0.00040
Ni9 0.00004 0.00006 -0.00009
Ni10 -0.00042 -0.00006 -0.00002
Ni11 0.00036 -0.00002 0.00005
Ni12 0.00016 0.00001 0.00000
Ni13 0.00001 -0.00010 0.00000
Ni14 0.14353 -0.00041 -0.00615
Ni15 -0.00017 -0.00002 0.00006
Ni16 0.00032 -0.00004 -0.00010
Ni17 -0.05090 0.00254 0.00258
Ni18 0.00002 -0.00002 -0.00008
Ni19 0.00002 -0.00015 -0.00172
Ni20 -0.00010 0.00023 0.00048
Ni21 0.00814 0.00059 0.00015
Ni22 0.01305 -0.00062 -0.00075
Ni23 -0.00012 -0.00007 0.00000
Ni24 0.00000 0.00056 -0.00145
In1 0.00008 0.00032 0.00008
In2 -0.00015 -0.00035 0.00004
In3 0.00019 -0.00039 -0.00039
In4 -0.00001 0.00000 -0.00007
In5 0.00078 -0.00011 0.00031
In6 -0.00003 -0.00015 -0.00027
In7 -0.00005 -0.00013 0.00012
In8 -0.00046 0.00000 0.00026
In9 0.00618 0.00021 -0.00071
In10 -0.00038 -0.00039 -0.00009
In11 0.00022 -0.00012 0.00038
In12 0.00008 0.00015 -0.00028
In13 0.00010 0.00017 0.00008
In14 -0.00006 0.00010 -0.00038
In15 -0.00012 0.00070 0.00119
In16 -0.00008 -0.00023 0.00015

Ni14 moved by -0.00002 0.01500 -0.00033; energy -245367.654980
Si1 0.00006 0.00001 0.00022
Si2 0.00004 -0.00009 0.00010
Si3 -0.00013 0.00005 0.00000
Si4 0.00023 0.00007 -0.00011
Si5 -0.00009 0.00013 -0.00037
Si6 0.00013 -0.00019 -0.00006
Si7 -0.00009 0.00007 -0.00006
Si8 -0.00014 0.00001 0.00033
Si9 0.00014 -0.00038 -0.00032
Si10 -0.00002 -0.00009 -0.00001
Si11 0.00016 0.00002 0.00020
Si12 -0.00047 0.00032 -0.00041
Si13 -0.00003 0.00030 -0.00006
Si14 0.00022 0.00066 -0.00575
Si15 -0.00032 0.07991 -0.00229
Si16 0.00020 0.00012 0.00060
Si17 -0.00002 0.00096 0.00035
Si18 0.00040 0.02966 -0.01961
Si19 0.00033 0.00086 0.00117
Si20 -0.00004 -0.00029 0.00010
Si21 -0.00007 0.00025 0.00020
Si22 -0.00007 0.00005 -0.00050
Si23 -0.00010 0.00039 0.00041
Si24 -0.00005 -0.00008 0.00005
Ni1 -0.00015 0.00003 0.00001
Ni2 0.00029 0.00000 -0.00005
Ni3 -0.00019 0.00001 -0.00003
Ni4 0.00012 0.00001 -0.00035
Ni5 -0.00010 -0.00001 0.00007
Ni6 0.00003 0.00011 0.00019
Ni7 0.00016 0.00003 -0.00022
Ni8 -0.00037 0.00023 -0.00021
Ni9 0.00004 0.00008 -0.00008
Ni10 -0.00042 -0.00008 -0.00002
Ni11 0.00038 -0.00002 0.00027
Ni12 0.00015 0.00000 -0.00006
Ni13 -0.00027 0.00040 -0.00017
Ni14 0.00009 -0.16292 -0.01700
Ni15 -0.00006 0.00001 0.00011
Ni16 0.00046 -0.00002 -0.00042
Ni17 -0.00147 0.03878 0.01934
Ni18 0.00015 -0.00014 -0.00082
Ni19 0.00105 0.00047 -0.00194
Ni20 -0.00013 0.00020 0.00025
Ni21 -0.00031 0.00435 -0.00965
Ni22 0.00026 0.00503 0.02549
Ni23 -0.00010 -0.00004 -0.00004
Ni24 -0.00048 0.00031 0.00116
In1 0.00009 0.00031 0.00004
In2 -0.00016 -0.00035 0.00007
In3 0.00007 -0.00065 -0.00019
In4 0.00003 -0.00003 -0.00033
In5 0.00076 -0.00013 0.00035
In6 -0.00002 -0.00014 -0.00026
In7 -0.00005 -0.00013 0.00013
In8 -0.00042 -0.00010 0.00039
In9 0.00025 0.00155 0.00803
In10 -0.00009 -0.00069 0.00088
In11 0.00018 -0.00005 0.00022
In12 0.00007 0.00016 -0.00024
In13 0.00011 0.00016 0.00007
In14 -0.00005 0.00020 -0.00033
In15 -0.00008 0.00059 0.00108
In16 -0.00009 -0.00024 0.00011

Ni14 moved by 0.00002 -0.01500 0.00033; energy -245367.654978
Si1 0.00006 -0.00002 0.00019
Si2 0.00002 -0.00010 0.00005
Si3 -0.00014 0.00002 0.00000
Si4 0.00021 0.00014 -0.00005
Si5 -0.00010 0.00008 -0.00042
Si6 0.00015 -0.00023 -0.00006
Si7 -0.00011 0.00011 -0.00005
Si8 -0.00012 0.00011 0.00039
Si9 0.00014 -0.00035 -0.00010
Si10 -0.00001 -0.00008 -0.00010
Si11 0.00017 0.00006 0.00029
Si12 -0.00043 0.00041 -0.00010
Si13 -0.00002 0.00021 0.00000
Si14 -0.00026 -0.00090 0.00588
Si15 -0.00011 -0.08090 0.00142
Si16 0.00019 -0.00027 -0.00043
Si17 -0.00002 -0.00079 -0.00007
Si18 -0.00042 -0.02980 0.01962
Si19 -0.00029 -0.00148 -0.00158
Si20 -0.00001 -0.00014 0.00012
Si21 -0.00009 0.00007 0.00000
Si22 0.00032 -0.00052 0.00020
Si23 0.00015 -0.00086 0.00037
Si24 -0.00005 0.00006 -0.00010
Ni1 -0.00013 0.00014 0.00013
Ni2 0.00031 0.00001 -0.00005
Ni3 -0.00017 0.00000 0.00003
Ni4 0.00011 -0.00007 -0.00052
Ni5 -0.00011 0.00000 0.00002
Ni6 0.00004 0.00006 0.00014
Ni7 0.00018 -0.00003 -0.00026
Ni8 -0.00037 0.00020 -0.00037
Ni9 0.00003 0.00004 -0.00006
Ni10 -0.00042 -0.00005 -0.00004
Ni11 0.00035 -0.00006 -0.00024
Ni12 0.00013 0.00000 0.00001
Ni13 -0.00023 -0.00053 0.00021
Ni14 0.00032 0.16318 0.01776
Ni15 -0.00011 -0.00007 -0.00015
Ni16 0.00044 0.00000 0.00015
Ni17 0.00116 -0.03887 -0.01840
Ni18 0.00024 0.00014 0.00078
Ni19 -0.00113 0.00044 0.00130
Ni20 -0.00011 0.00018 0.00044
Ni21 -0.00027 -0.00399 0.00925
Ni22 -0.00035 -0.00429 -0.02652
Ni23 -0.00010 -0.00007 0.00006
Ni24 0.00066 -0.00029 -0.00147
In1 0.00007 0.00034 0.00005
In2 -0.00015 -0.00037 0.00006
In3 0.00028 -0.00017 -0.00039
In4 0.00000 0.00013 0.00018
In5 0.00085 -0.00013 0.00031
In6 -0.00001 -0.00012 -0.00025
In7 -0.00007 -0.00013 0.00013
In8 -0.00045 0.00000 0.00036
In9 -0.00015 -0.00091 -0.00842
In10 -0.00007 -0.00007 -0.00084
In11 0.00026 -0.00017 0.00033
In12 0.00007 0.00013 -0.00030
In13 0.00010 0.00020 0.00006
In14 -0.00015 0.00000 -0.00016
In15 -0.00026 0.00060 0.00112
In16 -0.00007 -0.00023 0.00013

Ni14 moved by -0.00049 -0.00091 0.01496; energy -245367.655139
Si1 0.00007 0.00002 0.00031
Si2 0.00002 -0.00006 0.00010
Si3 -0.00013 0.00003 0.00000
Si4 0.00022 0.00007 -0.00009
Si5 -0.00009 0.00012 -0.00054
Si6 0.00014 -0.00020 -0.00002
Si7 -0.00010 0.00003 -0.00003
Si8 -0.00012 0.00009 0.00055
Si9 0.00011 -0.00039 -0.00043
Si10 -0.00002 -0.00006 0.00002
Si11 0.00016 0.00005 0.00017
Si12 -0.00041 0.00022 0.00001
Si13 -0.00003 0.00084 -0.00121
Si14 -0.00481 0.00022 0.02678
Si15 0.00024 -0.00711 0.00881
Si16 0.00018 -0.00058 -0.00058
Si17 -0.00009 0.00009 -0.00227
Si18 -0.00506 -0.02589 0.02067
Si19 0.00003 0.00026 0.00260
Si20 0.00002 -0.00049 -0.00031
Si21 -0.00010 0.00008 -0.00043
Si22 0.00188 0.00065 0.00092
Si23 0.00177 -0.00073 0.00089
Si24 -0.00005 -0.00013 0.00022
Ni1 -0.00015 0.00001 -0.00006
Ni2 0.00030 -0.00001 -0.00001
Ni3 -0.00019 -0.00001 -0.00018
Ni4 0.00010 0.00003 -0.00044
Ni5 -0.00011 0.00000 -0.00006
Ni6 0.00004 0.00015 0.00024
Ni7 0.00017 0.00002 -0.00022
Ni8 -0.00031 0.00024 -0.00038
Ni9 0.00003 0.00009 -0.00003
Ni10 -0.00041 -0.00012 -0.00006
Ni11 0.00030 0.00009 0.00017
Ni12 0.00015 0.00002 -0.00013
Ni13 -0.00021 -0.00027 0.00373
Ni14 0.00766 -0.01094 -0.15129
Ni15 -0.00009 -0.00018 0.00003
Ni16 0.00045 0.00025 0.00064
Ni17 -0.00367 0.01811 -0.00924
Ni18 0.00018 -0.00118 -0.00133
Ni19 -0.00062 0.00020 -0.00106
Ni20 -0.00016 0.00033 0.00061
Ni21 -0.00029 -0.00274 0.01634
Ni22 0.00194 0.01954 0.04152
Ni23 -0.00006 -0.00012 0.00040
Ni24 -0.00020 0.00052 -0.00075
In1 0.00007 0.00030 0.00007
In2 -0.00015 -0.00036 0.00004
In3 0.00072 -0.00026 -0.00043
In4 0.00006 -0.00013 -0.00005
In5 0.00086 -0.00016 0.00023
In6 -0.00002 -0.00013 -0.00025
In7 -0.00007 -0.00018 0.00013
In8 -0.00048 0.00002 0.00012
In9 0.00135 0.00715 0.04283
In10 -0.00016 0.00200 0.00292
In11 0.00023 -0.00016 0.00009
In12 0.00006 0.00015 -0.00039
In13 0.00012 0.00025 0.00015
In14 -0.00029 -0.00002 -0.00047
In15 -0.00090 0.00072 0.00019
In16 -0.00008 -0.00032 0.00021

Ni14 moved by 0.00049 0.00091 -0.01496; energy -245367.654981
Si1 0.00005 -0.00004 0.00011
Si2 0.00004 -0.00014 0.00006
Si3 -0.00014 0.00003 0.00001
Si4 0.00021 0.00015 -0.00007
Si5 -0.00010 0.00009 -0.00026
Si6 0.00013 -0.00022 -0.00010
Si7 -0.00010 0.00016 -0.00007
Si8 -0.00014 0.00002 0.00016
Si9 0.00017 -0.00033 0.00001
Si10 -0.00001 -0.00012 -0.00014
Si11 0.00017 0.00003 0.00032
Si12 -0.00049 0.00051 -0.00053
Si13 -0.00002 -0.00032 0.00112
Si14 0.00509 -0.00025 -0.02805
Si15 -0.00070 0.00738 -0.00880
Si16 0.00022 0.00043 0.00079
Si17 0.00004 0.00009 0.00252
Si18 0.00469 0.02518 -0.02103
Si19 -0.00001 -0.00085 -0.00316
Si20 -0.00007 0.00004 0.00050
Si21 -0.00005 0.00025 0.00063
Si22 -0.00162 -0.00116 -0.00129
Si23 -0.00172 0.00028 -0.00017
Si24 -0.00004 0.00011 -0.00027
Ni1 -0.00013 0.00016 0.00019
Ni2 0.00030 0.00002 -0.00009
Ni3 -0.00017 0.00002 0.00018
Ni4 0.00013 -0.00010 -0.00042
Ni5 -0.00010 -0.00001 0.00015
Ni6 0.00003 0.00003 0.00009
Ni7 0.00016 -0.00001 -0.00026
Ni8 -0.00043 0.00019 -0.00018
Ni9 0.00003 0.00003 -0.00012
Ni10 -0.00043 -0.00001 0.00000
Ni11 0.00044 -0.00018 -0.00014
Ni12 0.00013 -0.00002 0.00007
Ni13 -0.00029 0.00012 -0.00358
Ni14 -0.00711 0.01079 0.15384
Ni15 -0.00008 0.00012 -0.00005
Ni16 0.00046 -0.00026 -0.00086
Ni17 0.00331 -0.01851 0.00884
Ni18 0.00020 0.00114 0.00116
Ni19 0.00055 0.00069 0.00036
Ni20 -0.00009 0.00006 0.00009
Ni21 -0.00032 0.00381 -0.01759
Ni22 -0.00212 -0.02033 -0.04437
Ni23 -0.00013 0.00001 -0.00037
Ni24 0.00038 -0.00048 0.00041
In1 0.00009 0.00035 0.00002
In2 -0.00015 -0.00036 0.00009
In3 -0.00037 -0.00058 -0.00014
In4 -0.00004 0.00024 -0.00011
In5 0.00075 -0.00010 0.00043
In6 -0.00002 -0.00013 -0.00027
In7 -0.00005 -0.00008 0.00013
In8 -0.00039 -0.00012 0.00064
In9 -0.00114 -0.00571 -0.04001
In10 0.00000 -0.00288 -0.00274
In11 0.00021 -0.00006 0.00045
In12 0.00008 0.00015 -0.00016
In13 0.00010 0.00010 -0.00004
In14 0.00010 0.00021 -0.00002
In15 0.00058 0.00048 0.00205
In16 -0.00008 -0.00013 0.00003

Ni15 moved by 0.01500 0.00000 -0.00028; energy -245367.655378
Si1 0.00006 -0.00002 0.00022
Si2 0.00004 -0.00008 0.00007
Si3 -0.00016 0.00002 0.00000
Si4 0.00022 0.00011 -0.00008
Si5 -0.00010 0.00011 -0.00039
Si6 0.00015 -0.00021 -0.00007
Si7 -0.00010 0.00008 -0.00005
Si8 -0.00014 0.00007 0.00036
Si9 0.00014 -0.00037 -0.00021
Si10 0.00000 -0.00009 -0.00005
Si11 0.00018 0.00004 0.00023
Si12 -0.00045 0.00037 -0.00027
Si13 0.08067 0.00232 -0.00278
Si14 0.00006 -0.00014 -0.00010
Si15 -0.00035 0.00007 -0.00006
Si16 0.00216 -0.00006 0.00019
Si17 -0.00224 0.00006 0.00019
Si18 0.00017 -0.00005 -0.00031
Si19 0.00002 -0.00031 -0.00022
Si20 0.07773 -0.00190 -0.00025
Si21 0.00121 0.00010 -0.00016
Si22 0.00014 -0.00023 -0.00020
Si23 0.00002 -0.00023 0.00042
Si24 -0.00230 -0.00001 0.00005
Ni1 -0.00015 0.00009 0.00006
Ni2 0.00032 0.00001 -0.00004
Ni3 -0.00017 0.00000 -0.00001
Ni4 0.00011 -0.00004 -0.00043
Ni5 -0.00010 0.00000 0.00005
Ni6 0.00004 0.00009 0.00017
Ni7 0.00019 0.00000 -0.00024
Ni8 -0.00037 0.00021 -0.00028
Ni9 0.00005 0.00006 -0.00008
Ni10 -0.00043 -0.00006 -0.00002
Ni11 0.00036 -0.00004 0.00002
Ni12 0.00015 0.00000 -0.00002
Ni13 -0.01020 -0.00008 0.00033
Ni14 0.00026 -0.00022 0.00053
Ni15 -0.11157 -0.00028 0.00229
Ni16 -0.03097 -0.00012 0.00046
Ni17 0.00005 -0.00008 -0.00007
Ni18 0.00264 -0.00004 -0.00010
Ni19 -0.00002 0.00044 -0.00029
Ni20 -0.01034 0.00019 0.00038
Ni21 -0.00038 0.00010 0.00006
Ni22 -0.00005 0.00028 -0.00035
Ni23 0.00221 -0.00002 -0.00003
Ni24 0.00010 0.00000 -0.00015
In1 0.00008 0.00033 0.00003
In2 -0.00016 -0.00036 0.00007
In3 0.00017 -0.00039 -0.00028
In4 0.00001 0.00006 -0.00009
In5 0.00080 -0.00012 0.00033
In6 0.00001 -0.00014 -0.00025
In7 -0.00001 -0.00013 0.00013
In8 -0.00043 -0.00006 0.00039
In9 0.00020 0.00042 -0.00013
In10 0.00008 -0.00042 0.00001
In11 0.00022 -0.00011 0.00027
In12 -0.00012 0.00014 -0.00026
In13 0.00046 0.00018 0.00005
In14 -0.00009 0.00011 -0.00023
In15 -0.00017 0.00056 0.00109
In16 0.00009 -0.00022 0.00012

Ni15 moved by -0.01500 0.00000 0.00028; energy -245367.655345
Si1 0.00006 0.00001 0.00019
Si2 0.00002 -0.00012 0.00008
Si3 -0.00011 0.00004 0.00000
Si4 0.00022 0.00010 -0.00009
Si5 -0.00009 0.00010 -0.00040
Si6 0.00012 -0.00021 -0.00006
Si7 -0.00010 0.00011 -0.00005
Si8 -0.00012 0.00005 0.00036
Si9 0.00014 -0.00036 -0.00021
Si10 -0.00003 -0.00009 -0.00006
Si11 0.00015 0.00004 0.00026
Si12 -0.00046 0.00035 -0.00025
Si13 -0.08075 0.00180 0.00043
Si14 -0.00008 -0.00013 -0.00007
Si15 -0.00011 0.00009 -0.00006
Si16 -0.00176 0.00001 0.00037
Si17 0.00219 0.00006 0.00002
Si18 -0.00017 -0.00003 -0.00027
Si19 0.00003 -0.00033 -0.00011
Si20 -0.07773 -0.00206 0.00272
Si21 -0.00137 0.00013 -0.00002
Si22 0.00012 -0.00025 -0.00013
Si23 0.00002 -0.00024 0.00039
Si24 0.00220 0.00004 -0.00003
Ni1 -0.00013 0.00009 0.00008
Ni2 0.00028 0.00001 -0.00005
Ni3 -0.00019 0.00000 0.00000
Ni4 0.00012 -0.00003 -0.00043
Ni5 -0.00011 -0.00001 0.00004
Ni6 0.00003 0.00009 0.00017
Ni7 0.00014 0.00000 -0.00024
Ni8 -0.00037 0.00022 -0.00030
Ni9 0.00002 0.00006 -0.00007
Ni10 -0.00041 -0.00007 -0.00004
Ni11 0.00037 -0.00005 0.00002
Ni12 0.00014 0.00000 -0.00002
Ni13 0.00971 -0.00007 0.00001
Ni14 0.00009 -0.00026 0.00054
Ni15 0.11139 0.00008 -0.00229
Ni16 0.03188 0.00010 -0.00071
Ni17 -0.00032 -0.00018 -0.00009
Ni18 -0.00225 0.00001 0.00001
Ni19 -0.00005 0.00046 -0.00035
Ni20 0.01009 0.00021 -0.00001
Ni21 -0.00020 0.00010 0.00001
Ni22 -0.00006 0.00030 -0.00035
Ni23 -0.00240 -0.00006 0.00004
Ni24 0.00008 0.00002 -0.00017
In1 0.00008 0.00032 0.00005
In2 -0.00015 -0.00036 0.00006
In3 0.00017 -0.00043 -0.00029
In4 0.00002 0.00006 -0.00007
In5 0.00081 -0.00014 0.00033
In6 -0.00004 -0.00013 -0.00026
In7 -0.00011 -0.00013 0.00012
In8 -0.00044 -0.00005 0.00035
In9 -0.00008 0.00034 -0.00013
In10 -0.00024 -0.00034 -0.00003
In11 0.00022 -0.00010 0.00028
In12 0.00027 0.00015 -0.00027
In13 -0.00024 0.00016 0.00005
In14 -0.00011 0.00010 -0.00026
In15 -0.00017 0.00062 0.00111
In16 -0.00025 -0.00023 0.00011

Ni15 moved by -0.00002 0.01500 -0.00033; energy -245367.654053
Si1 0.00006 -0.00003 0.00021
Si2 0.00003 -0.00009 0.00014
Si3 -0.00013 0.00002 0.00001
Si4 0.00022 0.00013 -0.00007
Si5 -0.00009 0.00010 -0.00040
Si6 0.00013 -0.00021 -0.00009
Si7 -0.00010 0.00014 -0.00002
Si8 -0.00012 0.00007 0.00035
Si9 0.00015 -0.00038 -0.00019
Si10 -0.00002 -0.00012 -0.00010
Si11 0.00016 0.00006 0.00011
Si12 -0.00045 0.00038 -0.00030
Si13 -0.00013 0.02934 -0.01532
Si14 -0.00006 -0.00012 0.00014
Si15 -0.00024 0.00005 -0.00004
Si16 0.00054 0.01248 0.01907
Si17 -0.00007 0.00209 -0.00068
Si18 0.00001 0.00008 -0.00039
Si19 -0.00001 -0.00028 -0.00023
Si20 -0.00025 0.02720 -0.01419
Si21 0.00027 0.01277 0.01922
Si22 0.00016 -0.00040 -0.00023
Si23 0.00007 -0.00006 0.00042
Si24 -0.00008 0.00147 -0.00099
Ni1 -0.00014 0.00009 0.00011
Ni2 0.00030 -0.00003 -0.00016
Ni3 -0.00019 0.00002 -0.00001
Ni4 0.00012 -0.00005 -0.00042
Ni5 -0.00010 0.00001 0.00007
Ni6 0.00004 0.00008 0.00014
Ni7 0.00017 -0.00004 -0.00009
Ni8 -0.00037 0.00021 -0.00027
Ni9 0.00004 0.00007 -0.00016
Ni10 -0.00043 -0.00003 0.00006
Ni11 0.00037 -0.00007 0.00002
Ni12 0.00014 0.00006 0.00010
Ni13 -0.00040 0.00587 -0.00804
Ni14 0.00016 -0.00020 0.00038
Ni15 0.00024 -0.29002 0.01666
Ni16 0.00006 0.19261 -0.01154
Ni17 -0.00013 -0.00024 0.00028
Ni18 0.00022 -0.00019 0.00201
Ni19 0.00000 0.00051 -0.00037
Ni20 -0.00029 0.00661 -0.00864
Ni21 -0.00021 0.00010 -0.00015
Ni22 -0.00010 0.00037 -0.00024
Ni23 -0.00004 -0.00077 0.00196
Ni24 0.00001 -0.00005 -0.00020
In1 0.00008 0.00032 0.00006
In2 -0.00015 -0.00036 0.00007
In3 0.00019 -0.00041 -0.00023
In4 0.00000 0.00008 -0.00009
In5 0.00081 -0.00013 0.00035
In6 -0.00001 -0.00039 -0.00021
In7 -0.00007 -0.00015 0.00013
In8 -0.00044 -0.00007 0.00041
In9 0.00008 0.00022 0.00035
In10 -0.00009 0.00001 -0.00020
In11 0.00021 -0.00011 0.00024
In12 0.00008 0.00052 -0.00034
In13 0.00011 0.00024 0.00001
In14 -0.00009 0.00010 -0.00019
In15 -0.00016 0.00055 0.00114
In16 -0.00007 -0.00008 0.00054

Ni15 moved by 0.00002 -0.01500 0.00033; energy -245367.653994
Si1 0.00006 0.00002 0.00020
Si2 0.00003 -0.00010 0.00001
Si3 -0.00013 0.00005 0.00000
Si4 0.00022 0.00009 -0.00010
Si5 -0.00010 0.00010 -0.00039
Si6 0.00014 -0.00021 -0.00003
Si7 -0.00010 0.00005 -0.00009
Si8 -0.00013 0.00004 0.00036
Si9 0.00014 -0.00035 -0.00023
Si10 -0.00002 -0.00006 -0.00001
Si11 0.00017 0.00003 0.00039
Si12 -0.00045 0.00035 -0.00022
Si13 0.00007 -0.02853 0.01420
Si14 0.00004 -0.00015 -0.00032
Si15 -0.00022 0.00011 -0.00008
Si16 -0.00016 -0.01264 -0.01989
Si17 0.00002 -0.00191 0.00078
Si18 -0.00001 -0.00015 -0.00019
Si19 0.00006 -0.00035 -0.00010
Si20 0.00023 -0.02792 0.01551
Si21 -0.00041 -0.01244 -0.01806
Si22 0.00009 -0.00009 -0.00009
Si23 -0.00003 -0.00041 0.00038
Si24 -0.00001 -0.00151 0.00109
Ni1 -0.00014 0.00008 0.00004
Ni2 0.00030 0.00005 0.00006
Ni3 -0.00017 -0.00002 0.00001
Ni4 0.00011 -0.00002 -0.00043
Ni5 -0.00011 -0.00002 0.00001
Ni6 0.00003 0.00010 0.00020
Ni7 0.00017 0.00005 -0.00040
Ni8 -0.00037 0.00022 -0.00030
Ni9 0.00003 0.00005 0.00001
Ni10 -0.00041 -0.00010 -0.00013
Ni11 0.00036 -0.00002 0.00002
Ni12 0.00014 -0.00007 -0.00016
Ni13 -0.00011 -0.00571 0.00761
Ni14 0.00019 -0.00028 0.00068
Ni15 -0.00040 0.28995 -0.01664
Ni16 0.00084 -0.19267 0.01121
Ni17 -0.00013 -0.00004 -0.00043
Ni18 0.00017 0.00020 -0.00196
Ni19 -0.00007 0.00039 -0.00027
Ni20 0.00006 -0.00651 0.00982
Ni21 -0.00037 0.00010 0.00021
Ni22 -0.00001 0.00020 -0.00047
Ni23 -0.00016 0.00065 -0.00208
Ni24 0.00017 0.00008 -0.00012
In1 0.00008 0.00033 0.00002
In2 -0.00015 -0.00036 0.00006
In3 0.00016 -0.00041 -0.00035
In4 0.00002 0.00003 -0.00006
In5 0.00081 -0.00013 0.00030
In6 -0.00003 0.00013 -0.00029
In7 -0.00005 -0.00011 0.00013
In8 -0.00043 -0.00004 0.00033
In9 0.00004 0.00054 -0.00059
In10 -0.00007 -0.00078 0.00017
In11 0.00023 -0.00011 0.00030
In12 0.00007 -0.00023 -0.00022
In13 0.00011 0.00011 0.00011
In14 -0.00011 0.00011 -0.00030
In15 -0.00018 0.00063 0.00106
In16 -0.00009 -0.00040 -0.00031

Ni15 moved by -0.00049 -0.00091 0.01496; energy -245367.655130
Si1 0.00006 -0.00001 0.00022
Si2 0.00004 -0.00009 -0.00014
Si3 -0.00014 0.00003 -0.00012
Si4 0.00021 0.00010 -0.00013
Si5 -0.00010 0.00007 -0.00039
Si6 0.00014 -0.00030 -0.00002
Si7 -0.00010 0.00010 -0.00016
Si8 -0.00013 0.00007 0.00038
Si9 0.00013 -0.00036 -0.00020
Si10 -0.00002 -0.00022 -0.00003
Si11 0.00017 -0.00010 0.00021
Si12 -0.00044 0.00040 -0.00022
Si13 -0.00389 -0.01764 0.01455
Si14 0.00003 0.00002 -0.00054
Si15 -0.00025 -0.00004 -0.00007
Si16 0.00085 0.02136 0.04296
Si17 0.00008 -0.00227 -0.00244
Si18 -0.00005 0.00008 -0.00047
Si19 0.00006 -0.00037 -0.00014
Si20 -0.00391 -0.01933 0.01519
Si21 0.00066 0.02274 0.04287
Si22 0.00011 -0.00024 -0.00017
Si23 0.00002 -0.00035 0.00032
Si24 0.00002 -0.00152 -0.00192
Ni1 -0.00014 0.00008 0.00006
Ni2 0.00030 0.00005 -0.00002
Ni3 -0.00017 -0.00001 0.00000
Ni4 0.00011 -0.00004 -0.00044
Ni5 -0.00010 0.00004 0.00019
Ni6 0.00003 0.00013 0.00023
Ni7 0.00016 -0.00005 -0.00032
Ni8 -0.00038 0.00020 -0.00032
Ni9 0.00003 -0.00009 -0.00008
Ni10 -0.00042 0.00016 0.00016
Ni11 0.00036 -0.00001 -0.00004
Ni12 0.00013 0.00014 -0.00005
Ni13 0.00063 -0.01197 0.02016
Ni14 0.00010 -0.00012 0.00057
Ni15 0.00323 0.03111 -0.13836
Ni16 0.00153 -0.01025 -0.03054
Ni17 -0.00010 -0.00016 0.00041
Ni18 0.00019 0.00021 0.00758
Ni19 -0.00003 0.00045 -0.00021
Ni20 0.00084 -0.01442 0.02259
Ni21 -0.00028 0.00006 0.00017
Ni22 -0.00012 0.00024 -0.00028
Ni23 -0.00007 0.00033 0.00833
Ni24 0.00018 0.00009 -0.00031
In1 0.00008 0.00031 0.00002
In2 -0.00015 -0.00032 0.00005
In3 0.00018 -0.00041 -0.00023
In4 0.00002 0.00006 -0.00003
In5 0.00081 -0.00014 0.00031
In6 -0.00003 -0.00024 -0.00055
In7 -0.00007 0.00009 0.00003
In8 -0.00042 -0.00004 0.00039
In9 0.00005 0.00100 0.00005
In10 -0.00010 -0.00012 -0.00016
In11 0.00021 -0.00010 0.00026
In12 0.00008 0.00020 -0.00040
In13 0.00007 0.00039 -0.00023
In14 -0.00009 0.00008 -0.00032
In15 -0.00017 0.00066 0.00113
In16 -0.00007 0.00028 0.00069

Ni15 moved by 0.00049 0.00091 -0.01496; energy -245367.655165
Si1 0.00006 -0.00001 0.00019
Si2 0.00003 -0.00010 0.00029
Si3 -0.00013 0.00004 0.00013
Si4 0.00022 0.00011 -0.00004
Si5 -0.00009 0.00013 -0.00040
Si6 0.00013 -0.00013 -0.00010
Si7 -0.00010 0.00009 0.00004
Si8 -0.00012 0.00005 0.00033
Si9 0.00015 -0.00037 -0.00022
Si10 -0.00001 0.00004 -0.00007
Si11 0.00016 0.00020 0.00030
Si12 -0.00046 0.00033 -0.00030
Si13 0.00414 0.01858 -0.01454
Si14 -0.00004 -0.00029 0.00039
Si15 -0.00021 0.00019 -0.00006
Si16 -0.00052 -0.02346 -0.04555
Si17 -0.00013 0.00241 0.00251
Si18 0.00005 -0.00015 -0.00013
Si19 -0.00001 -0.00027 -0.00018
Si20 0.00357 0.01841 -0.01505
Si21 -0.00075 -0.02053 -0.04011
Si22 0.00013 -0.00024 -0.00016
Si23 0.00002 -0.00012 0.00049
Si24 -0.00011 0.00150 0.00208
Ni1 -0.00014 0.00009 0.00008
Ni2 0.00030 -0.00002 -0.00006
Ni3 -0.00019 0.00002 0.00000
Ni4 0.00012 -0.00002 -0.00041
Ni5 -0.00011 -0.00005 -0.00010
Ni6 0.00003 0.00004 0.00010
Ni7 0.00017 0.00006 -0.00016
Ni8 -0.00037 0.00023 -0.00025
Ni9 0.00004 0.00020 -0.00005
Ni10 -0.00042 -0.00029 -0.00023
Ni11 0.00037 -0.00007 0.00007
Ni12 0.00015 -0.00014 0.00000
Ni13 -0.00119 0.01301 -0.02159
Ni14 0.00025 -0.00037 0.00045
Ni15 -0.00340 -0.03100 0.13835
Ni16 -0.00062 0.01026 0.03034
Ni17 -0.00017 -0.00009 -0.00053
Ni18 0.00021 -0.00017 -0.00756
Ni19 -0.00004 0.00046 -0.00042
Ni20 -0.00102 0.01354 -0.02040
Ni21 -0.00029 0.00014 -0.00012
Ni22 0.00001 0.00034 -0.00043
Ni23 -0.00012 -0.00051 -0.00835
Ni24 0.00000 -0.00007 -0.00002
In1 0.00008 0.00034 0.00007
In2 -0.00016 -0.00039 0.00008
In3 0.00017 -0.00041 -0.00034
In4 0.00001 0.00006 -0.00012
In5 0.00081 -0.00011 0.00034
In6 -0.00001 -0.00001 0.00005
In7 -0.00006 -0.00034 0.00022
In8 -0.00044 -0.00006 0.00035
In9 0.00007 -0.00026 -0.00028
In10 -0.00007 -0.00061 0.00017
In11 0.00023 -0.00012 0.00029
In12 0.00006 0.00009 -0.00014
In13 0.00015 -0.00006 0.00033
In14 -0.00010 0.00013 -0.00016
In15 -0.00017 0.00053 0.00107
In16 -0.00010 -0.00076 -0.00047

Ni16 moved by 0.01500 0.00000 -0.00028; energy -245367.655749
Si1 0.00006 0.00002 0.00019
Si2 0.00002 -0.00011 0.00008
Si3 -0.00011 0.00004 0.00000
Si4 0.00021 0.00010 -0.00009
Si5 -0.00008 0.00009 -0.00040
Si6 0.00014 -0.00021 -0.00006
Si7 -0.00012 0.00010 -0.00006
Si8 -0.00012 0.00004 0.00037
Si9 0.00013 -0.00036 -0.00021
Si10 -0.00002 -0.00009 -0.00006
Si11 0.00016 0.00004 0.00025
Si12 -0.00043 0.00036 -0.00025
Si13 0.05302 -0.00098 -0.00160
Si14 0.00009 -0.00015 -0.00009
Si15 -0.00025 0.00009 -0.00005
Si16 0.00755 -0.00005 0.00009
Si17 0.00138 0.00006 0.00017
Si18 0.00026 -0.00002 -0.00028
Si19 0.00003 -0.00030 -0.00016
Si20 0.04828 0.00123 -0.00010
Si21 0.00665 0.00015 -0.00017
Si22 0.00012 -0.00026 -0.00016
Si23 0.00002 -0.00020 0.00044
Si24 0.00214 0.00003 -0.00013
Ni1 -0.00014 0.00009 0.00010
Ni2 0.00031 0.00001 -0.00007
Ni3 -0.00019 0.00001 -0.00001
Ni4 0.00012 -0.00003 -0.00043
Ni5 -0.00012 -0.00001 0.00006
Ni6 0.00004 0.00009 0.00018
Ni7 0.00012 0.00000 -0.00023
Ni8 -0.00037 0.00022 -0.00031
Ni9 0.00002 0.00006 -0.00008
Ni10 -0.00039 -0.00006 -0.00003
Ni11 0.00035 -0.00005 0.00003
Ni12 0.00016 0.00001 -0.00003
Ni13 -0.01400 -0.00004 0.00044
Ni14 0.00031 -0.00023 0.00052
Ni15 -0.03151 -0.00017 0.00057
Ni16 -0.05964 -0.00010 0.00094
Ni17 -0.00008 -0.00015 -0.00011
Ni18 -0.00049 0.00006 -0.00011
Ni19 -0.00003 0.00047 -0.00035
Ni20 -0.01321 0.00015 0.00040
Ni21 -0.00026 0.00009 0.00003
Ni22 -0.00001 0.00028 -0.00039
Ni23 -0.00024 -0.00012 0.00007
Ni24 0.00011 0.00000 -0.00015
In1 0.00007 0.00032 0.00005
In2 -0.00015 -0.00035 0.00005
In3 0.00017 -0.00042 -0.00029
In4 0.00001 0.00004 -0.00007
In5 0.00080 -0.00013 0.00034
In6 -0.00003 -0.00014 -0.00027
In7 -0.00009 -0.00012 0.00013
In8 -0.00043 -0.00004 0.00036
In9 0.00071 0.00036 -0.00014
In10 -0.00093 -0.00038 0.00000
In11 0.00022 -0.00009 0.00027
In12 0.00009 0.00015 -0.00029
In13 -0.00065 0.00019 0.00007
In14 -0.00010 0.00010 -0.00025
In15 -0.00016 0.00060 0.00115
In16 0.00048 -0.00023 0.00013

Ni16 moved by -0.01500 0.00000 0.00028; energy -245367.655749
Si1 0.00006 -0.00003 0.00022
Si2 0.00004 -0.00009 0.00007
Si3 -0.00015 0.00002 0.00000
Si4 0.00022 0.00012 -0.00008
Si5 -0.00010 0.00011 -0.00039
Si6 0.00014 -0.00021 -0.00006
Si7 -0.00008 0.00008 -0.00005
Si8 -0.00014 0.00008 0.00035
Si9 0.00015 -0.00037 -0.00021
Si10 -0.00001 -0.00009 -0.00005
Si11 0.00017 0.00004 0.00024
Si12 -0.00047 0.00037 -0.00027
Si13 -0.05310 -0.00132 0.00021
Si14 -0.00010 -0.00011 -0.00007
Si15 -0.00021 0.00007 -0.00007
Si16 -0.00714 -0.00010 0.00039
Si17 -0.00143 0.00006 0.00029
Si18 -0.00026 -0.00006 -0.00027
Si19 0.00002 -0.00034 -0.00017
Si20 -0.04831 0.00091 0.00159
Si21 -0.00680 0.00016 0.00009
Si22 0.00014 -0.00022 -0.00017
Si23 0.00002 -0.00027 0.00036
Si24 -0.00223 -0.00002 -0.00006
Ni1 -0.00014 0.00009 0.00004
Ni2 0.00029 0.00001 -0.00003
Ni3 -0.00017 0.00000 0.00001
Ni4 0.00011 -0.00003 -0.00043
Ni5 -0.00009 -0.00001 0.00003
Ni6 0.00003 0.00008 0.00016
Ni7 0.00022 0.00001 -0.00025
Ni8 -0.00037 0.00021 -0.00026
Ni9 0.00004 0.00006 -0.00006
Ni10 -0.00045 -0.00007 -0.00003
Ni11 0.00038 -0.00003 0.00001
Ni12 0.00012 -0.00001 -0.00002
Ni13 0.01351 0.00000 -0.00004
Ni14 0.00004 -0.00026 0.00054
Ni15 0.03134 0.00011 -0.00066
Ni16 0.06056 0.00031 -0.00117
Ni17 -0.00019 -0.00011 -0.00008
Ni18 0.00088 0.00006 -0.00007
Ni19 -0.00004 0.00044 -0.00029
Ni20 0.01296 0.00016 -0.00009
Ni21 -0.00032 0.00010 0.00005
Ni22 -0.00010 0.00030 -0.00032
Ni23 0.00005 -0.00011 0.00006
Ni24 0.00008 0.00003 -0.00017
In1 0.00009 0.00033 0.00004
In2 -0.00016 -0.00037 0.00007
In3 0.00018 -0.00040 -0.00029
In4 0.00001 0.00008 -0.00008
In5 0.00081 -0.00012 0.00032
In6 -0.00001 -0.00013 -0.00025
In7 -0.00003 -0.00013 0.00013
In8 -0.00043 -0.00007 0.00038
In9 -0.00060 0.00041 -0.00012
In10 0.00077 -0.00041 -0.00002
In11 0.00022 -0.00013 0.00028
In12 0.00005 0.00015 -0.00026
In13 0.00086 0.00019 0.00005
In14 -0.00009 0.00011 -0.00024
In15 -0.00017 0.00059 0.00105
In16 -0.00064 -0.00024 0.00013

Ni16 moved by -0.00002 0.01500 -0.00033; energy -245367.654072
Si1 0.00006 0.00005 0.00021
Si2 0.00003 -0.00012 0.00009
Si3 -0.00013 0.00005 0.00003
Si4 0.00022 0.00007 -0.00007
Si5 -0.00010 0.00011 -0.00040
Si6 0.00013 -0.00015 -0.00002
Si7 -0.00011 0.00008 -0.00010
Si8 -0.00013 0.00002 0.00037
Si9 0.00013 -0.00035 -0.00023
Si10 -0.00001 -0.00004 -0.00010
Si11 0.00016 0.00007 0.00039
Si12 -0.00045 0.00032 -0.00027
Si13 0.00028 0.02560 0.00741
Si14 0.00003 -0.00025 -0.00005
Si15 -0.00023 0.00021 -0.00027
Si16 -0.00004 0.01194 -0.01172
Si17 -0.00004 0.00172 -0.00091
Si18 0.00000 -0.00008 -0.00032
Si19 0.00003 -0.00027 -0.00011
Si20 0.00021 0.02360 0.00888
Si21 -0.00023 0.01024 -0.00814
Si22 0.00009 -0.00010 -0.00014
Si23 -0.00003 -0.00032 0.00040
Si24 -0.00007 0.00168 -0.00126
Ni1 -0.00015 0.00006 -0.00001
Ni2 0.00031 0.00007 0.00006
Ni3 -0.00018 -0.00001 -0.00003
Ni4 0.00011 0.00000 -0.00042
Ni5 -0.00011 -0.00004 -0.00010
Ni6 0.00004 0.00008 0.00020
Ni7 0.00016 -0.00004 -0.00036
Ni8 -0.00036 0.00023 -0.00026
Ni9 0.00003 0.00009 0.00006
Ni10 -0.00041 -0.00020 -0.00014
Ni11 0.00036 -0.00003 0.00005
Ni12 0.00015 -0.00007 0.00001
Ni13 0.00013 0.00613 0.02181
Ni14 0.00022 -0.00024 0.00078
Ni15 -0.00019 0.19293 0.00210
Ni16 -0.00031 -0.28505 -0.03772
Ni17 -0.00012 0.00006 -0.00004
Ni18 0.00021 0.00224 -0.00074
Ni19 -0.00004 0.00044 -0.00040
Ni20 0.00028 0.00686 0.02234
Ni21 -0.00034 0.00018 0.00016
Ni22 0.00000 0.00019 -0.00053
Ni23 -0.00013 0.00235 -0.00118
Ni24 0.00011 -0.00001 -0.00003
In1 0.00008 0.00031 0.00006
In2 -0.00015 -0.00035 0.00007
In3 0.00017 -0.00044 -0.00033
In4 0.00002 0.00000 -0.00008
In5 0.00081 -0.00014 0.00031
In6 -0.00002 -0.00002 -0.00015
In7 -0.00005 -0.00014 0.00012
In8 -0.00044 -0.00005 0.00034
In9 0.00005 0.00039 -0.00013
In10 -0.00010 -0.00053 -0.00047
In11 0.00023 -0.00008 0.00026
In12 0.00007 -0.00012 -0.00021
In13 0.00010 0.00033 -0.00036
In14 -0.00009 0.00009 -0.00027
In15 -0.00018 0.00063 0.00108
In16 -0.00008 -0.00023 0.00049

Ni16 moved by 0.00002 -0.01500 0.00033; energy -245367.654065
Si1 0.00006 -0.00006 0.00020
Si2 0.00003 -0.00007 0.00007
Si3 -0.00014 0.00002 -0.00002
Si4 0.00021 0.00015 -0.00010
Si5 -0.00009 0.00009 -0.00039
Si6 0.00014 -0.00027 -0.00010
Si7 -0.00010 0.00010 -0.00001
Si8 -0.00013 0.00010 0.00034
Si9 0.00015 -0.00038 -0.00018
Si10 -0.00002 -0.00013 -0.00001
Si11 0.00017 0.00000 0.00011
Si12 -0.00045 0.00040 -0.00025
Si13 -0.00035 -0.02599 -0.00837
Si14 -0.00004 -0.00002 -0.00013
Si15 -0.00023 -0.00005 0.00015
Si16 0.00042 -0.01184 0.01098
Si17 -0.00001 -0.00156 0.00128
Si18 0.00000 0.00000 -0.00022
Si19 0.00002 -0.00036 -0.00022
Si20 -0.00024 -0.02320 -0.00777
Si21 0.00009 -0.01014 0.00912
Si22 0.00016 -0.00038 -0.00018
Si23 0.00008 -0.00015 0.00040
Si24 -0.00003 -0.00171 0.00112
Ni1 -0.00013 0.00011 0.00015
Ni2 0.00029 -0.00005 -0.00016
Ni3 -0.00018 0.00001 0.00003
Ni4 0.00012 -0.00006 -0.00044
Ni5 -0.00010 0.00003 0.00019
Ni6 0.00003 0.00009 0.00013
Ni7 0.00017 0.00005 -0.00011
Ni8 -0.00038 0.00020 -0.00032
Ni9 0.00003 0.00003 -0.00020
Ni10 -0.00043 0.00007 0.00007
Ni11 0.00037 -0.00006 -0.00001
Ni12 0.00014 0.00007 -0.00007
Ni13 -0.00064 -0.00624 -0.02236
Ni14 0.00013 -0.00025 0.00029
Ni15 0.00003 -0.19296 -0.00206
Ni16 0.00122 0.28499 0.03755
Ni17 -0.00014 -0.00033 -0.00015
Ni18 0.00018 -0.00223 0.00061
Ni19 -0.00004 0.00046 -0.00024
Ni20 -0.00051 -0.00648 -0.02112
Ni21 -0.00023 0.00001 -0.00009
Ni22 -0.00011 0.00038 -0.00019
Ni23 -0.00006 -0.00247 0.00125
Ni24 0.00008 0.00004 -0.00029
In1 0.00008 0.00034 0.00003
In2 -0.00015 -0.00037 0.00005
In3 0.00018 -0.00038 -0.00025
In4 0.00001 0.00012 -0.00007
In5 0.00081 -0.00012 0.00035
In6 -0.00001 -0.00024 -0.00037
In7 -0.00007 -0.00012 0.00014
In8 -0.00043 -0.00006 0.00041
In9 0.00007 0.00039 -0.00014
In10 -0.00006 -0.00026 0.00045
In11 0.00021 -0.00014 0.00028
In12 0.00007 0.00042 -0.00036
In13 0.00011 0.00004 0.00049
In14 -0.00010 0.00012 -0.00022
In15 -0.00015 0.00056 0.00112
In16 -0.00008 -0.00025 -0.00023

Ni16 moved by -0.00049 -0.00091 0.01496; energy -245367.655070
Si1 0.00006 0.00000 0.00021
Si2 0.00003 -0.00003 0.00012
Si3 -0.00013 -0.00001 -0.00001
Si4 0.00023 0.00010 -0.00004
Si5 -0.00010 0.00015 -0.00040
Si6 0.00013 -0.00014 0.00001
Si7 -0.00011 -0.00001 -0.00034
Si8 -0.00013 0.00005 0.00034
Si9 0.00013 -0.00034 -0.00019
Si10 -0.00001 -0.00009 -0.00014
Si11 0.00015 0.00028 -0.00005
Si12 -0.00044 0.00035 -0.00030
Si13 -0.00233 0.00737 0.01316
Si14 -0.00003 -0.00019 -0.00007
Si15 -0.00025 0.00026 -0.00066
Si16 0.00028 -0.01133 0.02328
Si17 -0.00003 0.00028 0.00704
Si18 0.00002 -0.00020 0.00028
Si19 0.00003 -0.00018 -0.00017
Si20 -0.00231 0.00709 0.01317
Si21 -0.00003 -0.00922 0.02083
Si22 0.00016 -0.00027 -0.00023
Si23 0.00005 -0.00019 0.00028
Si24 -0.00002 0.00019 0.00652
Ni1 -0.00015 0.00009 0.00003
Ni2 0.00030 0.00002 -0.00008
Ni3 -0.00018 0.00003 -0.00001
Ni4 0.00011 -0.00006 -0.00043
Ni5 -0.00010 -0.00006 -0.00009
Ni6 0.00004 0.00007 0.00016
Ni7 0.00017 -0.00019 0.00000
Ni8 -0.00036 0.00023 -0.00017
Ni9 0.00004 0.00017 0.00004
Ni10 -0.00042 -0.00018 0.00020
Ni11 0.00035 -0.00006 0.00003
Ni12 0.00015 -0.00002 0.00030
Ni13 0.00120 0.02666 0.04490
Ni14 0.00015 -0.00051 0.00124
Ni15 0.00095 -0.02371 -0.03134
Ni16 0.00061 -0.02380 -0.15314
Ni17 -0.00009 -0.00024 0.00078
Ni18 0.00033 0.00119 0.00268
Ni19 -0.00005 0.00060 -0.00036
Ni20 0.00142 0.02727 0.04786
Ni21 -0.00031 0.00024 0.00020
Ni22 -0.00003 0.00006 -0.00043
Ni23 -0.00002 0.00094 0.00418
Ni24 0.00006 -0.00018 -0.00003
In1 0.00009 0.00032 0.00013
In2 -0.00016 -0.00034 0.00007
In3 0.00022 -0.00044 -0.00022
In4 0.00003 0.00004 -0.00016
In5 0.00081 -0.00016 0.00032
In6 -0.00001 -0.00056 0.00016
In7 -0.00005 -0.00005 0.00012
In8 -0.00045 -0.00005 0.00042
In9 0.00005 0.00128 0.00023
In10 -0.00008 -0.00210 -0.00076
In11 0.00023 -0.00007 0.00022
In12 0.00008 -0.00028 -0.00049
In13 0.00013 -0.00170 -0.00074
In14 -0.00012 0.00007 -0.00021
In15 -0.00018 0.00058 0.00102
In16 -0.00010 0.00098 0.00074

Ni16 moved by 0.00049 0.00091 -0.01496; energy -245367.655054
Si1 0.00006 -0.00001 0.00020
Si2 0.00003 -0.00016 0.00003
Si3 -0.00013 0.00008 0.00001
Si4 0.00021 0.00012 -0.00013
Si5 -0.00009 0.00005 -0.00038
Si6 0.00014 -0.00027 -0.00014
Si7 -0.00009 0.00018 0.00022
Si8 -0.00013 0.00006 0.00038
Si9 0.00015 -0.00039 -0.00023
Si10 -0.00002 -0.00008 0.00002
Si11 0.00018 -0.00020 0.00055
Si12 -0.00046 0.00038 -0.00022
Si13 0.00244 -0.00718 -0.01321
Si14 0.00002 -0.00008 -0.00011
Si15 -0.00021 -0.00010 0.00055
Si16 0.00008 0.01277 -0.02530
Si17 -0.00002 -0.00017 -0.00654
Si18 -0.00002 0.00012 -0.00080
Si19 0.00002 -0.00045 -0.00016
Si20 0.00211 -0.00718 -0.01299
Si21 -0.00009 0.00815 -0.01867
Si22 0.00009 -0.00021 -0.00009
Si23 0.00000 -0.00028 0.00052
Si24 -0.00007 -0.00015 -0.00674
Ni1 -0.00013 0.00008 0.00011
Ni2 0.00031 0.00000 -0.00003
Ni3 -0.00018 -0.00002 0.00001
Ni4 0.00012 -0.00001 -0.00043
Ni5 -0.00011 0.00005 0.00018
Ni6 0.00003 0.00011 0.00017
Ni7 0.00017 0.00020 -0.00046
Ni8 -0.00038 0.00020 -0.00041
Ni9 0.00002 -0.00006 -0.00017
Ni10 -0.00042 0.00004 -0.00026
Ni11 0.00038 -0.00003 0.00001
Ni12 0.00013 0.00003 -0.00034
Ni13 -0.00178 -0.02854 -0.04719
Ni14 0.00020 0.00003 -0.00020
Ni15 -0.00112 0.02361 0.03117
Ni16 0.00029 0.02359 0.15318
Ni17 -0.00017 -0.00003 -0.00100
Ni18 0.00007 -0.00120 -0.00296
Ni19 -0.00003 0.00030 -0.00028
Ni20 -0.00159 -0.02518 -0.04480
Ni21 -0.00027 -0.00005 -0.00012
Ni22 -0.00008 0.00052 -0.00028
Ni23 -0.00018 -0.00104 -0.00396
Ni24 0.00012 0.00021 -0.00028
In1 0.00007 0.00033 -0.00004
In2 -0.00014 -0.00038 0.00006
In3 0.00012 -0.00038 -0.00036
In4 0.00000 0.00007 0.00001
In5 0.00081 -0.00009 0.00034
In6 -0.00002 0.00030 -0.00069
In7 -0.00007 -0.00021 0.00014
In8 -0.00042 -0.00005 0.00033
In9 0.00007 -0.00048 -0.00053
In10 -0.00008 0.00129 0.00070
In11 0.00021 -0.00014 0.00032
In12 0.00007 0.00058 -0.00005
In13 0.00009 0.00209 0.00088
In14 -0.00008 0.00014 -0.00028
In15 -0.00016 0.00060 0.00118
In16 -0.00006 -0.00147 -0.00043

Ni17 moved by 0.01500 0.00000 -0.00028; energy -245367.655198
Si1 0.00005 0.00001 0.00021
Si2 0.00002 -0.00011 0.00008
Si3 -0.00013 0.00004 -0.00001
Si4 0.00024 0.00010 -0.00006
Si5 -0.00010 0.00011 -0.00040
Si6 0.00013 -0.00020 -0.00004
Si7 -0.00009 0.00010 -0.00007
Si8 -0.00013 0.00004 0.00037
Si9 0.00013 -0.00035 -0.00017
Si10 -0.00003 -0.00010 -0.00007
Si11 0.00017 0.00005 0.00024
Si12 -0.00046 0.00035 -0.00018
Si13 -0.00001 0.00023 -0.00006
Si14 0.00197 0.00022 0.00011
Si15 0.05912 0.00087 -0.00222
Si16 0.00084 -0.00009 0.00014
Si17 -0.00144 0.00010 0.00014
Si18 -0.00217 -0.00013 0.00010
Si19 0.00059 -0.00100 -0.00037
Si20 -0.00007 -0.00021 0.00008
Si21 -0.00006 0.00017 0.00009
Si22 0.00013 0.00060 0.00016
Si23 0.00005 -0.00038 0.00052
Si24 0.00003 0.00001 -0.00005
Ni1 -0.00014 0.00006 0.00006
Ni2 0.00029 0.00002 -0.00005
Ni3 -0.00018 -0.00003 0.00003
Ni4 0.00012 -0.00003 -0.00047
Ni5 -0.00010 -0.00002 0.00005
Ni6 0.00003 0.00010 0.00014
Ni7 0.00016 0.00000 -0.00020
Ni8 -0.00037 0.00026 -0.00032
Ni9 0.00004 0.00007 -0.00005
Ni10 -0.00042 -0.00008 -0.00004
Ni11 0.00036 -0.00003 -0.00007
Ni12 0.00015 0.00000 -0.00003
Ni13 -0.00010 -0.00011 0.00008
Ni14 0.05095 -0.00315 -0.00190
Ni15 0.00010 -0.00004 0.00001
Ni16 0.00051 0.00000 -0.00010
Ni17 -0.13399 0.00202 0.00423
Ni18 0.00269 -0.00002 -0.00016
Ni19 -0.00002 0.00052 0.00051
Ni20 -0.00008 0.00020 0.00039
Ni21 0.00202 -0.00016 -0.00007
Ni22 -0.00057 0.00049 -0.00046
Ni23 -0.00015 -0.00006 0.00005
Ni24 0.00020 0.00000 -0.00102
In1 0.00009 0.00029 0.00006
In2 -0.00015 -0.00033 0.00006
In3 0.00021 -0.00042 -0.00037
In4 0.00003 0.00003 0.00003
In5 0.00082 -0.00013 0.00031
In6 -0.00003 -0.00013 -0.00026
In7 -0.00005 -0.00012 0.00013
In8 -0.00047 -0.00005 0.00034
In9 0.01891 0.00001 -0.00017
In10 0.00034 -0.00025 -0.00022
In11 0.00022 -0.00005 0.00028
In12 0.00007 0.00014 -0.00028
In13 0.00006 0.00016 0.00004
In14 -0.00007 -0.00002 -0.00036
In15 -0.00018 0.00065 0.00114
In16 -0.00006 -0.00022 0.00013

Ni17 moved by -0.01500 0.00000 0.00028; energy -245367.655190
Si1 0.00007 -0.00003 0.00020
Si2 0.00004 -0.00009 0.00008
Si3 -0.00014 0.00002 0.00001
Si4 0.00019 0.00011 -0.00010
Si5 -0.00009 0.00009 -0.00039
Si6 0.00014 -0.00022 -0.00009
Si7 -0.00011 0.00008 -0.00004
Si8 -0.00012 0.00007 0.00035
Si9 0.00015 -0.00038 -0.00025
Si10 0.00000 -0.00008 -0.00004
Si11 0.00016 0.00003 0.00025
Si12 -0.00044 0.00037 -0.00033
Si13 -0.00004 0.00030 -0.00001
Si14 -0.00196 -0.00063 -0.00027
Si15 -0.05966 0.00166 -0.00062
Si16 -0.00045 -0.00008 0.00005
Si17 0.00138 0.00007 0.00008
Si18 0.00218 -0.00024 -0.00077
Si19 -0.00055 0.00037 0.00006
Si20 0.00002 -0.00022 0.00013
Si21 -0.00009 0.00015 0.00010
Si22 0.00011 -0.00106 -0.00047
Si23 0.00000 -0.00009 0.00028
Si24 -0.00012 -0.00003 -0.00001
Ni1 -0.00014 0.00011 0.00009
Ni2 0.00031 0.00000 -0.00005
Ni3 -0.00018 0.00004 -0.00003
Ni4 0.00011 -0.00003 -0.00039
Ni5 -0.00011 0.00000 0.00005
Ni6 0.00004 0.00007 0.00019
Ni7 0.00017 0.00000 -0.00028
Ni8 -0.00037 0.00017 -0.00026
Ni9 0.00003 0.00005 -0.00009
Ni10 -0.00042 -0.00004 -0.00002
Ni11 0.00037 -0.00005 0.00011
Ni12 0.00014 0.00000 -0.00002
Ni13 -0.00040 -0.00003 -0.00003
Ni14 -0.05062 0.00010 0.00164
Ni15 -0.00027 -0.00003 -0.00006
Ni16 0.00040 -0.00002 -0.00016
Ni17 0.13376 -0.00109 -0.00136
Ni18 -0.00230 0.00001 0.00014
Ni19 -0.00004 0.00038 -0.00119
Ni20 -0.00016 0.00019 0.00030
Ni21 -0.00260 0.00035 0.00019
Ni22 0.00047 0.00005 -0.00028
Ni23 -0.00004 -0.00005 -0.00002
Ni24 0.00000 0.00003 0.00070
In1 0.00007 0.00036 0.00003
In2 -0.00015 -0.00039 0.00006
In3 0.00013 -0.00040 -0.00020
In4 0.00000 0.00008 -0.00018
In5 0.00080 -0.00012 0.00035
In6 -0.00001 -0.00012 -0.00026
In7 -0.00007 -0.00014 0.00013
In8 -0.00040 -0.00006 0.00040
In9 -0.01878 0.00016 0.00105
In10 -0.00051 -0.00049 0.00012
In11 0.00022 -0.00016 0.00027
In12 0.00008 0.00016 -0.00026
In13 0.00016 0.00021 0.00008
In14 -0.00013 0.00022 -0.00013
In15 -0.00016 0.00053 0.00107
In16 -0.00010 -0.00024 0.00011

Ni17 moved by -0.00002 0.01500 -0.00033; energy -245367.654962
Si1 0.00005 -0.00001 0.00017
Si2 0.00003 -0.00010 0.00004
Si3 -0.00014 0.00004 -0.00001
Si4 0.00021 0.00011 -0.00010
Si5 -0.00009 0.00007 -0.00034
Si6 0.00014 -0.00021 -0.00008
Si7 -0.00011 0.00011 -0.00006
Si8 -0.00013 0.00008 0.00043
Si9 0.00013 -0.00039 -0.00022
Si10 -0.00002 -0.00007 -0.00007
Si11 0.00018 0.00004 0.00029
Si12 -0.00044 0.00039 -0.00034
Si13 -0.00004 0.00045 -0.00009
Si14 0.00014 -0.00152 0.00203
Si15 -0.00093 0.02180 -0.01963
Si16 0.00020 0.00021 -0.00016
Si17 0.00003 -0.00060 0.00078
Si18 -0.00017 0.09707 -0.01056
Si19 -0.00026 0.00012 0.00001
Si20 -0.00003 -0.00025 0.00025
Si21 -0.00008 0.00014 0.00011
Si22 0.00008 -0.00041 -0.00057
Si23 -0.00001 -0.00031 0.00098
Si24 -0.00005 -0.00004 -0.00007
Ni1 -0.00013 0.00009 0.00009
Ni2 0.00030 0.00002 -0.00004
Ni3 -0.00017 0.00002 -0.00007
Ni4 0.00011 -0.00003 -0.00046
Ni5 -0.00010 0.00001 0.00004
Ni6 0.00003 0.00007 0.00019
Ni7 0.00017 0.00001 -0.00022
Ni8 -0.00037 0.00019 -0.00033
Ni9 0.00003 0.00004 -0.00002
Ni10 -0.00042 -0.00007 -0.00005
Ni11 0.00036 -0.00007 0.00008
Ni12 0.00014 0.00000 -0.00003
Ni13 -0.00027 -0.00011 -0.00074
Ni14 -0.00083 0.03861 0.02090
Ni15 -0.00004 -0.00014 -0.00007
Ni16 0.00043 0.00018 -0.00025
Ni17 0.00176 -0.16245 0.00967
Ni18 0.00019 0.00077 -0.00004
Ni19 -0.00011 0.00072 -0.00042
Ni20 -0.00014 0.00021 0.00019
Ni21 -0.00020 -0.00066 0.00029
Ni22 0.00025 0.00300 0.00045
Ni23 -0.00008 -0.00002 -0.00003
Ni24 0.00001 -0.00023 -0.00011
In1 0.00008 0.00033 0.00005
In2 -0.00015 -0.00036 0.00008
In3 0.00029 -0.00039 -0.00027
In4 0.00001 0.00009 -0.00012
In5 0.00082 -0.00009 0.00038
In6 -0.00002 -0.00012 -0.00028
In7 -0.00007 -0.00013 0.00013
In8 -0.00046 -0.00012 0.00047
In9 -0.00024 0.00144 -0.01150
In10 0.00014 0.00175 0.00839
In11 0.00022 -0.00001 0.00017
In12 0.00007 0.00011 -0.00025
In13 0.00011 0.00016 0.00007
In14 -0.00015 0.00008 -0.00029
In15 -0.00019 0.00056 0.00105
In16 -0.00008 -0.00019 0.00010

Ni17 moved by 0.00002 -0.01500 0.00033; energy -245367.655022
Si1 0.00007 -0.00001 0.00024
Si2 0.00003 -0.00010 0.00011
Si3 -0.00013 0.00002 0.00001
Si4 0.00022 0.00011 -0.00006
Si5 -0.00010 0.00013 -0.00044
Si6 0.00013 -0.00021 -0.00005
Si7 -0.00010 0.00008 -0.00005
Si8 -0.00013 0.00004 0.00029
Si9 0.00015 -0.00034 -0.00020
Si10 -0.00001 -0.00010 -0.00004
Si11 0.00015 0.00003 0.00021
Si12 -0.00046 0.00034 -0.00018
Si13 -0.00001 0.00008 0.00001
Si14 -0.00016 0.00099 -0.00255
Si15 0.00046 -0.02132 0.01870
Si16 0.00020 -0.00036 0.00032
Si17 -0.00008 0.00075 -0.00051
Si18 0.00014 -0.09393 0.01010
Si19 0.00031 -0.00072 -0.00028
Si20 -0.00002 -0.00018 -0.00004
Si21 -0.00007 0.00018 0.00009
Si22 0.00016 -0.00008 0.00024
Si23 0.00005 -0.00014 -0.00019
Si24 -0.00004 0.00001 0.00001
Ni1 -0.00015 0.00009 0.00005
Ni2 0.00030 0.00000 -0.00006
Ni3 -0.00019 -0.00002 0.00007
Ni4 0.00012 -0.00003 -0.00039
Ni5 -0.00011 -0.00002 0.00005
Ni6 0.00004 0.00011 0.00014
Ni7 0.00016 0.00000 -0.00025
Ni8 -0.00037 0.00024 -0.00025
Ni9 0.00004 0.00007 -0.00012
Ni10 -0.00042 -0.00006 -0.00002
Ni11 0.00037 -0.00002 -0.00005
Ni12 0.00015 0.00000 -0.00003
Ni13 -0.00022 -0.00003 0.00081
Ni14 0.00122 -0.03913 -0.02087
Ni15 -0.00013 0.00008 0.00003
Ni16 0.00047 -0.00020 -0.00002
Ni17 -0.00202 0.15881 -0.00824
Ni18 0.00020 -0.00079 0.00001
Ni19 0.00003 0.00017 -0.00023
Ni20 -0.00011 0.00018 0.00050
Ni21 -0.00038 0.00086 -0.00016
Ni22 -0.00035 -0.00241 -0.00126
Ni23 -0.00011 -0.00009 0.00006
Ni24 0.00018 0.00026 -0.00019
In1 0.00008 0.00032 0.00004
In2 -0.00015 -0.00036 0.00004
In3 0.00005 -0.00043 -0.00030
In4 0.00002 0.00002 -0.00003
In5 0.00079 -0.00016 0.00027
In6 -0.00002 -0.00014 -0.00024
In7 -0.00006 -0.00013 0.00013
In8 -0.00041 0.00001 0.00028
In9 0.00035 -0.00063 0.01145
In10 -0.00029 -0.00251 -0.00818
In11 0.00022 -0.00021 0.00037
In12 0.00008 0.00018 -0.00030
In13 0.00010 0.00020 0.00005
In14 -0.00005 0.00012 -0.00021
In15 -0.00015 0.00062 0.00115
In16 -0.00008 -0.00027 0.00014

Ni17 moved by -0.00049 -0.00091 0.01496; energy -245367.655647
Si1 0.00006 -0.00009 0.00024
Si2 0.00001 -0.00005 0.00006
Si3 -0.00013 0.00005 0.00006
Si4 0.00022 0.00008 -0.00005
Si5 -0.00011 0.00008 -0.00048
Si6 0.00014 -0.00028 -0.00010
Si7 -0.00010 0.00008 -0.00008
Si8 -0.00014 0.00018 0.00037
Si9 0.00014 -0.00041 -0.00017
Si10 0.00000 -0.00008 -0.00003
Si11 0.00016 0.00009 0.00024
Si12 -0.00046 0.00030 -0.00041
Si13 -0.00003 -0.00102 -0.00077
Si14 0.00040 -0.00564 0.00295
Si15 -0.00189 -0.02110 0.02985
Si16 0.00015 0.00029 -0.00117
Si17 -0.00007 0.00024 -0.00795
Si18 0.00021 -0.00237 -0.00157
Si19 0.00090 -0.00167 0.00030
Si20 -0.00002 -0.00025 0.00000
Si21 -0.00010 0.00019 -0.00012
Si22 0.00018 -0.00018 -0.00053
Si23 -0.00014 0.00040 -0.00082
Si24 -0.00008 0.00000 0.00001
Ni1 -0.00015 0.00008 0.00007
Ni2 0.00031 0.00006 0.00001
Ni3 -0.00021 0.00003 -0.00009
Ni4 0.00013 0.00002 -0.00037
Ni5 -0.00010 -0.00002 0.00002
Ni6 0.00006 0.00009 0.00019
Ni7 0.00017 -0.00004 -0.00024
Ni8 -0.00038 0.00019 -0.00031
Ni9 0.00003 0.00005 -0.00001
Ni10 -0.00042 -0.00006 -0.00003
Ni11 0.00039 -0.00002 0.00011
Ni12 0.00015 0.00001 -0.00003
Ni13 -0.00026 -0.00075 -0.00109
Ni14 -0.00342 0.01618 -0.00849
Ni15 -0.00007 0.00034 0.00045
Ni16 0.00046 0.00006 0.00079
Ni17 0.00541 0.01666 -0.07235
Ni18 0.00018 0.00005 0.00881
Ni19 0.00063 0.00056 0.00008
Ni20 -0.00013 -0.00021 0.00050
Ni21 -0.00049 0.00260 0.00863
Ni22 -0.00054 -0.00147 0.00209
Ni23 -0.00008 -0.00016 0.00023
Ni24 -0.00089 0.00032 0.00196
In1 0.00007 0.00032 0.00002
In2 -0.00014 -0.00035 0.00004
In3 0.00010 -0.00018 -0.00004
In4 0.00000 0.00000 -0.00019
In5 0.00080 -0.00006 0.00043
In6 -0.00001 -0.00017 -0.00021
In7 -0.00007 -0.00006 0.00016
In8 -0.00046 -0.00004 0.00035
In9 -0.00087 -0.00532 0.02172
In10 0.00018 0.00182 0.01588
In11 0.00026 -0.00009 0.00028
In12 0.00007 0.00014 -0.00030
In13 0.00013 0.00003 0.00007
In14 -0.00002 -0.00005 0.00001
In15 -0.00004 0.00072 0.00089
In16 -0.00008 -0.00011 0.00014

Ni17 moved by 0.00049 0.00091 -0.01496; energy -245367.655653
Si1 0.00006 0.00008 0.00018
Si2 0.00005 -0.00014 0.00010
Si3 -0.00013 0.00002 -0.00006
Si4 0.00022 0.00013 -0.00012
Si5 -0.00008 0.00012 -0.00031
Si6 0.00013 -0.00014 -0.00003
Si7 -0.00010 0.00010 -0.00003
Si8 -0.00012 -0.00007 0.00035
Si9 0.00014 -0.00032 -0.00025
Si10 -0.00003 -0.00009 -0.00008
Si11 0.00017 -0.00001 0.00025
Si12 -0.00044 0.00043 -0.00012
Si13 -0.00002 0.00158 0.00064
Si14 -0.00044 0.00465 -0.00421
Si15 0.00173 0.02232 -0.03044
Si16 0.00025 -0.00047 0.00127
Si17 0.00001 -0.00010 0.00812
Si18 -0.00022 0.00192 0.00081
Si19 -0.00086 0.00117 -0.00066
Si20 -0.00003 -0.00021 0.00021
Si21 -0.00005 0.00013 0.00030
Si22 0.00004 -0.00028 0.00022
Si23 0.00019 -0.00087 0.00164
Si24 -0.00002 -0.00002 -0.00008
Ni1 -0.00013 0.00009 0.00007
Ni2 0.00029 -0.00004 -0.00010
Ni3 -0.00016 -0.00002 0.00009
Ni4 0.00010 -0.00008 -0.00049
Ni5 -0.00011 0.00001 0.00007
Ni6 0.00001 0.00008 0.00014
Ni7 0.00016 0.00005 -0.00023
Ni8 -0.00036 0.00024 -0.00027
Ni9 0.00003 0.00007 -0.00012
Ni10 -0.00042 -0.00007 -0.00004
Ni11 0.00034 -0.00007 -0.00006
Ni12 0.00013 -0.00001 -0.00003
Ni13 -0.00024 0.00059 0.00109
Ni14 0.00387 -0.01645 0.00985
Ni15 -0.00009 -0.00040 -0.00053
Ni16 0.00045 -0.00007 -0.00100
Ni17 -0.00597 -0.01732 0.07180
Ni18 0.00022 -0.00005 -0.00847
Ni19 -0.00071 0.00033 -0.00079
Ni20 -0.00011 0.00059 0.00019
Ni21 -0.00010 -0.00246 -0.00856
Ni22 0.00048 0.00220 -0.00291
Ni23 -0.00011 0.00006 -0.00018
Ni24 0.00110 -0.00030 -0.00227
In1 0.00009 0.00033 0.00007
In2 -0.00016 -0.00037 0.00008
In3 0.00024 -0.00064 -0.00053
In4 0.00003 0.00011 0.00003
In5 0.00082 -0.00020 0.00022
In6 -0.00002 -0.00009 -0.00031
In7 -0.00005 -0.00020 0.00010
In8 -0.00041 -0.00006 0.00040
In9 0.00086 0.00568 -0.02117
In10 -0.00031 -0.00220 -0.01485
In11 0.00018 -0.00012 0.00027
In12 0.00007 0.00015 -0.00024
In13 0.00009 0.00032 0.00005
In14 -0.00017 0.00025 -0.00051
In15 -0.00029 0.00046 0.00132
In16 -0.00008 -0.00034 0.00010

Ni18 moved by 0.01500 0.00000 -0.00028; energy -245367.655211
Si1 0.00005 -0.00001 0.00022
Si2 0.00004 -0.00011 0.00007
Si3 -0.00016 0.00004 0.00001
Si4 0.00022 0.00011 -0.00008
Si5 -0.00009 0.00009 -0.00040
Si6 0.00014 -0.00021 -0.00008
Si7 -0.00010 0.00010 -0.00004
Si8 -0.00013 0.00006 0.00035
Si9 0.00014 -0.00037 -0.00020
Si10 -0.00001 -0.00009 -0.00006
Si11 0.00021 0.00004 0.00025
Si12 -0.00045 0.00036 -0.00027
Si13 0.00177 0.00042 0.00003
Si14 0.00002 -0.00008 -0.00011
Si15 0.00042 0.00003 -0.00009
Si16 0.05914 -0.00123 0.00029
Si17 -0.00197 0.00020 0.00029
Si18 -0.00144 -0.00006 -0.00015
Si19 0.00003 -0.00043 -0.00017
Si20 0.00081 -0.00030 0.00009
Si21 -0.00023 0.00018 0.00007
Si22 0.00014 0.00000 -0.00020
Si23 0.00005 -0.00028 0.00043
Si24 0.00042 -0.00003 -0.00005
Ni1 -0.00013 0.00009 0.00008
Ni2 0.00031 0.00000 -0.00004
Ni3 -0.00018 0.00001 0.00000
Ni4 0.00011 -0.00004 -0.00043
Ni5 -0.00007 -0.00001 0.00005
Ni6 0.00002 0.00009 0.00017
Ni7 0.00017 0.00001 -0.00024
Ni8 -0.00038 0.00021 -0.00028
Ni9 0.00003 0.00006 -0.00006
Ni10 -0.00044 -0.00007 -0.00005
Ni11 0.00037 -0.00005 0.00001
Ni12 0.00011 -0.00001 -0.00004
Ni13 0.04901 0.00125 -0.00026
Ni14 0.00035 -0.00028 0.00055
Ni15 0.00236 -0.00003 -0.00012
Ni16 -0.00023 0.00003 -0.00005
Ni17 0.00236 -0.00014 -0.00021
Ni18 -0.13315 -0.00075 0.00087
Ni19 -0.00008 0.00045 -0.00011
Ni20 0.00018 0.00021 0.00032
Ni21 -0.00011 0.00008 0.00005
Ni22 0.00006 0.00030 -0.00045
Ni23 -0.00066 -0.00003 0.00005
Ni24 0.00008 -0.00003 -0.00024
In1 0.00009 0.00032 0.00004
In2 -0.00017 -0.00036 0.00007
In3 0.00016 -0.00041 -0.00028
In4 0.00002 0.00007 -0.00008
In5 0.00081 -0.00014 0.00033
In6 0.00000 -0.00012 -0.00026
In7 -0.00008 -0.00014 0.00013
In8 -0.00043 -0.00006 0.00038
In9 0.00044 0.00046 -0.00008
In10 0.02007 -0.00013 -0.00105
In11 0.00020 -0.00011 0.00025
In12 0.00002 0.00015 -0.00026
In13 -0.00004 0.00017 0.00008
In14 -0.00010 0.00009 -0.00026
In15 -0.00017 0.00059 0.00110
In16 0.00005 -0.00021 0.00012

Ni18 moved by -0.01500 0.00000 0.00028; energy -245367.655185
Si1 0.00007 -0.00001 0.00019
Si2 0.00002 -0.00009 0.00009
Si3 -0.00010 0.00003 -0.00001
Si4 0.00021 0.00011 -0.00009
Si5 -0.00009 0.00011 -0.00039
Si6 0.00013 -0.00021 -0.00005
Si7 -0.00010 0.00008 -0.00006
Si8 -0.00013 0.00005 0.00036
Si9 0.00014 -0.00036 -0.00022
Si10 -0.00002 -0.00009 -0.00006
Si11 0.00012 0.00004 0.00024
Si12 -0.00046 0.00036 -0.00025
Si13 -0.00181 0.00024 -0.00007
Si14 -0.00004 -0.00020 -0.00006
Si15 -0.00088 0.00014 -0.00004
Si16 -0.05870 -0.00132 0.00255
Si17 0.00192 0.00023 0.00011
Si18 0.00145 -0.00004 -0.00037
Si19 0.00002 -0.00020 -0.00016
Si20 -0.00086 -0.00014 0.00010
Si21 0.00008 0.00014 0.00014
Si22 0.00011 -0.00048 -0.00012
Si23 -0.00001 -0.00018 0.00038
Si24 -0.00051 0.00000 -0.00002
Ni1 -0.00015 0.00008 0.00006
Ni2 0.00029 0.00001 -0.00006
Ni3 -0.00019 0.00000 0.00000
Ni4 0.00012 -0.00002 -0.00043
Ni5 -0.00014 -0.00001 0.00004
Ni6 0.00005 0.00009 0.00017
Ni7 0.00016 0.00000 -0.00024
Ni8 -0.00036 0.00022 -0.00030
Ni9 0.00004 0.00006 -0.00008
Ni10 -0.00041 -0.00006 -0.00002
Ni11 0.00036 -0.00004 0.00002
Ni12 0.00018 0.00001 -0.00002
Ni13 -0.04948 0.00108 0.00165
Ni14 0.00000 -0.00021 0.00051
Ni15 -0.00252 -0.00001 0.00003
Ni16 0.00114 -0.00003 -0.00016
Ni17 -0.00263 -0.00013 -0.00001
Ni18 0.13348 -0.00039 -0.00391
Ni19 0.00001 0.00045 -0.00054
Ni20 -0.00042 0.00020 0.00036
Ni21 -0.00047 0.00011 0.00003
Ni22 -0.00017 0.00027 -0.00027
Ni23 0.00047 -0.00008 -0.00001
Ni24 0.00010 0.00006 -0.00008
In1 0.00007 0.00033 0.00005
In2 -0.00013 -0.00036 0.00006
In3 0.00018 -0.00040 -0.00030
In4 0.00001 0.00005 -0.00007
In5 0.00080 -0.00012 0.00033
In6 -0.00003 -0.00013 -0.00025
In7 -0.00004 -0.00012 0.00013
In8 -0.00044 -0.00005 0.00037
In9 -0.00032 0.00029 -0.00011
In10 -0.02026 -0.00002 -0.00019
In11 0.00023 -0.00011 0.00029
In12 0.00013 0.00015 -0.00028
In13 0.00025 0.00019 0.00003
In14 -0.00010 0.00012 -0.00022
In15 -0.00016 0.00059 0.00110
In16 -0.00021 -0.00025 0.00011

Ni18 moved by -0.00002 0.01500 -0.00033; energy -245367.655046
Si1 0.00007 -0.00002 0.00021
Si2 0.00002 -0.00006 0.00005
Si3 -0.00013 0.00003 0.00002
Si4 0.00021 0.00011 -0.00008
Si5 -0.00009 0.00013 -0.00037
Si6 0.00013 -0.00019 -0.00003
Si7 -0.00010 0.00003 -0.00003
Si8 -0.00012 0.00006 0.00033
Si9 0.00014 -0.00034 -0.00019
Si10 -0.00001 -0.00005 -0.00004
Si11 0.00016 0.00007 0.00035
Si12 -0.00045 0.00036 -0.00024
Si13 -0.00001 -0.00183 -0.00011
Si14 -0.00002 0.00002 0.00009
Si15 -0.00021 0.00032 -0.00019
Si16 -0.00014 0.02126 -0.01906
Si17 -0.00026 0.09221 -0.01013
Si18 0.00002 -0.00049 0.00028
Si19 0.00003 -0.00042 -0.00004
Si20 -0.00001 0.00024 0.00045
Si21 -0.00008 -0.00019 -0.00009
Si22 0.00001 -0.00014 -0.00023
Si23 0.00000 -0.00035 0.00046
Si24 -0.00006 0.00014 -0.00025
Ni1 -0.00014 0.00010 0.00009
Ni2 0.00030 0.00001 -0.00002
Ni3 -0.00018 -0.00001 0.00004
Ni4 0.00011 -0.00005 -0.00046
Ni5 -0.00010 -0.00002 -0.00001
Ni6 0.00003 0.00007 0.00011
Ni7 0.00016 0.00009 -0.00021
Ni8 -0.00037 0.00022 -0.00031
Ni9 0.00004 0.00008 -0.00002
Ni10 -0.00042 -0.00012 -0.00012
Ni11 0.00036 -0.00005 0.00000
Ni12 0.00014 -0.00006 -0.00015
Ni13 0.00020 0.03717 0.02150
Ni14 0.00016 -0.00039 -0.00062
Ni15 -0.00011 -0.00028 -0.00003
Ni16 0.00048 0.00228 0.00118
Ni17 -0.00015 0.00064 -0.00020
Ni18 0.00040 -0.15453 0.01122
Ni19 0.00001 0.00058 -0.00023
Ni20 -0.00013 0.00012 0.00027
Ni21 -0.00022 -0.00005 -0.00005
Ni22 -0.00005 0.00048 -0.00045
Ni23 -0.00008 0.00000 0.00026
Ni24 0.00007 -0.00010 -0.00018
In1 0.00008 0.00034 0.00005
In2 -0.00016 -0.00037 0.00008
In3 0.00018 -0.00043 -0.00033
In4 0.00001 0.00008 -0.00009
In5 0.00080 -0.00013 0.00034
In6 -0.00002 -0.00007 -0.00024
In7 -0.00006 -0.00014 0.00016
In8 -0.00044 -0.00004 0.00037
In9 0.00025 0.00267 0.00823
In10 -0.00036 0.00033 -0.01194
In11 0.00023 -0.00011 0.00029
In12 0.00007 0.00013 -0.00037
In13 0.00010 0.00006 -0.00021
In14 -0.00009 0.00012 -0.00025
In15 -0.00016 0.00063 0.00111
In16 -0.00009 -0.00016 0.00004

Ni18 moved by 0.00002 -0.01500 0.00033; energy -245367.655006
Si1 0.00005 0.00000 0.00020
Si2 0.00004 -0.00013 0.00011
Si3 -0.00013 0.00004 -0.00002
Si4 0.00022 0.00010 -0.00008
Si5 -0.00010 0.00007 -0.00042
Si6 0.00014 -0.00023 -0.00009
Si7 -0.00010 0.00015 -0.00007
Si8 -0.00013 0.00006 0.00039
Si9 0.00014 -0.00039 -0.00023
Si10 -0.00002 -0.00012 -0.00007
Si11 0.00017 0.00001 0.00014
Si12 -0.00045 0.00037 -0.00029
Si13 -0.00004 0.00258 0.00029
Si14 0.00000 -0.00030 -0.00024
Si15 -0.00024 -0.00016 0.00009
Si16 0.00055 -0.02175 0.02004
Si17 0.00021 -0.09493 0.01037
Si18 -0.00002 0.00041 -0.00083
Si19 0.00002 -0.00021 -0.00029
Si20 -0.00005 -0.00071 -0.00029
Si21 -0.00007 0.00052 0.00028
Si22 0.00024 -0.00035 -0.00009
Si23 0.00005 -0.00011 0.00034
Si24 -0.00004 -0.00016 0.00020
Ni1 -0.00014 0.00007 0.00005
Ni2 0.00030 0.00000 -0.00008
Ni3 -0.00018 0.00001 -0.00005
Ni4 0.00012 -0.00002 -0.00040
Ni5 -0.00011 0.00001 0.00011
Ni6 0.00004 0.00011 0.00022
Ni7 0.00017 -0.00008 -0.00026
Ni8 -0.00037 0.00021 -0.00027
Ni9 0.00002 0.00004 -0.00012
Ni10 -0.00042 -0.00001 0.00006
Ni11 0.00037 -0.00004 0.00004
Ni12 0.00014 0.00006 0.00010
Ni13 -0.00068 -0.03727 -0.02043
Ni14 0.00019 -0.00009 0.00166
Ni15 -0.00006 0.00020 -0.00005
Ni16 0.00043 -0.00228 -0.00137
Ni17 -0.00012 -0.00091 -0.00001
Ni18 -0.00004 0.15755 -0.01286
Ni19 -0.00008 0.00032 -0.00041
Ni20 -0.00012 0.00027 0.00042
Ni21 -0.00035 0.00025 0.00012
Ni22 -0.00005 0.00009 -0.00028
Ni23 -0.00011 -0.00011 -0.00023
Ni24 0.00010 0.00013 -0.00013
In1 0.00008 0.00031 0.00004
In2 -0.00015 -0.00035 0.00004
In3 0.00016 -0.00039 -0.00025
In4 0.00002 0.00004 -0.00007
In5 0.00082 -0.00012 0.00031
In6 -0.00002 -0.00019 -0.00028
In7 -0.00006 -0.00012 0.00010
In8 -0.00042 -0.00007 0.00038
In9 -0.00014 -0.00192 -0.00874
In10 0.00019 -0.00115 0.01172
In11 0.00021 -0.00011 0.00025
In12 0.00007 0.00017 -0.00017
In13 0.00011 0.00029 0.00033
In14 -0.00011 0.00008 -0.00024
In15 -0.00017 0.00056 0.00109
In16 -0.00007 -0.00030 0.00019

Ni18 moved by -0.00049 -0.00091 0.01496; energy -245367.655742
Si1 0.00005 -0.00001 0.00021
Si2 0.00003 -0.00012 0.00009
Si3 -0.00013 0.00005 0.00005
Si4 0.00022 0.00009 -0.00004
Si5 -0.00011 0.00013 -0.00042
Si6 0.00014 -0.00018 -0.00004
Si7 -0.00010 0.00014 -0.00007
Si8 -0.00013 0.00007 0.00035
Si9 0.00014 -0.00037 -0.00021
Si10 -0.00001 -0.00001 -0.00004
Si11 0.00016 0.00013 0.00033
Si12 -0.00046 0.00034 -0.00036
Si13 -0.00011 -0.00645 -0.00089
Si14 0.00006 -0.00130 -0.00081
Si15 -0.00028 0.00059 -0.00113
Si16 -0.00249 -0.02312 0.02964
Si17 0.00008 -0.00161 -0.00112
Si18 0.00003 0.00012 -0.00832
Si19 0.00003 -0.00061 -0.00034
Si20 -0.00005 0.00007 0.00045
Si21 -0.00010 0.00039 -0.00072
Si22 0.00002 -0.00019 -0.00007
Si23 0.00005 -0.00006 0.00025
Si24 -0.00008 -0.00003 -0.00078
Ni1 -0.00015 0.00007 -0.00002
Ni2 0.00031 0.00005 0.00001
Ni3 -0.00020 0.00000 -0.00004
Ni4 0.00012 -0.00001 -0.00040
Ni5 -0.00012 -0.00003 -0.00010
Ni6 0.00004 0.00009 0.00017
Ni7 0.00016 0.00006 -0.00014
Ni8 -0.00035 0.00020 -0.00026
Ni9 0.00005 0.00010 0.00009
Ni10 -0.00043 -0.00022 -0.00016
Ni11 0.00038 -0.00005 0.00006
Ni12 0.00015 -0.00007 -0.00004
Ni13 -0.00292 0.01595 -0.00833
Ni14 0.00019 -0.00104 -0.00067
Ni15 -0.00008 0.00215 0.00766
Ni16 0.00050 -0.00082 0.00262
Ni17 -0.00021 -0.00002 0.00835
Ni18 0.00579 0.02016 -0.06804
Ni19 0.00025 0.00043 -0.00044
Ni20 -0.00011 -0.00086 0.00144
Ni21 -0.00032 0.00034 0.00079
Ni22 -0.00013 0.00036 0.00052
Ni23 -0.00002 -0.00020 0.00173
Ni24 -0.00008 0.00007 0.00019
In1 0.00007 0.00030 0.00009
In2 -0.00014 -0.00034 0.00009
In3 0.00018 -0.00036 -0.00017
In4 0.00004 0.00003 -0.00014
In5 0.00082 -0.00010 0.00038
In6 -0.00002 -0.00009 -0.00012
In7 -0.00005 -0.00017 0.00011
In8 -0.00045 -0.00007 0.00047
In9 0.00017 0.00214 0.01500
In10 -0.00046 -0.00642 0.02257
In11 0.00023 -0.00003 0.00015
In12 0.00008 0.00000 -0.00034
In13 0.00012 -0.00022 0.00003
In14 -0.00008 -0.00006 -0.00024
In15 -0.00022 0.00065 0.00097
In16 -0.00010 -0.00004 0.00014

Ni18 moved by 0.00049 0.00091 -0.01496; energy -245367.655609
Si1 0.00006 0.00000 0.00020
Si2 0.00004 -0.00008 0.00007
Si3 -0.00014 0.00002 -0.00004
Si4 0.00021 0.00012 -0.00012
Si5 -0.00008 0.00007 -0.00037
Si6 0.00013 -0.00024 -0.00008
Si7 -0.00010 0.00005 -0.00004
Si8 -0.00012 0.00005 0.00037
Si9 0.00014 -0.00036 -0.00021
Si10 -0.00002 -0.00016 -0.00007
Si11 0.00017 -0.00005 0.00016
Si12 -0.00044 0.00039 -0.00016
Si13 0.00008 0.00746 0.00162
Si14 -0.00008 0.00099 0.00069
Si15 -0.00017 -0.00042 0.00108
Si16 0.00258 0.02191 -0.02905
Si17 -0.00012 0.00213 0.00164
Si18 -0.00002 -0.00019 0.00787
Si19 0.00002 0.00001 0.00001
Si20 0.00000 -0.00058 -0.00020
Si21 -0.00005 -0.00007 0.00089
Si22 0.00023 -0.00029 -0.00025
Si23 -0.00001 -0.00041 0.00056
Si24 -0.00002 0.00001 0.00067
Ni1 -0.00013 0.00010 0.00016
Ni2 0.00029 -0.00004 -0.00012
Ni3 -0.00017 0.00001 0.00004
Ni4 0.00011 -0.00005 -0.00045
Ni5 -0.00009 0.00001 0.00019
Ni6 0.00002 0.00008 0.00016
Ni7 0.00017 -0.00005 -0.00033
Ni8 -0.00039 0.00023 -0.00032
Ni9 0.00002 0.00002 -0.00024
Ni10 -0.00041 0.00009 0.00010
Ni11 0.00035 -0.00004 -0.00002
Ni12 0.00014 0.00008 -0.00002
Ni13 0.00230 -0.01623 0.00806
Ni14 0.00017 0.00058 0.00177
Ni15 -0.00009 -0.00217 -0.00772
Ni16 0.00040 0.00068 -0.00279
Ni17 -0.00006 -0.00026 -0.00894
Ni18 -0.00509 -0.01970 0.06871
Ni19 -0.00034 0.00047 -0.00022
Ni20 -0.00013 0.00127 -0.00071
Ni21 -0.00027 -0.00014 -0.00070
Ni22 0.00003 0.00021 -0.00128
Ni23 -0.00017 0.00010 -0.00164
Ni24 0.00026 -0.00005 -0.00050
In1 0.00009 0.00035 0.00000
In2 -0.00016 -0.00038 0.00003
In3 0.00016 -0.00046 -0.00040
In4 -0.00001 0.00009 -0.00001
In5 0.00079 -0.00015 0.00027
In6 -0.00001 -0.00018 -0.00040
In7 -0.00007 -0.00009 0.00015
In8 -0.00042 -0.00004 0.00028
In9 -0.00008 -0.00178 -0.01632
In10 0.00041 0.00606 -0.02340
In11 0.00021 -0.00019 0.00040
In12 0.00007 0.00030 -0.00019
In13 0.00010 0.00056 0.00007
In14 -0.00012 0.00027 -0.00025
In15 -0.00012 0.00053 0.00123
In16 -0.00007 -0.00042 0.00010

Ni19 moved by 0.01500 0.00000 -0.00028; energy -245367.655203
Si1 0.00008 -0.00001 0.00020
Si2 0.00003 -0.00010 0.00005
Si3 -0.00013 0.00003 -0.00002
Si4 0.00019 0.00010 -0.00014
Si5 -0.00009 0.00009 -0.00041
Si6 0.00014 -0.00023 -0.00006
Si7 -0.00010 0.00010 -0.00006
Si8 -0.00013 0.00006 0.00027
Si9 0.00015 -0.00033 -0.00034
Si10 -0.00002 -0.00009 -0.00006
Si11 0.00017 0.00004 0.00024
Si12 -0.00047 0.00028 -0.00027
Si13 -0.00004 0.00015 -0.00001
Si14 0.00078 -0.00011 0.00105
Si15 -0.00054 -0.00052 0.00001
Si16 0.00020 -0.00005 0.00005
Si17 0.00000 0.00014 0.00003
Si18 0.00013 0.00023 -0.00123
Si19 0.00786 -0.00820 0.01474
Si20 -0.00003 -0.00015 0.00013
Si21 -0.00007 0.00015 0.00009
Si22 0.09614 0.00211 0.00085
Si23 0.04882 0.00035 -0.00274
Si24 -0.00005 -0.00003 0.00001
Ni1 -0.00013 0.00006 0.00010
Ni2 0.00030 0.00002 -0.00003
Ni3 -0.00023 0.00002 0.00001
Ni4 0.00016 -0.00003 -0.00033
Ni5 -0.00010 -0.00001 0.00008
Ni6 0.00004 0.00011 0.00023
Ni7 0.00017 -0.00001 -0.00023
Ni8 -0.00043 0.00023 -0.00022
Ni9 0.00003 0.00007 -0.00007
Ni10 -0.00043 -0.00006 -0.00002
Ni11 0.00039 -0.00005 0.00044
Ni12 0.00014 0.00000 -0.00004
Ni13 -0.00027 -0.00005 0.00010
Ni14 0.00006 0.00087 0.00003
Ni15 -0.00006 0.00000 -0.00001
Ni16 0.00046 0.00000 -0.00014
Ni17 -0.00012 -0.00019 0.00059
Ni18 0.00015 0.00004 0.00026
Ni19 -0.12867 0.00443 -0.01013
Ni20 -0.00014 0.00013 0.00023
Ni21 -0.00023 -0.00065 -0.00249
Ni22 0.00605 0.00299 0.00392
Ni23 -0.00011 -0.00005 0.00006
Ni24 -0.03186 -0.00283 -0.00508
In1 0.00008 0.00032 0.00004
In2 -0.00015 -0.00036 0.00005
In3 0.00154 -0.00058 -0.00009
In4 0.00011 -0.00015 -0.00035
In5 0.00080 -0.00019 0.00030
In6 -0.00002 -0.00013 -0.00026
In7 -0.00006 -0.00012 0.00013
In8 -0.00041 0.00014 0.00044
In9 0.00012 0.00052 0.00010
In10 -0.00016 -0.00060 0.00012
In11 0.00021 -0.00005 0.00047
In12 0.00007 0.00014 -0.00025
In13 0.00011 0.00019 0.00004
In14 0.00019 0.00008 -0.00082
In15 -0.00057 0.00198 0.00034
In16 -0.00008 -0.00025 0.00010

Ni19 moved by -0.01500 0.00000 0.00028; energy -245367.655264
Si1 0.00004 0.00000 0.00021
Si2 0.00003 -0.00009 0.00010
Si3 -0.00013 0.00004 0.00002
Si4 0.00024 0.00011 -0.00003
Si5 -0.00009 0.00011 -0.00038
Si6 0.00013 -0.00019 -0.00006
Si7 -0.00011 0.00009 -0.00005
Si8 -0.00013 0.00006 0.00045
Si9 0.00013 -0.00040 -0.00008
Si10 -0.00001 -0.00009 -0.00005
Si11 0.00016 0.00004 0.00025
Si12 -0.00042 0.00044 -0.00025
Si13 -0.00001 0.00036 -0.00005
Si14 -0.00082 -0.00013 -0.00127
Si15 0.00006 0.00066 -0.00015
Si16 0.00020 -0.00009 0.00014
Si17 -0.00005 0.00000 0.00024
Si18 -0.00014 -0.00030 0.00066
Si19 -0.00795 0.00714 -0.01493
Si20 -0.00002 -0.00028 0.00008
Si21 -0.00008 0.00017 0.00012
Si22 -0.09589 0.00222 0.00051
Si23 -0.04878 -0.00354 0.00224
Si24 -0.00004 0.00000 -0.00006
Ni1 -0.00015 0.00012 0.00004
Ni2 0.00030 -0.00001 -0.00006
Ni3 -0.00013 -0.00001 -0.00001
Ni4 0.00007 -0.00004 -0.00053
Ni5 -0.00011 -0.00001 0.00001
Ni6 0.00002 0.00006 0.00010
Ni7 0.00017 0.00002 -0.00025
Ni8 -0.00031 0.00020 -0.00035
Ni9 0.00003 0.00005 -0.00007
Ni10 -0.00041 -0.00007 -0.00005
Ni11 0.00034 -0.00004 -0.00039
Ni12 0.00015 0.00000 -0.00002
Ni13 -0.00023 -0.00008 -0.00006
Ni14 0.00028 -0.00135 0.00105
Ni15 -0.00010 -0.00007 -0.00003
Ni16 0.00044 -0.00001 -0.00013
Ni17 -0.00014 -0.00008 -0.00073
Ni18 0.00024 -0.00005 -0.00033
Ni19 0.12884 -0.00529 0.00835
Ni20 -0.00011 0.00026 0.00045
Ni21 -0.00029 0.00082 0.00258
Ni22 -0.00625 -0.00245 -0.00419
Ni23 -0.00008 -0.00005 -0.00003
Ni24 0.03210 0.00296 0.00476
In1 0.00008 0.00032 0.00005
In2 -0.00015 -0.00036 0.00008
In3 -0.00124 -0.00025 -0.00054
In4 -0.00009 0.00024 0.00021
In5 0.00081 -0.00006 0.00035
In6 -0.00001 -0.00013 -0.00025
In7 -0.00006 -0.00014 0.00013
In8 -0.00045 -0.00025 0.00031
In9 0.00000 0.00026 -0.00035
In10 0.00000 -0.00018 -0.00016
In11 0.00022 -0.00016 0.00008
In12 0.00007 0.00015 -0.00030
In13 0.00010 0.00017 0.00008
In14 -0.00038 0.00013 0.00027
In15 0.00020 -0.00074 0.00215
In16 -0.00008 -0.00022 0.00013

Ni19 moved by -0.00002 0.01500 -0.00033; energy -245367.654176
Si1 0.00004 -0.00004 0.00021
Si2 0.00003 -0.00008 0.00005
Si3 -0.00013 0.00001 0.00002
Si4 0.00023 0.00016 -0.00003
Si5 -0.00011 0.00012 -0.00032
Si6 0.00013 -0.00017 -0.00007
Si7 -0.00011 0.00008 -0.00005
Si8 -0.00015 0.00012 0.00026
Si9 0.00011 -0.00037 0.00001
Si10 -0.00001 -0.00009 -0.00007
Si11 0.00017 0.00003 0.00025
Si12 -0.00038 0.00037 -0.00052
Si13 -0.00001 0.00024 -0.00012
Si14 0.00028 -0.00025 0.00133
Si15 -0.00034 0.00050 0.00010
Si16 0.00018 -0.00010 0.00014
Si17 0.00004 0.00018 -0.00001
Si18 0.00001 0.00034 -0.00026
Si19 -0.01149 0.01203 -0.02641
Si20 -0.00002 -0.00019 0.00010
Si21 -0.00007 0.00014 0.00015
Si22 -0.00479 0.03612 0.01536
Si23 0.00290 0.02505 0.01503
Si24 -0.00004 0.00002 -0.00011
Ni1 -0.00014 0.00015 0.00011
Ni2 0.00030 -0.00001 -0.00005
Ni3 -0.00016 -0.00002 0.00010
Ni4 0.00011 -0.00003 -0.00044
Ni5 -0.00011 -0.00002 0.00005
Ni6 0.00005 0.00005 0.00008
Ni7 0.00016 0.00003 -0.00019
Ni8 -0.00032 0.00023 0.00008
Ni9 0.00003 0.00007 -0.00008
Ni10 -0.00042 -0.00008 -0.00003
Ni11 0.00029 -0.00008 -0.00037
Ni12 0.00015 -0.00002 -0.00003
Ni13 -0.00024 -0.00013 0.00003
Ni14 0.00074 -0.00019 0.00035
Ni15 -0.00009 0.00003 -0.00003
Ni16 0.00047 -0.00001 0.00002
Ni17 -0.00008 0.00015 0.00005
Ni18 0.00019 0.00012 -0.00004
Ni19 0.00533 -0.26927 0.01025
Ni20 -0.00014 0.00014 0.00033
Ni21 0.00154 0.00261 -0.00018
Ni22 0.00259 0.00223 0.00037
Ni23 -0.00009 -0.00004 0.00003
Ni24 0.00262 0.18455 -0.00240
In1 0.00008 0.00037 0.00006
In2 -0.00016 -0.00039 0.00009
In3 0.00023 -0.00052 0.00077
In4 0.00007 0.00065 -0.00029
In5 0.00077 -0.00013 0.00078
In6 -0.00002 -0.00012 -0.00023
In7 -0.00006 -0.00013 0.00013
In8 -0.00046 -0.00023 0.00085
In9 0.00006 0.00020 0.00010
In10 -0.00006 -0.00037 -0.00011
In11 0.00028 0.00000 -0.00015
In12 0.00007 0.00014 -0.00027
In13 0.00010 0.00020 0.00004
In14 -0.00019 0.00021 0.00136
In15 0.00009 0.00570 -0.01627
In16 -0.00007 -0.00026 0.00011

Ni19 moved by 0.00002 -0.01500 0.00033; energy -245367.654163
Si1 0.00008 0.00002 0.00020
Si2 0.00003 -0.00011 0.00010
Si3 -0.00013 0.00006 -0.00002
Si4 0.00020 0.00006 -0.00014
Si5 -0.00008 0.00008 -0.00048
Si6 0.00014 -0.00024 -0.00006
Si7 -0.00009 0.00010 -0.00005
Si8 -0.00010 0.00001 0.00045
Si9 0.00017 -0.00036 -0.00043
Si10 -0.00002 -0.00008 -0.00004
Si11 0.00016 0.00004 0.00024
Si12 -0.00051 0.00035 0.00000
Si13 -0.00003 0.00027 0.00006
Si14 -0.00031 -0.00003 -0.00152
Si15 -0.00011 -0.00035 -0.00018
Si16 0.00022 -0.00005 0.00005
Si17 -0.00010 -0.00004 0.00028
Si18 -0.00001 -0.00041 -0.00033
Si19 0.01213 -0.01287 0.02746
Si20 -0.00003 -0.00024 0.00011
Si21 -0.00008 0.00018 0.00005
Si22 0.00511 -0.03583 -0.01468
Si23 -0.00315 -0.02611 -0.01502
Si24 -0.00006 -0.00004 0.00006
Ni1 -0.00014 0.00003 0.00004
Ni2 0.00030 0.00003 -0.00005
Ni3 -0.00020 0.00002 -0.00010
Ni4 0.00012 -0.00003 -0.00042
Ni5 -0.00010 0.00001 0.00004
Ni6 0.00002 0.00013 0.00026
Ni7 0.00017 -0.00003 -0.00028
Ni8 -0.00043 0.00019 -0.00066
Ni9 0.00003 0.00005 -0.00005
Ni10 -0.00042 -0.00005 -0.00004
Ni11 0.00044 -0.00001 0.00042
Ni12 0.00014 0.00002 -0.00003
Ni13 -0.00026 -0.00001 0.00000
Ni14 -0.00041 -0.00028 0.00076
Ni15 -0.00007 -0.00009 -0.00002
Ni16 0.00043 0.00000 -0.00029
Ni17 -0.00019 -0.00042 -0.00020
Ni18 0.00020 -0.00013 -0.00002
Ni19 -0.00571 0.27113 -0.01168
Ni20 -0.00011 0.00024 0.00036
Ni21 -0.00203 -0.00244 0.00019
Ni22 -0.00279 -0.00166 -0.00107
Ni23 -0.00010 -0.00007 0.00000
Ni24 -0.00239 -0.18558 0.00197
In1 0.00008 0.00028 0.00003
In2 -0.00015 -0.00033 0.00003
In3 0.00010 -0.00027 -0.00135
In4 -0.00004 -0.00054 0.00013
In5 0.00084 -0.00013 -0.00013
In6 -0.00001 -0.00014 -0.00028
In7 -0.00006 -0.00013 0.00013
In8 -0.00041 0.00013 -0.00010
In9 0.00005 0.00057 -0.00036
In10 -0.00010 -0.00042 0.00007
In11 0.00017 -0.00021 0.00070
In12 0.00008 0.00015 -0.00028
In13 0.00012 0.00016 0.00007
In14 -0.00001 0.00002 -0.00187
In15 -0.00047 -0.00439 0.01782
In16 -0.00009 -0.00021 0.00012

Ni19 moved by -0.00049 -0.00091 0.01496; energy -245367.655475
Si1 0.00005 -0.00005 0.00015
Si2 0.00004 -0.00009 0.00004
Si3 -0.00014 0.00002 -0.00001
Si4 0.00023 0.00019 -0.00001
Si5 -0.00008 0.00010 -0.00045
Si6 0.00012 -0.00023 -0.00010
Si7 -0.00011 0.00009 -0.00006
Si8 -0.00009 0.00023 0.00055
Si9 0.00018 -0.00032 0.00013
Si10 -0.00001 -0.00010 -0.00008
Si11 0.00017 0.00006 0.00024
Si12 -0.00037 0.00024 0.00058
Si13 -0.00003 0.00015 -0.00010
Si14 0.00164 0.00116 0.00079
Si15 -0.00022 0.00031 -0.00100
Si16 0.00027 0.00005 0.00019
Si17 0.00001 0.00010 0.00044
Si18 -0.00045 -0.00051 0.00106
Si19 0.01846 -0.02373 0.04233
Si20 -0.00002 -0.00014 0.00006
Si21 -0.00007 0.00011 0.00010
Si22 -0.00867 0.01518 0.00802
Si23 -0.00428 0.00573 0.01431
Si24 -0.00006 0.00005 0.00000
Ni1 -0.00012 0.00020 0.00028
Ni2 0.00030 0.00003 -0.00003
Ni3 -0.00016 -0.00020 0.00014
Ni4 0.00011 -0.00011 -0.00080
Ni5 -0.00010 -0.00005 0.00003
Ni6 0.00001 0.00008 0.00000
Ni7 0.00017 0.00000 -0.00027
Ni8 -0.00032 0.00033 -0.00068
Ni9 0.00002 0.00003 -0.00005
Ni10 -0.00041 -0.00004 -0.00004
Ni11 0.00051 -0.00012 -0.00088
Ni12 0.00014 0.00001 0.00001
Ni13 -0.00024 -0.00003 -0.00024
Ni14 0.00150 -0.00190 -0.00016
Ni15 -0.00005 -0.00009 0.00008
Ni16 0.00042 -0.00009 -0.00019
Ni17 0.00072 -0.00023 0.00039
Ni18 0.00041 0.00007 -0.00013
Ni19 -0.00759 0.02558 -0.10529
Ni20 -0.00012 0.00022 0.00046
Ni21 -0.00389 0.00032 0.00266
Ni22 0.00475 0.00235 0.00900
Ni23 -0.00009 -0.00008 -0.00008
Ni24 -0.00430 -0.01768 -0.00595
In1 0.00010 0.00031 0.00007
In2 -0.00016 -0.00037 0.00004
In3 0.00015 0.00328 0.00385
In4 -0.00017 -0.00015 0.00074
In5 0.00088 0.00007 0.00022
In6 -0.00001 -0.00015 -0.00024
In7 -0.00007 -0.00011 0.00016
In8 -0.00046 -0.00005 -0.00011
In9 0.00022 0.00069 -0.00025
In10 0.00009 -0.00024 -0.00045
In11 0.00029 0.00053 0.00005
In12 0.00007 0.00018 -0.00032
In13 0.00011 0.00016 0.00009
In14 -0.00063 -0.00031 -0.00136
In15 0.00142 -0.01085 0.03194
In16 -0.00008 -0.00023 0.00012

Ni19 moved by 0.00049 0.00091 -0.01496; energy -245367.655340
Si1 0.00007 0.00003 0.00026
Si2 0.00003 -0.00010 0.00011
Si3 -0.00013 0.00005 0.00001
Si4 0.00021 0.00002 -0.00016
Si5 -0.00011 0.00010 -0.00034
Si6 0.00015 -0.00019 -0.00002
Si7 -0.00010 0.00010 -0.00004
Si8 -0.00016 -0.00011 0.00014
Si9 0.00010 -0.00042 -0.00055
Si10 -0.00002 -0.00008 -0.00003
Si11 0.00016 0.00002 0.00026
Si12 -0.00052 0.00048 -0.00111
Si13 -0.00002 0.00036 0.00004
Si14 -0.00170 -0.00144 -0.00104
Si15 -0.00027 -0.00017 0.00079
Si16 0.00013 -0.00020 -0.00001
Si17 -0.00007 0.00004 -0.00016
Si18 0.00045 0.00045 -0.00163
Si19 -0.01707 0.02126 -0.04001
Si20 -0.00003 -0.00029 0.00015
Si21 -0.00009 0.00021 0.00009
Si22 0.00874 -0.01567 -0.00866
Si23 0.00452 -0.00646 -0.01316
Si24 -0.00003 -0.00007 -0.00005
Ni1 -0.00016 -0.00003 -0.00014
Ni2 0.00030 -0.00001 -0.00007
Ni3 -0.00020 0.00020 -0.00013
Ni4 0.00012 0.00005 -0.00004
Ni5 -0.00011 0.00004 0.00007
Ni6 0.00006 0.00010 0.00034
Ni7 0.00016 0.00000 -0.00021
Ni8 -0.00042 0.00010 0.00010
Ni9 0.00004 0.00008 -0.00009
Ni10 -0.00043 -0.00009 -0.00003
Ni11 0.00022 0.00004 0.00093
Ni12 0.00015 -0.00001 -0.00007
Ni13 -0.00027 -0.00011 0.00030
Ni14 -0.00117 0.00143 0.00131
Ni15 -0.00012 0.00002 -0.00013
Ni16 0.00048 0.00007 -0.00008
Ni17 -0.00098 -0.00003 -0.00047
Ni18 -0.00002 -0.00009 0.00009
Ni19 0.00700 -0.02406 0.10269
Ni20 -0.00012 0.00016 0.00022
Ni21 0.00334 -0.00018 -0.00239
Ni22 -0.00549 -0.00162 -0.00827
Ni23 -0.00010 -0.00003 0.00011
Ni24 0.00454 0.01786 0.00522
In1 0.00006 0.00034 0.00002
In2 -0.00014 -0.00035 0.00008
In3 0.00018 -0.00412 -0.00446
In4 0.00021 0.00024 -0.00086
In5 0.00074 -0.00030 0.00043
In6 -0.00003 -0.00010 -0.00027
In7 -0.00005 -0.00015 0.00010
In8 -0.00041 -0.00006 0.00086
In9 -0.00011 0.00005 -0.00002
In10 -0.00027 -0.00054 0.00042
In11 0.00013 -0.00071 0.00050
In12 0.00007 0.00011 -0.00023
In13 0.00010 0.00020 0.00003
In14 0.00045 0.00046 0.00082
In15 -0.00193 0.01334 -0.03167
In16 -0.00008 -0.00024 0.00012

Ni20 moved by 0.01500 0.00000 -0.00028; energy -245367.655152
Si1 0.00006 -0.00001 0.00021
Si2 0.00005 -0.00011 0.00007
Si3 -0.00015 0.00004 0.00000
Si4 0.00021 0.00010 -0.00008
Si5 -0.00010 0.00010 -0.00040
Si6 0.00012 -0.00020 -0.00006
Si7 -0.00010 0.00011 -0.00004
Si8 -0.00013 0.00006 0.00035
Si9 0.00014 -0.00036 -0.00021
Si10 0.00006 -0.00009 -0.00004
Si11 0.00017 0.00004 0.00025
Si12 -0.00045 0.00037 -0.00025
Si13 0.00097 0.00024 -0.00006
Si14 0.00004 -0.00014 -0.00003
Si15 -0.00024 0.00006 -0.00007
Si16 0.00201 -0.00008 0.00008
Si17 0.00001 0.00006 0.00015
Si18 0.00004 0.00001 -0.00028
Si19 0.00003 -0.00030 -0.00016
Si20 0.04347 -0.00007 -0.00209
Si21 -0.00583 0.00032 0.00022
Si22 0.00012 -0.00024 -0.00016
Si23 0.00001 -0.00025 0.00040
Si24 0.06917 -0.00122 -0.00010
Ni1 -0.00012 0.00008 0.00007
Ni2 0.00029 0.00001 -0.00005
Ni3 -0.00019 0.00000 0.00000
Ni4 0.00011 -0.00003 -0.00042
Ni5 -0.00008 -0.00002 0.00005
Ni6 0.00002 0.00009 0.00016
Ni7 0.00025 0.00001 -0.00023
Ni8 -0.00038 0.00022 -0.00029
Ni9 0.00004 0.00006 -0.00006
Ni10 -0.00042 -0.00007 -0.00005
Ni11 0.00038 -0.00004 0.00002
Ni12 0.00033 0.00000 -0.00005
Ni13 -0.00089 -0.00005 0.00002
Ni14 0.00015 -0.00025 0.00050
Ni15 -0.01030 -0.00009 0.00026
Ni16 -0.01263 0.00007 0.00029
Ni17 -0.00009 -0.00015 -0.00009
Ni18 0.00050 -0.00002 -0.00004
Ni19 -0.00005 0.00044 -0.00032
Ni20 -0.13780 -0.00036 0.00195
Ni21 -0.00030 0.00009 0.00006
Ni22 -0.00005 0.00029 -0.00034
Ni23 0.05506 0.00141 -0.00020
Ni24 0.00010 0.00002 -0.00016
In1 0.00009 0.00032 0.00005
In2 -0.00016 -0.00035 0.00006
In3 0.00016 -0.00041 -0.00030
In4 0.00002 0.00006 -0.00007
In5 0.00081 -0.00014 0.00032
In6 0.00004 -0.00013 -0.00026
In7 -0.00003 -0.00013 0.00012
In8 -0.00044 -0.00004 0.00036
In9 0.00013 0.00036 -0.00013
In10 -0.00008 -0.00037 0.00000
In11 0.00023 -0.00011 0.00028
In12 -0.00019 0.00015 -0.00024
In13 -0.00373 0.00016 0.00010
In14 -0.00011 0.00011 -0.00027
In15 -0.00016 0.00059 0.00110
In16 -0.00022 -0.00025 0.00010

Ni20 moved by -0.01500 0.00000 0.00028; energy -245367.655179
Si1 0.00006 0.00000 0.00020
Si2 0.00002 -0.00008 0.00008
Si3 -0.00012 0.00002 0.00000
Si4 0.00022 0.00012 -0.00009
Si5 -0.00008 0.00010 -0.00039
Si6 0.00015 -0.00022 -0.00007
Si7 -0.00010 0.00008 -0.00007
Si8 -0.00013 0.00006 0.00037
Si9 0.00014 -0.00037 -0.00021
Si10 -0.00009 -0.00009 -0.00007
Si11 0.00015 0.00005 0.00023
Si12 -0.00045 0.00035 -0.00028
Si13 -0.00101 0.00029 0.00003
Si14 -0.00006 -0.00013 -0.00015
Si15 -0.00022 0.00009 -0.00006
Si16 -0.00161 -0.00007 0.00016
Si17 -0.00006 0.00008 0.00012
Si18 -0.00004 -0.00009 -0.00029
Si19 0.00002 -0.00033 -0.00017
Si20 -0.04358 -0.00018 -0.00060
Si21 0.00568 0.00039 -0.00004
Si22 0.00013 -0.00025 -0.00017
Si23 0.00003 -0.00021 0.00041
Si24 -0.06922 -0.00148 0.00274
Ni1 -0.00016 0.00009 0.00007
Ni2 0.00032 0.00001 -0.00005
Ni3 -0.00018 0.00000 0.00000
Ni4 0.00012 -0.00003 -0.00044
Ni5 -0.00013 0.00000 0.00005
Ni6 0.00004 0.00009 0.00018
Ni7 0.00009 -0.00001 -0.00025
Ni8 -0.00036 0.00020 -0.00029
Ni9 0.00003 0.00005 -0.00008
Ni10 -0.00042 -0.00004 -0.00001
Ni11 0.00035 -0.00004 0.00002
Ni12 -0.00004 0.00001 0.00000
Ni13 0.00039 -0.00008 0.00000
Ni14 0.00020 -0.00023 0.00058
Ni15 0.01013 -0.00007 -0.00012
Ni16 0.01354 0.00012 -0.00016
Ni17 -0.00017 -0.00012 -0.00007
Ni18 -0.00011 -0.00001 -0.00004
Ni19 -0.00003 0.00047 -0.00031
Ni20 0.13754 0.00006 -0.00317
Ni21 -0.00028 0.00010 0.00001
Ni22 -0.00006 0.00028 -0.00036
Ni23 -0.05523 0.00121 0.00172
Ni24 0.00007 0.00001 -0.00015
In1 0.00007 0.00033 0.00004
In2 -0.00015 -0.00037 0.00006
In3 0.00018 -0.00041 -0.00027
In4 0.00001 0.00006 -0.00009
In5 0.00080 -0.00011 0.00034
In6 -0.00008 -0.00013 -0.00024
In7 -0.00009 -0.00013 0.00013
In8 -0.00042 -0.00006 0.00039
In9 -0.00001 0.00041 -0.00013
In10 -0.00008 -0.00041 -0.00006
In11 0.00021 -0.00011 0.00027
In12 0.00033 0.00014 -0.00026
In13 0.00394 0.00015 -0.00004
In14 -0.00009 0.00010 -0.00021
In15 -0.00018 0.00059 0.00110
In16 0.00006 -0.00021 0.00014

Ni20 moved by -0.00002 0.01500 -0.00033; energy -245367.654901
Si1 0.00005 -0.00001 0.00020
Si2 0.00004 -0.00006 0.00006
Si3 -0.00013 -0.00001 -0.00009
Si4 0.00023 0.00012 -0.00008
Si5 -0.00010 0.00010 -0.00039
Si6 0.00013 -0.00020 0.00000
Si7 -0.00009 -0.00002 -0.00010
Si8 -0.00013 0.00004 0.00038
Si9 0.00014 -0.00036 -0.00023
Si10 -0.00001 -0.00014 0.00006
Si11 0.00016 0.00010 0.00028
Si12 -0.00045 0.00038 -0.00025
Si13 0.00003 0.00024 0.00117
Si14 0.00000 -0.00018 -0.00018
Si15 -0.00023 0.00012 0.00000
Si16 0.00019 0.00140 0.00044
Si17 -0.00002 -0.00024 0.00141
Si18 0.00000 -0.00010 0.00006
Si19 0.00003 -0.00026 -0.00022
Si20 -0.00018 0.00146 -0.00582
Si21 -0.00018 0.08486 -0.00220
Si22 0.00017 -0.00017 -0.00013
Si23 0.00002 -0.00031 0.00033
Si24 -0.00026 0.02664 -0.01666
Ni1 -0.00015 0.00009 0.00010
Ni2 0.00029 -0.00004 -0.00015
Ni3 -0.00018 0.00001 0.00001
Ni4 0.00012 -0.00006 -0.00042
Ni5 -0.00010 -0.00002 0.00014
Ni6 0.00004 0.00012 0.00016
Ni7 0.00017 -0.00001 -0.00017
Ni8 -0.00036 0.00021 -0.00028
Ni9 0.00004 0.00013 -0.00011
Ni10 -0.00042 -0.00009 -0.00006
Ni11 0.00036 -0.00004 0.00002
Ni12 0.00015 -0.00004 -0.00015
Ni13 -0.00026 -0.00150 0.00031
Ni14 0.00015 -0.00022 0.00067
Ni15 -0.00035 0.00652 -0.01440
Ni16 0.00093 0.00680 0.02537
Ni17 -0.00014 -0.00012 -0.00049
Ni18 0.00018 -0.00012 -0.00115
Ni19 -0.00010 0.00040 -0.00030
Ni20 -0.00039 -0.17052 -0.01247
Ni21 -0.00033 0.00011 0.00019
Ni22 -0.00006 0.00022 -0.00040
Ni23 0.00027 0.04267 0.01869
Ni24 0.00016 0.00006 -0.00013
In1 0.00009 0.00036 0.00008
In2 -0.00016 -0.00039 0.00004
In3 0.00018 -0.00043 -0.00025
In4 0.00001 0.00005 -0.00009
In5 0.00081 -0.00014 0.00034
In6 -0.00002 -0.00013 -0.00038
In7 -0.00005 -0.00011 -0.00003
In8 -0.00044 -0.00004 0.00038
In9 0.00005 0.00055 -0.00044
In10 -0.00005 -0.00052 -0.00022
In11 0.00022 -0.00010 0.00025
In12 0.00008 0.00086 -0.00016
In13 0.00021 0.00158 0.00542
In14 -0.00011 0.00011 -0.00026
In15 -0.00017 0.00060 0.00110
In16 -0.00007 -0.00025 0.00119

Ni20 moved by 0.00002 -0.01500 0.00033; energy -245367.654926
Si1 0.00007 -0.00001 0.00021
Si2 0.00002 -0.00014 0.00009
Si3 -0.00013 0.00007 0.00009
Si4 0.00021 0.00009 -0.00009
Si5 -0.00009 0.00010 -0.00040
Si6 0.00014 -0.00022 -0.00013
Si7 -0.00011 0.00021 0.00000
Si8 -0.00013 0.00008 0.00034
Si9 0.00015 -0.00037 -0.00019
Si10 -0.00002 -0.00003 -0.00017
Si11 0.00017 -0.00002 0.00022
Si12 -0.00045 0.00035 -0.00027
Si13 -0.00007 0.00030 -0.00133
Si14 -0.00002 -0.00009 0.00000
Si15 -0.00023 0.00003 -0.00012
Si16 0.00021 -0.00156 -0.00025
Si17 -0.00003 0.00039 -0.00112
Si18 0.00000 0.00002 -0.00062
Si19 0.00002 -0.00038 -0.00012
Si20 0.00013 -0.00190 0.00617
Si21 0.00002 -0.08651 0.00178
Si22 0.00008 -0.00032 -0.00020
Si23 0.00002 -0.00015 0.00047
Si24 0.00018 -0.02674 0.01721
Ni1 -0.00013 0.00008 0.00004
Ni2 0.00031 0.00005 0.00006
Ni3 -0.00018 -0.00001 -0.00002
Ni4 0.00012 0.00000 -0.00044
Ni5 -0.00011 0.00001 -0.00005
Ni6 0.00003 0.00006 0.00018
Ni7 0.00017 0.00001 -0.00031
Ni8 -0.00038 0.00022 -0.00030
Ni9 0.00003 -0.00001 -0.00003
Ni10 -0.00042 -0.00003 0.00000
Ni11 0.00037 -0.00005 0.00002
Ni12 0.00014 0.00005 0.00008
Ni13 -0.00024 0.00133 -0.00025
Ni14 0.00020 -0.00025 0.00041
Ni15 0.00018 -0.00639 0.01379
Ni16 -0.00004 -0.00671 -0.02595
Ni17 -0.00013 -0.00015 0.00032
Ni18 0.00021 0.00009 0.00105
Ni19 0.00003 0.00050 -0.00034
Ni20 0.00014 0.17248 0.01293
Ni21 -0.00025 0.00009 -0.00012
Ni22 -0.00005 0.00036 -0.00031
Ni23 -0.00044 -0.04254 -0.01759
Ni24 0.00002 -0.00003 -0.00019
In1 0.00007 0.00029 0.00001
In2 -0.00014 -0.00033 0.00009
In3 0.00017 -0.00039 -0.00032
In4 0.00002 0.00006 -0.00006
In5 0.00080 -0.00012 0.00032
In6 -0.00001 -0.00013 -0.00013
In7 -0.00007 -0.00015 0.00029
In8 -0.00043 -0.00007 0.00037
In9 0.00007 0.00023 0.00020
In10 -0.00011 -0.00026 0.00018
In11 0.00022 -0.00012 0.00029
In12 0.00007 -0.00054 -0.00035
In13 0.00000 -0.00130 -0.00538
In14 -0.00009 0.00009 -0.00023
In15 -0.00017 0.00058 0.00110
In16 -0.00009 -0.00019 -0.00090

Ni20 moved by -0.00049 -0.00091 0.01496; energy -245367.655180
Si1 0.00006 -0.00007 0.00023
Si2 0.00004 0.00003 -0.00002
Si3 -0.00014 -0.00002 -0.00014
Si4 0.00021 0.00015 -0.00008
Si5 -0.00008 0.00015 -0.00041
Si6 0.00015 -0.00026 0.00001
Si7 -0.00011 -0.00016 -0.00049
Si8 -0.00013 0.00010 0.00031
Si9 0.00014 -0.00038 -0.00015
Si10 -0.00003 -0.00017 -0.00017
Si11 0.00015 0.00025 -0.00028
Si12 -0.00043 0.00041 -0.00026
Si13 -0.00003 0.00016 0.00286
Si14 0.00008 -0.00018 -0.00017
Si15 -0.00028 -0.00005 0.00009
Si16 0.00013 -0.00035 0.00162
Si17 0.00001 0.00078 0.00164
Si18 -0.00002 0.00047 -0.00013
Si19 0.00002 -0.00022 -0.00019
Si20 -0.00156 0.00091 0.02564
Si21 0.00034 -0.00562 0.00532
Si22 0.00021 -0.00030 -0.00001
Si23 0.00011 -0.00020 0.00027
Si24 -0.00346 -0.02379 0.02333
Ni1 -0.00014 0.00013 0.00012
Ni2 0.00030 -0.00004 -0.00015
Ni3 -0.00018 0.00006 0.00002
Ni4 0.00013 -0.00013 -0.00042
Ni5 -0.00011 0.00002 0.00017
Ni6 0.00003 0.00008 0.00018
Ni7 0.00017 -0.00022 0.00048
Ni8 -0.00036 0.00019 -0.00020
Ni9 0.00003 0.00017 -0.00019
Ni10 -0.00042 -0.00007 0.00044
Ni11 0.00036 -0.00001 -0.00005
Ni12 0.00015 0.00005 0.00090
Ni13 -0.00034 -0.00030 -0.00744
Ni14 0.00006 -0.00033 0.00077
Ni15 0.00082 -0.00861 0.02094
Ni16 0.00193 0.02159 0.04475
Ni17 -0.00009 -0.00029 0.00009
Ni18 0.00019 -0.00009 0.00109
Ni19 -0.00014 0.00044 -0.00020
Ni20 0.00434 -0.00509 -0.14328
Ni21 -0.00036 0.00027 -0.00006
Ni22 -0.00008 0.00011 -0.00025
Ni23 -0.00301 0.01604 -0.00462
Ni24 0.00016 0.00007 -0.00025
In1 0.00008 0.00035 0.00011
In2 -0.00015 -0.00035 0.00006
In3 0.00018 -0.00044 -0.00024
In4 0.00001 0.00010 -0.00010
In5 0.00080 -0.00014 0.00033
In6 -0.00001 -0.00093 -0.00035
In7 -0.00006 -0.00011 0.00001
In8 -0.00042 -0.00007 0.00043
In9 0.00017 0.00063 -0.00018
In10 -0.00010 -0.00086 0.00030
In11 0.00023 -0.00013 0.00024
In12 0.00001 0.00002 -0.00313
In13 0.00083 0.00526 0.02724
In14 -0.00013 0.00011 -0.00019
In15 -0.00019 0.00057 0.00106
In16 -0.00003 0.00030 0.00279

Ni20 moved by 0.00049 0.00091 -0.01496; energy -245367.655040
Si1 0.00006 0.00005 0.00019
Si2 0.00002 -0.00022 0.00018
Si3 -0.00013 0.00009 0.00015
Si4 0.00023 0.00007 -0.00009
Si5 -0.00011 0.00005 -0.00038
Si6 0.00012 -0.00017 -0.00015
Si7 -0.00009 0.00035 0.00040
Si8 -0.00012 0.00002 0.00041
Si9 0.00014 -0.00035 -0.00027
Si10 0.00000 -0.00001 0.00007
Si11 0.00018 -0.00017 0.00081
Si12 -0.00047 0.00031 -0.00026
Si13 0.00000 0.00039 -0.00306
Si14 -0.00010 -0.00008 0.00000
Si15 -0.00018 0.00019 -0.00022
Si16 0.00027 0.00019 -0.00154
Si17 -0.00006 -0.00067 -0.00131
Si18 0.00002 -0.00055 -0.00044
Si19 0.00003 -0.00043 -0.00014
Si20 0.00178 -0.00107 -0.02666
Si21 -0.00049 0.00613 -0.00491
Si22 0.00005 -0.00019 -0.00032
Si23 -0.00006 -0.00026 0.00054
Si24 0.00306 0.02301 -0.02297
Ni1 -0.00014 0.00004 0.00002
Ni2 0.00030 0.00006 0.00005
Ni3 -0.00018 -0.00006 -0.00002
Ni4 0.00010 0.00007 -0.00044
Ni5 -0.00010 -0.00003 -0.00006
Ni6 0.00004 0.00010 0.00016
Ni7 0.00016 0.00024 -0.00096
Ni8 -0.00038 0.00023 -0.00038
Ni9 0.00003 -0.00005 0.00005
Ni10 -0.00042 -0.00005 -0.00051
Ni11 0.00037 -0.00008 0.00009
Ni12 0.00013 -0.00005 -0.00099
Ni13 -0.00015 0.00012 0.00773
Ni14 0.00029 -0.00015 0.00029
Ni15 -0.00105 0.00964 -0.02263
Ni16 -0.00112 -0.02301 -0.04743
Ni17 -0.00018 0.00002 -0.00025
Ni18 0.00021 0.00000 -0.00118
Ni19 0.00007 0.00046 -0.00043
Ni20 -0.00432 0.00593 0.14683
Ni21 -0.00021 -0.00007 0.00012
Ni22 -0.00003 0.00047 -0.00044
Ni23 0.00269 -0.01635 0.00433
Ni24 0.00002 -0.00004 -0.00006
In1 0.00008 0.00030 -0.00003
In2 -0.00015 -0.00037 0.00007
In3 0.00016 -0.00038 -0.00033
In4 0.00002 0.00001 -0.00006
In5 0.00082 -0.00011 0.00033
In6 -0.00002 0.00071 -0.00020
In7 -0.00006 -0.00015 0.00024
In8 -0.00045 -0.00003 0.00032
In9 -0.00005 0.00015 -0.00006
In10 -0.00006 0.00010 -0.00037
In11 0.00021 -0.00008 0.00030
In12 0.00014 0.00032 0.00262
In13 -0.00056 -0.00438 -0.02511
In14 -0.00007 0.00010 -0.00029
In15 -0.00014 0.00061 0.00114
In16 -0.00014 -0.00094 -0.00248

Ni21 moved by 0.01500 0.00000 -0.00028; energy -245367.655285
Si1 0.00007 -0.00001 0.00018
Si2 0.00002 -0.00011 0.00008
Si3 -0.00013 0.00004 0.00000
Si4 0.00022 0.00012 -0.00011
Si5 -0.00010 0.00006 -0.00042
Si6 0.00014 -0.00024 -0.00007
Si7 -0.00011 0.00012 -0.00002
Si8 -0.00012 0.00003 0.00029
Si9 0.00011 -0.00039 -0.00021
Si10 -0.00001 -0.00011 -0.00006
Si11 0.00017 0.00004 0.00027
Si12 -0.00036 0.00035 -0.00037
Si13 0.00001 0.00020 0.00002
Si14 0.07572 -0.00110 -0.00267
Si15 0.00160 -0.00220 -0.00244
Si16 0.00010 -0.00003 0.00010
Si17 0.00008 0.00014 0.00003
Si18 -0.00195 0.00013 -0.00047
Si19 0.07854 0.00155 0.00015
Si20 0.00000 -0.00020 0.00012
Si21 -0.00006 0.00017 0.00013
Si22 0.00729 0.00397 0.00723
Si23 0.00060 -0.00100 0.00182
Si24 -0.00005 -0.00001 -0.00002
Ni1 -0.00016 0.00008 0.00006
Ni2 0.00030 0.00002 -0.00006
Ni3 -0.00018 -0.00003 0.00004
Ni4 0.00011 0.00003 -0.00031
Ni5 -0.00011 0.00000 0.00009
Ni6 0.00005 0.00011 0.00020
Ni7 0.00016 -0.00002 -0.00028
Ni8 -0.00034 0.00026 -0.00020
Ni9 0.00003 0.00005 -0.00008
Ni10 -0.00042 -0.00005 -0.00004
Ni11 0.00036 -0.00006 -0.00002
Ni12 0.00014 -0.00001 -0.00002
Ni13 -0.00017 -0.00004 -0.00003
Ni14 -0.00826 -0.00009 -0.00017
Ni15 -0.00017 0.00004 -0.00001
Ni16 0.00048 -0.00007 -0.00016
Ni17 0.00219 -0.00004 -0.00036
Ni18 0.00038 0.00006 -0.00007
Ni19 -0.00006 0.00213 -0.00390
Ni20 -0.00013 0.00015 0.00027
Ni21 -0.12744 -0.00377 0.00266
Ni22 -0.03647 0.00130 -0.00518
Ni23 -0.00008 -0.00006 -0.00002
Ni24 0.00729 -0.00241 0.00234
In1 0.00007 0.00032 0.00003
In2 -0.00014 -0.00035 0.00006
In3 0.00035 -0.00032 0.00016
In4 -0.00007 0.00014 0.00006
In5 0.00075 -0.00012 0.00014
In6 -0.00002 -0.00011 -0.00026
In7 -0.00005 -0.00013 0.00013
In8 -0.00035 -0.00006 0.00038
In9 0.00028 0.00064 0.00018
In10 0.00002 -0.00065 0.00001
In11 0.00001 -0.00012 0.00016
In12 0.00007 0.00015 -0.00024
In13 0.00009 0.00020 0.00007
In14 -0.00004 -0.00005 -0.00020
In15 -0.00021 0.00161 0.00094
In16 -0.00007 -0.00024 0.00011

Ni21 moved by -0.01500 0.00000 0.00028; energy -245367.655209
Si1 0.00005 0.00000 0.00023
Si2 0.00004 -0.00008 0.00008
Si3 -0.00014 0.00003 0.00000
Si4 0.00021 0.00009 -0.00006
Si5 -0.00009 0.00014 -0.00037
Si6 0.00014 -0.00018 -0.00005
Si7 -0.00010 0.00006 -0.00008
Si8 -0.00014 0.00008 0.00043
Si9 0.00017 -0.00034 -0.00021
Si10 -0.00002 -0.00007 -0.00005
Si11 0.00016 0.00004 0.00022
Si12 -0.00053 0.00038 -0.00014
Si13 -0.00006 0.00032 -0.00010
Si14 -0.07567 -0.00252 0.00488
Si15 -0.00201 0.00231 0.00186
Si16 0.00029 -0.00012 0.00007
Si17 -0.00014 0.00000 0.00026
Si18 0.00194 -0.00017 -0.00003
Si19 -0.07848 0.00200 -0.00225
Si20 -0.00005 -0.00023 0.00010
Si21 -0.00009 0.00015 0.00007
Si22 -0.00693 -0.00477 -0.00755
Si23 -0.00054 0.00057 -0.00095
Si24 -0.00004 -0.00002 -0.00003
Ni1 -0.00012 0.00009 0.00008
Ni2 0.00030 0.00000 -0.00004
Ni3 -0.00018 0.00004 -0.00004
Ni4 0.00011 -0.00009 -0.00055
Ni5 -0.00010 -0.00001 0.00000
Ni6 0.00002 0.00007 0.00013
Ni7 0.00017 0.00002 -0.00020
Ni8 -0.00040 0.00017 -0.00039
Ni9 0.00003 0.00007 -0.00006
Ni10 -0.00042 -0.00008 -0.00002
Ni11 0.00038 -0.00003 0.00006
Ni12 0.00014 0.00001 -0.00004
Ni13 -0.00033 -0.00010 0.00008
Ni14 0.00864 -0.00035 0.00096
Ni15 0.00001 -0.00011 -0.00003
Ni16 0.00042 0.00005 -0.00011
Ni17 -0.00243 -0.00021 0.00018
Ni18 0.00002 -0.00008 -0.00001
Ni19 -0.00008 -0.00128 0.00323
Ni20 -0.00011 0.00024 0.00042
Ni21 0.12643 0.00367 -0.00228
Ni22 0.03640 -0.00090 0.00462
Ni23 -0.00011 -0.00005 0.00004
Ni24 -0.00697 0.00239 -0.00312
In1 0.00009 0.00033 0.00006
In2 -0.00016 -0.00037 0.00007
In3 0.00001 -0.00053 -0.00075
In4 0.00009 -0.00002 -0.00021
In5 0.00086 -0.00013 0.00052
In6 -0.00001 -0.00015 -0.00026
In7 -0.00007 -0.00013 0.00013
In8 -0.00052 -0.00005 0.00037
In9 -0.00015 0.00012 -0.00042
In10 -0.00018 -0.00011 -0.00003
In11 0.00043 -0.00009 0.00038
In12 0.00007 0.00014 -0.00030
In13 0.00012 0.00017 0.00005
In14 -0.00017 0.00027 -0.00029
In15 -0.00012 -0.00045 0.00129
In16 -0.00009 -0.00023 0.00013

Ni21 moved by -0.00002 0.01500 -0.00033; energy -245367.654091
Si1 0.00004 -0.00004 0.00022
Si2 0.00003 -0.00011 0.00010
Si3 -0.00013 0.00003 0.00002
Si4 0.00024 0.00011 0.00000
Si5 -0.00011 0.00010 -0.00052
Si6 0.00015 -0.00022 -0.00009
Si7 -0.00011 0.00008 -0.00005
Si8 -0.00015 0.00011 0.00030
Si9 0.00012 -0.00036 -0.00021
Si10 -0.00001 -0.00007 -0.00004
Si11 0.00016 0.00002 0.00027
Si12 -0.00044 0.00036 -0.00007
Si13 0.00001 0.00028 0.00008
Si14 0.00066 0.02565 -0.01756
Si15 -0.00049 0.01263 0.01785
Si16 0.00017 -0.00015 -0.00004
Si17 0.00005 0.00024 -0.00005
Si18 -0.00016 0.00189 -0.00205
Si19 0.00336 0.03063 -0.01363
Si20 -0.00001 -0.00030 0.00003
Si21 -0.00007 0.00020 -0.00006
Si22 0.00616 0.00893 0.01459
Si23 -0.00007 -0.00071 -0.00072
Si24 -0.00005 -0.00006 0.00002
Ni1 -0.00016 0.00014 -0.00004
Ni2 0.00032 0.00000 -0.00005
Ni3 -0.00021 -0.00001 0.00000
Ni4 0.00015 -0.00001 -0.00034
Ni5 -0.00011 -0.00001 0.00003
Ni6 0.00004 0.00010 0.00020
Ni7 0.00017 0.00001 -0.00023
Ni8 -0.00035 0.00020 -0.00027
Ni9 0.00003 0.00007 -0.00007
Ni10 -0.00042 -0.00008 -0.00005
Ni11 0.00043 -0.00001 -0.00018
Ni12 0.00014 -0.00002 -0.00005
Ni13 -0.00021 0.00001 0.00001
Ni14 -0.00040 0.00396 -0.00271
Ni15 -0.00008 -0.00003 -0.00006
Ni16 0.00045 0.00008 0.00001
Ni17 -0.00034 -0.00085 0.00212
Ni18 0.00019 -0.00015 0.00017
Ni19 -0.00074 0.00299 0.00005
Ni20 -0.00012 0.00020 0.00052
Ni21 -0.00343 -0.28008 0.01304
Ni22 -0.00231 0.19190 -0.00918
Ni23 -0.00010 -0.00007 0.00005
Ni24 -0.00284 0.00237 -0.00279
In1 0.00008 0.00032 0.00005
In2 -0.00015 -0.00035 0.00007
In3 0.00035 -0.00042 -0.00058
In4 -0.00007 0.00004 0.00013
In5 0.00090 -0.00014 0.00032
In6 -0.00001 -0.00012 -0.00029
In7 -0.00006 -0.00014 0.00010
In8 -0.00046 0.00008 0.00029
In9 -0.00015 0.00075 -0.00040
In10 -0.00002 -0.00066 0.00069
In11 0.00035 -0.00038 0.00039
In12 0.00008 0.00013 -0.00023
In13 0.00010 0.00017 0.00004
In14 -0.00023 -0.00001 -0.00014
In15 -0.00006 0.00097 0.00084
In16 -0.00008 -0.00022 0.00016

Ni21 moved by 0.00002 -0.01500 0.00033; energy -245367.654095
Si1 0.00008 0.00003 0.00018
Si2 0.00003 -0.00009 0.00005
Si3 -0.00013 0.00004 -0.00002
Si4 0.00020 0.00011 -0.00017
Si5 -0.00008 0.00011 -0.00027
Si6 0.00013 -0.00020 -0.00004
Si7 -0.00009 0.00010 -0.00006
Si8 -0.00011 0.00000 0.00041
Si9 0.00016 -0.00037 -0.00020
Si10 -0.00002 -0.00010 -0.00007
Si11 0.00016 0.00005 0.00023
Si12 -0.00046 0.00038 -0.00045
Si13 -0.00005 0.00023 -0.00014
Si14 -0.00050 -0.02624 0.01847
Si15 0.00005 -0.01236 -0.01698
Si16 0.00023 0.00000 0.00023
Si17 -0.00011 -0.00010 0.00033
Si18 0.00016 -0.00197 0.00162
Si19 -0.00338 -0.03049 0.01241
Si20 -0.00004 -0.00013 0.00019
Si21 -0.00008 0.00012 0.00026
Si22 -0.00631 -0.00967 -0.01583
Si23 0.00013 0.00023 0.00157
Si24 -0.00004 0.00004 -0.00007
Ni1 -0.00012 0.00003 0.00018
Ni2 0.00029 0.00002 -0.00005
Ni3 -0.00015 0.00002 0.00000
Ni4 0.00008 -0.00005 -0.00052
Ni5 -0.00010 0.00000 0.00006
Ni6 0.00003 0.00007 0.00013
Ni7 0.00016 0.00000 -0.00024
Ni8 -0.00039 0.00023 -0.00031
Ni9 0.00004 0.00005 -0.00007
Ni10 -0.00042 -0.00005 -0.00001
Ni11 0.00030 -0.00008 0.00021
Ni12 0.00015 0.00002 -0.00001
Ni13 -0.00028 -0.00015 0.00003
Ni14 0.00077 -0.00465 0.00412
Ni15 -0.00008 -0.00004 0.00002
Ni16 0.00045 -0.00009 -0.00028
Ni17 0.00009 0.00058 -0.00246
Ni18 0.00021 0.00014 -0.00026
Ni19 0.00060 -0.00208 -0.00061
Ni20 -0.00012 0.00018 0.00017
Ni21 0.00310 0.28026 -0.01392
Ni22 0.00214 -0.19136 0.00875
Ni23 -0.00009 -0.00004 -0.00003
Ni24 0.00312 -0.00240 0.00249
In1 0.00008 0.00033 0.00003
In2 -0.00016 -0.00037 0.00005
In3 -0.00001 -0.00039 -0.00001
In4 0.00009 0.00007 -0.00029
In5 0.00071 -0.00012 0.00035
In6 -0.00002 -0.00013 -0.00022
In7 -0.00006 -0.00012 0.00016
In8 -0.00041 -0.00019 0.00046
In9 0.00027 0.00001 0.00016
In10 -0.00014 -0.00012 -0.00074
In11 0.00009 0.00016 0.00016
In12 0.00006 0.00016 -0.00032
In13 0.00011 0.00019 0.00008
In14 0.00003 0.00022 -0.00036
In15 -0.00027 0.00021 0.00134
In16 -0.00008 -0.00025 0.00007

Ni21 moved by -0.00049 -0.00091 0.01496; energy -245367.655357
Si1 0.00009 0.00006 0.00010
Si2 0.00004 -0.00012 0.00006
Si3 -0.00014 0.00004 -0.00001
Si4 0.00021 0.00008 -0.00014
Si5 -0.00008 0.00013 -0.00023
Si6 0.00013 -0.00015 0.00003
Si7 -0.00010 0.00011 -0.00010
Si8 -0.00010 -0.00001 0.00052
Si9 0.00013 -0.00027 -0.00027
Si10 -0.00001 -0.00010 -0.00005
Si11 0.00017 0.00006 0.00023
Si12 -0.00075 0.00027 -0.00024
Si13 -0.00007 0.00042 -0.00046
Si14 -0.00638 -0.01872 0.01560
Si15 0.00107 0.02237 0.04336
Si16 0.00022 -0.00017 -0.00002
Si17 -0.00020 -0.00005 0.00007
Si18 0.00011 -0.00244 -0.00193
Si19 -0.00666 -0.01722 0.01342
Si20 -0.00006 -0.00023 0.00006
Si21 -0.00009 0.00014 0.00008
Si22 0.00807 0.00881 0.02153
Si23 0.00076 0.00063 0.00208
Si24 -0.00003 -0.00010 -0.00008
Ni1 -0.00012 0.00004 0.00015
Ni2 0.00029 0.00004 -0.00003
Ni3 -0.00020 -0.00001 0.00000
Ni4 0.00008 -0.00004 -0.00054
Ni5 -0.00009 -0.00001 -0.00003
Ni6 0.00001 0.00004 0.00011
Ni7 0.00017 0.00000 -0.00022
Ni8 -0.00044 0.00027 -0.00036
Ni9 0.00002 0.00006 -0.00003
Ni10 -0.00042 -0.00009 -0.00002
Ni11 0.00035 -0.00013 0.00027
Ni12 0.00013 0.00003 -0.00004
Ni13 -0.00037 -0.00010 0.00025
Ni14 0.00083 -0.01003 0.01778
Ni15 -0.00005 -0.00021 0.00013
Ni16 0.00044 0.00011 0.00002
Ni17 -0.00016 0.00031 0.00836
Ni18 0.00021 -0.00008 0.00066
Ni19 -0.00252 0.00008 0.00214
Ni20 -0.00010 0.00035 0.00026
Ni21 0.00428 0.02841 -0.11381
Ni22 -0.00410 -0.01122 -0.01859
Ni23 -0.00012 -0.00003 0.00002
Ni24 0.00408 -0.00100 0.01076
In1 0.00009 0.00033 0.00003
In2 -0.00015 -0.00032 0.00007
In3 0.00029 -0.00072 0.00008
In4 0.00002 -0.00012 -0.00072
In5 0.00096 -0.00020 0.00087
In6 -0.00002 -0.00017 -0.00026
In7 -0.00006 -0.00010 0.00012
In8 -0.00070 -0.00006 0.00050
In9 -0.00019 0.00034 -0.00075
In10 -0.00005 0.00048 -0.00011
In11 0.00062 0.00046 -0.00008
In12 0.00007 0.00014 -0.00033
In13 0.00012 0.00022 0.00011
In14 -0.00016 -0.00011 -0.00074
In15 0.00072 -0.00029 0.00022
In16 -0.00009 -0.00025 0.00017

Ni21 moved by 0.00049 0.00091 -0.01496; energy -245367.655314
Si1 0.00003 -0.00007 0.00031
Si2 0.00002 -0.00007 0.00009
Si3 -0.00013 0.00003 0.00001
Si4 0.00023 0.00014 -0.00003
Si5 -0.00011 0.00007 -0.00056
Si6 0.00015 -0.00027 -0.00015
Si7 -0.00011 0.00007 0.00000
Si8 -0.00015 0.00012 0.00021
Si9 0.00015 -0.00046 -0.00014
Si10 -0.00002 -0.00008 -0.00006
Si11 0.00016 0.00001 0.00026
Si12 -0.00015 0.00047 -0.00028
Si13 0.00002 0.00010 0.00039
Si14 0.00609 0.01791 -0.01575
Si15 -0.00138 -0.02037 -0.04090
Si16 0.00017 0.00003 0.00022
Si17 0.00014 0.00018 0.00025
Si18 -0.00011 0.00236 0.00159
Si19 0.00696 0.01687 -0.01352
Si20 0.00001 -0.00020 0.00014
Si21 -0.00006 0.00018 0.00011
Si22 -0.00852 -0.01045 -0.02310
Si23 -0.00063 -0.00110 -0.00116
Si24 -0.00006 0.00008 0.00004
Ni1 -0.00016 0.00014 0.00000
Ni2 0.00031 -0.00003 -0.00007
Ni3 -0.00016 0.00002 0.00000
Ni4 0.00015 -0.00003 -0.00033
Ni5 -0.00012 0.00000 0.00012
Ni6 0.00006 0.00014 0.00022
Ni7 0.00016 0.00001 -0.00026
Ni8 -0.00030 0.00016 -0.00023
Ni9 0.00004 0.00006 -0.00011
Ni10 -0.00042 -0.00004 -0.00004
Ni11 0.00038 0.00004 -0.00026
Ni12 0.00015 -0.00003 -0.00002
Ni13 -0.00013 -0.00004 -0.00016
Ni14 -0.00042 0.00862 -0.01546
Ni15 -0.00011 0.00014 -0.00015
Ni16 0.00046 -0.00014 -0.00030
Ni17 -0.00010 -0.00060 -0.00859
Ni18 0.00018 0.00005 -0.00080
Ni19 0.00235 0.00077 -0.00291
Ni20 -0.00014 0.00004 0.00044
Ni21 -0.00510 -0.02752 0.11248
Ni22 0.00395 0.01167 0.01802
Ni23 -0.00007 -0.00008 0.00000
Ni24 -0.00314 0.00104 -0.01272
In1 0.00007 0.00032 0.00006
In2 -0.00015 -0.00040 0.00006
In3 0.00008 -0.00008 -0.00076
In4 0.00001 0.00024 0.00061
In5 0.00066 -0.00005 -0.00021
In6 -0.00001 -0.00009 -0.00025
In7 -0.00006 -0.00016 0.00014
In8 -0.00018 -0.00006 0.00025
In9 0.00030 0.00039 0.00047
In10 -0.00011 -0.00122 0.00007
In11 -0.00018 -0.00070 0.00063
In12 0.00007 0.00016 -0.00022
In13 0.00010 0.00014 0.00001
In14 -0.00004 0.00032 0.00026
In15 -0.00105 0.00147 0.00200
In16 -0.00008 -0.00021 0.00007

Ni22 moved by 0.01500 0.00000 -0.00028; energy -245367.655471
Si1 0.00005 0.00002 0.00027
Si2 0.00004 -0.00008 0.00008
Si3 -0.00014 0.00001 0.00003
Si4 0.00023 0.00011 -0.00003
Si5 -0.00010 0.00015 -0.00032
Si6 0.00013 -0.00019 -0.00011
Si7 -0.00010 0.00007 -0.00006
Si8 -0.00012 0.00007 0.00046
Si9 0.00018 -0.00039 -0.00011
Si10 -0.00002 -0.00008 -0.00006
Si11 0.00018 0.00003 0.00026
Si12 -0.00045 0.00040 -0.00021
Si13 0.00006 0.00031 -0.00005
Si14 0.04382 -0.00048 -0.00341
Si15 0.00650 0.00171 -0.00117
Si16 0.00024 -0.00012 0.00011
Si17 0.00020 0.00005 0.00018
Si18 0.00121 -0.00030 -0.00046
Si19 0.07871 0.00034 0.00068
Si20 0.00003 -0.00024 0.00012
Si21 -0.00011 0.00017 0.00013
Si22 0.00678 -0.00267 0.00739
Si23 0.00064 0.00072 0.00043
Si24 -0.00005 -0.00002 -0.00005
Ni1 -0.00014 0.00013 0.00004
Ni2 0.00031 0.00000 -0.00004
Ni3 -0.00018 0.00004 -0.00007
Ni4 0.00012 -0.00011 -0.00062
Ni5 -0.00011 -0.00001 0.00002
Ni6 0.00003 0.00005 0.00008
Ni7 0.00017 0.00002 -0.00025
Ni8 -0.00036 0.00021 -0.00026
Ni9 0.00003 0.00006 -0.00009
Ni10 -0.00042 -0.00006 -0.00002
Ni11 0.00040 -0.00005 -0.00039
Ni12 0.00014 0.00000 -0.00004
Ni13 -0.00012 -0.00011 -0.00007
Ni14 -0.01291 -0.00047 0.00112
Ni15 -0.00008 -0.00008 -0.00009
Ni16 0.00050 0.00005 -0.00011
Ni17 -0.00066 0.00009 -0.00058
Ni18 0.00031 -0.00001 -0.00013
Ni19 0.00619 0.00327 0.00481
Ni20 -0.00012 0.00019 0.00031
Ni21 -0.03679 -0.00197 -0.00487
Ni22 -0.09410 0.00238 -0.00187
Ni23 -0.00010 -0.00004 0.00002
Ni24 -0.00029 -0.00173 -0.00296
In1 0.00008 0.00034 0.00005
In2 -0.00016 -0.00039 0.00010
In3 0.00025 -0.00043 -0.00035
In4 -0.00002 0.00026 0.00022
In5 0.00081 0.00003 0.00051
In6 -0.00001 -0.00013 -0.00025
In7 -0.00008 -0.00013 0.00013
In8 -0.00047 -0.00026 0.00031
In9 -0.00068 0.00033 -0.00031
In10 0.00048 -0.00026 -0.00018
In11 0.00030 0.00001 0.00015
In12 0.00007 0.00014 -0.00028
In13 0.00012 0.00018 0.00006
In14 -0.00017 -0.00005 0.00018
In15 -0.00017 -0.00084 0.00150
In16 -0.00009 -0.00024 0.00012

Ni22 moved by -0.01500 0.00000 0.00028; energy -245367.655519
Si1 0.00007 -0.00003 0.00014
Si2 0.00002 -0.00012 0.00008
Si3 -0.00013 0.00005 -0.00003
Si4 0.00020 0.00011 -0.00014
Si5 -0.00009 0.00005 -0.00047
Si6 0.00014 -0.00024 -0.00002
Si7 -0.00010 0.00012 -0.00005
Si8 -0.00013 0.00005 0.00025
Si9 0.00010 -0.00034 -0.00031
Si10 -0.00001 -0.00010 -0.00005
Si11 0.00014 0.00004 0.00023
Si12 -0.00045 0.00032 -0.00031
Si13 -0.00011 0.00020 -0.00003
Si14 -0.04379 0.00257 0.00436
Si15 -0.00693 -0.00154 0.00064
Si16 0.00016 -0.00003 0.00007
Si17 -0.00025 0.00010 0.00009
Si18 -0.00120 0.00024 -0.00024
Si19 -0.07875 -0.00507 -0.00265
Si20 -0.00008 -0.00019 0.00010
Si21 -0.00004 0.00015 0.00007
Si22 -0.00643 0.00245 -0.00765
Si23 -0.00058 -0.00120 0.00046
Si24 -0.00005 0.00001 0.00000
Ni1 -0.00014 0.00004 0.00010
Ni2 0.00030 0.00002 -0.00005
Ni3 -0.00018 -0.00004 0.00007
Ni4 0.00012 0.00005 -0.00024
Ni5 -0.00010 0.00000 0.00007
Ni6 0.00004 0.00013 0.00026
Ni7 0.00016 -0.00001 -0.00023
Ni8 -0.00038 0.00022 -0.00033
Ni9 0.00004 0.00006 -0.00005
Ni10 -0.00042 -0.00007 -0.00004
Ni11 0.00034 -0.00005 0.00043
Ni12 0.00015 0.00000 -0.00002
Ni13 -0.00037 -0.00003 0.00012
Ni14 0.01323 -0.00011 -0.00048
Ni15 -0.00008 0.00001 0.00005
Ni16 0.00040 -0.00006 -0.00017
Ni17 0.00040 -0.00045 0.00054
Ni18 0.00008 -0.00001 0.00007
Ni19 -0.00616 -0.00234 -0.00588
Ni20 -0.00013 0.00019 0.00037
Ni21 0.03608 0.00234 0.00515
Ni22 0.09398 -0.00039 0.00262
Ni23 -0.00009 -0.00006 0.00000
Ni24 0.00041 0.00178 0.00255
In1 0.00008 0.00031 0.00004
In2 -0.00015 -0.00033 0.00003
In3 0.00010 -0.00039 -0.00023
In4 0.00005 -0.00014 -0.00036
In5 0.00081 -0.00028 0.00015
In6 -0.00002 -0.00013 -0.00026
In7 -0.00004 -0.00013 0.00013
In8 -0.00040 0.00015 0.00044
In9 0.00081 0.00045 0.00009
In10 -0.00065 -0.00052 0.00017
In11 0.00013 -0.00022 0.00040
In12 0.00008 0.00015 -0.00027
In13 0.00009 0.00018 0.00007
In14 -0.00003 0.00026 -0.00069
In15 -0.00015 0.00204 0.00073
In16 -0.00007 -0.00023 0.00012

Ni22 moved by -0.00002 0.01500 -0.00033; energy -245367.654117
Si1 0.00009 -0.00004 0.00011
Si2 0.00003 -0.00008 0.00007
Si3 -0.00013 0.00003 -0.00001
Si4 0.00019 0.00013 -0.00013
Si5 -0.00007 0.00007 -0.00038
Si6 0.00013 -0.00023 -0.00004
Si7 -0.00010 0.00010 -0.00003
Si8 -0.00010 0.00011 0.00036
Si9 0.00014 -0.00042 -0.00012
Si10 -0.00002 -0.00010 -0.00007
Si11 0.00017 0.00006 0.00026
Si12 -0.00049 0.00038 -0.00029
Si13 -0.00002 0.00013 0.00008
Si14 -0.00209 0.02350 0.00891
Si15 0.00048 0.01256 -0.01149
Si16 0.00021 0.00008 0.00002
Si17 -0.00004 -0.00006 0.00033
Si18 0.00002 0.00147 -0.00019
Si19 -0.00049 0.03034 0.01283
Si20 -0.00002 -0.00003 0.00019
Si21 -0.00009 0.00010 0.00016
Si22 -0.00535 0.00661 -0.01481
Si23 0.00047 -0.00045 0.00205
Si24 -0.00005 -0.00002 -0.00007
Ni1 -0.00011 0.00012 0.00017
Ni2 0.00030 0.00003 -0.00005
Ni3 -0.00018 -0.00005 0.00002
Ni4 0.00009 0.00001 -0.00043
Ni5 -0.00010 -0.00002 0.00007
Ni6 0.00002 0.00008 0.00016
Ni7 0.00016 0.00000 -0.00026
Ni8 -0.00043 0.00021 -0.00039
Ni9 0.00003 0.00005 -0.00008
Ni10 -0.00042 -0.00006 -0.00006
Ni11 0.00036 -0.00009 -0.00006
Ni12 0.00014 0.00002 -0.00002
Ni13 -0.00026 -0.00006 0.00003
Ni14 0.00159 0.00426 0.02011
Ni15 -0.00009 0.00005 -0.00007
Ni16 0.00044 -0.00010 -0.00037
Ni17 0.00005 0.00251 -0.00179
Ni18 0.00021 0.00019 0.00003
Ni19 0.00265 0.00244 0.00169
Ni20 -0.00012 0.00012 0.00015
Ni21 0.00094 0.19199 0.00051
Ni22 0.00138 -0.27865 -0.01820
Ni23 -0.00010 -0.00006 0.00004
Ni24 0.00029 0.00249 -0.00027
In1 0.00007 0.00033 0.00005
In2 -0.00014 -0.00035 0.00004
In3 0.00010 -0.00019 -0.00021
In4 0.00004 0.00035 -0.00006
In5 0.00077 -0.00004 0.00038
In6 -0.00001 -0.00013 -0.00024
In7 -0.00006 -0.00012 0.00017
In8 -0.00039 -0.00017 0.00050
In9 0.00017 0.00019 -0.00051
In10 -0.00011 -0.00026 -0.00019
In11 0.00016 -0.00010 0.00024
In12 0.00007 0.00016 -0.00032
In13 0.00011 0.00021 0.00007
In14 -0.00014 0.00021 0.00005
In15 -0.00029 0.00047 0.00130
In16 -0.00007 -0.00027 0.00009

Ni22 moved by 0.00002 -0.01500 0.00033; energy -245367.654099
Si1 0.00003 0.00002 0.00030
Si2 0.00003 -0.00012 0.00008
Si3 -0.00013 0.00004 0.00001
Si4 0.00025 0.00009 -0.00004
Si5 -0.00011 0.00013 -0.00041
Si6 0.00014 -0.00019 -0.00009
Si7 -0.00011 0.00008 -0.00007
Si8 -0.00016 0.00001 0.00036
Si9 0.00014 -0.00031 -0.00030
Si10 -0.00002 -0.00007 -0.00004
Si11 0.00016 0.00002 0.00024
Si12 -0.00041 0.00035 -0.00024
Si13 -0.00002 0.00038 -0.00014
Si14 0.00220 -0.02300 -0.00819
Si15 -0.00092 -0.01268 0.01235
Si16 0.00018 -0.00023 0.00017
Si17 -0.00001 0.00020 -0.00008
Si18 -0.00002 -0.00157 -0.00045
Si19 0.00038 -0.03179 -0.01408
Si20 -0.00003 -0.00040 0.00003
Si21 -0.00007 0.00022 0.00004
Si22 0.00523 -0.00688 0.01366
Si23 -0.00039 0.00000 -0.00119
Si24 -0.00004 -0.00001 0.00002
Ni1 -0.00017 0.00005 -0.00003
Ni2 0.00030 -0.00001 -0.00004
Ni3 -0.00019 0.00005 -0.00002
Ni4 0.00014 -0.00007 -0.00042
Ni5 -0.00011 0.00001 0.00002
Ni6 0.00005 0.00009 0.00018
Ni7 0.00017 0.00001 -0.00022
Ni8 -0.00031 0.00022 -0.00018
Ni9 0.00003 0.00007 -0.00006
Ni10 -0.00042 -0.00007 -0.00001
Ni11 0.00037 0.00001 0.00011
Ni12 0.00014 -0.00002 -0.00004
Ni13 -0.00024 -0.00007 0.00000
Ni14 -0.00120 -0.00477 -0.01854
Ni15 -0.00007 -0.00011 0.00002
Ni16 0.00047 0.00009 0.00010
Ni17 -0.00033 -0.00279 0.00167
Ni18 0.00018 -0.00021 -0.00010
Ni19 -0.00267 -0.00151 -0.00231
Ni20 -0.00012 0.00026 0.00053
Ni21 -0.00147 -0.19171 -0.00070
Ni22 -0.00125 0.27929 0.01703
Ni23 -0.00009 -0.00005 -0.00001
Ni24 -0.00014 -0.00249 0.00003
In1 0.00009 0.00032 0.00004
In2 -0.00016 -0.00037 0.00009
In3 0.00024 -0.00063 -0.00036
In4 -0.00001 -0.00024 -0.00009
In5 0.00084 -0.00022 0.00028
In6 -0.00002 -0.00013 -0.00027
In7 -0.00006 -0.00015 0.00009
In8 -0.00048 0.00007 0.00025
In9 -0.00005 0.00059 0.00029
In10 -0.00005 -0.00054 0.00017
In11 0.00028 -0.00011 0.00029
In12 0.00008 0.00013 -0.00023
In13 0.00010 0.00016 0.00005
In14 -0.00005 0.00000 -0.00055
In15 -0.00005 0.00073 0.00087
In16 -0.00009 -0.00020 0.00015

Ni22 moved by -0.00049 -0.00091 0.01496; energy -245367.655182
Si1 0.00004 -0.00018 0.00007
Si2 0.00003 -0.00008 0.00005
Si3 -0.00014 0.00003 -0.00002
Si4 0.00021 0.00018 -0.00013
Si5 -0.00010 0.00000 -0.00053
Si6 0.00014 -0.00023 -0.00006
Si7 -0.00011 0.00009 -0.00005
Si8 -0.00019 0.00026 0.00015
Si9 0.00013 -0.00040 -0.00031
Si10 -0.00002 -0.00009 -0.00007
Si11 0.00017 0.00004 0.00024
Si12 -0.00051 0.00026 -0.00036
Si13 -0.00005 0.00013 -0.00015
Si14 -0.00451 0.00477 0.01065
Si15 0.00025 -0.01430 0.02349
Si16 0.00014 0.00010 -0.00045
Si17 0.00003 -0.00017 0.00085
Si18 0.00002 0.00005 0.00649
Si19 -0.00477 0.01481 0.01463
Si20 0.00000 0.00002 0.00015
Si21 -0.00011 0.00007 -0.00010
Si22 0.00950 -0.00975 0.02764
Si23 0.00249 -0.00227 0.00247
Si24 -0.00005 -0.00003 0.00000
Ni1 -0.00013 0.00019 0.00027
Ni2 0.00030 0.00000 -0.00004
Ni3 -0.00018 -0.00010 0.00008
Ni4 0.00014 0.00009 -0.00019
Ni5 -0.00009 -0.00001 0.00012
Ni6 0.00004 0.00011 0.00026
Ni7 0.00018 0.00003 -0.00018
Ni8 -0.00045 0.00009 -0.00014
Ni9 0.00002 0.00005 -0.00003
Ni10 -0.00042 -0.00007 -0.00006
Ni11 0.00025 -0.00012 0.00058
Ni12 0.00015 0.00001 -0.00002
Ni13 -0.00031 -0.00031 0.00077
Ni14 0.00201 0.02722 0.04497
Ni15 -0.00008 0.00008 0.00006
Ni16 0.00041 -0.00017 -0.00021
Ni17 -0.00017 0.00062 0.00272
Ni18 0.00012 -0.00009 0.00088
Ni19 0.00412 0.00112 0.00753
Ni20 -0.00011 0.00015 0.00044
Ni21 -0.00442 -0.02069 -0.01870
Ni22 -0.00169 -0.00398 -0.12621
Ni23 -0.00009 -0.00007 0.00011
Ni24 -0.00251 0.00076 0.00205
In1 0.00007 0.00033 0.00006
In2 -0.00015 -0.00036 -0.00002
In3 0.00009 0.00042 0.00062
In4 0.00021 0.00018 -0.00056
In5 0.00068 -0.00011 0.00058
In6 -0.00004 -0.00015 -0.00028
In7 -0.00005 -0.00012 0.00014
In8 -0.00045 0.00007 0.00058
In9 -0.00017 -0.00126 -0.00092
In10 -0.00023 0.00049 0.00041
In11 0.00002 0.00017 0.00011
In12 0.00006 0.00016 -0.00028
In13 0.00011 0.00017 0.00005
In14 0.00050 -0.00028 -0.00028
In15 -0.00031 0.00231 -0.00001
In16 -0.00007 -0.00026 0.00008

Ni22 moved by 0.00049 0.00091 -0.01496; energy -245367.655338
Si1 0.00008 0.00016 0.00034
Si2 0.00004 -0.00012 0.00010
Si3 -0.00013 0.00004 0.00002
Si4 0.00023 0.00004 -0.00005
Si5 -0.00009 0.00020 -0.00026
Si6 0.00013 -0.00019 -0.00007
Si7 -0.00009 0.00009 -0.00005
Si8 -0.00007 -0.00014 0.00057
Si9 0.00015 -0.00033 -0.00012
Si10 -0.00001 -0.00009 -0.00004
Si11 0.00016 0.00004 0.00026
Si12 -0.00039 0.00046 -0.00019
Si13 0.00000 0.00039 0.00009
Si14 0.00445 -0.00483 -0.01089
Si15 -0.00060 0.01287 -0.02164
Si16 0.00026 -0.00026 0.00061
Si17 -0.00008 0.00031 -0.00062
Si18 -0.00002 -0.00006 -0.00728
Si19 0.00500 -0.01563 -0.01475
Si20 -0.00005 -0.00045 0.00007
Si21 -0.00005 0.00025 0.00030
Si22 -0.01023 0.01058 -0.02981
Si23 -0.00241 0.00177 -0.00160
Si24 -0.00004 0.00001 -0.00005
Ni1 -0.00015 -0.00002 -0.00013
Ni2 0.00030 0.00002 -0.00006
Ni3 -0.00018 0.00011 -0.00009
Ni4 0.00010 -0.00015 -0.00066
Ni5 -0.00012 0.00000 -0.00002
Ni6 0.00003 0.00007 0.00008
Ni7 0.00016 -0.00002 -0.00030
Ni8 -0.00029 0.00034 -0.00043
Ni9 0.00004 0.00007 -0.00011
Ni10 -0.00042 -0.00006 -0.00001
Ni11 0.00049 0.00004 -0.00054
Ni12 0.00014 -0.00001 -0.00004
Ni13 -0.00019 0.00017 -0.00069
Ni14 -0.00155 -0.02606 -0.04171
Ni15 -0.00008 -0.00015 -0.00011
Ni16 0.00049 0.00017 -0.00006
Ni17 -0.00010 -0.00086 -0.00262
Ni18 0.00027 0.00006 -0.00090
Ni19 -0.00356 -0.00030 -0.00951
Ni20 -0.00013 0.00023 0.00023
Ni21 0.00382 0.02106 0.01906
Ni22 0.00154 0.00305 0.12397
Ni23 -0.00011 -0.00003 -0.00007
Ni24 0.00264 -0.00069 -0.00253
In1 0.00009 0.00032 0.00003
In2 -0.00015 -0.00036 0.00014
In3 0.00025 -0.00126 -0.00123
In4 -0.00017 -0.00008 0.00043
In5 0.00093 -0.00012 0.00008
In6 0.00000 -0.00010 -0.00023
In7 -0.00007 -0.00015 0.00013
In8 -0.00042 -0.00019 0.00016
In9 0.00029 0.00204 0.00072
In10 0.00007 -0.00131 -0.00036
In11 0.00040 -0.00039 0.00045
In12 0.00008 0.00013 -0.00026
In13 0.00010 0.00019 0.00007
In14 -0.00068 0.00046 -0.00022
In15 -0.00001 -0.00112 0.00224
In16 -0.00009 -0.00020 0.00016

Ni23 moved by 0.01500 0.00000 -0.00028; energy -245367.655090
Si1 0.00007 -0.00001 0.00019
Si2 0.00002 -0.00009 0.00009
Si3 -0.00011 0.00004 0.00000
Si4 0.00021 0.00010 -0.00009
Si5 -0.00009 0.00010 -0.00039
Si6 0.00014 -0.00022 -0.00005
Si7 -0.00012 0.00008 -0.00006
Si8 -0.00012 0.00006 0.00036
Si9 0.00014 -0.00036 -0.00022
Si10 -0.00003 -0.00009 -0.00006
Si11 0.00017 0.00004 0.00022
Si12 -0.00045 0.00036 -0.00027
Si13 0.00062 0.00026 -0.00004
Si14 -0.00001 -0.00015 -0.00010
Si15 -0.00022 0.00009 -0.00005
Si16 0.00010 -0.00007 0.00008
Si17 0.00041 0.00006 0.00013
Si18 0.00004 -0.00006 -0.00030
Si19 0.00002 -0.00030 -0.00017
Si20 0.00166 -0.00027 0.00008
Si21 0.07663 0.00177 -0.00288
Si22 0.00013 -0.00024 -0.00015
Si23 0.00002 -0.00025 0.00040
Si24 -0.00108 -0.00020 -0.00006
Ni1 -0.00014 0.00010 0.00007
Ni2 0.00032 0.00001 -0.00006
Ni3 -0.00018 0.00000 0.00001
Ni4 0.00011 -0.00002 -0.00042
Ni5 -0.00015 -0.00001 0.00004
Ni6 0.00004 0.00009 0.00016
Ni7 0.00024 0.00000 -0.00023
Ni8 -0.00037 0.00020 -0.00029
Ni9 -0.00001 0.00005 -0.00007
Ni10 -0.00035 -0.00005 -0.00002
Ni11 0.00036 -0.00004 0.00003
Ni12 0.00027 0.00001 -0.00002
Ni13 0.00030 -0.00009 0.00001
Ni14 0.00020 -0.00024 0.00057
Ni15 0.00222 -0.00002 -0.00005
Ni16 0.00030 -0.00003 -0.00015
Ni17 -0.00019 -0.00012 -0.00008
Ni18 -0.00036 0.00001 -0.00002
Ni19 -0.00005 0.00046 -0.00031
Ni20 0.05501 -0.00108 -0.00129
Ni21 -0.00027 0.00009 0.00001
Ni22 -0.00006 0.00028 -0.00035
Ni23 -0.14685 0.00000 0.00461
Ni24 0.00009 0.00000 -0.00015
In1 0.00007 0.00033 0.00005
In2 -0.00014 -0.00036 0.00006
In3 0.00018 -0.00041 -0.00031
In4 0.00001 0.00006 -0.00009
In5 0.00080 -0.00013 0.00034
In6 -0.00027 -0.00014 -0.00024
In7 0.00010 -0.00012 0.00013
In8 -0.00043 -0.00005 0.00038
In9 0.00012 0.00039 -0.00013
In10 -0.00026 -0.00038 0.00000
In11 0.00021 -0.00013 0.00026
In12 -0.00053 0.00017 -0.00027
In13 0.01256 0.00002 0.00015
In14 -0.00009 0.00013 -0.00024
In15 -0.00017 0.00060 0.00110
In16 -0.00079 -0.00021 0.00015

Ni23 moved by -0.01500 0.00000 0.00028; energy -245367.655103
Si1 0.00005 -0.00001 0.00022
Si2 0.00004 -0.00010 0.00007
Si3 -0.00015 0.00003 0.00001
Si4 0.00023 0.00011 -0.00008
Si5 -0.00010 0.00010 -0.00040
Si6 0.00013 -0.00020 -0.00007
Si7 -0.00008 0.00010 -0.00005
Si8 -0.00014 0.00006 0.00036
Si9 0.00014 -0.00037 -0.00020
Si10 0.00000 -0.00009 -0.00004
Si11 0.00016 0.00004 0.00026
Si12 -0.00045 0.00036 -0.00025
Si13 -0.00066 0.00026 -0.00001
Si14 -0.00001 -0.00012 -0.00008
Si15 -0.00024 0.00006 -0.00007
Si16 0.00030 -0.00007 0.00010
Si17 -0.00046 0.00010 0.00015
Si18 -0.00004 -0.00002 -0.00026
Si19 0.00002 -0.00033 -0.00017
Si20 -0.00171 -0.00031 0.00010
Si21 -0.07683 0.00157 0.00011
Si22 0.00013 -0.00024 -0.00017
Si23 0.00003 -0.00021 0.00040
Si24 0.00099 -0.00021 -0.00016
Ni1 -0.00014 0.00008 0.00007
Ni2 0.00029 0.00001 -0.00004
Ni3 -0.00018 0.00001 -0.00001
Ni4 0.00012 -0.00004 -0.00043
Ni5 -0.00006 0.00000 0.00005
Ni6 0.00002 0.00009 0.00018
Ni7 0.00010 0.00001 -0.00025
Ni8 -0.00037 0.00023 -0.00029
Ni9 0.00008 0.00006 -0.00006
Ni10 -0.00050 -0.00007 -0.00004
Ni11 0.00037 -0.00004 0.00001
Ni12 0.00001 0.00000 -0.00004
Ni13 -0.00080 -0.00008 0.00001
Ni14 0.00015 -0.00024 0.00051
Ni15 -0.00238 -0.00007 0.00006
Ni16 0.00060 -0.00001 -0.00015
Ni17 -0.00008 -0.00015 -0.00010
Ni18 0.00076 -0.00002 -0.00007
Ni19 -0.00002 0.00044 -0.00033
Ni20 -0.05528 -0.00124 0.00064
Ni21 -0.00030 0.00010 0.00006
Ni22 -0.00005 0.00029 -0.00036
Ni23 0.14673 0.00044 -0.00090
Ni24 0.00010 0.00002 -0.00017
In1 0.00009 0.00032 0.00004
In2 -0.00017 -0.00036 0.00006
In3 0.00016 -0.00040 -0.00027
In4 0.00002 0.00005 -0.00006
In5 0.00081 -0.00012 0.00031
In6 0.00024 -0.00012 -0.00028
In7 -0.00022 -0.00014 0.00013
In8 -0.00043 -0.00006 0.00037
In9 0.00000 0.00038 -0.00010
In10 0.00009 -0.00040 -0.00002
In11 0.00022 -0.00009 0.00028
In12 0.00068 0.00016 -0.00026
In13 -0.01234 -0.00002 0.00071
In14 -0.00011 0.00008 -0.00024
In15 -0.00017 0.00058 0.00110
In16 0.00063 -0.00020 0.00012

Ni23 moved by -0.00002 0.01500 -0.00033; energy -245367.654995
Si1 0.00006 -0.00003 0.00020
Si2 0.00003 -0.00004 0.00013
Si3 -0.00014 0.00000 -0.00005
Si4 0.00021 0.00013 -0.00006
Si5 -0.00010 0.00010 -0.00039
Si6 0.00014 -0.00017 -0.00005
Si7 -0.00011 -0.00001 -0.00022
Si8 -0.00013 0.00008 0.00032
Si9 0.00015 -0.00037 -0.00021
Si10 -0.00002 -0.00010 -0.00011
Si11 0.00016 0.00002 -0.00004
Si12 -0.00045 0.00036 -0.00026
Si13 -0.00004 0.00066 0.00027
Si14 -0.00001 -0.00017 -0.00007
Si15 -0.00022 0.00013 -0.00004
Si16 0.00020 -0.00011 -0.00028
Si17 -0.00002 0.00028 0.00015
Si18 0.00001 -0.00005 -0.00027
Si19 0.00004 -0.00031 -0.00015
Si20 0.00003 -0.00111 0.00284
Si21 -0.00045 0.02690 -0.02207
Si22 0.00010 -0.00023 -0.00015
Si23 0.00002 -0.00023 0.00040
Si24 -0.00024 0.09305 -0.00708
Ni1 -0.00013 0.00009 0.00004
Ni2 0.00030 -0.00006 -0.00004
Ni3 -0.00018 0.00001 0.00003
Ni4 0.00012 -0.00004 -0.00043
Ni5 -0.00010 -0.00002 0.00009
Ni6 0.00003 0.00011 0.00019
Ni7 0.00017 -0.00002 -0.00007
Ni8 -0.00038 0.00022 -0.00026
Ni9 0.00003 0.00006 -0.00005
Ni10 -0.00041 -0.00002 0.00010
Ni11 0.00036 -0.00006 0.00001
Ni12 0.00015 0.00009 0.00031
Ni13 -0.00026 -0.00010 -0.00011
Ni14 0.00019 -0.00022 0.00047
Ni15 -0.00006 -0.00078 0.00018
Ni16 0.00047 0.00245 0.00087
Ni17 -0.00014 -0.00011 -0.00020
Ni18 0.00022 0.00004 -0.00023
Ni19 -0.00004 0.00047 -0.00034
Ni20 0.00026 0.04277 0.01876
Ni21 -0.00029 0.00008 0.00006
Ni22 -0.00004 0.00028 -0.00038
Ni23 0.00008 -0.16278 0.01141
Ni24 0.00009 0.00000 -0.00012
In1 0.00008 0.00035 0.00004
In2 -0.00015 -0.00038 0.00004
In3 0.00017 -0.00042 -0.00029
In4 0.00001 0.00005 -0.00009
In5 0.00080 -0.00012 0.00033
In6 -0.00002 -0.00029 -0.00020
In7 -0.00006 -0.00009 0.00003
In8 -0.00043 -0.00007 0.00037
In9 0.00004 0.00049 -0.00028
In10 -0.00008 -0.00060 -0.00018
In11 0.00022 -0.00010 0.00028
In12 0.00008 -0.00049 0.00002
In13 -0.00004 -0.00050 -0.00785
In14 -0.00010 0.00011 -0.00024
In15 -0.00018 0.00059 0.00108
In16 -0.00001 0.00021 0.00386

Ni23 moved by 0.00002 -0.01500 0.00033; energy -245367.654980
Si1 0.00006 0.00002 0.00021
Si2 0.00003 -0.00016 0.00003
Si3 -0.00013 0.00006 0.00005
Si4 0.00022 0.00009 -0.00011
Si5 -0.00009 0.00010 -0.00039
Si6 0.00013 -0.00025 -0.00007
Si7 -0.00009 0.00019 0.00011
Si8 -0.00013 0.00004 0.00040
Si9 0.00013 -0.00037 -0.00021
Si10 -0.00002 -0.00008 0.00000
Si11 0.00017 0.00006 0.00052
Si12 -0.00045 0.00036 -0.00026
Si13 -0.00001 -0.00014 -0.00029
Si14 -0.00001 -0.00010 -0.00011
Si15 -0.00024 0.00003 -0.00008
Si16 0.00020 -0.00003 0.00047
Si17 -0.00003 -0.00014 0.00014
Si18 -0.00001 -0.00004 -0.00030
Si19 0.00000 -0.00033 -0.00018
Si20 -0.00008 0.00044 -0.00305
Si21 0.00028 -0.02623 0.02136
Si22 0.00015 -0.00025 -0.00017
Si23 0.00002 -0.00024 0.00040
Si24 0.00015 -0.09033 0.00768
Ni1 -0.00015 0.00009 0.00010
Ni2 0.00031 0.00007 -0.00006
Ni3 -0.00018 0.00000 -0.00003
Ni4 0.00011 -0.00002 -0.00043
Ni5 -0.00011 0.00001 0.00000
Ni6 0.00003 0.00007 0.00015
Ni7 0.00016 0.00001 -0.00039
Ni8 -0.00036 0.00021 -0.00032
Ni9 0.00003 0.00006 -0.00009
Ni10 -0.00043 -0.00010 -0.00016
Ni11 0.00037 -0.00002 0.00003
Ni12 0.00014 -0.00009 -0.00034
Ni13 -0.00024 -0.00005 0.00016
Ni14 0.00016 -0.00026 0.00061
Ni15 -0.00010 0.00072 -0.00020
Ni16 0.00043 -0.00248 -0.00123
Ni17 -0.00013 -0.00017 0.00003
Ni18 0.00017 -0.00005 0.00014
Ni19 -0.00003 0.00044 -0.00030
Ni20 -0.00052 -0.04248 -0.01911
Ni21 -0.00028 0.00011 0.00001
Ni22 -0.00006 0.00030 -0.00033
Ni23 -0.00024 0.15989 -0.00990
Ni24 0.00009 0.00003 -0.00020
In1 0.00008 0.00030 0.00005
In2 -0.00015 -0.00034 0.00008
In3 0.00018 -0.00040 -0.00028
In4 0.00001 0.00006 -0.00006
In5 0.00081 -0.00013 0.00033
In6 -0.00002 0.00002 -0.00031
In7 -0.00006 -0.00017 0.00023
In8 -0.00044 -0.00004 0.00037
In9 0.00008 0.00028 0.00003
In10 -0.00008 -0.00018 0.00014
In11 0.00022 -0.00012 0.00027
In12 0.00007 0.00079 -0.00056
In13 0.00026 0.00089 0.00809
In14 -0.00009 0.00009 -0.00025
In15 -0.00016 0.00059 0.00112
In16 -0.00015 -0.00066 -0.00352

Ni23 moved by -0.00049 -0.00091 0.01496; energy -245367.655680
Si1 0.00006 0.00002 0.00024
Si2 0.00002 -0.00002 0.00026
Si3 -0.00012 0.00011 0.00024
Si4 0.00023 0.00009 0.00003
Si5 -0.00009 0.00015 -0.00043
Si6 0.00012 -0.00002 0.00000
Si7 -0.00010 0.00016 0.00006
Si8 -0.00012 0.00004 0.00034
Si9 0.00013 -0.00035 -0.00019
Si10 -0.00002 0.00004 -0.00043
Si11 0.00019 -0.00040 0.00089
Si12 -0.00045 0.00035 -0.00026
Si13 -0.00007 -0.00030 0.00049
Si14 0.00002 -0.00015 -0.00005
Si15 -0.00025 0.00016 -0.00016
Si16 0.00020 -0.00025 -0.00068
Si17 -0.00009 0.00033 -0.00079
Si18 -0.00001 -0.00021 -0.00038
Si19 -0.00001 -0.00028 -0.00017
Si20 -0.00004 -0.00246 0.00498
Si21 -0.00339 -0.02652 0.02785
Si22 0.00012 -0.00026 -0.00014
Si23 0.00003 -0.00018 0.00034
Si24 0.00007 -0.00066 0.00077
Ni1 -0.00016 0.00006 0.00002
Ni2 0.00030 0.00004 -0.00036
Ni3 -0.00018 -0.00001 -0.00002
Ni4 0.00011 -0.00001 -0.00043
Ni5 -0.00010 -0.00006 -0.00023
Ni6 0.00004 0.00003 0.00001
Ni7 0.00018 0.00088 0.00103
Ni8 -0.00036 0.00025 -0.00024
Ni9 0.00005 0.00005 0.00043
Ni10 -0.00043 -0.00011 -0.00033
Ni11 0.00036 -0.00008 0.00000
Ni12 0.00012 0.00011 -0.00138
Ni13 -0.00026 -0.00097 0.00105
Ni14 0.00019 -0.00028 0.00093
Ni15 -0.00004 0.00219 0.00843
Ni16 0.00053 -0.00121 0.00374
Ni17 -0.00009 -0.00018 0.00012
Ni18 0.00027 0.00027 0.00164
Ni19 0.00001 0.00046 -0.00041
Ni20 -0.00291 0.01566 -0.00408
Ni21 -0.00032 0.00014 0.00005
Ni22 -0.00004 0.00031 -0.00027
Ni23 0.00614 0.01898 -0.05877
Ni24 0.00008 -0.00003 -0.00009
In1 0.00009 0.00020 0.00009
In2 -0.00017 -0.00031 0.00009
In3 0.00015 -0.00043 -0.00028
In4 0.00001 0.00002 -0.00010
In5 0.00080 -0.00014 0.00033
In6 -0.00002 -0.00042 -0.00123
In7 -0.00006 -0.00014 0.00076
In8 -0.00044 -0.00005 0.00039
In9 0.00009 0.00029 0.00004
In10 -0.00009 -0.00057 -0.00010
In11 0.00022 -0.00010 0.00026
In12 0.00002 -0.00029 -0.00474
In13 -0.00035 -0.00517 0.01442
In14 -0.00010 0.00011 -0.00024
In15 -0.00016 0.00058 0.00108
In16 0.00009 0.00047 0.00559

Ni23 moved by 0.00049 0.00091 -0.01496; energy -245367.655815
Si1 0.00006 -0.00004 0.00017
Si2 0.00004 -0.00017 -0.00010
Si3 -0.00014 -0.00005 -0.00024
Si4 0.00021 0.00013 -0.00019
Si5 -0.00010 0.00005 -0.00036
Si6 0.00015 -0.00039 -0.00012
Si7 -0.00010 0.00003 -0.00017
Si8 -0.00013 0.00008 0.00037
Si9 0.00015 -0.00038 -0.00022
Si10 -0.00002 -0.00022 0.00032
Si11 0.00014 0.00044 -0.00039
Si12 -0.00045 0.00038 -0.00026
Si13 0.00002 0.00090 -0.00060
Si14 -0.00003 -0.00012 -0.00013
Si15 -0.00021 0.00000 0.00004
Si16 0.00020 0.00011 0.00090
Si17 0.00004 -0.00019 0.00111
Si18 0.00001 0.00013 -0.00017
Si19 0.00006 -0.00035 -0.00016
Si20 -0.00003 0.00114 -0.00600
Si21 0.00359 0.02785 -0.02786
Si22 0.00013 -0.00022 -0.00018
Si23 0.00001 -0.00029 0.00046
Si24 -0.00017 0.00043 -0.00127
Ni1 -0.00012 0.00011 0.00012
Ni2 0.00030 -0.00002 0.00025
Ni3 -0.00019 0.00001 0.00002
Ni4 0.00012 -0.00005 -0.00042
Ni5 -0.00011 0.00005 0.00032
Ni6 0.00003 0.00014 0.00032
Ni7 0.00015 -0.00087 -0.00146
Ni8 -0.00038 0.00018 -0.00034
Ni9 0.00002 0.00005 -0.00056
Ni10 -0.00041 0.00000 0.00027
Ni11 0.00037 -0.00001 0.00003
Ni12 0.00017 -0.00008 0.00133
Ni13 -0.00024 0.00079 -0.00105
Ni14 0.00016 -0.00020 0.00015
Ni15 -0.00013 -0.00229 -0.00847
Ni16 0.00037 0.00133 -0.00413
Ni17 -0.00018 -0.00009 -0.00031
Ni18 0.00012 -0.00028 -0.00179
Ni19 -0.00008 0.00044 -0.00023
Ni20 0.00278 -0.01515 0.00496
Ni21 -0.00026 0.00006 0.00003
Ni22 -0.00006 0.00026 -0.00045
Ni23 -0.00669 -0.01917 0.05973
Ni24 0.00011 0.00006 -0.00023
In1 0.00007 0.00044 0.00000
In2 -0.00014 -0.00041 0.00003
In3 0.00019 -0.00039 -0.00029
In4 0.00001 0.00010 -0.00005
In5 0.00081 -0.00012 0.00033
In6 -0.00001 0.00014 0.00065
In7 -0.00006 -0.00010 -0.00053
In8 -0.00043 -0.00006 0.00036
In9 0.00003 0.00048 -0.00029
In10 -0.00007 -0.00020 0.00008
In11 0.00022 -0.00011 0.00028
In12 0.00013 0.00054 0.00416
In13 0.00049 0.00524 -0.01377
In14 -0.00010 0.00010 -0.00025
In15 -0.00018 0.00060 0.00112
In16 -0.00024 -0.00077 -0.00487

Ni24 moved by 0.01500 0.00000 -0.00028; energy -245367.655309
Si1 0.00005 -0.00003 0.00012
Si2 0.00004 -0.00009 0.00009
Si3 -0.00013 0.00004 0.00000
Si4 0.00025 0.00012 -0.00009
Si5 -0.00011 0.00013 -0.00039
Si6 0.00014 -0.00020 -0.00004
Si7 -0.00010 0.00007 -0.00008
Si8 -0.00012 0.00005 0.00048
Si9 0.00009 -0.00033 -0.00018
Si10 -0.00002 -0.00008 -0.00006
Si11 0.00016 0.00004 0.00023
Si12 -0.00054 0.00045 -0.00020
Si13 -0.00006 0.00031 -0.00012
Si14 0.00077 -0.00051 0.00110
Si15 -0.00058 0.00095 0.00070
Si16 0.00022 -0.00012 0.00022
Si17 -0.00007 0.00002 0.00029
Si18 0.00000 0.00010 0.00068
Si19 0.00776 0.00755 0.01145
Si20 -0.00005 -0.00021 0.00008
Si21 -0.00008 0.00017 0.00009
Si22 0.08250 -0.00447 0.00085
Si23 0.05709 0.00051 -0.00429
Si24 -0.00004 -0.00003 -0.00001
Ni1 -0.00016 0.00010 0.00015
Ni2 0.00030 0.00001 -0.00008
Ni3 -0.00016 0.00002 0.00003
Ni4 0.00007 -0.00007 -0.00049
Ni5 -0.00010 -0.00001 0.00003
Ni6 0.00003 0.00007 0.00012
Ni7 0.00016 0.00001 -0.00019
Ni8 -0.00038 0.00018 -0.00050
Ni9 0.00004 0.00006 -0.00006
Ni10 -0.00042 -0.00007 -0.00003
Ni11 0.00034 -0.00007 0.00004
Ni12 0.00014 0.00001 -0.00004
Ni13 -0.00026 -0.00009 0.00009
Ni14 0.00024 -0.00084 0.00022
Ni15 -0.00007 -0.00011 0.00007
Ni16 0.00047 0.00000 -0.00017
Ni17 -0.00005 -0.00025 -0.00113
Ni18 0.00018 -0.00003 -0.00021
Ni19 -0.03197 0.00286 -0.00554
Ni20 -0.00011 0.00026 0.00042
Ni21 0.00681 -0.00271 0.00374
Ni22 -0.00038 0.00047 -0.00296
Ni23 -0.00010 -0.00005 0.00000
Ni24 -0.12145 -0.00341 -0.00497
In1 0.00009 0.00032 0.00006
In2 -0.00015 -0.00035 0.00007
In3 0.00101 -0.00059 -0.00101
In4 0.00008 0.00001 -0.00029
In5 0.00091 -0.00017 0.00043
In6 -0.00002 -0.00013 -0.00027
In7 -0.00005 -0.00014 0.00013
In8 -0.00058 -0.00007 0.00044
In9 0.00008 -0.00008 -0.00031
In10 -0.00010 -0.00010 -0.00014
In11 0.00057 -0.00014 0.00029
In12 0.00007 0.00014 -0.00029
In13 0.00010 0.00018 0.00007
In14 -0.00017 0.00020 -0.00012
In15 -0.00209 0.00030 0.00132
In16 -0.00009 -0.00022 0.00014

Ni24 moved by -0.01500 0.00000 0.00028; energy -245367.655265
Si1 0.00007 0.00002 0.00029
Si2 0.00002 -0.00010 0.00006
Si3 -0.00013 0.00003 0.00000
Si4 0.00019 0.00009 -0.00008
Si5 -0.00008 0.00007 -0.00040
Si6 0.00013 -0.00022 -0.00009
Si7 -0.00011 0.00011 -0.00003
Si8 -0.00014 0.00006 0.00024
Si9 0.00019 -0.00040 -0.00024
Si10 -0.00001 -0.00010 -0.00005
Si11 0.00017 0.00004 0.00026
Si12 -0.00037 0.00028 -0.00033
Si13 0.00002 0.00020 0.00005
Si14 -0.00084 0.00022 -0.00131
Si15 0.00010 -0.00079 -0.00085
Si16 0.00018 -0.00003 -0.00003
Si17 0.00002 0.00012 -0.00001
Si18 0.00001 -0.00020 -0.00124
Si19 -0.00781 -0.00779 -0.01174
Si20 0.00000 -0.00022 0.00014
Si21 -0.00007 0.00015 0.00011
Si22 -0.08224 -0.00040 0.00040
Si23 -0.05705 0.00191 0.00352
Si24 -0.00006 0.00000 -0.00005
Ni1 -0.00012 0.00007 -0.00001
Ni2 0.00030 0.00001 -0.00002
Ni3 -0.00020 -0.00001 -0.00003
Ni4 0.00016 0.00001 -0.00037
Ni5 -0.00011 0.00000 0.00006
Ni6 0.00004 0.00010 0.00022
Ni7 0.00017 -0.00001 -0.00029
Ni8 -0.00037 0.00025 -0.00008
Ni9 0.00003 0.00006 -0.00008
Ni10 -0.00042 -0.00006 -0.00004
Ni11 0.00039 -0.00002 0.00000
Ni12 0.00014 -0.00001 -0.00002
Ni13 -0.00024 -0.00005 -0.00005
Ni14 0.00013 0.00037 0.00085
Ni15 -0.00009 0.00004 -0.00012
Ni16 0.00044 -0.00002 -0.00011
Ni17 -0.00023 -0.00003 0.00096
Ni18 0.00021 0.00001 0.00014
Ni19 0.03200 -0.00203 0.00491
Ni20 -0.00014 0.00012 0.00027
Ni21 -0.00748 0.00297 -0.00318
Ni22 0.00032 0.00014 0.00228
Ni23 -0.00009 -0.00005 0.00003
Ni24 0.12178 0.00455 0.00384
In1 0.00007 0.00033 0.00003
In2 -0.00016 -0.00037 0.00006
In3 -0.00070 -0.00026 0.00036
In4 -0.00005 0.00011 0.00013
In5 0.00071 -0.00008 0.00023
In6 -0.00001 -0.00013 -0.00024
In7 -0.00007 -0.00012 0.00014
In8 -0.00029 -0.00005 0.00031
In9 0.00002 0.00084 0.00006
In10 -0.00006 -0.00067 0.00011
In11 -0.00013 -0.00009 0.00024
In12 0.00007 0.00016 -0.00026
In13 0.00011 0.00018 0.00005
In14 -0.00002 0.00003 -0.00037
In15 0.00176 0.00090 0.00129
In16 -0.00007 -0.00024 0.00009

Ni24 moved by -0.00002 0.01500 -0.00033; energy -245367.654184
Si1 0.00007 0.00004 0.00015
Si2 0.00003 -0.00010 0.00010
Si3 -0.00014 0.00004 -0.00001
Si4 0.00020 0.00009 -0.00010
Si5 -0.00009 0.00008 -0.00049
Si6 0.00013 -0.00025 -0.00003
Si7 -0.00010 0.00010 -0.00006
Si8 -0.00012 0.00001 0.00064
Si9 0.00020 -0.00033 -0.00030
Si10 -0.00002 -0.00008 -0.00005
Si11 0.00016 0.00004 0.00024
Si12 -0.00047 0.00043 0.00006
Si13 -0.00002 0.00019 0.00009
Si14 -0.00023 -0.00075 -0.00127
Si15 -0.00017 0.00044 -0.00044
Si16 0.00018 0.00002 0.00006
Si17 -0.00006 0.00011 0.00035
Si18 0.00004 -0.00008 -0.00045
Si19 0.00979 0.01335 0.02333
Si20 -0.00001 -0.00020 0.00009
Si21 -0.00008 0.00016 0.00006
Si22 0.00384 0.03276 -0.01332
Si23 -0.00156 0.02544 -0.01855
Si24 -0.00005 -0.00002 0.00007
Ni1 -0.00013 0.00004 0.00010
Ni2 0.00030 0.00002 -0.00005
Ni3 -0.00018 0.00004 -0.00010
Ni4 0.00011 -0.00002 -0.00054
Ni5 -0.00010 0.00000 0.00001
Ni6 0.00003 0.00015 0.00021
Ni7 0.00017 -0.00001 -0.00026
Ni8 -0.00037 0.00035 -0.00087
Ni9 0.00003 0.00006 -0.00007
Ni10 -0.00041 -0.00006 -0.00004
Ni11 0.00036 0.00008 0.00005
Ni12 0.00014 0.00002 -0.00003
Ni13 -0.00027 0.00000 -0.00008
Ni14 -0.00041 0.00005 0.00107
Ni15 -0.00009 -0.00010 0.00006
Ni16 0.00043 -0.00004 -0.00034
Ni17 -0.00013 -0.00037 0.00015
Ni18 0.00016 -0.00012 0.00001
Ni19 -0.00296 0.18594 -0.00699
Ni20 -0.00012 0.00024 0.00040
Ni21 -0.00280 0.00253 -0.00118
Ni22 -0.00171 0.00281 0.00041
Ni23 -0.00011 -0.00007 -0.00004
Ni24 -0.00374 -0.27122 -0.00292
In1 0.00008 0.00028 0.00003
In2 -0.00015 -0.00035 0.00001
In3 -0.00010 -0.00104 -0.00016
In4 -0.00001 -0.00031 0.00029
In5 0.00084 -0.00039 0.00026
In6 -0.00001 -0.00014 -0.00028
In7 -0.00006 -0.00013 0.00013
In8 -0.00042 0.00053 -0.00026
In9 0.00004 0.00069 -0.00030
In10 -0.00012 -0.00046 0.00005
In11 0.00009 -0.00041 0.00084
In12 0.00008 0.00016 -0.00027
In13 0.00012 0.00018 0.00007
In14 0.00019 0.00058 -0.00204
In15 -0.00024 0.00920 0.02239
In16 -0.00007 -0.00023 0.00011

Ni24 moved by 0.00002 -0.01500 0.00033; energy -245367.654154
Si1 0.00005 -0.00005 0.00025
Si2 0.00003 -0.00010 0.00005
Si3 -0.00013 0.00002 0.00001
Si4 0.00024 0.00012 -0.00007
Si5 -0.00010 0.00012 -0.00030
Si6 0.00014 -0.00016 -0.00010
Si7 -0.00010 0.00009 -0.00004
Si8 -0.00014 0.00011 0.00007
Si9 0.00008 -0.00040 -0.00012
Si10 -0.00002 -0.00010 -0.00006
Si11 0.00017 0.00004 0.00025
Si12 -0.00043 0.00030 -0.00057
Si13 -0.00002 0.00033 -0.00015
Si14 0.00018 0.00048 0.00107
Si15 -0.00029 -0.00027 0.00036
Si16 0.00022 -0.00017 0.00013
Si17 0.00001 0.00003 -0.00007
Si18 -0.00005 0.00001 -0.00012
Si19 -0.00918 -0.01366 -0.02236
Si20 -0.00003 -0.00023 0.00013
Si21 -0.00007 0.00016 0.00014
Si22 -0.00348 -0.03406 0.01394
Si23 0.00133 -0.02536 0.01846
Si24 -0.00004 0.00000 -0.00013
Ni1 -0.00015 0.00013 0.00004
Ni2 0.00030 0.00000 -0.00005
Ni3 -0.00019 -0.00004 0.00011
Ni4 0.00012 -0.00004 -0.00032
Ni5 -0.00011 -0.00001 0.00008
Ni6 0.00004 0.00002 0.00012
Ni7 0.00016 0.00002 -0.00022
Ni8 -0.00037 0.00008 0.00029
Ni9 0.00004 0.00006 -0.00007
Ni10 -0.00043 -0.00007 -0.00003
Ni11 0.00037 -0.00017 -0.00001
Ni12 0.00015 -0.00002 -0.00003
Ni13 -0.00023 -0.00014 0.00011
Ni14 0.00074 -0.00052 0.00004
Ni15 -0.00008 0.00003 -0.00010
Ni16 0.00047 0.00003 0.00006
Ni17 -0.00014 0.00011 -0.00035
Ni18 0.00024 0.00010 -0.00008
Ni19 0.00290 -0.18398 0.00617
Ni20 -0.00013 0.00014 0.00028
Ni21 0.00218 -0.00230 0.00126
Ni22 0.00165 -0.00220 -0.00115
Ni23 -0.00008 -0.00004 0.00006
Ni24 0.00363 0.27013 0.00216
In1 0.00008 0.00037 0.00006
In2 -0.00016 -0.00037 0.00012
In3 0.00044 0.00019 -0.00045
In4 0.00004 0.00042 -0.00047
In5 0.00077 0.00013 0.00041
In6 -0.00002 -0.00012 -0.00023
In7 -0.00006 -0.00013 0.00013
In8 -0.00045 -0.00063 0.00101
In9 0.00007 0.00007 0.00004
In10 -0.00004 -0.00032 -0.00009
In11 0.00035 0.00020 -0.00029
In12 0.00007 0.00013 -0.00028
In13 0.00010 0.00019 0.00005
In14 -0.00038 -0.00035 0.00152
In15 -0.00014 -0.00811 -0.02084
In16 -0.00009 -0.00023 0.00013

Ni24 moved by -0.00049 -0.00091 0.01496; energy -245367.655501
Si1 0.00008 -0.00004 0.00027
Si2 0.00004 -0.00010 0.00011
Si3 -0.00013 0.00003 0.00002
Si4 0.00019 0.00003 -0.00014
Si5 -0.00008 0.00015 -0.00038
Si6 0.00014 -0.00015 -0.00008
Si7 -0.00009 0.00008 -0.00004
Si8 -0.00009 0.00008 0.00046
Si9 0.00014 -0.00030 -0.00041
Si10 -0.00002 -0.00008 -0.00004
Si11 0.00017 0.00003 0.00024
Si12 -0.00028 0.00001 -0.00045
Si13 0.00003 0.00040 -0.00010
Si14 0.00212 -0.00100 0.00190
Si15 -0.00027 -0.00027 -0.00040
Si16 0.00016 -0.00021 -0.00001
Si17 0.00017 0.00018 -0.00027
Si18 0.00089 -0.00067 -0.00097
Si19 0.01258 0.01946 0.03124
Si20 -0.00001 -0.00034 0.00014
Si21 -0.00009 0.00019 0.00012
Si22 -0.00721 -0.01894 0.01067
Si23 -0.00406 -0.01132 0.01621
Si24 -0.00004 -0.00006 -0.00009
Ni1 -0.00014 0.00003 -0.00019
Ni2 0.00030 0.00001 -0.00013
Ni3 -0.00019 0.00008 -0.00023
Ni4 0.00013 -0.00004 -0.00030
Ni5 -0.00010 0.00001 0.00008
Ni6 0.00003 0.00006 0.00030
Ni7 0.00016 0.00000 -0.00023
Ni8 -0.00038 0.00019 0.00000
Ni9 0.00003 0.00005 -0.00007
Ni10 -0.00042 -0.00005 -0.00002
Ni11 0.00039 -0.00002 0.00036
Ni12 0.00014 0.00001 -0.00005
Ni13 -0.00014 -0.00005 -0.00026
Ni14 0.00148 0.00108 0.00010
Ni15 -0.00007 -0.00007 -0.00017
Ni16 0.00046 0.00013 0.00001
Ni17 -0.00096 -0.00003 0.00201
Ni18 0.00012 -0.00002 0.00031
Ni19 -0.00379 -0.01322 -0.00577
Ni20 -0.00013 0.00022 0.00024
Ni21 0.00219 -0.00237 0.01252
Ni22 -0.00262 0.00007 0.00198
Ni23 -0.00008 -0.00001 0.00009
Ni24 -0.00214 0.01144 -0.11085
In1 0.00008 0.00032 0.00003
In2 -0.00015 -0.00033 0.00014
In3 0.00024 -0.00407 0.00362
In4 -0.00010 -0.00039 -0.00146
In5 0.00062 -0.00010 0.00073
In6 -0.00001 -0.00013 -0.00027
In7 -0.00007 -0.00014 0.00014
In8 -0.00034 -0.00014 0.00005
In9 0.00006 0.00068 0.00009
In10 -0.00001 -0.00049 0.00002
In11 -0.00030 0.00089 -0.00047
In12 0.00007 0.00013 -0.00024
In13 0.00011 0.00018 0.00002
In14 -0.00003 0.00049 -0.00104
In15 0.00130 0.01868 0.04078
In16 -0.00008 -0.00023 0.00011

Ni24 moved by 0.00049 0.00091 -0.01496; energy -245367.655231
Si1 0.00004 0.00003 0.00014
Si2 0.00003 -0.00010 0.00005
Si3 -0.00014 0.00004 -0.00002
Si4 0.00025 0.00019 -0.00003
Si5 -0.00011 0.00005 -0.00040
Si6 0.00013 -0.00027 -0.00004
Si7 -0.00011 0.00011 -0.00007
Si8 -0.00017 0.00003 0.00026
Si9 0.00015 -0.00043 0.00000
Si10 -0.00001 -0.00010 -0.00007
Si11 0.00016 0.00004 0.00025
Si12 -0.00063 0.00073 -0.00006
Si13 -0.00008 0.00013 0.00001
Si14 -0.00222 0.00069 -0.00224
Si15 -0.00023 0.00046 0.00023
Si16 0.00023 0.00006 0.00019
Si17 -0.00023 -0.00005 0.00057
Si18 -0.00088 0.00057 0.00047
Si19 -0.01163 -0.01854 -0.02987
Si20 -0.00004 -0.00009 0.00007
Si21 -0.00006 0.00013 0.00008
Si22 0.00718 0.01822 -0.01126
Si23 0.00436 0.01129 -0.01522
Si24 -0.00005 0.00003 0.00004
Ni1 -0.00014 0.00014 0.00034
Ni2 0.00031 0.00001 0.00003
Ni3 -0.00017 -0.00007 0.00023
Ni4 0.00010 -0.00003 -0.00055
Ni5 -0.00011 -0.00002 0.00001
Ni6 0.00004 0.00011 0.00003
Ni7 0.00017 0.00001 -0.00024
Ni8 -0.00036 0.00023 -0.00059
Ni9 0.00004 0.00007 -0.00007
Ni10 -0.00042 -0.00008 -0.00004
Ni11 0.00035 -0.00007 -0.00035
Ni12 0.00015 -0.00001 -0.00001
Ni13 -0.00036 -0.00009 0.00032
Ni14 -0.00113 -0.00152 0.00106
Ni15 -0.00009 0.00000 0.00013
Ni16 0.00044 -0.00014 -0.00028
Ni17 0.00068 -0.00023 -0.00220
Ni18 0.00026 0.00000 -0.00038
Ni19 0.00380 0.01391 0.00484
Ni20 -0.00012 0.00017 0.00044
Ni21 -0.00351 0.00247 -0.01074
Ni22 0.00256 0.00059 -0.00247
Ni23 -0.00011 -0.00009 -0.00007
Ni24 0.00240 -0.01149 0.10973
In1 0.00008 0.00033 0.00006
In2 -0.00015 -0.00039 -0.00001
In3 0.00008 0.00327 -0.00439
In4 0.00013 0.00052 0.00136
In5 0.00100 -0.00013 -0.00007
In6 -0.00002 -0.00013 -0.00024
In7 -0.00005 -0.00012 0.00012
In8 -0.00054 0.00000 0.00073
In9 0.00004 0.00007 -0.00037
In10 -0.00015 -0.00025 -0.00006
In11 0.00075 -0.00110 0.00096
In12 0.00008 0.00016 -0.00031
In13 0.00010 0.00018 0.00010
In14 -0.00017 -0.00031 0.00048
In15 -0.00182 -0.01899 -0.04072
In16 -0.00008 -0.00024 0.00013

In1 moved by 0.01500 0.00000 -0.00028; energy -245367.655746
Si1 0.00016 -0.00001 0.00019
Si2 0.00059 -0.00009 0.00006
Si3 0.00215 0.00005 0.00000
Si4 0.00091 0.00010 -0.00007
Si5 -0.00283 0.00014 -0.00048
Si6 0.01793 -0.00043 -0.00073
Si7 0.00032 0.00009 -0.00005
Si8 -0.00020 0.00007 0.00036
Si9 0.00011 -0.00037 -0.00023
Si10 -0.00006 -0.00009 -0.00005
Si11 0.00029 0.00004 0.00023
Si12 -0.00044 0.00036 -0.00026
Si13 -0.00002 0.00027 -0.00004
Si14 0.00000 -0.00013 -0.00009
Si15 -0.00023 0.00008 -0.00006
Si16 0.00019 -0.00008 0.00009
Si17 -0.00002 0.00007 0.00015
Si18 -0.00001 -0.00005 -0.00026
Si19 0.00003 -0.00031 -0.00018
Si20 -0.00004 -0.00022 0.00010
Si21 -0.00008 0.00016 0.00010
Si22 0.00012 -0.00024 -0.00016
Si23 0.00002 -0.00024 0.00040
Si24 -0.00005 -0.00001 -0.00003
Ni1 0.00005 0.00008 0.00009
Ni2 -0.00546 0.00005 0.00011
Ni3 -0.00013 0.00000 0.00000
Ni4 0.00076 -0.00002 -0.00043
Ni5 0.01990 0.00031 -0.00099
Ni6 0.00034 0.00008 0.00010
Ni7 0.00016 0.00000 -0.00024
Ni8 -0.00033 0.00022 -0.00028
Ni9 0.00021 0.00005 -0.00007
Ni10 -0.00122 -0.00007 -0.00002
Ni11 0.00044 -0.00005 0.00003
Ni12 -0.00002 0.00000 -0.00003
Ni13 -0.00025 -0.00008 0.00002
Ni14 0.00017 -0.00023 0.00053
Ni15 -0.00008 -0.00003 -0.00003
Ni16 0.00044 -0.00001 -0.00013
Ni17 -0.00013 -0.00014 -0.00010
Ni18 0.00021 -0.00001 -0.00005
Ni19 -0.00003 0.00045 -0.00030
Ni20 -0.00011 0.00020 0.00034
Ni21 -0.00030 0.00010 0.00005
Ni22 -0.00005 0.00028 -0.00036
Ni23 -0.00010 -0.00005 0.00002
Ni24 0.00010 0.00002 -0.00016
In1 -0.05983 -0.00037 0.00195
In2 0.02589 0.00018 -0.00015
In3 0.00016 -0.00041 -0.00030
In4 -0.00001 0.00005 -0.00007
In5 0.00082 -0.00012 0.00032
In6 0.00005 -0.00014 -0.00025
In7 -0.00013 -0.00013 0.00015
In8 -0.00040 -0.00005 0.00037
In9 0.00007 0.00039 -0.00012
In10 -0.00009 -0.00038 -0.00001
In11 0.00023 -0.00010 0.00028
In12 0.00009 0.00015 -0.00028
In13 0.00014 0.00018 0.00005
In14 -0.00012 0.00010 -0.00025
In15 -0.00017 0.00058 0.00110
In16 -0.00011 -0.00023 0.00012

In1 moved by -0.01500 0.00000 0.00028; energy -245367.655749
Si1 -0.00004 0.00000 0.00018
Si2 -0.00053 -0.00012 0.00009
Si3 -0.00241 0.00006 0.00013
Si4 -0.00048 0.00012 -0.00006
Si5 0.00264 0.00016 -0.00060
Si6 -0.01767 -0.00054 -0.00019
Si7 -0.00052 0.00011 -0.00005
Si8 -0.00006 0.00005 0.00035
Si9 0.00017 -0.00037 -0.00019
Si10 0.00003 -0.00010 -0.00006
Si11 0.00004 0.00004 0.00026
Si12 -0.00046 0.00037 -0.00027
Si13 -0.00002 0.00024 -0.00002
Si14 -0.00001 -0.00014 -0.00009
Si15 -0.00023 0.00008 -0.00007
Si16 0.00021 -0.00007 0.00010
Si17 -0.00003 0.00008 0.00012
Si18 0.00001 -0.00003 -0.00030
Si19 0.00002 -0.00032 -0.00015
Si20 -0.00001 -0.00021 0.00012
Si21 -0.00007 0.00016 0.00010
Si22 0.00013 -0.00024 -0.00016
Si23 0.00002 -0.00023 0.00040
Si24 -0.00004 -0.00001 -0.00002
Ni1 -0.00033 0.00008 0.00015
Ni2 0.00607 0.00001 -0.00010
Ni3 -0.00023 0.00001 0.00000
Ni4 -0.00053 -0.00004 -0.00041
Ni5 -0.02013 0.00031 -0.00025
Ni6 -0.00028 0.00006 0.00011
Ni7 0.00017 0.00001 -0.00023
Ni8 -0.00041 0.00022 -0.00029
Ni9 -0.00014 0.00006 -0.00009
Ni10 0.00038 -0.00007 -0.00005
Ni11 0.00029 -0.00004 0.00000
Ni12 0.00031 0.00000 -0.00003
Ni13 -0.00025 -0.00006 0.00001
Ni14 0.00018 -0.00025 0.00055
Ni15 -0.00008 -0.00003 -0.00002
Ni16 0.00046 0.00000 -0.00014
Ni17 -0.00014 -0.00013 -0.00007
Ni18 0.00018 -0.00001 -0.00003
Ni19 -0.00004 0.00045 -0.00034
Ni20 -0.00013 0.00018 0.00035
Ni21 -0.00027 0.00010 0.00003
Ni22 -0.00006 0.00030 -0.00035
Ni23 -0.00009 -0.00005 0.00000
Ni24 0.00008 0.00001 -0.00016
In1 0.06003 -0.00003 -0.00018
In2 -0.02618 -0.00005 0.00080
In3 0.00018 -0.00041 -0.00027
In4 0.00003 0.00006 -0.00008
In5 0.00079 -0.00014 0.00033
In6 -0.00008 -0.00012 -0.00025
In7 0.00001 -0.00013 0.00011
In8 -0.00047 -0.00005 0.00038
In9 0.00005 0.00039 -0.00012
In10 -0.00008 -0.00040 -0.00003
In11 0.00021 -0.00012 0.00027
In12 0.00006 0.00014 -0.00027
In13 0.00007 0.00019 0.00007
In14 -0.00008 0.00011 -0.00023
In15 -0.00017 0.00060 0.00110
In16 -0.00005 -0.00024 0.00012

In1 moved by -0.00002 0.01500 -0.00033; energy -245367.655527
Si1 0.00002 0.00126 -0.00113
Si2 0.00004 -0.00153 0.00040
Si3 -0.00016 0.00631 -0.00169
Si4 0.00023 -0.00003 0.00110
Si5 -0.00045 0.00523 -0.01815
Si6 0.00040 0.01377 0.01255
Si7 -0.00011 0.00044 -0.00033
Si8 -0.00014 -0.00030 0.00013
Si9 0.00015 -0.00045 -0.00016
Si10 -0.00001 0.00007 0.00013
Si11 0.00017 0.00001 0.00047
Si12 -0.00044 0.00041 -0.00016
Si13 -0.00002 0.00024 0.00001
Si14 -0.00002 -0.00012 -0.00007
Si15 -0.00020 0.00007 -0.00006
Si16 0.00020 -0.00007 0.00013
Si17 -0.00002 0.00008 0.00015
Si18 0.00002 -0.00004 -0.00024
Si19 0.00000 -0.00034 -0.00019
Si20 -0.00002 -0.00020 0.00011
Si21 -0.00008 0.00016 0.00012
Si22 0.00015 -0.00022 -0.00018
Si23 0.00002 -0.00024 0.00039
Si24 -0.00004 -0.00002 -0.00004
Ni1 -0.00007 -0.00011 0.00266
Ni2 0.00040 0.00134 0.00536
Ni3 -0.00017 -0.00009 0.00067
Ni4 0.00013 -0.00010 0.00044
Ni5 -0.00023 0.00099 -0.00672
Ni6 0.00006 0.00203 0.00159
Ni7 0.00017 -0.00012 -0.00072
Ni8 -0.00037 0.00046 -0.00012
Ni9 0.00003 0.00032 0.00026
Ni10 -0.00044 -0.00019 -0.00169
Ni11 0.00037 -0.00006 -0.00015
Ni12 0.00013 -0.00002 -0.00020
Ni13 -0.00025 -0.00008 -0.00004
Ni14 0.00018 -0.00026 0.00051
Ni15 -0.00008 -0.00004 -0.00003
Ni16 0.00045 -0.00002 -0.00015
Ni17 -0.00017 -0.00013 -0.00009
Ni18 0.00019 0.00001 -0.00006
Ni19 -0.00004 0.00050 -0.00033
Ni20 -0.00013 0.00022 0.00037
Ni21 -0.00029 0.00009 0.00004
Ni22 -0.00004 0.00029 -0.00034
Ni23 -0.00010 -0.00003 -0.00011
Ni24 0.00008 -0.00003 -0.00017
In1 -0.00012 -0.08464 -0.00601
In2 0.00012 0.05526 0.01043
In3 0.00017 -0.00048 -0.00026
In4 0.00001 0.00011 -0.00007
In5 0.00080 -0.00018 0.00028
In6 -0.00002 -0.00008 -0.00029
In7 -0.00006 -0.00023 0.00020
In8 -0.00042 0.00007 0.00034
In9 0.00003 0.00039 -0.00011
In10 -0.00007 -0.00040 -0.00002
In11 0.00021 -0.00014 0.00031
In12 0.00006 0.00007 -0.00027
In13 0.00011 0.00018 0.00004
In14 -0.00009 0.00014 -0.00016
In15 -0.00018 0.00064 0.00111
In16 -0.00007 -0.00020 0.00019

In1 moved by 0.00002 -0.01500 0.00033; energy -245367.655599
Si1 0.00010 -0.00126 0.00151
Si2 0.00002 0.00134 -0.00025
Si3 -0.00011 -0.00630 0.00167
Si4 0.00020 0.00026 -0.00126
Si5 0.00027 -0.00487 0.01777
Si6 -0.00014 -0.01425 -0.01305
Si7 -0.00009 -0.00025 0.00023
Si8 -0.00012 0.00041 0.00057
Si9 0.00014 -0.00028 -0.00025
Si10 -0.00002 -0.00025 -0.00024
Si11 0.00016 0.00007 0.00003
Si12 -0.00046 0.00032 -0.00036
Si13 -0.00002 0.00027 -0.00008
Si14 0.00001 -0.00015 -0.00011
Si15 -0.00026 0.00008 -0.00007
Si16 0.00020 -0.00008 0.00006
Si17 -0.00003 0.00006 0.00012
Si18 -0.00002 -0.00003 -0.00032
Si19 0.00004 -0.00030 -0.00015
Si20 -0.00003 -0.00022 0.00011
Si21 -0.00007 0.00015 0.00008
Si22 0.00010 -0.00026 -0.00015
Si23 0.00003 -0.00023 0.00041
Si24 -0.00005 0.00000 -0.00001
Ni1 -0.00021 0.00026 -0.00246
Ni2 0.00020 -0.00119 -0.00530
Ni3 -0.00019 0.00010 -0.00066
Ni4 0.00010 0.00003 -0.00127
Ni5 0.00001 -0.00115 0.00644
Ni6 0.00002 -0.00193 -0.00103
Ni7 0.00017 0.00013 0.00023
Ni8 -0.00037 -0.00003 -0.00045
Ni9 0.00003 -0.00019 -0.00039
Ni10 -0.00040 0.00006 0.00163
Ni11 0.00036 -0.00002 0.00020
Ni12 0.00015 0.00002 0.00014
Ni13 -0.00025 -0.00006 0.00008
Ni14 0.00017 -0.00022 0.00057
Ni15 -0.00008 -0.00003 -0.00001
Ni16 0.00046 0.00001 -0.00013
Ni17 -0.00010 -0.00014 -0.00008
Ni18 0.00020 -0.00002 -0.00001
Ni19 -0.00004 0.00040 -0.00031
Ni20 -0.00012 0.00016 0.00032
Ni21 -0.00029 0.00011 0.00003
Ni22 -0.00007 0.00028 -0.00036
Ni23 -0.00010 -0.00008 0.00013
Ni24 0.00010 0.00005 -0.00015
In1 0.00026 0.08482 0.00515
In2 -0.00041 -0.05549 -0.00948
In3 0.00017 -0.00034 -0.00031
In4 0.00002 0.00000 -0.00008
In5 0.00082 -0.00007 0.00036
In6 -0.00001 -0.00018 -0.00022
In7 -0.00006 -0.00003 0.00007
In8 -0.00045 -0.00018 0.00041
In9 0.00008 0.00038 -0.00014
In10 -0.00009 -0.00039 -0.00002
In11 0.00023 -0.00007 0.00023
In12 0.00008 0.00023 -0.00027
In13 0.00011 0.00019 0.00008
In14 -0.00011 0.00006 -0.00033
In15 -0.00016 0.00055 0.00109
In16 -0.00009 -0.00027 0.00005

In1 moved by -0.00049 -0.00091 0.01496; energy -245367.655084
Si1 0.00008 -0.00049 0.00193
Si2 0.00006 -0.00016 0.00322
Si3 -0.00010 -0.00148 0.00885
Si4 0.00030 -0.00034 0.00560
Si5 0.00085 -0.02087 0.04093
Si6 -0.00052 0.01257 0.00934
Si7 -0.00012 0.00068 0.00017
Si8 -0.00012 0.00025 0.00042
Si9 0.00014 -0.00034 -0.00009
Si10 -0.00001 -0.00013 -0.00044
Si11 0.00013 0.00003 -0.00008
Si12 -0.00045 0.00059 -0.00022
Si13 -0.00003 0.00028 -0.00005
Si14 0.00001 -0.00016 -0.00007
Si15 -0.00023 0.00007 -0.00002
Si16 0.00019 -0.00008 0.00010
Si17 -0.00003 0.00007 0.00013
Si18 -0.00001 -0.00001 -0.00032
Si19 0.00002 -0.00030 -0.00018
Si20 -0.00002 -0.00025 0.00007
Si21 -0.00007 0.00015 0.00006
Si22 0.00015 -0.00025 -0.00015
Si23 0.00002 -0.00021 0.00036
Si24 -0.00006 -0.00003 -0.00014
Ni1 -0.00012 0.00104 0.00287
Ni2 0.00129 0.00874 0.03758
Ni3 -0.00019 0.00051 0.00003
Ni4 0.00009 -0.00002 -0.00019
Ni5 -0.00065 -0.01136 0.02230
Ni6 0.00031 0.00872 0.01594
Ni7 0.00017 -0.00010 0.00054
Ni8 -0.00036 -0.00003 -0.00067
Ni9 0.00002 -0.00007 -0.00023
Ni10 -0.00038 -0.00056 -0.00065
Ni11 0.00037 -0.00030 0.00009
Ni12 0.00016 -0.00013 -0.00001
Ni13 -0.00025 -0.00010 -0.00001
Ni14 0.00014 -0.00025 0.00057
Ni15 -0.00009 -0.00001 -0.00005
Ni16 0.00046 0.00001 -0.00006
Ni17 -0.00011 -0.00013 -0.00011
Ni18 0.00019 0.00000 0.00001
Ni19 -0.00004 0.00047 -0.00029
Ni20 -0.00012 0.00023 0.00042
Ni21 -0.00030 0.00011 0.00002
Ni22 -0.00006 0.00030 -0.00034
Ni23 -0.00009 -0.00006 0.00006
Ni24 0.00010 0.00000 -0.00017
In1 0.00024 -0.00271 -0.14823
In2 -0.00151 0.00635 0.00011
In3 0.00017 -0.00045 -0.00035
In4 0.00001 0.00003 -0.00018
In5 0.00081 -0.00021 0.00034
In6 -0.00002 -0.00035 -0.00013
In7 -0.00004 -0.00007 0.00014
In8 -0.00043 0.00002 0.00032
In9 0.00005 0.00040 -0.00010
In10 -0.00008 -0.00041 0.00000
In11 0.00020 -0.00011 0.00039
In12 0.00008 0.00025 -0.00056
In13 0.00010 0.00017 0.00006
In14 -0.00009 0.00010 -0.00022
In15 -0.00018 0.00064 0.00113
In16 -0.00008 -0.00023 0.00021

In1 moved by 0.00049 0.00091 -0.01496; energy -245367.655089
Si1 0.00003 0.00049 -0.00156
Si2 0.00000 -0.00005 -0.00313
Si3 -0.00016 0.00163 -0.00898
Si4 0.00013 0.00057 -0.00569
Si5 -0.00096 0.01984 -0.03942
Si6 0.00086 -0.01340 -0.00961
Si7 -0.00008 -0.00047 -0.00028
Si8 -0.00014 -0.00014 0.00028
Si9 0.00014 -0.00040 -0.00033
Si10 -0.00002 -0.00007 0.00032
Si11 0.00019 0.00005 0.00058
Si12 -0.00045 0.00014 -0.00031
Si13 -0.00002 0.00023 -0.00002
Si14 -0.00002 -0.00011 -0.00011
Si15 -0.00023 0.00009 -0.00011
Si16 0.00020 -0.00006 0.00009
Si17 -0.00002 0.00007 0.00015
Si18 0.00001 -0.00007 -0.00024
Si19 0.00003 -0.00034 -0.00016
Si20 -0.00003 -0.00018 0.00015
Si21 -0.00008 0.00018 0.00014
Si22 0.00010 -0.00024 -0.00018
Si23 0.00002 -0.00025 0.00045
Si24 -0.00003 0.00001 0.00008
Ni1 -0.00016 -0.00089 -0.00259
Ni2 -0.00076 -0.00949 -0.04069
Ni3 -0.00017 -0.00050 -0.00001
Ni4 0.00015 -0.00005 -0.00061
Ni5 0.00056 0.01191 -0.02306
Ni6 -0.00021 -0.00796 -0.01449
Ni7 0.00016 0.00011 -0.00101
Ni8 -0.00038 0.00046 0.00010
Ni9 0.00004 0.00018 0.00006
Ni10 -0.00046 0.00042 0.00055
Ni11 0.00036 0.00022 -0.00005
Ni12 0.00013 0.00013 -0.00005
Ni13 -0.00025 -0.00004 0.00004
Ni14 0.00021 -0.00023 0.00051
Ni15 -0.00007 -0.00005 0.00000
Ni16 0.00044 -0.00003 -0.00022
Ni17 -0.00015 -0.00014 -0.00007
Ni18 0.00020 -0.00001 -0.00008
Ni19 -0.00003 0.00044 -0.00035
Ni20 -0.00012 0.00015 0.00027
Ni21 -0.00028 0.00009 0.00005
Ni22 -0.00005 0.00028 -0.00037
Ni23 -0.00011 -0.00005 -0.00004
Ni24 0.00008 0.00003 -0.00014
In1 -0.00024 0.00475 0.14923
In2 0.00115 -0.00727 -0.00027
In3 0.00018 -0.00037 -0.00022
In4 0.00002 0.00009 0.00004
In5 0.00081 -0.00005 0.00031
In6 -0.00001 0.00010 -0.00038
In7 -0.00008 -0.00018 0.00014
In8 -0.00044 -0.00014 0.00043
In9 0.00006 0.00037 -0.00014
In10 -0.00009 -0.00038 -0.00004
In11 0.00024 -0.00010 0.00015
In12 0.00007 0.00004 0.00001
In13 0.00011 0.00019 0.00006
In14 -0.00011 0.00010 -0.00027
In15 -0.00016 0.00054 0.00107
In16 -0.00008 -0.00023 0.00004

In2 moved by 0.01500 0.00000 -0.00028; energy -245367.655748
Si1 0.00051 0.00000 0.00018
Si2 0.00008 -0.00010 0.00010
Si3 0.00059 0.00002 -0.00002
Si4 0.00250 0.00009 -0.00022
Si5 0.01783 0.00043 -0.00026
Si6 -0.00258 -0.00027 0.00016
Si7 -0.00018 0.00010 -0.00005
Si8 0.00036 0.00004 0.00035
Si9 0.00000 -0.00036 -0.00019
Si10 -0.00003 -0.00008 -0.00005
Si11 0.00018 0.00004 0.00025
Si12 -0.00031 0.00036 -0.00027
Si13 -0.00003 0.00024 -0.00003
Si14 0.00000 -0.00013 -0.00009
Si15 -0.00024 0.00008 -0.00006
Si16 0.00021 -0.00006 0.00010
Si17 -0.00003 0.00007 0.00012
Si18 0.00000 -0.00004 -0.00030
Si19 0.00002 -0.00032 -0.00015
Si20 -0.00002 -0.00020 0.00012
Si21 -0.00007 0.00016 0.00010
Si22 0.00013 -0.00026 -0.00016
Si23 0.00002 -0.00022 0.00040
Si24 -0.00006 -0.00001 -0.00002
Ni1 -0.00586 0.00008 0.00014
Ni2 0.00052 0.00001 -0.00011
Ni3 0.00007 0.00002 0.00000
Ni4 -0.00075 -0.00003 -0.00041
Ni5 0.00021 0.00001 0.00010
Ni6 0.02008 -0.00024 0.00046
Ni7 0.00021 0.00001 -0.00025
Ni8 -0.00035 0.00020 -0.00028
Ni9 0.00008 0.00007 -0.00009
Ni10 0.00021 -0.00007 -0.00006
Ni11 0.00019 -0.00003 0.00000
Ni12 0.00023 0.00000 -0.00002
Ni13 -0.00024 -0.00006 0.00001
Ni14 0.00017 -0.00025 0.00054
Ni15 -0.00009 -0.00003 -0.00002
Ni16 0.00046 0.00000 -0.00014
Ni17 -0.00014 -0.00014 -0.00008
Ni18 0.00018 -0.00001 -0.00003
Ni19 -0.00004 0.00045 -0.00033
Ni20 -0.00012 0.00018 0.00034
Ni21 -0.00028 0.00010 0.00004
Ni22 -0.00006 0.00030 -0.00035
Ni23 -0.00008 -0.00005 0.00000
Ni24 0.00009 0.00002 -0.00016
In1 0.02611 0.00002 -0.00070
In2 -0.06020 0.00001 0.00026
In3 0.00018 -0.00041 -0.00027
In4 0.00004 0.00006 -0.00008
In5 0.00081 -0.00012 0.00034
In6 -0.00006 -0.00012 -0.00025
In7 -0.00003 -0.00013 0.00011
In8 -0.00047 -0.00007 0.00037
In9 0.00005 0.00039 -0.00011
In10 -0.00008 -0.00040 -0.00003
In11 0.00022 -0.00013 0.00027
In12 0.00004 0.00015 -0.00027
In13 0.00008 0.00019 0.00008
In14 -0.00008 0.00011 -0.00023
In15 -0.00017 0.00060 0.00111
In16 -0.00005 -0.00024 0.00012

In2 moved by -0.01500 0.00000 0.00028; energy -245367.655745
Si1 -0.00039 0.00000 0.00024
Si2 -0.00002 -0.00010 0.00009
Si3 -0.00086 0.00004 -0.00001
Si4 -0.00207 0.00008 -0.00009
Si5 -0.01801 0.00031 0.00027
Si6 0.00286 -0.00025 0.00002
Si7 -0.00003 0.00009 -0.00006
Si8 -0.00062 0.00006 0.00037
Si9 0.00029 -0.00036 -0.00023
Si10 0.00000 -0.00009 -0.00006
Si11 0.00015 0.00004 0.00024
Si12 -0.00059 0.00036 -0.00025
Si13 -0.00002 0.00027 -0.00003
Si14 -0.00001 -0.00014 -0.00009
Si15 -0.00022 0.00008 -0.00006
Si16 0.00019 -0.00008 0.00009
Si17 -0.00002 0.00007 0.00015
Si18 0.00000 -0.00004 -0.00026
Si19 0.00003 -0.00031 -0.00018
Si20 -0.00003 -0.00023 0.00010
Si21 -0.00008 0.00016 0.00010
Si22 0.00012 -0.00023 -0.00016
Si23 0.00003 -0.00024 0.00040
Si24 -0.00003 -0.00001 -0.00003
Ni1 0.00558 0.00005 -0.00010
Ni2 0.00008 0.00002 -0.00010
Ni3 -0.00044 -0.00001 0.00001
Ni4 0.00098 -0.00002 -0.00044
Ni5 -0.00042 0.00002 0.00011
Ni6 -0.01999 -0.00021 0.00119
Ni7 0.00012 0.00000 -0.00024
Ni8 -0.00039 0.00022 -0.00031
Ni9 -0.00002 0.00005 -0.00006
Ni10 -0.00106 -0.00006 -0.00002
Ni11 0.00054 -0.00005 0.00005
Ni12 0.00006 0.00000 -0.00003
Ni13 -0.00025 -0.00008 0.00002
Ni14 0.00018 -0.00024 0.00054
Ni15 -0.00008 -0.00003 -0.00003
Ni16 0.00044 -0.00001 -0.00013
Ni17 -0.00013 -0.00014 -0.00009
Ni18 0.00022 0.00000 -0.00005
Ni19 -0.00004 0.00046 -0.00031
Ni20 -0.00012 0.00020 0.00034
Ni21 -0.00030 0.00010 0.00004
Ni22 -0.00005 0.00028 -0.00036
Ni23 -0.00011 -0.00006 0.00002
Ni24 0.00009 0.00001 -0.00016
In1 -0.02596 -0.00022 0.00026
In2 0.05987 0.00032 -0.00181
In3 0.00016 -0.00040 -0.00030
In4 -0.00001 0.00005 -0.00007
In5 0.00081 -0.00014 0.00032
In6 0.00002 -0.00013 -0.00026
In7 -0.00009 -0.00013 0.00015
In8 -0.00039 -0.00004 0.00037
In9 0.00006 0.00039 -0.00013
In10 -0.00009 -0.00038 -0.00001
In11 0.00022 -0.00009 0.00028
In12 0.00011 0.00015 -0.00028
In13 0.00013 0.00018 0.00004
In14 -0.00011 0.00010 -0.00026
In15 -0.00017 0.00058 0.00109
In16 -0.00011 -0.00023 0.00012

In2 moved by -0.00002 0.01500 -0.00033; energy -245367.655597
Si1 0.00008 -0.00128 0.00045
Si2 0.00001 0.00107 -0.00125
Si3 -0.00012 -0.00013 0.00121
Si4 0.00019 0.00636 -0.00176
Si5 0.00019 0.01422 0.01240
Si6 -0.00022 0.00478 -0.01840
Si7 -0.00011 -0.00013 -0.00018
Si8 -0.00012 0.00027 0.00018
Si9 0.00015 -0.00011 -0.00003
Si10 -0.00001 -0.00020 -0.00002
Si11 0.00016 0.00005 0.00033
Si12 -0.00046 0.00024 -0.00017
Si13 -0.00002 0.00026 -0.00008
Si14 0.00000 -0.00013 -0.00012
Si15 -0.00026 0.00008 -0.00007
Si16 0.00019 -0.00006 0.00007
Si17 -0.00003 0.00005 0.00013
Si18 -0.00002 -0.00004 -0.00031
Si19 0.00004 -0.00032 -0.00016
Si20 -0.00003 -0.00021 0.00008
Si21 -0.00007 0.00014 0.00009
Si22 0.00011 -0.00025 -0.00019
Si23 0.00002 -0.00024 0.00042
Si24 -0.00005 0.00001 0.00003
Ni1 -0.00005 0.00143 0.00523
Ni2 0.00035 -0.00012 0.00238
Ni3 -0.00017 0.00028 0.00034
Ni4 0.00009 -0.00006 -0.00210
Ni5 -0.00009 0.00201 0.00134
Ni6 -0.00010 0.00111 -0.00616
Ni7 0.00016 0.00015 -0.00008
Ni8 -0.00037 0.00000 -0.00062
Ni9 0.00005 -0.00006 0.00056
Ni10 -0.00041 -0.00002 0.00077
Ni11 0.00035 -0.00009 -0.00007
Ni12 0.00015 0.00000 -0.00012
Ni13 -0.00025 -0.00004 0.00007
Ni14 0.00017 -0.00023 0.00054
Ni15 -0.00008 -0.00003 0.00001
Ni16 0.00046 0.00000 -0.00012
Ni17 -0.00011 -0.00014 -0.00007
Ni18 0.00020 -0.00002 -0.00002
Ni19 -0.00004 0.00042 -0.00033
Ni20 -0.00012 0.00016 0.00035
Ni21 -0.00028 0.00011 0.00008
Ni22 -0.00009 0.00029 -0.00035
Ni23 -0.00010 -0.00007 0.00006
Ni24 0.00010 0.00003 -0.00013
In1 0.00034 0.05546 0.00982
In2 -0.00032 -0.08488 -0.00497
In3 0.00017 -0.00034 -0.00027
In4 0.00002 -0.00004 0.00001
In5 0.00082 -0.00024 0.00025
In6 -0.00001 -0.00008 -0.00027
In7 -0.00007 -0.00014 0.00010
In8 -0.00044 -0.00007 0.00042
In9 0.00008 0.00039 -0.00013
In10 -0.00009 -0.00040 -0.00002
In11 0.00023 0.00002 0.00024
In12 0.00008 0.00022 -0.00024
In13 0.00011 0.00019 0.00007
In14 -0.00012 0.00003 -0.00031
In15 -0.00016 0.00058 0.00107
In16 -0.00009 -0.00027 0.00006

In2 moved by 0.00002 -0.01500 0.00033; energy -245367.655527
Si1 0.00004 0.00126 -0.00004
Si2 0.00005 -0.00128 0.00143
Si3 -0.00015 0.00018 -0.00122
Si4 0.00024 -0.00610 0.00162
Si5 -0.00037 -0.01395 -0.01281
Si6 0.00048 -0.00536 0.01788
Si7 -0.00010 0.00032 0.00009
Si8 -0.00014 -0.00016 0.00053
Si9 0.00013 -0.00062 -0.00040
Si10 -0.00002 0.00003 -0.00010
Si11 0.00016 0.00003 0.00016
Si12 -0.00044 0.00048 -0.00035
Si13 -0.00002 0.00025 0.00002
Si14 -0.00002 -0.00014 -0.00005
Si15 -0.00020 0.00008 -0.00006
Si16 0.00020 -0.00008 0.00012
Si17 -0.00002 0.00010 0.00014
Si18 0.00002 -0.00004 -0.00025
Si19 0.00001 -0.00031 -0.00017
Si20 -0.00002 -0.00022 0.00013
Si21 -0.00008 0.00018 0.00011
Si22 0.00014 -0.00023 -0.00014
Si23 0.00002 -0.00023 0.00039
Si24 -0.00005 -0.00003 -0.00008
Ni1 -0.00023 -0.00139 -0.00525
Ni2 0.00026 0.00015 -0.00255
Ni3 -0.00019 -0.00027 -0.00034
Ni4 0.00014 0.00000 0.00123
Ni5 -0.00013 -0.00195 -0.00148
Ni6 0.00017 -0.00079 0.00685
Ni7 0.00017 -0.00015 -0.00039
Ni8 -0.00037 0.00042 0.00006
Ni9 0.00002 0.00017 -0.00070
Ni10 -0.00043 -0.00010 -0.00086
Ni11 0.00038 0.00001 0.00011
Ni12 0.00014 0.00001 0.00006
Ni13 -0.00025 -0.00010 -0.00004
Ni14 0.00018 -0.00025 0.00054
Ni15 -0.00008 -0.00003 -0.00006
Ni16 0.00044 -0.00001 -0.00016
Ni17 -0.00016 -0.00014 -0.00010
Ni18 0.00019 0.00001 -0.00005
Ni19 -0.00003 0.00048 -0.00031
Ni20 -0.00013 0.00022 0.00034
Ni21 -0.00030 0.00009 0.00000
Ni22 -0.00002 0.00028 -0.00036
Ni23 -0.00010 -0.00004 -0.00004
Ni24 0.00008 0.00000 -0.00019
In1 -0.00019 -0.05530 -0.01056
In2 0.00003 0.08464 0.00604
In3 0.00017 -0.00048 -0.00030
In4 0.00001 0.00016 -0.00016
In5 0.00080 -0.00002 0.00040
In6 -0.00002 -0.00018 -0.00024
In7 -0.00005 -0.00012 0.00017
In8 -0.00042 -0.00004 0.00033
In9 0.00003 0.00038 -0.00011
In10 -0.00007 -0.00038 -0.00001
In11 0.00021 -0.00023 0.00030
In12 0.00007 0.00007 -0.00031
In13 0.00011 0.00017 0.00005
In14 -0.00007 0.00017 -0.00018
In15 -0.00018 0.00061 0.00113
In16 -0.00007 -0.00020 0.00018

In2 moved by -0.00049 -0.00091 0.01496; energy -245367.655107
Si1 0.00010 -0.00001 0.00341
Si2 0.00006 -0.00070 0.00183
Si3 -0.00006 -0.00037 0.00564
Si4 0.00025 -0.00166 0.00879
Si5 -0.00082 0.01347 0.00917
Si6 0.00101 -0.01990 0.03860
Si7 -0.00010 0.00033 -0.00006
Si8 -0.00015 0.00055 0.00070
Si9 0.00014 -0.00022 -0.00037
Si10 -0.00001 -0.00005 0.00001
Si11 0.00017 0.00028 0.00031
Si12 -0.00047 0.00046 -0.00061
Si13 -0.00002 0.00024 0.00000
Si14 -0.00005 -0.00013 -0.00002
Si15 -0.00020 0.00011 -0.00002
Si16 0.00020 -0.00007 0.00009
Si17 -0.00002 0.00007 0.00010
Si18 -0.00001 -0.00006 -0.00027
Si19 0.00003 -0.00034 -0.00016
Si20 -0.00002 -0.00022 0.00013
Si21 -0.00008 0.00015 0.00011
Si22 0.00009 -0.00019 -0.00018
Si23 0.00002 -0.00028 0.00034
Si24 -0.00004 0.00006 -0.00011
Ni1 0.00093 0.00975 0.04133
Ni2 0.00033 0.00101 0.00255
Ni3 -0.00019 -0.00029 -0.00007
Ni4 0.00014 -0.00051 -0.00112
Ni5 0.00014 0.00802 0.01473
Ni6 -0.00062 -0.01183 0.02338
Ni7 0.00017 -0.00026 -0.00047
Ni8 -0.00036 0.00014 0.00045
Ni9 0.00002 0.00055 0.00009
Ni10 -0.00044 -0.00005 0.00012
Ni11 0.00039 -0.00024 -0.00002
Ni12 0.00014 -0.00025 -0.00004
Ni13 -0.00025 -0.00010 -0.00001
Ni14 0.00020 -0.00023 0.00052
Ni15 -0.00008 -0.00003 -0.00004
Ni16 0.00044 0.00000 -0.00013
Ni17 -0.00014 -0.00012 -0.00011
Ni18 0.00020 0.00001 0.00000
Ni19 -0.00005 0.00048 -0.00033
Ni20 -0.00012 0.00017 0.00034
Ni21 -0.00029 0.00011 0.00004
Ni22 -0.00002 0.00026 -0.00044
Ni23 -0.00009 -0.00007 0.00004
Ni24 0.00010 -0.00004 -0.00009
In1 -0.00122 0.00700 0.00037
In2 0.00014 -0.00472 -0.14949
In3 0.00015 -0.00047 -0.00018
In4 0.00001 0.00003 -0.00021
In5 0.00081 -0.00014 0.00029
In6 0.00000 -0.00009 -0.00025
In7 -0.00007 -0.00014 0.00022
In8 -0.00042 -0.00021 0.00054
In9 0.00005 0.00036 -0.00012
In10 -0.00008 -0.00038 -0.00003
In11 0.00022 -0.00003 0.00007
In12 0.00007 0.00011 -0.00041
In13 0.00011 0.00014 0.00013
In14 -0.00010 0.00015 -0.00029
In15 -0.00014 0.00058 0.00106
In16 -0.00008 -0.00022 0.00017

In2 moved by 0.00049 0.00091 -0.01496; energy -245367.655059
Si1 0.00002 0.00002 -0.00293
Si2 0.00001 0.00049 -0.00162
Si3 -0.00021 0.00042 -0.00571
Si4 0.00018 0.00179 -0.00882
Si5 0.00056 -0.01285 -0.00981
Si6 -0.00081 0.02071 -0.04101
Si7 -0.00010 -0.00014 -0.00003
Si8 -0.00011 -0.00046 0.00001
Si9 0.00014 -0.00050 -0.00006
Si10 -0.00002 -0.00012 -0.00012
Si11 0.00016 -0.00021 0.00019
Si12 -0.00043 0.00027 0.00008
Si13 -0.00003 0.00027 -0.00006
Si14 0.00003 -0.00014 -0.00016
Si15 -0.00026 0.00005 -0.00011
Si16 0.00020 -0.00008 0.00009
Si17 -0.00003 0.00007 0.00017
Si18 0.00001 -0.00002 -0.00029
Si19 0.00001 -0.00030 -0.00018
Si20 -0.00003 -0.00021 0.00009
Si21 -0.00007 0.00017 0.00009
Si22 0.00016 -0.00029 -0.00015
Si23 0.00003 -0.00019 0.00046
Si24 -0.00005 -0.00008 0.00005
Ni1 -0.00113 -0.00881 -0.03816
Ni2 0.00027 -0.00097 -0.00280
Ni3 -0.00017 0.00028 0.00010
Ni4 0.00009 0.00046 0.00031
Ni5 -0.00038 -0.00861 -0.01576
Ni6 0.00057 0.01144 -0.02219
Ni7 0.00017 0.00027 -0.00001
Ni8 -0.00038 0.00028 -0.00101
Ni9 0.00005 -0.00043 -0.00025
Ni10 -0.00041 -0.00007 -0.00023
Ni11 0.00034 0.00016 0.00007
Ni12 0.00014 0.00025 -0.00002
Ni13 -0.00025 -0.00004 0.00004
Ni14 0.00015 -0.00025 0.00056
Ni15 -0.00009 -0.00004 -0.00001
Ni16 0.00046 -0.00002 -0.00014
Ni17 -0.00013 -0.00015 -0.00006
Ni18 0.00019 -0.00003 -0.00007
Ni19 -0.00002 0.00043 -0.00030
Ni20 -0.00012 0.00021 0.00035
Ni21 -0.00028 0.00009 0.00003
Ni22 -0.00009 0.00032 -0.00027
Ni23 -0.00010 -0.00003 -0.00001
Ni24 0.00008 0.00006 -0.00023
In1 0.00143 -0.00615 0.00001
In2 -0.00028 0.00261 0.14865
In3 0.00019 -0.00035 -0.00039
In4 0.00002 0.00008 0.00007
In5 0.00081 -0.00012 0.00036
In6 -0.00003 -0.00017 -0.00027
In7 -0.00005 -0.00012 0.00005
In8 -0.00044 0.00010 0.00021
In9 0.00007 0.00041 -0.00012
In10 -0.00008 -0.00040 -0.00001
In11 0.00021 -0.00019 0.00047
In12 0.00008 0.00019 -0.00014
In13 0.00010 0.00022 -0.00001
In14 -0.00010 0.00006 -0.00020
In15 -0.00019 0.00060 0.00114
In16 -0.00008 -0.00024 0.00007

In3 moved by 0.01500 0.00000 -0.00028; energy -245367.655987
Si1 0.00006 -0.00001 0.00020
Si2 0.00003 -0.00011 0.00008
Si3 -0.00015 0.00003 0.00000
Si4 0.00023 0.00011 -0.00007
Si5 -0.00011 0.00009 -0.00041
Si6 0.00014 -0.00020 -0.00003
Si7 -0.00010 0.00010 -0.00005
Si8 -0.00012 0.00007 0.00038
Si9 0.00014 -0.00035 -0.00021
Si10 -0.00001 -0.00009 -0.00005
Si11 0.00017 0.00005 0.00024
Si12 -0.00076 0.00041 -0.00032
Si13 -0.00004 0.00030 -0.00006
Si14 -0.00002 -0.00013 0.00002
Si15 -0.00022 0.00006 -0.00025
Si16 0.00020 -0.00008 0.00008
Si17 -0.00002 0.00004 0.00009
Si18 -0.00006 0.00004 -0.00028
Si19 -0.00029 -0.00051 0.00024
Si20 -0.00003 -0.00025 0.00008
Si21 -0.00006 0.00016 0.00010
Si22 0.00126 0.00023 -0.00046
Si23 0.00157 -0.00066 0.00118
Si24 -0.00006 -0.00001 -0.00003
Ni1 -0.00017 0.00008 0.00004
Ni2 0.00031 0.00000 -0.00005
Ni3 -0.00020 -0.00002 -0.00001
Ni4 0.00009 -0.00001 -0.00043
Ni5 -0.00010 -0.00001 0.00003
Ni6 0.00006 0.00010 0.00018
Ni7 0.00016 -0.00001 -0.00024
Ni8 -0.00040 0.00021 -0.00042
Ni9 0.00004 0.00006 -0.00008
Ni10 -0.00042 -0.00006 -0.00004
Ni11 0.00031 -0.00001 0.00015
Ni12 0.00013 0.00000 -0.00003
Ni13 -0.00023 -0.00007 0.00005
Ni14 0.00017 -0.00034 0.00109
Ni15 -0.00008 -0.00002 -0.00002
Ni16 0.00045 -0.00001 -0.00009
Ni17 -0.00009 -0.00002 -0.00015
Ni18 0.00018 0.00000 -0.00003
Ni19 0.00135 0.00050 -0.00037
Ni20 -0.00013 0.00020 0.00035
Ni21 -0.00013 0.00029 0.00016
Ni22 0.00002 0.00021 -0.00045
Ni23 -0.00009 -0.00006 -0.00001
Ni24 0.00096 -0.00026 -0.00016
In1 0.00007 0.00033 0.00004
In2 -0.00014 -0.00036 0.00004
In3 -0.02832 -0.00105 -0.00191
In4 0.00039 0.00001 -0.00031
In5 0.00103 -0.00028 0.00024
In6 -0.00002 -0.00013 -0.00024
In7 -0.00006 -0.00013 0.00012
In8 -0.00090 0.00004 0.00051
In9 0.00009 0.00037 -0.00012
In10 -0.00009 -0.00042 0.00001
In11 0.00011 -0.00018 0.00056
In12 0.00008 0.00016 -0.00027
In13 0.00010 0.00019 0.00006
In14 0.01171 0.00054 0.00011
In15 0.01208 0.00113 0.00111
In16 -0.00007 -0.00025 0.00012

In3 moved by -0.01500 0.00000 0.00028; energy -245367.655983
Si1 0.00005 0.00000 0.00021
Si2 0.00003 -0.00009 0.00008
Si3 -0.00012 0.00003 0.00000
Si4 0.00020 0.00010 -0.00009
Si5 -0.00008 0.00011 -0.00038
Si6 0.00013 -0.00022 -0.00009
Si7 -0.00010 0.00008 -0.00006
Si8 -0.00014 0.00005 0.00034
Si9 0.00014 -0.00038 -0.00020
Si10 -0.00002 -0.00009 -0.00006
Si11 0.00016 0.00003 0.00025
Si12 -0.00014 0.00032 -0.00020
Si13 0.00000 0.00021 0.00000
Si14 0.00000 -0.00014 -0.00021
Si15 -0.00023 0.00010 0.00013
Si16 0.00020 -0.00007 0.00011
Si17 -0.00003 0.00010 0.00018
Si18 0.00006 -0.00011 -0.00028
Si19 0.00033 -0.00013 -0.00058
Si20 -0.00002 -0.00017 0.00014
Si21 -0.00009 0.00016 0.00010
Si22 -0.00100 -0.00070 0.00014
Si23 -0.00155 0.00019 -0.00046
Si24 -0.00003 -0.00001 -0.00002
Ni1 -0.00011 0.00009 0.00010
Ni2 0.00029 0.00002 -0.00005
Ni3 -0.00016 0.00003 0.00001
Ni4 0.00014 -0.00005 -0.00043
Ni5 -0.00011 0.00000 0.00006
Ni6 0.00001 0.00008 0.00016
Ni7 0.00018 0.00002 -0.00023
Ni8 -0.00034 0.00022 -0.00017
Ni9 0.00003 0.00006 -0.00006
Ni10 -0.00043 -0.00007 -0.00003
Ni11 0.00042 -0.00008 -0.00012
Ni12 0.00015 0.00000 -0.00003
Ni13 -0.00027 -0.00006 -0.00002
Ni14 0.00019 -0.00015 0.00000
Ni15 -0.00008 -0.00005 -0.00003
Ni16 0.00046 0.00000 -0.00018
Ni17 -0.00018 -0.00025 -0.00002
Ni18 0.00021 -0.00001 -0.00005
Ni19 -0.00142 0.00040 -0.00028
Ni20 -0.00012 0.00019 0.00033
Ni21 -0.00045 -0.00008 -0.00007
Ni22 -0.00013 0.00036 -0.00025
Ni23 -0.00010 -0.00005 0.00003
Ni24 -0.00078 0.00027 -0.00019
In1 0.00009 0.00032 0.00005
In2 -0.00016 -0.00036 0.00009
In3 0.02868 0.00033 0.00145
In4 -0.00036 0.00010 0.00016
In5 0.00058 0.00002 0.00043
In6 -0.00002 -0.00012 -0.00027
In7 -0.00006 -0.00013 0.00014
In8 0.00003 -0.00014 0.00025
In9 0.00003 0.00040 -0.00013
In10 -0.00007 -0.00036 -0.00004
In11 0.00034 -0.00002 0.00005
In12 0.00007 0.00014 -0.00027
In13 0.00011 0.00017 0.00006
In14 -0.01193 -0.00093 -0.00117
In15 -0.01240 0.00055 0.00157
In16 -0.00009 -0.00022 0.00012

In3 moved by -0.00002 0.01500 -0.00033; energy -245367.655887
Si1 0.00006 0.00006 0.00015
Si2 0.00004 -0.00009 0.00005
Si3 -0.00013 0.00005 -0.00003
Si4 0.00022 0.00007 -0.00015
Si5 -0.00011 0.00003 -0.00047
Si6 0.00013 -0.00028 -0.00007
Si7 -0.00010 0.00009 -0.00003
Si8 -0.00013 0.00020 0.00058
Si9 0.00014 -0.00041 -0.00039
Si10 -0.00002 -0.00010 -0.00005
Si11 0.00016 0.00006 0.00026
Si12 -0.00049 0.00054 0.00055
Si13 -0.00003 0.00023 -0.00002
Si14 0.00014 -0.00003 -0.00038
Si15 -0.00026 -0.00003 -0.00026
Si16 0.00022 -0.00007 0.00012
Si17 -0.00001 0.00002 0.00023
Si18 0.00000 0.00004 -0.00055
Si19 0.00037 -0.00029 -0.00086
Si20 -0.00003 -0.00018 0.00013
Si21 -0.00008 0.00015 0.00007
Si22 0.00040 -0.00144 0.00034
Si23 -0.00035 -0.00013 -0.00061
Si24 -0.00004 0.00001 -0.00001
Ni1 -0.00014 0.00015 0.00026
Ni2 0.00031 0.00003 0.00002
Ni3 -0.00020 -0.00013 -0.00002
Ni4 0.00011 -0.00008 -0.00061
Ni5 -0.00011 -0.00002 0.00005
Ni6 0.00003 0.00016 0.00016
Ni7 0.00017 -0.00003 -0.00031
Ni8 -0.00036 0.00028 -0.00118
Ni9 0.00004 0.00005 -0.00006
Ni10 -0.00043 -0.00005 -0.00005
Ni11 0.00034 -0.00005 0.00045
Ni12 0.00014 0.00001 0.00000
Ni13 -0.00026 -0.00004 -0.00001
Ni14 0.00015 -0.00049 0.00069
Ni15 -0.00006 -0.00004 -0.00003
Ni16 0.00044 -0.00004 -0.00017
Ni17 -0.00014 -0.00011 0.00014
Ni18 0.00019 -0.00002 0.00001
Ni19 -0.00014 0.00038 0.00326
Ni20 -0.00012 0.00017 0.00031
Ni21 -0.00020 0.00008 -0.00030
Ni22 -0.00006 0.00052 0.00047
Ni23 -0.00010 -0.00007 -0.00001
Ni24 -0.00014 -0.00068 -0.00398
In1 0.00008 0.00025 0.00000
In2 -0.00016 -0.00029 0.00000
In3 -0.00078 -0.04230 -0.02043
In4 0.00023 -0.00047 0.00116
In5 0.00083 0.00018 -0.00024
In6 -0.00001 -0.00014 -0.00026
In7 -0.00006 -0.00013 0.00013
In8 -0.00050 0.00036 -0.00021
In9 0.00000 0.00042 -0.00022
In10 -0.00004 -0.00037 0.00011
In11 0.00024 -0.00093 -0.00167
In12 0.00007 0.00018 -0.00028
In13 0.00011 0.00019 0.00011
In14 0.00055 0.02074 0.01226
In15 -0.00004 0.02403 0.01172
In16 -0.00008 -0.00024 0.00011

In3 moved by 0.00002 -0.01500 0.00033; energy -245367.655887
Si1 0.00006 -0.00007 0.00026
Si2 0.00003 -0.00011 0.00010
Si3 -0.00013 0.00002 0.00003
Si4 0.00021 0.00015 -0.00002
Si5 -0.00008 0.00017 -0.00032
Si6 0.00014 -0.00014 -0.00005
Si7 -0.00011 0.00009 -0.00008
Si8 -0.00013 -0.00008 0.00013
Si9 0.00014 -0.00032 -0.00003
Si10 -0.00001 -0.00008 -0.00006
Si11 0.00017 0.00002 0.00024
Si12 -0.00041 0.00017 -0.00105
Si13 -0.00001 0.00028 -0.00005
Si14 -0.00015 -0.00024 0.00021
Si15 -0.00019 0.00019 0.00013
Si16 0.00018 -0.00008 0.00007
Si17 -0.00004 0.00012 0.00004
Si18 0.00000 -0.00011 -0.00001
Si19 -0.00032 -0.00033 0.00053
Si20 -0.00002 -0.00025 0.00009
Si21 -0.00007 0.00017 0.00013
Si22 -0.00014 0.00098 -0.00064
Si23 0.00039 -0.00027 0.00135
Si24 -0.00005 -0.00003 -0.00005
Ni1 -0.00014 0.00002 -0.00012
Ni2 0.00030 -0.00001 -0.00012
Ni3 -0.00016 0.00014 0.00002
Ni4 0.00012 0.00001 -0.00024
Ni5 -0.00010 0.00000 0.00004
Ni6 0.00004 0.00001 0.00018
Ni7 0.00016 0.00003 -0.00017
Ni8 -0.00038 0.00016 0.00059
Ni9 0.00003 0.00006 -0.00008
Ni10 -0.00041 -0.00007 -0.00002
Ni11 0.00039 -0.00004 -0.00041
Ni12 0.00015 -0.00001 -0.00006
Ni13 -0.00023 -0.00010 0.00004
Ni14 0.00019 0.00000 0.00039
Ni15 -0.00011 -0.00003 -0.00002
Ni16 0.00046 0.00002 -0.00010
Ni17 -0.00013 -0.00016 -0.00032
Ni18 0.00020 0.00001 -0.00009
Ni19 0.00008 0.00052 -0.00395
Ni20 -0.00012 0.00021 0.00038
Ni21 -0.00038 0.00011 0.00035
Ni22 -0.00005 0.00005 -0.00119
Ni23 -0.00009 -0.00004 0.00004
Ni24 0.00031 0.00073 0.00365
In1 0.00008 0.00040 0.00009
In2 -0.00015 -0.00042 0.00012
In3 0.00117 0.04128 0.01993
In4 -0.00020 0.00058 -0.00128
In5 0.00078 -0.00043 0.00090
In6 -0.00002 -0.00012 -0.00026
In7 -0.00006 -0.00013 0.00013
In8 -0.00036 -0.00046 0.00094
In9 0.00012 0.00036 -0.00002
In10 -0.00012 -0.00042 -0.00015
In11 0.00020 0.00070 0.00220
In12 0.00008 0.00012 -0.00026
In13 0.00010 0.00017 0.00001
In14 -0.00080 -0.02073 -0.01346
In15 -0.00029 -0.02256 -0.00878
In16 -0.00008 -0.00022 0.00013

In3 moved by -0.00049 -0.00091 0.01496; energy -245367.655853
Si1 0.00005 -0.00026 0.00040
Si2 0.00003 -0.00011 0.00000
Si3 -0.00013 0.00001 -0.00006
Si4 0.00020 0.00016 -0.00006
Si5 -0.00009 0.00010 -0.00020
Si6 0.00014 -0.00012 -0.00008
Si7 -0.00010 0.00009 -0.00007
Si8 -0.00015 0.00008 -0.00011
Si9 0.00017 -0.00036 0.00013
Si10 -0.00002 -0.00010 -0.00006
Si11 0.00017 0.00004 0.00027
Si12 -0.00047 0.00049 -0.00105
Si13 -0.00001 0.00027 -0.00012
Si14 -0.00044 -0.00036 0.00006
Si15 -0.00006 0.00014 -0.00013
Si16 0.00019 -0.00007 0.00003
Si17 -0.00006 0.00009 0.00003
Si18 0.00003 -0.00022 -0.00020
Si19 -0.00081 -0.00002 -0.00052
Si20 -0.00002 -0.00024 0.00007
Si21 -0.00007 0.00017 0.00011
Si22 0.00041 0.00023 -0.00224
Si23 0.00261 -0.00532 0.02476
Si24 -0.00005 -0.00003 -0.00007
Ni1 -0.00013 0.00012 -0.00004
Ni2 0.00030 -0.00001 -0.00001
Ni3 -0.00017 -0.00004 -0.00010
Ni4 0.00012 0.00009 -0.00006
Ni5 -0.00010 -0.00001 0.00023
Ni6 0.00003 -0.00002 0.00014
Ni7 0.00017 0.00000 -0.00020
Ni8 -0.00033 0.00014 0.00005
Ni9 0.00004 0.00010 -0.00008
Ni10 -0.00042 -0.00008 0.00004
Ni11 0.00040 -0.00014 -0.00017
Ni12 0.00013 0.00000 -0.00001
Ni13 -0.00026 -0.00005 0.00009
Ni14 0.00027 -0.00013 0.00038
Ni15 -0.00008 0.00002 0.00004
Ni16 0.00046 -0.00004 -0.00007
Ni17 -0.00022 -0.00012 0.00014
Ni18 0.00021 -0.00004 0.00008
Ni19 0.00023 0.00159 0.00369
Ni20 -0.00014 0.00023 0.00039
Ni21 0.00015 -0.00019 0.00050
Ni22 -0.00010 0.00037 0.00054
Ni23 -0.00011 -0.00006 0.00002
Ni24 -0.00053 0.00030 0.00408
In1 0.00006 0.00035 -0.00002
In2 -0.00014 -0.00035 0.00018
In3 -0.00160 -0.01906 -0.05482
In4 -0.00008 0.00066 -0.00037
In5 0.00082 -0.00064 0.00076
In6 0.00000 -0.00013 -0.00029
In7 -0.00007 -0.00014 0.00011
In8 -0.00033 -0.00056 0.00190
In9 -0.00006 0.00035 -0.00004
In10 -0.00004 -0.00032 -0.00002
In11 0.00018 -0.00127 0.00962
In12 0.00007 0.00015 -0.00026
In13 0.00010 0.00019 0.00004
In14 0.00029 0.01277 0.00794
In15 -0.00060 0.01153 0.00460
In16 -0.00006 -0.00023 0.00014

In3 moved by 0.00049 0.00091 -0.01496; energy -245367.655753
Si1 0.00007 0.00025 0.00001
Si2 0.00003 -0.00009 0.00015
Si3 -0.00014 0.00006 0.00007
Si4 0.00023 0.00005 -0.00011
Si5 -0.00010 0.00010 -0.00059
Si6 0.00013 -0.00030 -0.00005
Si7 -0.00010 0.00009 -0.00003
Si8 -0.00011 0.00004 0.00083
Si9 0.00012 -0.00037 -0.00055
Si10 -0.00001 -0.00008 -0.00005
Si11 0.00016 0.00004 0.00022
Si12 -0.00043 0.00021 0.00052
Si13 -0.00003 0.00024 0.00006
Si14 0.00042 0.00009 -0.00024
Si15 -0.00040 0.00002 0.00000
Si16 0.00021 -0.00007 0.00016
Si17 0.00001 0.00005 0.00024
Si18 -0.00003 0.00014 -0.00037
Si19 0.00086 -0.00061 0.00016
Si20 -0.00002 -0.00019 0.00015
Si21 -0.00008 0.00015 0.00010
Si22 -0.00014 -0.00069 0.00193
Si23 -0.00243 0.00461 -0.02195
Si24 -0.00005 0.00001 0.00002
Ni1 -0.00015 0.00005 0.00018
Ni2 0.00030 0.00003 -0.00008
Ni3 -0.00020 0.00004 0.00010
Ni4 0.00011 -0.00014 -0.00080
Ni5 -0.00011 0.00000 -0.00013
Ni6 0.00004 0.00020 0.00020
Ni7 0.00017 0.00001 -0.00028
Ni8 -0.00041 0.00029 -0.00061
Ni9 0.00003 0.00001 -0.00006
Ni10 -0.00042 -0.00005 -0.00010
Ni11 0.00033 0.00005 0.00021
Ni12 0.00015 0.00000 -0.00005
Ni13 -0.00024 -0.00009 -0.00005
Ni14 0.00007 -0.00035 0.00071
Ni15 -0.00009 -0.00009 -0.00008
Ni16 0.00045 0.00003 -0.00021
Ni17 -0.00005 -0.00015 -0.00032
Ni18 0.00018 0.00003 -0.00015
Ni19 -0.00030 -0.00072 -0.00433
Ni20 -0.00011 0.00016 0.00029
Ni21 -0.00075 0.00037 -0.00038
Ni22 -0.00001 0.00021 -0.00122
Ni23 -0.00008 -0.00005 0.00000
Ni24 0.00071 -0.00026 -0.00436
In1 0.00010 0.00030 0.00011
In2 -0.00017 -0.00037 -0.00005
In3 0.00182 0.01847 0.05289
In4 0.00010 -0.00053 0.00018
In5 0.00079 0.00039 -0.00010
In6 -0.00003 -0.00013 -0.00022
In7 -0.00005 -0.00012 0.00015
In8 -0.00054 0.00045 -0.00115
In9 0.00017 0.00042 -0.00021
In10 -0.00012 -0.00046 -0.00001
In11 0.00025 0.00120 -0.00974
In12 0.00007 0.00014 -0.00029
In13 0.00012 0.00018 0.00008
In14 -0.00045 -0.01279 -0.00832
In15 0.00022 -0.01025 -0.00256
In16 -0.00010 -0.00023 0.00010

In4 moved by 0.01500 0.00000 -0.00028; energy -245367.656017
Si1 0.00016 0.00000 0.00019
Si2 0.00005 -0.00009 0.00008
Si3 -0.00013 0.00003 0.00000
Si4 0.00018 0.00009 -0.00009
Si5 -0.00007 0.00009 -0.00039
Si6 0.00014 -0.00020 -0.00005
Si7 -0.00008 0.00007 -0.00007
Si8 0.00018 0.00006 0.00036
Si9 -0.00027 -0.00038 -0.00015
Si10 -0.00003 -0.00008 -0.00005
Si11 0.00015 0.00006 0.00024
Si12 0.00032 0.00028 -0.00026
Si13 -0.00003 0.00026 -0.00007
Si14 -0.00001 -0.00016 -0.00011
Si15 -0.00025 0.00008 -0.00014
Si16 0.00020 -0.00007 0.00009
Si17 -0.00004 0.00007 0.00011
Si18 -0.00001 -0.00003 -0.00027
Si19 0.00002 -0.00024 -0.00017
Si20 -0.00003 -0.00021 0.00010
Si21 -0.00008 0.00015 0.00010
Si22 0.00021 -0.00030 -0.00012
Si23 0.00007 -0.00010 0.00046
Si24 -0.00003 0.00000 -0.00002
Ni1 -0.00011 0.00009 0.00006
Ni2 0.00027 0.00000 -0.00004
Ni3 -0.00026 0.00001 -0.00002
Ni4 0.00013 -0.00004 -0.00041
Ni5 -0.00013 -0.00001 0.00004
Ni6 0.00001 0.00010 0.00019
Ni7 0.00015 0.00000 -0.00024
Ni8 -0.00006 0.00023 -0.00034
Ni9 0.00004 0.00005 -0.00007
Ni10 -0.00043 -0.00006 -0.00004
Ni11 -0.00031 0.00004 -0.00013
Ni12 0.00015 0.00000 -0.00003
Ni13 -0.00025 -0.00007 0.00005
Ni14 0.00020 -0.00022 0.00060
Ni15 -0.00009 -0.00004 -0.00002
Ni16 0.00045 0.00000 -0.00012
Ni17 -0.00012 -0.00014 -0.00010
Ni18 0.00020 -0.00001 -0.00001
Ni19 0.00007 0.00051 -0.00052
Ni20 -0.00012 0.00019 0.00034
Ni21 -0.00037 0.00002 0.00005
Ni22 -0.00010 0.00031 -0.00015
Ni23 -0.00010 -0.00005 0.00001
Ni24 0.00015 -0.00002 -0.00025
In1 0.00006 0.00032 0.00004
In2 -0.00013 -0.00035 0.00006
In3 0.00055 -0.00021 -0.00036
In4 -0.02173 0.00179 0.00149
In5 -0.00199 -0.00008 0.00078
In6 -0.00002 -0.00013 -0.00025
In7 -0.00005 -0.00014 0.00013
In8 0.01135 -0.00114 -0.00111
In9 0.00007 0.00038 -0.00010
In10 -0.00008 -0.00038 -0.00003
In11 0.01491 -0.00081 -0.00023
In12 0.00008 0.00016 -0.00029
In13 0.00011 0.00020 0.00008
In14 -0.00245 -0.00001 0.00002
In15 -0.00061 0.00039 0.00102
In16 -0.00009 -0.00025 0.00011

In4 moved by -0.01500 0.00000 0.00028; energy -245367.656053
Si1 -0.00004 -0.00001 0.00021
Si2 0.00001 -0.00011 0.00008
Si3 -0.00013 0.00004 0.00000
Si4 0.00026 0.00012 -0.00008
Si5 -0.00012 0.00011 -0.00039
Si6 0.00013 -0.00022 -0.00007
Si7 -0.00012 0.00011 -0.00004
Si8 -0.00044 0.00006 0.00035
Si9 0.00055 -0.00035 -0.00028
Si10 0.00000 -0.00009 -0.00006
Si11 0.00018 0.00002 0.00026
Si12 -0.00121 0.00042 -0.00026
Si13 -0.00002 0.00026 0.00001
Si14 0.00000 -0.00011 -0.00008
Si15 -0.00021 0.00008 0.00001
Si16 0.00020 -0.00008 0.00010
Si17 -0.00001 0.00007 0.00016
Si18 0.00001 -0.00004 -0.00030
Si19 0.00002 -0.00039 -0.00017
Si20 -0.00002 -0.00022 0.00011
Si21 -0.00007 0.00017 0.00011
Si22 0.00004 -0.00018 -0.00019
Si23 -0.00003 -0.00036 0.00035
Si24 -0.00006 -0.00002 -0.00003
Ni1 -0.00017 0.00008 0.00008
Ni2 0.00033 0.00002 -0.00005
Ni3 -0.00010 -0.00001 0.00002
Ni4 0.00010 -0.00002 -0.00045
Ni5 -0.00008 0.00000 0.00005
Ni6 0.00006 0.00008 0.00015
Ni7 0.00018 0.00001 -0.00023
Ni8 -0.00068 0.00021 -0.00022
Ni9 0.00002 0.00007 -0.00007
Ni10 -0.00041 -0.00007 -0.00003
Ni11 0.00104 -0.00012 0.00017
Ni12 0.00014 0.00000 -0.00003
Ni13 -0.00025 -0.00007 -0.00002
Ni14 0.00015 -0.00026 0.00049
Ni15 -0.00008 -0.00002 -0.00003
Ni16 0.00045 -0.00002 -0.00015
Ni17 -0.00015 -0.00013 -0.00007
Ni18 0.00019 0.00000 -0.00006
Ni19 -0.00013 0.00040 -0.00012
Ni20 -0.00012 0.00019 0.00034
Ni21 -0.00021 0.00018 0.00002
Ni22 -0.00002 0.00026 -0.00055
Ni23 -0.00009 -0.00005 0.00001
Ni24 0.00002 0.00005 -0.00008
In1 0.00010 0.00033 0.00005
In2 -0.00018 -0.00037 0.00007
In3 -0.00021 -0.00060 -0.00024
In4 0.02175 -0.00179 -0.00157
In5 0.00361 -0.00019 0.00008
In6 -0.00002 -0.00012 -0.00026
In7 -0.00007 -0.00012 0.00013
In8 -0.01221 0.00056 0.00120
In9 0.00005 0.00039 -0.00014
In10 -0.00008 -0.00041 -0.00001
In11 -0.01445 0.00118 0.00136
In12 0.00006 0.00013 -0.00026
In13 0.00011 0.00016 0.00004
In14 0.00224 0.00023 -0.00068
In15 0.00028 0.00078 0.00118
In16 -0.00008 -0.00021 0.00012

In4 moved by -0.00002 0.01500 -0.00033; energy -245367.655939
Si1 0.00006 -0.00003 0.00042
Si2 0.00002 -0.00002 0.00011
Si3 -0.00012 -0.00001 0.00007
Si4 0.00021 0.00014 -0.00026
Si5 -0.00011 0.00011 -0.00039
Si6 0.00012 -0.00024 -0.00013
Si7 -0.00010 0.00001 -0.00004
Si8 -0.00012 0.00027 0.00046
Si9 0.00014 -0.00040 -0.00121
Si10 -0.00003 -0.00007 -0.00007
Si11 0.00017 0.00004 0.00024
Si12 -0.00043 0.00032 0.00004
Si13 -0.00001 0.00024 -0.00002
Si14 -0.00024 -0.00013 0.00017
Si15 -0.00006 0.00003 -0.00002
Si16 0.00019 -0.00003 0.00009
Si17 -0.00004 0.00006 0.00017
Si18 -0.00004 -0.00001 -0.00028
Si19 -0.00013 -0.00039 -0.00035
Si20 -0.00001 -0.00023 0.00010
Si21 -0.00009 0.00015 0.00010
Si22 0.00027 -0.00060 -0.00027
Si23 0.00010 0.00030 -0.00009
Si24 -0.00005 0.00002 -0.00001
Ni1 -0.00013 0.00019 0.00044
Ni2 0.00030 -0.00005 -0.00018
Ni3 -0.00015 0.00017 0.00004
Ni4 0.00010 -0.00023 -0.00058
Ni5 -0.00010 0.00000 0.00014
Ni6 0.00003 0.00012 0.00009
Ni7 0.00019 0.00004 -0.00022
Ni8 -0.00032 0.00045 0.00022
Ni9 0.00003 0.00007 -0.00013
Ni10 -0.00043 -0.00005 -0.00002
Ni11 0.00042 -0.00103 0.00192
Ni12 0.00012 -0.00003 -0.00002
Ni13 -0.00023 -0.00010 0.00008
Ni14 0.00023 -0.00032 0.00035
Ni15 -0.00008 -0.00001 -0.00002
Ni16 0.00043 -0.00007 -0.00015
Ni17 -0.00016 -0.00010 -0.00013
Ni18 0.00020 0.00001 -0.00006
Ni19 -0.00023 0.00104 -0.00050
Ni20 -0.00012 0.00019 0.00039
Ni21 -0.00022 0.00008 -0.00013
Ni22 0.00014 0.00058 -0.00019
Ni23 -0.00009 -0.00006 -0.00003
Ni24 0.00004 -0.00037 -0.00060
In1 0.00008 0.00038 0.00001
In2 -0.00015 -0.00046 0.00003
In3 0.00015 -0.00093 0.00028
In4 0.00160 -0.04115 -0.01184
In5 0.00077 0.00016 -0.00872
In6 -0.00001 -0.00013 -0.00026
In7 -0.00007 -0.00015 0.00012
In8 -0.00102 0.01270 0.01612
In9 -0.00003 0.00037 -0.00010
In10 -0.00003 -0.00039 -0.00005
In11 -0.00057 0.02975 0.01225
In12 0.00008 0.00020 -0.00025
In13 0.00012 0.00016 0.00006
In14 -0.00019 -0.00091 -0.00722
In15 -0.00031 0.00055 -0.00005
In16 -0.00008 -0.00023 0.00011

In4 moved by 0.00002 -0.01500 0.00033; energy -245367.655843
Si1 0.00006 0.00003 0.00000
Si2 0.00004 -0.00018 0.00004
Si3 -0.00015 0.00007 -0.00006
Si4 0.00023 0.00007 0.00009
Si5 -0.00008 0.00009 -0.00039
Si6 0.00016 -0.00017 0.00001
Si7 -0.00010 0.00018 -0.00006
Si8 -0.00013 -0.00016 0.00025
Si9 0.00014 -0.00033 0.00078
Si10 -0.00001 -0.00011 -0.00004
Si11 0.00015 0.00004 0.00025
Si12 -0.00047 0.00038 -0.00058
Si13 -0.00003 0.00027 -0.00005
Si14 0.00022 -0.00014 -0.00035
Si15 -0.00040 0.00013 -0.00010
Si16 0.00021 -0.00012 0.00010
Si17 -0.00001 0.00008 0.00010
Si18 0.00005 -0.00007 -0.00029
Si19 0.00018 -0.00024 0.00002
Si20 -0.00004 -0.00020 0.00012
Si21 -0.00006 0.00017 0.00010
Si22 -0.00002 0.00011 -0.00005
Si23 -0.00007 -0.00075 0.00089
Si24 -0.00005 -0.00004 -0.00004
Ni1 -0.00015 -0.00003 -0.00030
Ni2 0.00031 0.00007 0.00008
Ni3 -0.00021 -0.00017 -0.00004
Ni4 0.00013 0.00017 -0.00027
Ni5 -0.00011 -0.00001 -0.00004
Ni6 0.00004 0.00006 0.00025
Ni7 0.00014 -0.00003 -0.00026
Ni8 -0.00042 -0.00002 -0.00081
Ni9 0.00003 0.00005 -0.00001
Ni10 -0.00041 -0.00008 -0.00004
Ni11 0.00031 0.00094 -0.00185
Ni12 0.00016 0.00003 -0.00004
Ni13 -0.00027 -0.00004 -0.00004
Ni14 0.00013 -0.00016 0.00074
Ni15 -0.00008 -0.00006 -0.00003
Ni16 0.00047 0.00005 -0.00012
Ni17 -0.00011 -0.00017 -0.00004
Ni18 0.00019 -0.00003 -0.00001
Ni19 0.00015 -0.00015 -0.00013
Ni20 -0.00012 0.00019 0.00029
Ni21 -0.00037 0.00012 0.00020
Ni22 -0.00025 -0.00001 -0.00053
Ni23 -0.00010 -0.00005 0.00005
Ni24 0.00014 0.00039 0.00029
In1 0.00008 0.00027 0.00007
In2 -0.00016 -0.00026 0.00009
In3 0.00019 0.00015 -0.00086
In4 -0.00155 0.04104 0.01144
In5 0.00084 -0.00054 0.00928
In6 -0.00002 -0.00012 -0.00025
In7 -0.00005 -0.00011 0.00014
In8 0.00016 -0.01284 -0.01581
In9 0.00015 0.00040 -0.00015
In10 -0.00013 -0.00039 0.00001
In11 0.00099 -0.02972 -0.01097
In12 0.00007 0.00010 -0.00029
In13 0.00010 0.00020 0.00006
In14 -0.00001 0.00122 0.00677
In15 -0.00002 0.00064 0.00226
In16 -0.00008 -0.00023 0.00013

In4 moved by -0.00049 -0.00091 0.01496; energy -245367.655603
Si1 0.00005 0.00041 -0.00027
Si2 0.00003 -0.00017 0.00004
Si3 -0.00014 0.00003 -0.00005
Si4 0.00022 -0.00001 -0.00033
Si5 -0.00009 0.00011 -0.00028
Si6 0.00014 -0.00012 0.00015
Si7 -0.00010 0.00017 -0.00008
Si8 -0.00015 -0.00016 0.00010
Si9 0.00014 -0.00075 0.00115
Si10 -0.00001 -0.00014 -0.00009
Si11 0.00015 0.00007 0.00031
Si12 -0.00044 0.00117 0.00243
Si13 -0.00002 0.00023 -0.00002
Si14 0.00022 0.00002 -0.00002
Si15 -0.00035 0.00003 -0.00009
Si16 0.00021 -0.00002 0.00014
Si17 0.00000 0.00003 0.00017
Si18 -0.00002 -0.00006 -0.00032
Si19 0.00007 -0.00023 0.00026
Si20 -0.00003 -0.00017 0.00011
Si21 -0.00009 0.00017 0.00009
Si22 -0.00006 -0.00076 0.00069
Si23 -0.00001 -0.00002 0.00136
Si24 -0.00003 0.00000 0.00004
Ni1 -0.00015 0.00014 0.00042
Ni2 0.00031 0.00010 -0.00005
Ni3 -0.00017 -0.00041 0.00029
Ni4 0.00011 0.00006 -0.00027
Ni5 -0.00010 0.00002 0.00006
Ni6 0.00003 0.00000 0.00015
Ni7 0.00016 -0.00002 -0.00026
Ni8 -0.00041 -0.00018 -0.00261
Ni9 0.00003 0.00002 -0.00003
Ni10 -0.00041 -0.00009 -0.00002
Ni11 0.00027 0.00030 -0.00511
Ni12 0.00014 0.00001 -0.00005
Ni13 -0.00024 -0.00002 -0.00002
Ni14 0.00016 -0.00049 0.00057
Ni15 -0.00009 -0.00004 0.00002
Ni16 0.00046 -0.00001 -0.00022
Ni17 -0.00003 -0.00019 -0.00019
Ni18 0.00019 -0.00002 -0.00010
Ni19 -0.00030 0.00023 0.00047
Ni20 -0.00011 0.00018 0.00032
Ni21 -0.00017 0.00030 -0.00060
Ni22 0.00022 0.00027 -0.00085
Ni23 -0.00011 -0.00007 -0.00001
Ni24 -0.00015 0.00038 -0.00152
In1 0.00009 0.00032 -0.00007
In2 -0.00016 -0.00027 -0.00007
In3 -0.00007 0.00081 -0.00049
In4 0.00088 -0.01055 -0.06711
In5 0.00188 -0.00962 0.03042
In6 0.00000 -0.00009 -0.00028
In7 -0.00007 -0.00014 0.00012
In8 -0.00158 0.01289 0.01366
In9 0.00014 0.00052 -0.00005
In10 -0.00011 -0.00046 0.00002
In11 -0.00126 0.01143 0.00224
In12 0.00007 0.00012 -0.00027
In13 0.00011 0.00018 0.00007
In14 0.00093 -0.00558 0.02463
In15 -0.00010 0.00032 0.00116
In16 -0.00008 -0.00021 0.00014

In4 moved by 0.00049 0.00091 -0.01496; energy -245367.655792
Si1 0.00007 -0.00043 0.00068
Si2 0.00003 -0.00003 0.00011
Si3 -0.00013 0.00004 0.00005
Si4 0.00022 0.00022 0.00016
Si5 -0.00010 0.00009 -0.00051
Si6 0.00013 -0.00030 -0.00027
Si7 -0.00010 0.00002 -0.00003
Si8 -0.00011 0.00028 0.00058
Si9 0.00014 0.00002 -0.00157
Si10 -0.00002 -0.00004 -0.00002
Si11 0.00017 0.00001 0.00018
Si12 -0.00046 -0.00045 -0.00304
Si13 -0.00003 0.00028 -0.00004
Si14 -0.00024 -0.00029 -0.00017
Si15 -0.00011 0.00013 -0.00004
Si16 0.00019 -0.00012 0.00005
Si17 -0.00005 0.00011 0.00010
Si18 0.00002 -0.00002 -0.00025
Si19 -0.00002 -0.00041 -0.00059
Si20 -0.00002 -0.00025 0.00011
Si21 -0.00007 0.00015 0.00011
Si22 0.00031 0.00027 -0.00099
Si23 0.00006 -0.00044 -0.00057
Si24 -0.00006 -0.00002 -0.00009
Ni1 -0.00013 0.00003 -0.00030
Ni2 0.00029 -0.00008 -0.00005
Ni3 -0.00019 0.00040 -0.00028
Ni4 0.00012 -0.00010 -0.00056
Ni5 -0.00011 -0.00003 0.00004
Ni6 0.00004 0.00018 0.00019
Ni7 0.00017 0.00002 -0.00022
Ni8 -0.00033 0.00062 0.00204
Ni9 0.00004 0.00010 -0.00011
Ni10 -0.00043 -0.00004 -0.00005
Ni11 0.00047 -0.00036 0.00518
Ni12 0.00014 -0.00001 -0.00001
Ni13 -0.00026 -0.00012 0.00005
Ni14 0.00019 0.00001 0.00052
Ni15 -0.00008 -0.00002 -0.00007
Ni16 0.00045 0.00000 -0.00005
Ni17 -0.00024 -0.00009 0.00002
Ni18 0.00020 0.00001 0.00003
Ni19 0.00022 0.00069 -0.00113
Ni20 -0.00013 0.00020 0.00037
Ni21 -0.00041 -0.00010 0.00068
Ni22 -0.00032 0.00030 0.00015
Ni23 -0.00008 -0.00004 0.00004
Ni24 0.00032 -0.00037 0.00120
In1 0.00007 0.00033 0.00015
In2 -0.00014 -0.00045 0.00020
In3 0.00042 -0.00166 -0.00001
In4 -0.00086 0.01077 0.06775
In5 -0.00034 0.00995 -0.03149
In6 -0.00003 -0.00016 -0.00023
In7 -0.00005 -0.00012 0.00015
In8 0.00079 -0.01340 -0.01309
In9 -0.00003 0.00026 -0.00020
In10 -0.00005 -0.00033 -0.00006
In11 0.00163 -0.01164 -0.00190
In12 0.00007 0.00017 -0.00028
In13 0.00011 0.00019 0.00005
In14 -0.00107 0.00543 -0.02375
In15 -0.00024 0.00090 0.00100
In16 -0.00008 -0.00025 0.00010

In5 moved by 0.01500 0.00000 -0.00028; energy -245367.655870
Si1 0.00045 0.00000 0.00021
Si2 0.00003 -0.00011 0.00008
Si3 -0.00013 0.00004 -0.00001
Si4 0.00011 0.00009 -0.00008
Si5 0.00004 0.00011 -0.00038
Si6 0.00011 -0.00022 -0.00007
Si7 -0.00010 0.00010 -0.00006
Si8 0.00032 0.00006 0.00034
Si9 0.00324 -0.00029 -0.00021
Si10 -0.00001 -0.00009 -0.00006
Si11 0.00015 0.00003 0.00023
Si12 0.01423 -0.00003 -0.00091
Si13 -0.00002 0.00027 -0.00005
Si14 -0.00004 -0.00004 -0.00009
Si15 -0.00020 0.00005 -0.00008
Si16 0.00021 -0.00008 0.00009
Si17 -0.00003 0.00006 0.00014
Si18 -0.00003 -0.00007 -0.00029
Si19 -0.00003 -0.00052 -0.00016
Si20 -0.00002 -0.00022 0.00011
Si21 -0.00008 0.00017 0.00011
Si22 0.00014 -0.00013 -0.00017
Si23 0.00022 -0.00030 0.00043
Si24 -0.00004 -0.00002 -0.00001
Ni1 -0.00016 0.00009 0.00010
Ni2 0.00030 0.00001 -0.00004
Ni3 0.00011 0.00000 -0.00001
Ni4 -0.00070 -0.00005 -0.00046
Ni5 -0.00011 0.00000 0.00006
Ni6 -0.00005 0.00010 0.00015
Ni7 0.00019 0.00001 -0.00023
Ni8 -0.00500 0.00028 -0.00022
Ni9 0.00005 0.00007 -0.00006
Ni10 -0.00045 -0.00007 -0.00002
Ni11 0.01800 0.00029 -0.00105
Ni12 0.00015 0.00000 -0.00003
Ni13 -0.00026 -0.00007 0.00005
Ni14 0.00021 -0.00029 0.00060
Ni15 -0.00009 -0.00004 -0.00002
Ni16 0.00045 -0.00001 -0.00014
Ni17 -0.00012 -0.00012 -0.00009
Ni18 0.00020 -0.00002 -0.00003
Ni19 -0.00004 0.00041 -0.00025
Ni20 -0.00012 0.00020 0.00033
Ni21 -0.00034 0.00020 0.00018
Ni22 -0.00006 0.00025 -0.00049
Ni23 -0.00010 -0.00006 0.00000
Ni24 0.00018 0.00004 -0.00035
In1 0.00009 0.00031 0.00004
In2 -0.00015 -0.00035 0.00007
In3 0.00040 -0.00036 -0.00028
In4 -0.00279 0.00021 0.00027
In5 -0.04766 0.00000 0.00228
In6 -0.00001 -0.00013 -0.00026
In7 -0.00007 -0.00012 0.00013
In8 0.01988 -0.00028 -0.00018
In9 0.00004 0.00039 -0.00016
In10 -0.00007 -0.00038 -0.00001
In11 0.00051 -0.00020 0.00026
In12 0.00007 0.00014 -0.00027
In13 0.00011 0.00018 0.00006
In14 -0.00060 0.00008 -0.00023
In15 -0.00045 0.00062 0.00106
In16 -0.00008 -0.00022 0.00013

In5 moved by -0.01500 0.00000 0.00028; energy -245367.655802
Si1 -0.00033 0.00000 0.00022
Si2 0.00004 -0.00009 0.00008
Si3 -0.00013 0.00003 0.00002
Si4 0.00032 0.00012 -0.00008
Si5 -0.00023 0.00009 -0.00041
Si6 0.00016 -0.00020 -0.00005
Si7 -0.00010 0.00009 -0.00005
Si8 -0.00058 0.00003 0.00035
Si9 -0.00296 -0.00038 -0.00011
Si10 -0.00002 -0.00009 -0.00005
Si11 0.00018 0.00005 0.00026
Si12 -0.01515 0.00019 -0.00032
Si13 -0.00003 0.00024 -0.00002
Si14 0.00002 -0.00023 -0.00009
Si15 -0.00026 0.00010 -0.00005
Si16 0.00019 -0.00007 0.00010
Si17 -0.00002 0.00008 0.00014
Si18 0.00003 -0.00001 -0.00028
Si19 0.00008 -0.00012 -0.00017
Si20 -0.00003 -0.00021 0.00010
Si21 -0.00007 0.00015 0.00010
Si22 0.00012 -0.00035 -0.00016
Si23 -0.00018 -0.00017 0.00038
Si24 -0.00005 0.00000 -0.00004
Ni1 -0.00012 0.00009 0.00003
Ni2 0.00031 0.00001 -0.00006
Ni3 -0.00047 0.00000 0.00001
Ni4 0.00093 -0.00002 -0.00041
Ni5 -0.00010 -0.00001 0.00003
Ni6 0.00012 0.00008 0.00018
Ni7 0.00014 0.00000 -0.00024
Ni8 0.00426 0.00021 -0.00025
Ni9 0.00001 0.00005 -0.00008
Ni10 -0.00039 -0.00006 -0.00005
Ni11 -0.01729 0.00008 -0.00007
Ni12 0.00014 0.00000 -0.00003
Ni13 -0.00024 -0.00007 -0.00002
Ni14 0.00015 -0.00020 0.00049
Ni15 -0.00008 -0.00003 -0.00002
Ni16 0.00046 -0.00001 -0.00014
Ni17 -0.00015 -0.00015 -0.00008
Ni18 0.00019 0.00000 -0.00005
Ni19 -0.00003 0.00049 -0.00039
Ni20 -0.00013 0.00018 0.00035
Ni21 -0.00024 0.00000 -0.00010
Ni22 -0.00005 0.00033 -0.00022
Ni23 -0.00009 -0.00005 0.00002
Ni24 0.00000 -0.00002 0.00004
In1 0.00007 0.00034 0.00004
In2 -0.00015 -0.00037 0.00006
In3 -0.00006 -0.00044 -0.00031
In4 0.00280 -0.00006 -0.00062
In5 0.04930 -0.00101 -0.00033
In6 -0.00002 -0.00013 -0.00026
In7 -0.00005 -0.00014 0.00013
In8 -0.02074 0.00090 0.00152
In9 0.00007 0.00038 -0.00009
In10 -0.00009 -0.00041 -0.00002
In11 -0.00007 -0.00002 0.00032
In12 0.00007 0.00016 -0.00027
In13 0.00011 0.00019 0.00006
In14 0.00041 0.00011 -0.00026
In15 0.00011 0.00055 0.00112
In16 -0.00008 -0.00024 0.00011

In5 moved by -0.00002 0.01500 -0.00033; energy -245367.655716
Si1 0.00005 -0.00006 -0.00001
Si2 0.00003 -0.00015 0.00006
Si3 -0.00014 0.00005 -0.00001
Si4 0.00022 0.00038 0.00022
Si5 -0.00010 0.00000 0.00014
Si6 0.00013 -0.00020 0.00000
Si7 -0.00010 0.00014 -0.00002
Si8 -0.00011 -0.00069 0.00022
Si9 0.00008 0.00528 -0.00238
Si10 -0.00002 -0.00011 -0.00009
Si11 0.00016 0.00000 0.00021
Si12 -0.00017 0.01386 0.01122
Si13 -0.00002 0.00025 0.00001
Si14 0.00003 -0.00007 -0.00010
Si15 -0.00026 0.00004 -0.00014
Si16 0.00020 -0.00006 0.00009
Si17 0.00000 0.00006 0.00018
Si18 0.00002 -0.00005 -0.00030
Si19 0.00002 -0.00047 -0.00023
Si20 -0.00002 -0.00021 0.00013
Si21 -0.00008 0.00017 0.00010
Si22 0.00015 -0.00016 -0.00022
Si23 -0.00011 -0.00020 0.00086
Si24 -0.00006 0.00001 -0.00003
Ni1 -0.00013 -0.00008 -0.00059
Ni2 0.00029 0.00000 -0.00005
Ni3 -0.00015 0.00007 0.00077
Ni4 0.00009 0.00013 -0.00207
Ni5 -0.00009 0.00000 -0.00007
Ni6 0.00003 0.00008 -0.00025
Ni7 0.00016 0.00001 -0.00017
Ni8 -0.00015 0.00171 0.00780
Ni9 0.00004 0.00005 -0.00004
Ni10 -0.00042 -0.00006 -0.00002
Ni11 0.00024 -0.00168 -0.00656
Ni12 0.00014 0.00003 0.00001
Ni13 -0.00025 -0.00008 -0.00002
Ni14 0.00015 -0.00024 0.00051
Ni15 -0.00008 -0.00003 -0.00004
Ni16 0.00044 -0.00002 -0.00017
Ni17 -0.00014 -0.00010 -0.00002
Ni18 0.00019 -0.00001 -0.00002
Ni19 -0.00010 0.00044 -0.00014
Ni20 -0.00014 0.00018 0.00033
Ni21 -0.00028 0.00009 -0.00005
Ni22 0.00009 0.00038 -0.00035
Ni23 -0.00010 -0.00005 0.00000
Ni24 0.00005 -0.00025 -0.00017
In1 0.00009 0.00027 -0.00004
In2 -0.00015 -0.00047 0.00005
In3 0.00002 -0.00009 -0.00081
In4 -0.00012 0.00043 -0.01047
In5 0.00120 -0.06190 -0.00982
In6 -0.00002 -0.00019 -0.00025
In7 -0.00006 -0.00005 0.00016
In8 -0.00082 0.04266 0.01190
In9 0.00008 0.00037 -0.00020
In10 -0.00011 -0.00041 0.00001
In11 0.00010 -0.00048 0.00116
In12 0.00007 0.00016 -0.00029
In13 0.00011 0.00019 0.00006
In14 -0.00003 0.00078 -0.00092
In15 -0.00010 0.00059 0.00083
In16 -0.00008 -0.00025 0.00011

In5 moved by 0.00002 -0.01500 0.00033; energy -245367.655754
Si1 0.00007 0.00004 0.00042
Si2 0.00003 -0.00005 0.00010
Si3 -0.00013 0.00002 0.00002
Si4 0.00021 -0.00017 -0.00038
Si5 -0.00009 0.00020 -0.00093
Si6 0.00014 -0.00022 -0.00013
Si7 -0.00011 0.00004 -0.00008
Si8 -0.00015 0.00082 0.00046
Si9 0.00020 -0.00605 0.00187
Si10 -0.00001 -0.00006 -0.00002
Si11 0.00017 0.00008 0.00028
Si12 -0.00073 -0.01330 -0.01212
Si13 -0.00003 0.00026 -0.00007
Si14 -0.00004 -0.00021 -0.00008
Si15 -0.00020 0.00012 0.00002
Si16 0.00020 -0.00008 0.00010
Si17 -0.00005 0.00008 0.00009
Si18 -0.00002 -0.00002 -0.00026
Si19 0.00003 -0.00017 -0.00010
Si20 -0.00003 -0.00022 0.00009
Si21 -0.00008 0.00015 0.00010
Si22 0.00010 -0.00033 -0.00010
Si23 0.00015 -0.00026 -0.00005
Si24 -0.00004 -0.00003 -0.00003
Ni1 -0.00015 0.00025 0.00073
Ni2 0.00031 0.00002 -0.00005
Ni3 -0.00021 -0.00006 -0.00075
Ni4 0.00015 -0.00020 0.00124
Ni5 -0.00012 -0.00001 0.00016
Ni6 0.00004 0.00010 0.00059
Ni7 0.00017 0.00000 -0.00031
Ni8 -0.00059 -0.00118 -0.00833
Ni9 0.00003 0.00007 -0.00010
Ni10 -0.00042 -0.00006 -0.00005
Ni11 0.00049 0.00141 0.00648
Ni12 0.00014 -0.00003 -0.00007
Ni13 -0.00025 -0.00006 0.00005
Ni14 0.00020 -0.00024 0.00057
Ni15 -0.00009 -0.00003 -0.00001
Ni16 0.00046 0.00000 -0.00010
Ni17 -0.00013 -0.00017 -0.00016
Ni18 0.00021 0.00000 -0.00006
Ni19 0.00003 0.00045 -0.00052
Ni20 -0.00011 0.00020 0.00035
Ni21 -0.00030 0.00011 0.00012
Ni22 -0.00020 0.00020 -0.00036
Ni23 -0.00009 -0.00006 0.00002
Ni24 0.00013 0.00027 -0.00014
In1 0.00007 0.00038 0.00013
In2 -0.00016 -0.00025 0.00007
In3 0.00033 -0.00071 0.00022
In4 0.00017 -0.00021 0.01048
In5 0.00044 0.06144 0.01002
In6 -0.00002 -0.00007 -0.00027
In7 -0.00006 -0.00021 0.00010
In8 -0.00008 -0.04241 -0.01032
In9 0.00004 0.00040 -0.00004
In10 -0.00005 -0.00037 -0.00004
In11 0.00034 0.00026 -0.00063
In12 0.00008 0.00014 -0.00026
In13 0.00010 0.00017 0.00006
In14 -0.00017 -0.00057 0.00043
In15 -0.00023 0.00060 0.00136
In16 -0.00008 -0.00022 0.00013

In5 moved by -0.00049 -0.00091 0.01496; energy -245367.655548
Si1 0.00005 0.00042 0.00119
Si2 0.00004 0.00001 0.00028
Si3 -0.00013 0.00001 0.00015
Si4 0.00023 0.00003 0.00016
Si5 -0.00011 0.00010 -0.00081
Si6 0.00013 -0.00023 -0.00029
Si7 -0.00010 0.00001 -0.00012
Si8 -0.00005 0.00057 0.00373
Si9 0.00011 -0.00256 0.00865
Si10 -0.00002 -0.00004 -0.00016
Si11 0.00017 -0.00003 0.00019
Si12 -0.00110 0.01193 0.00834
Si13 -0.00004 0.00022 -0.00001
Si14 -0.00019 -0.00008 -0.00016
Si15 -0.00016 0.00008 -0.00008
Si16 0.00020 -0.00006 0.00009
Si17 -0.00003 0.00006 0.00016
Si18 0.00001 -0.00009 -0.00026
Si19 0.00002 -0.00041 -0.00049
Si20 -0.00003 -0.00019 0.00012
Si21 -0.00007 0.00015 0.00012
Si22 0.00014 -0.00012 -0.00056
Si23 -0.00004 -0.00078 -0.00012
Si24 -0.00005 0.00002 -0.00007
Ni1 -0.00013 0.00000 0.00020
Ni2 0.00029 -0.00005 -0.00018
Ni3 -0.00022 -0.00005 -0.00062
Ni4 0.00017 -0.00041 -0.00126
Ni5 -0.00010 -0.00009 -0.00002
Ni6 0.00005 -0.00006 0.00013
Ni7 0.00017 0.00004 -0.00018
Ni8 0.00045 0.00897 0.03112
Ni9 0.00003 0.00001 -0.00008
Ni10 -0.00042 0.00000 -0.00007
Ni11 -0.00043 -0.00919 0.02010
Ni12 0.00014 0.00003 -0.00001
Ni13 -0.00026 -0.00010 0.00001
Ni14 0.00020 -0.00022 0.00044
Ni15 -0.00008 -0.00001 -0.00003
Ni16 0.00046 -0.00003 -0.00014
Ni17 -0.00015 -0.00008 0.00002
Ni18 0.00019 0.00001 0.00002
Ni19 -0.00006 0.00090 -0.00042
Ni20 -0.00013 0.00020 0.00034
Ni21 -0.00047 0.00009 0.00057
Ni22 0.00012 0.00034 -0.00009
Ni23 -0.00008 -0.00005 0.00001
Ni24 0.00019 -0.00004 0.00025
In1 0.00007 0.00029 0.00006
In2 -0.00015 -0.00042 0.00003
In3 0.00008 -0.00099 0.00013
In4 0.00107 -0.00857 0.03186
In5 0.00163 -0.00800 -0.10372
In6 -0.00002 -0.00017 -0.00020
In7 -0.00005 -0.00011 0.00022
In8 -0.00177 0.00721 -0.00063
In9 -0.00001 0.00033 -0.00023
In10 -0.00009 -0.00035 -0.00012
In11 0.00025 0.00081 0.00189
In12 0.00007 0.00020 -0.00026
In13 0.00011 0.00016 0.00006
In14 0.00000 -0.00009 -0.00030
In15 0.00000 0.00072 0.00094
In16 -0.00008 -0.00025 0.00011

In5 moved by 0.00049 0.00091 -0.01496; energy -245367.655279
Si1 0.00006 -0.00042 -0.00078
Si2 0.00002 -0.00020 -0.00012
Si3 -0.00014 0.00006 -0.00015
Si4 0.00021 0.00017 -0.00032
Si5 -0.00007 0.00012 0.00003
Si6 0.00014 -0.00019 0.00016
Si7 -0.00010 0.00018 0.00002
Si8 -0.00021 -0.00048 -0.00315
Si9 0.00017 0.00193 -0.00932
Si10 -0.00001 -0.00014 0.00005
Si11 0.00016 0.00011 0.00030
Si12 0.00027 -0.01156 -0.00894
Si13 0.00000 0.00029 -0.00006
Si14 0.00017 -0.00019 -0.00002
Si15 -0.00030 0.00008 -0.00004
Si16 0.00019 -0.00009 0.00009
Si17 -0.00002 0.00008 0.00011
Si18 -0.00001 0.00001 -0.00031
Si19 0.00002 -0.00023 0.00016
Si20 -0.00002 -0.00024 0.00010
Si21 -0.00008 0.00017 0.00008
Si22 0.00011 -0.00036 0.00024
Si23 0.00008 0.00031 0.00095
Si24 -0.00004 -0.00004 0.00002
Ni1 -0.00015 0.00017 -0.00005
Ni2 0.00031 0.00007 0.00008
Ni3 -0.00014 0.00007 0.00062
Ni4 0.00006 0.00034 0.00040
Ni5 -0.00011 0.00007 0.00012
Ni6 0.00002 0.00024 0.00020
Ni7 0.00016 -0.00003 -0.00030
Ni8 -0.00126 -0.00927 -0.03414
Ni9 0.00003 0.00011 -0.00006
Ni10 -0.00042 -0.00012 0.00000
Ni11 0.00127 0.00956 -0.02085
Ni12 0.00015 -0.00003 -0.00004
Ni13 -0.00024 -0.00003 0.00002
Ni14 0.00016 -0.00026 0.00065
Ni15 -0.00008 -0.00006 -0.00001
Ni16 0.00044 0.00002 -0.00013
Ni17 -0.00012 -0.00019 -0.00019
Ni18 0.00020 -0.00002 -0.00009
Ni19 -0.00001 0.00000 -0.00024
Ni20 -0.00011 0.00018 0.00034
Ni21 -0.00011 0.00010 -0.00050
Ni22 -0.00022 0.00023 -0.00062
Ni23 -0.00011 -0.00005 0.00001
Ni24 -0.00001 0.00006 -0.00057
In1 0.00009 0.00036 0.00002
In2 -0.00016 -0.00029 0.00010
In3 0.00026 0.00017 -0.00071
In4 -0.00097 0.00806 -0.03022
In5 -0.00015 0.00900 0.10655
In6 -0.00001 -0.00009 -0.00031
In7 -0.00007 -0.00015 0.00004
In8 0.00085 -0.00740 0.00107
In9 0.00013 0.00044 -0.00002
In10 -0.00007 -0.00043 0.00008
In11 0.00020 -0.00105 -0.00128
In12 0.00007 0.00010 -0.00028
In13 0.00011 0.00020 0.00006
In14 -0.00020 0.00033 -0.00023
In15 -0.00033 0.00047 0.00125
In16 -0.00008 -0.00022 0.00013

In6 moved by 0.01500 0.00000 -0.00028; energy -245367.656097
Si1 0.00009 0.00000 0.00021
Si2 0.00004 -0.00010 0.00007
Si3 -0.00016 0.00003 0.00000
Si4 0.00021 0.00010 -0.00009
Si5 -0.00008 0.00009 -0.00039
Si6 0.00008 -0.00021 -0.00007
Si7 0.00017 0.00011 -0.00007
Si8 -0.00013 0.00006 0.00035
Si9 0.00014 -0.00036 -0.00022
Si10 -0.00021 -0.00009 -0.00005
Si11 0.00068 0.00003 0.00021
Si12 -0.00046 0.00037 -0.00026
Si13 -0.00001 0.00026 -0.00003
Si14 -0.00001 -0.00013 -0.00008
Si15 -0.00024 0.00008 -0.00005
Si16 0.00016 -0.00008 0.00009
Si17 0.00001 0.00007 0.00015
Si18 -0.00002 -0.00004 -0.00029
Si19 0.00002 -0.00032 -0.00016
Si20 -0.00003 -0.00022 0.00011
Si21 -0.00002 0.00017 0.00009
Si22 0.00012 -0.00024 -0.00017
Si23 0.00002 -0.00023 0.00038
Si24 0.00008 -0.00001 -0.00005
Ni1 -0.00017 0.00008 0.00006
Ni2 0.00036 0.00001 -0.00005
Ni3 -0.00019 0.00000 0.00000
Ni4 0.00013 -0.00003 -0.00042
Ni5 -0.00005 0.00000 0.00006
Ni6 0.00007 0.00009 0.00016
Ni7 -0.00080 0.00001 -0.00022
Ni8 -0.00036 0.00022 -0.00028
Ni9 0.00014 0.00005 -0.00006
Ni10 -0.00011 -0.00006 -0.00004
Ni11 0.00036 -0.00005 0.00003
Ni12 -0.00074 0.00000 -0.00002
Ni13 -0.00026 -0.00007 0.00001
Ni14 0.00019 -0.00024 0.00054
Ni15 -0.00006 -0.00002 -0.00003
Ni16 0.00044 -0.00002 -0.00014
Ni17 -0.00014 -0.00013 -0.00008
Ni18 0.00021 -0.00001 -0.00004
Ni19 -0.00004 0.00045 -0.00031
Ni20 -0.00006 0.00018 0.00036
Ni21 -0.00029 0.00010 0.00003
Ni22 -0.00005 0.00029 -0.00037
Ni23 -0.00035 -0.00006 0.00003
Ni24 0.00008 0.00002 -0.00015
In1 0.00014 0.00032 0.00003
In2 -0.00019 -0.00036 0.00007
In3 0.00017 -0.00040 -0.00027
In4 0.00001 0.00006 -0.00006
In5 0.00081 -0.00013 0.00032
In6 -0.01385 -0.00040 -0.00014
In7 0.01776 0.00014 0.00003
In8 -0.00043 -0.00006 0.00037
In9 0.00010 0.00039 -0.00013
In10 -0.00012 -0.00039 -0.00001
In11 0.00021 -0.00010 0.00027
In12 -0.00332 0.00017 -0.00025
In13 0.00009 0.00018 0.00006
In14 -0.00009 0.00010 -0.00027
In15 -0.00016 0.00058 0.00111
In16 0.00010 -0.00024 0.00009

In6 moved by -0.01500 0.00000 0.00028; energy -245367.656093
Si1 0.00003 -0.00001 0.00020
Si2 0.00002 -0.00010 0.00008
Si3 -0.00011 0.00003 0.00001
Si4 0.00022 0.00011 -0.00008
Si5 -0.00011 0.00011 -0.00040
Si6 0.00019 -0.00021 -0.00005
Si7 -0.00037 0.00009 -0.00006
Si8 -0.00013 0.00006 0.00037
Si9 0.00014 -0.00037 -0.00020
Si10 0.00018 -0.00007 -0.00004
Si11 -0.00035 0.00006 0.00016
Si12 -0.00044 0.00036 -0.00026
Si13 -0.00004 0.00025 -0.00003
Si14 0.00000 -0.00014 -0.00010
Si15 -0.00022 0.00008 -0.00008
Si16 0.00024 -0.00007 0.00009
Si17 -0.00006 0.00007 0.00013
Si18 0.00002 -0.00003 -0.00027
Si19 0.00002 -0.00032 -0.00018
Si20 -0.00002 -0.00020 0.00011
Si21 -0.00013 0.00015 0.00010
Si22 0.00013 -0.00024 -0.00016
Si23 0.00002 -0.00023 0.00042
Si24 -0.00017 -0.00002 -0.00003
Ni1 -0.00011 0.00009 0.00008
Ni2 0.00024 0.00002 -0.00004
Ni3 -0.00017 0.00001 0.00000
Ni4 0.00010 -0.00003 -0.00043
Ni5 -0.00016 -0.00001 0.00003
Ni6 0.00000 0.00008 0.00017
Ni7 0.00113 -0.00002 -0.00019
Ni8 -0.00038 0.00021 -0.00030
Ni9 -0.00008 0.00006 -0.00007
Ni10 -0.00073 -0.00007 -0.00003
Ni11 0.00037 -0.00004 0.00000
Ni12 0.00102 -0.00001 -0.00007
Ni13 -0.00024 -0.00006 0.00001
Ni14 0.00017 -0.00024 0.00054
Ni15 -0.00011 -0.00004 -0.00002
Ni16 0.00046 0.00000 -0.00013
Ni17 -0.00012 -0.00014 -0.00009
Ni18 0.00018 0.00000 -0.00003
Ni19 -0.00003 0.00046 -0.00033
Ni20 -0.00018 0.00019 0.00034
Ni21 -0.00029 0.00010 0.00004
Ni22 -0.00006 0.00029 -0.00033
Ni23 0.00016 -0.00006 0.00001
Ni24 0.00010 0.00001 -0.00016
In1 0.00002 0.00033 0.00005
In2 -0.00011 -0.00036 0.00005
In3 0.00017 -0.00042 -0.00030
In4 0.00001 0.00005 -0.00010
In5 0.00080 -0.00013 0.00034
In6 0.01381 -0.00034 -0.00082
In7 -0.01787 0.00002 0.00066
In8 -0.00044 -0.00005 0.00037
In9 0.00002 0.00038 -0.00011
In10 -0.00004 -0.00039 -0.00003
In11 0.00023 -0.00012 0.00027
In12 0.00347 0.00022 -0.00020
In13 0.00012 0.00017 0.00007
In14 -0.00010 0.00011 -0.00022
In15 -0.00018 0.00060 0.00109
In16 -0.00027 -0.00023 0.00013

In6 moved by -0.00002 0.01500 -0.00033; energy -245367.655697
Si1 0.00006 0.00005 0.00024
Si2 0.00003 0.00005 -0.00013
Si3 -0.00013 0.00015 -0.00002
Si4 0.00022 0.00006 -0.00009
Si5 -0.00011 0.00019 -0.00031
Si6 0.00014 -0.00021 -0.00021
Si7 -0.00012 -0.00041 -0.00061
Si8 -0.00013 -0.00003 0.00032
Si9 0.00013 -0.00032 -0.00027
Si10 0.00005 0.00093 0.00296
Si11 -0.00007 0.00283 -0.01092
Si12 -0.00045 0.00039 -0.00021
Si13 -0.00002 0.00034 0.00008
Si14 -0.00002 -0.00012 -0.00007
Si15 -0.00021 0.00010 -0.00005
Si16 0.00020 -0.00010 -0.00003
Si17 -0.00004 -0.00003 0.00003
Si18 -0.00001 -0.00016 -0.00028
Si19 0.00002 -0.00030 -0.00015
Si20 0.00000 -0.00012 0.00065
Si21 -0.00009 0.00029 -0.00036
Si22 0.00012 -0.00025 -0.00016
Si23 0.00001 -0.00024 0.00043
Si24 -0.00003 -0.00058 0.00072
Ni1 -0.00014 0.00009 0.00001
Ni2 0.00032 -0.00008 0.00107
Ni3 -0.00018 0.00003 -0.00005
Ni4 0.00011 -0.00008 -0.00047
Ni5 -0.00010 0.00008 -0.00011
Ni6 0.00003 0.00007 0.00029
Ni7 0.00014 0.00078 -0.00189
Ni8 -0.00037 0.00022 -0.00021
Ni9 0.00005 0.00009 0.00092
Ni10 -0.00044 -0.00025 -0.00034
Ni11 0.00037 -0.00008 -0.00001
Ni12 0.00004 -0.00029 -0.00599
Ni13 -0.00025 0.00001 0.00012
Ni14 0.00019 -0.00025 0.00054
Ni15 -0.00009 -0.00030 -0.00015
Ni16 0.00044 0.00008 -0.00058
Ni17 -0.00014 -0.00013 -0.00012
Ni18 0.00020 0.00005 0.00001
Ni19 -0.00004 0.00046 -0.00035
Ni20 -0.00013 0.00017 -0.00048
Ni21 -0.00027 0.00011 0.00000
Ni22 -0.00005 0.00028 -0.00038
Ni23 -0.00011 -0.00021 -0.00026
Ni24 0.00009 0.00000 -0.00016
In1 0.00007 0.00037 -0.00018
In2 -0.00015 -0.00031 0.00010
In3 0.00017 -0.00042 -0.00029
In4 0.00001 0.00005 -0.00004
In5 0.00081 -0.00019 0.00028
In6 0.00008 -0.07465 0.00462
In7 0.00014 0.03478 0.00746
In8 -0.00043 -0.00005 0.00034
In9 0.00005 0.00039 -0.00011
In10 -0.00008 -0.00039 -0.00007
In11 0.00023 -0.00012 0.00028
In12 0.00012 0.03620 0.00468
In13 0.00012 0.00080 0.00137
In14 -0.00008 0.00015 -0.00025
In15 -0.00016 0.00058 0.00112
In16 -0.00013 -0.00060 -0.00227

In6 moved by 0.00002 -0.01500 0.00033; energy -245367.655584
Si1 0.00006 -0.00007 0.00017
Si2 0.00003 -0.00024 0.00028
Si3 -0.00013 -0.00008 0.00003
Si4 0.00021 0.00016 -0.00008
Si5 -0.00008 0.00002 -0.00048
Si6 0.00014 -0.00020 0.00009
Si7 -0.00009 0.00059 0.00050
Si8 -0.00013 0.00014 0.00040
Si9 0.00015 -0.00041 -0.00015
Si10 -0.00008 -0.00106 -0.00313
Si11 0.00040 -0.00261 0.01152
Si12 -0.00046 0.00034 -0.00031
Si13 -0.00002 0.00018 -0.00014
Si14 0.00000 -0.00015 -0.00010
Si15 -0.00025 0.00006 -0.00007
Si16 0.00020 -0.00005 0.00022
Si17 -0.00001 0.00018 0.00024
Si18 0.00000 0.00009 -0.00029
Si19 0.00003 -0.00033 -0.00019
Si20 -0.00005 -0.00031 -0.00042
Si21 -0.00006 0.00004 0.00057
Si22 0.00013 -0.00024 -0.00017
Si23 0.00003 -0.00023 0.00037
Si24 -0.00006 0.00056 -0.00076
Ni1 -0.00014 0.00008 0.00013
Ni2 0.00028 0.00010 -0.00118
Ni3 -0.00018 -0.00003 0.00004
Ni4 0.00012 0.00002 -0.00039
Ni5 -0.00011 -0.00009 0.00019
Ni6 0.00004 0.00010 0.00004
Ni7 0.00019 -0.00072 0.00141
Ni8 -0.00038 0.00020 -0.00037
Ni9 0.00001 0.00000 -0.00103
Ni10 -0.00041 0.00013 0.00026
Ni11 0.00036 -0.00001 0.00004
Ni12 0.00024 0.00030 0.00597
Ni13 -0.00025 -0.00015 -0.00009
Ni14 0.00016 -0.00023 0.00054
Ni15 -0.00008 0.00024 0.00010
Ni16 0.00046 -0.00011 0.00029
Ni17 -0.00013 -0.00015 -0.00005
Ni18 0.00019 -0.00007 -0.00008
Ni19 -0.00003 0.00044 -0.00029
Ni20 -0.00011 0.00020 0.00117
Ni21 -0.00031 0.00009 0.00007
Ni22 -0.00005 0.00029 -0.00033
Ni23 -0.00008 0.00011 0.00028
Ni24 0.00009 0.00002 -0.00016
In1 0.00009 0.00028 0.00027
In2 -0.00016 -0.00041 0.00001
In3 0.00018 -0.00040 -0.00029
In4 0.00002 0.00006 -0.00011
In5 0.00081 -0.00007 0.00037
In6 -0.00010 0.07410 -0.00449
In7 -0.00025 -0.03486 -0.00634
In8 -0.00044 -0.00006 0.00041
In9 0.00007 0.00038 -0.00013
In10 -0.00008 -0.00039 0.00004
In11 0.00021 -0.00010 0.00027
In12 0.00000 -0.03605 -0.00684
In13 0.00009 -0.00043 -0.00121
In14 -0.00011 0.00005 -0.00023
In15 -0.00017 0.00060 0.00108
In16 -0.00003 0.00014 0.00254

In6 moved by -0.00049 -0.00091 0.01496; energy -245367.655721
Si1 0.00005 0.00005 0.00020
Si2 0.00004 -0.00010 0.00013
Si3 -0.00013 0.00010 0.00015
Si4 0.00022 0.00009 -0.00010
Si5 -0.00009 0.00011 -0.00038
Si6 0.00014 -0.00021 0.00019
Si7 -0.00010 -0.00073 0.00052
Si8 -0.00013 0.00004 0.00033
Si9 0.00014 -0.00036 -0.00023
Si10 0.00007 -0.00022 0.00377
Si11 0.00083 -0.01440 0.03465
Si12 -0.00045 0.00032 -0.00032
Si13 -0.00003 0.00011 0.00000
Si14 -0.00002 -0.00010 -0.00005
Si15 -0.00022 0.00007 -0.00009
Si16 0.00020 -0.00012 0.00014
Si17 -0.00003 0.00000 -0.00005
Si18 0.00000 -0.00004 -0.00026
Si19 0.00002 -0.00035 -0.00016
Si20 -0.00003 -0.00003 -0.00006
Si21 -0.00007 -0.00008 0.00063
Si22 0.00013 -0.00023 -0.00019
Si23 0.00001 -0.00025 0.00043
Si24 -0.00007 0.00007 -0.00097
Ni1 -0.00014 0.00007 0.00008
Ni2 0.00028 -0.00013 -0.00048
Ni3 -0.00018 0.00000 0.00004
Ni4 0.00012 -0.00004 -0.00043
Ni5 -0.00011 -0.00014 -0.00006
Ni6 0.00003 0.00003 0.00025
Ni7 0.00024 0.00017 0.00139
Ni8 -0.00037 0.00026 -0.00024
Ni9 0.00004 0.00000 0.00046
Ni10 -0.00044 0.00025 -0.00001
Ni11 0.00037 -0.00004 0.00003
Ni12 0.00018 0.00104 0.00088
Ni13 -0.00024 0.00004 0.00015
Ni14 0.00019 -0.00025 0.00055
Ni15 -0.00008 0.00002 -0.00032
Ni16 0.00045 0.00011 0.00033
Ni17 -0.00013 -0.00016 -0.00003
Ni18 0.00020 0.00001 0.00011
Ni19 -0.00004 0.00048 -0.00030
Ni20 -0.00013 0.00006 0.00030
Ni21 -0.00029 0.00007 0.00003
Ni22 -0.00005 0.00030 -0.00037
Ni23 -0.00009 -0.00001 -0.00090
Ni24 0.00008 -0.00001 -0.00018
In1 0.00008 0.00029 0.00018
In2 -0.00015 -0.00038 0.00007
In3 0.00018 -0.00041 -0.00032
In4 0.00002 0.00006 -0.00010
In5 0.00081 -0.00011 0.00039
In6 -0.00039 0.00798 -0.06350
In7 -0.00102 0.00122 -0.00011
In8 -0.00043 -0.00005 0.00042
In9 0.00005 0.00042 -0.00005
In10 -0.00008 -0.00035 -0.00006
In11 0.00022 -0.00009 0.00029
In12 0.00052 0.00576 0.01987
In13 0.00013 0.00055 0.00103
In14 -0.00011 0.00010 -0.00024
In15 -0.00017 0.00058 0.00106
In16 -0.00006 -0.00144 0.00158

In6 moved by 0.00049 0.00091 -0.01496; energy -245367.655737
Si1 0.00007 -0.00007 0.00022
Si2 0.00003 -0.00009 0.00003
Si3 -0.00013 -0.00003 -0.00013
Si4 0.00022 0.00013 -0.00007
Si5 -0.00010 0.00009 -0.00041
Si6 0.00013 -0.00020 -0.00032
Si7 -0.00010 0.00092 -0.00061
Si8 -0.00012 0.00008 0.00039
Si9 0.00014 -0.00037 -0.00019
Si10 -0.00010 0.00004 -0.00379
Si11 -0.00044 0.01364 -0.03199
Si12 -0.00045 0.00040 -0.00020
Si13 -0.00002 0.00041 -0.00006
Si14 0.00001 -0.00017 -0.00013
Si15 -0.00024 0.00009 -0.00004
Si16 0.00020 -0.00003 0.00005
Si17 -0.00002 0.00014 0.00032
Si18 0.00000 -0.00003 -0.00030
Si19 0.00002 -0.00029 -0.00018
Si20 -0.00002 -0.00041 0.00028
Si21 -0.00008 0.00040 -0.00043
Si22 0.00012 -0.00026 -0.00014
Si23 0.00003 -0.00021 0.00037
Si24 -0.00003 -0.00008 0.00089
Ni1 -0.00014 0.00011 0.00007
Ni2 0.00032 0.00015 0.00038
Ni3 -0.00019 0.00001 -0.00004
Ni4 0.00012 -0.00003 -0.00042
Ni5 -0.00010 0.00013 0.00014
Ni6 0.00004 0.00014 0.00008
Ni7 0.00009 -0.00018 -0.00182
Ni8 -0.00037 0.00017 -0.00034
Ni9 0.00002 0.00010 -0.00058
Ni10 -0.00040 -0.00038 -0.00005
Ni11 0.00036 -0.00005 0.00001
Ni12 0.00010 -0.00095 -0.00079
Ni13 -0.00026 -0.00018 -0.00013
Ni14 0.00016 -0.00023 0.00053
Ni15 -0.00008 -0.00008 0.00026
Ni16 0.00045 -0.00012 -0.00059
Ni17 -0.00014 -0.00012 -0.00014
Ni18 0.00020 -0.00003 -0.00017
Ni19 -0.00004 0.00043 -0.00034
Ni20 -0.00011 0.00031 0.00037
Ni21 -0.00029 0.00013 0.00004
Ni22 -0.00006 0.00028 -0.00033
Ni23 -0.00011 -0.00009 0.00095
Ni24 0.00010 0.00004 -0.00014
In1 0.00008 0.00036 -0.00009
In2 -0.00016 -0.00034 0.00005
In3 0.00016 -0.00041 -0.00025
In4 0.00000 0.00006 -0.00005
In5 0.00081 -0.00014 0.00027
In6 0.00036 -0.00735 0.06124
In7 0.00085 -0.00163 0.00014
In8 -0.00044 -0.00005 0.00033
In9 0.00007 0.00035 -0.00020
In10 -0.00008 -0.00043 0.00002
In11 0.00022 -0.00013 0.00026
In12 -0.00040 -0.00539 -0.02083
In13 0.00008 -0.00020 -0.00091
In14 -0.00009 0.00011 -0.00025
In15 -0.00016 0.00060 0.00114
In16 -0.00011 0.00096 -0.00140

In7 moved by 0.01500 0.00000 -0.00028; energy -245367.655802
Si1 0.00003 -0.00002 0.00019
Si2 0.00032 -0.00009 0.00008
Si3 -0.00025 0.00003 -0.00001
Si4 0.00023 0.00011 -0.00008
Si5 -0.00011 0.00010 -0.00042
Si6 0.00028 -0.00021 -0.00005
Si7 0.00057 0.00010 -0.00007
Si8 -0.00014 0.00006 0.00037
Si9 0.00015 -0.00037 -0.00020
Si10 0.00308 -0.00011 -0.00017
Si11 0.01458 0.00031 0.00032
Si12 -0.00046 0.00036 -0.00026
Si13 -0.00005 0.00025 -0.00003
Si14 0.00002 -0.00014 -0.00009
Si15 -0.00023 0.00008 -0.00007
Si16 0.00021 -0.00007 0.00010
Si17 -0.00005 0.00007 0.00013
Si18 0.00001 -0.00003 -0.00027
Si19 0.00003 -0.00032 -0.00017
Si20 -0.00002 -0.00020 0.00011
Si21 0.00000 0.00015 0.00011
Si22 0.00013 -0.00024 -0.00015
Si23 0.00002 -0.00023 0.00042
Si24 -0.00010 -0.00001 -0.00001
Ni1 -0.00013 0.00009 0.00007
Ni2 0.00029 0.00001 -0.00003
Ni3 -0.00017 0.00000 0.00000
Ni4 0.00011 -0.00003 -0.00043
Ni5 -0.00018 -0.00001 0.00003
Ni6 0.00002 0.00009 0.00019
Ni7 -0.00310 -0.00002 -0.00021
Ni8 -0.00036 0.00022 -0.00029
Ni9 0.00040 0.00007 -0.00009
Ni10 -0.00088 -0.00007 -0.00002
Ni11 0.00036 -0.00003 0.00000
Ni12 0.01517 -0.00019 0.00021
Ni13 -0.00024 -0.00007 0.00001
Ni14 0.00016 -0.00024 0.00054
Ni15 -0.00003 -0.00004 -0.00003
Ni16 0.00042 0.00000 -0.00013
Ni17 -0.00012 -0.00014 -0.00009
Ni18 0.00018 -0.00001 -0.00003
Ni19 -0.00004 0.00045 -0.00033
Ni20 -0.00009 0.00020 0.00034
Ni21 -0.00028 0.00010 0.00003
Ni22 -0.00007 0.00028 -0.00035
Ni23 0.00006 -0.00005 -0.00003
Ni24 0.00010 0.00001 -0.00016
In1 0.00001 0.00032 0.00006
In2 -0.00012 -0.00036 0.00005
In3 0.00017 -0.00041 -0.00029
In4 0.00003 0.00005 -0.00009
In5 0.00080 -0.00012 0.00033
In6 0.01779 -0.00018 -0.00082
In7 -0.05221 -0.00013 0.00061
In8 -0.00043 -0.00005 0.00037
In9 0.00003 0.00038 -0.00012
In10 -0.00005 -0.00039 -0.00003
In11 0.00022 -0.00011 0.00028
In12 0.00403 0.00014 -0.00042
In13 0.00003 0.00020 0.00008
In14 -0.00011 0.00010 -0.00024
In15 -0.00018 0.00060 0.00110
In16 0.00016 -0.00024 0.00012

In7 moved by -0.01500 0.00000 0.00028; energy -245367.655811
Si1 0.00009 0.00000 0.00022
Si2 -0.00026 -0.00011 0.00007
Si3 -0.00001 0.00004 0.00000
Si4 0.00021 0.00010 -0.00009
Si5 -0.00008 0.00010 -0.00037
Si6 -0.00001 -0.00021 -0.00008
Si7 -0.00078 0.00011 -0.00002
Si8 -0.00011 0.00006 0.00035
Si9 0.00013 -0.00036 -0.00022
Si10 -0.00311 -0.00013 -0.00001
Si11 -0.01424 0.00024 0.00084
Si12 -0.00044 0.00036 -0.00026
Si13 0.00001 0.00026 -0.00003
Si14 -0.00003 -0.00013 -0.00009
Si15 -0.00023 0.00007 -0.00005
Si16 0.00019 -0.00008 0.00010
Si17 0.00000 0.00007 0.00014
Si18 -0.00001 -0.00004 -0.00029
Si19 0.00002 -0.00032 -0.00017
Si20 -0.00003 -0.00022 0.00012
Si21 -0.00015 0.00017 0.00010
Si22 0.00012 -0.00024 -0.00018
Si23 0.00002 -0.00023 0.00039
Si24 0.00000 -0.00001 -0.00003
Ni1 -0.00015 0.00008 0.00006
Ni2 0.00031 0.00001 -0.00004
Ni3 -0.00019 0.00001 0.00000
Ni4 0.00012 -0.00003 -0.00043
Ni5 -0.00003 0.00000 0.00006
Ni6 0.00005 0.00009 0.00015
Ni7 0.00343 -0.00002 -0.00034
Ni8 -0.00038 0.00021 -0.00028
Ni9 -0.00034 0.00005 -0.00005
Ni10 0.00004 -0.00006 -0.00004
Ni11 0.00037 -0.00006 0.00003
Ni12 -0.01487 -0.00021 0.00081
Ni13 -0.00026 -0.00007 0.00003
Ni14 0.00019 -0.00025 0.00055
Ni15 -0.00014 -0.00003 -0.00003
Ni16 0.00048 -0.00001 -0.00014
Ni17 -0.00015 -0.00013 -0.00008
Ni18 0.00021 -0.00001 -0.00005
Ni19 -0.00004 0.00045 -0.00031
Ni20 -0.00016 0.00018 0.00034
Ni21 -0.00029 0.00010 0.00004
Ni22 -0.00003 0.00029 -0.00036
Ni23 -0.00025 -0.00005 -0.00001
Ni24 0.00008 0.00002 -0.00015
In1 0.00015 0.00033 0.00002
In2 -0.00018 -0.00035 0.00008
In3 0.00017 -0.00041 -0.00028
In4 0.00000 0.00006 -0.00007
In5 0.00081 -0.00013 0.00032
In6 -0.01783 -0.00036 -0.00012
In7 0.05208 0.00013 -0.00128
In8 -0.00044 -0.00005 0.00038
In9 0.00009 0.00039 -0.00013
In10 -0.00011 -0.00040 -0.00001
In11 0.00022 -0.00011 0.00027
In12 -0.00389 0.00018 -0.00038
In13 0.00018 0.00020 0.00006
In14 -0.00009 0.00011 -0.00025
In15 -0.00016 0.00058 0.00110
In16 -0.00032 -0.00025 0.00011

In7 moved by -0.00002 0.01500 -0.00033; energy -245367.655795
Si1 0.00006 -0.00007 0.00024
Si2 0.00001 -0.00031 -0.00016
Si3 -0.00012 0.00017 0.00024
Si4 0.00022 0.00014 -0.00012
Si5 -0.00009 0.00006 -0.00038
Si6 0.00014 -0.00036 0.00022
Si7 -0.00009 0.00012 -0.00028
Si8 -0.00013 0.00015 0.00037
Si9 0.00015 -0.00039 -0.00018
Si10 -0.00008 0.00455 -0.00291
Si11 0.00041 0.01158 0.01234
Si12 -0.00046 0.00031 -0.00034
Si13 -0.00003 0.00026 -0.00020
Si14 -0.00001 -0.00012 -0.00012
Si15 -0.00025 0.00007 -0.00007
Si16 0.00020 -0.00007 0.00011
Si17 -0.00002 0.00007 0.00021
Si18 0.00000 0.00000 -0.00026
Si19 0.00003 -0.00034 -0.00016
Si20 -0.00005 -0.00030 -0.00016
Si21 -0.00007 0.00021 0.00031
Si22 0.00012 -0.00025 -0.00018
Si23 0.00002 -0.00022 0.00039
Si24 -0.00005 0.00007 -0.00004
Ni1 -0.00015 0.00003 0.00008
Ni2 0.00029 0.00010 -0.00091
Ni3 -0.00018 -0.00001 0.00004
Ni4 0.00012 0.00001 -0.00045
Ni5 -0.00011 -0.00011 -0.00008
Ni6 0.00004 0.00006 0.00004
Ni7 0.00030 0.00190 0.00644
Ni8 -0.00037 0.00023 -0.00030
Ni9 0.00004 0.00030 0.00028
Ni10 -0.00044 -0.00005 -0.00102
Ni11 0.00037 0.00000 0.00006
Ni12 0.00005 -0.00138 -0.00484
Ni13 -0.00025 -0.00002 0.00002
Ni14 0.00018 -0.00024 0.00049
Ni15 -0.00008 -0.00005 0.00019
Ni16 0.00046 -0.00002 -0.00006
Ni17 -0.00013 -0.00014 -0.00002
Ni18 0.00019 -0.00002 -0.00008
Ni19 -0.00003 0.00045 -0.00030
Ni20 -0.00012 0.00021 0.00036
Ni21 -0.00029 0.00009 0.00006
Ni22 -0.00005 0.00030 -0.00034
Ni23 -0.00009 -0.00001 -0.00004
Ni24 0.00008 0.00002 -0.00017
In1 0.00008 0.00023 0.00010
In2 -0.00016 -0.00037 0.00005
In3 0.00017 -0.00041 -0.00029
In4 0.00000 0.00003 -0.00009
In5 0.00081 -0.00004 0.00035
In6 0.00008 0.03457 0.00288
In7 -0.00034 -0.04732 -0.01150
In8 -0.00044 -0.00008 0.00043
In9 0.00006 0.00038 -0.00016
In10 -0.00008 -0.00036 -0.00001
In11 0.00022 -0.00011 0.00025
In12 0.00006 -0.00401 -0.00037
In13 0.00010 -0.00002 -0.00064
In14 -0.00010 0.00009 -0.00026
In15 -0.00017 0.00061 0.00111
In16 -0.00009 -0.00015 -0.00017

In7 moved by 0.00002 -0.01500 0.00033; energy -245367.655901
Si1 0.00006 0.00005 0.00016
Si2 0.00005 0.00012 0.00031
Si3 -0.00014 -0.00011 -0.00024
Si4 0.00022 0.00008 -0.00006
Si5 -0.00010 0.00014 -0.00041
Si6 0.00013 -0.00005 -0.00035
Si7 -0.00011 0.00005 0.00020
Si8 -0.00013 -0.00003 0.00035
Si9 0.00013 -0.00034 -0.00024
Si10 0.00005 -0.00470 0.00288
Si11 -0.00008 -0.01135 -0.01150
Si12 -0.00044 0.00042 -0.00018
Si13 -0.00002 0.00025 0.00013
Si14 -0.00001 -0.00015 -0.00006
Si15 -0.00021 0.00009 -0.00005
Si16 0.00020 -0.00008 0.00009
Si17 -0.00003 0.00007 0.00006
Si18 -0.00001 -0.00008 -0.00030
Si19 0.00001 -0.00030 -0.00017
Si20 0.00000 -0.00013 0.00039
Si21 -0.00009 0.00011 -0.00009
Si22 0.00013 -0.00023 -0.00015
Si23 0.00002 -0.00024 0.00042
Si24 -0.00004 -0.00009 0.00000
Ni1 -0.00013 0.00014 0.00006
Ni2 0.00031 -0.00008 0.00081
Ni3 -0.00018 0.00001 -0.00004
Ni4 0.00011 -0.00007 -0.00041
Ni5 -0.00010 0.00010 0.00017
Ni6 0.00003 0.00012 0.00029
Ni7 0.00003 -0.00196 -0.00701
Ni8 -0.00037 0.00020 -0.00027
Ni9 0.00003 -0.00021 -0.00043
Ni10 -0.00041 -0.00004 0.00094
Ni11 0.00036 -0.00008 -0.00002
Ni12 0.00023 0.00155 0.00486
Ni13 -0.00025 -0.00012 0.00001
Ni14 0.00018 -0.00024 0.00060
Ni15 -0.00009 -0.00002 -0.00024
Ni16 0.00044 0.00000 -0.00022
Ni17 -0.00014 -0.00014 -0.00015
Ni18 0.00020 0.00001 0.00000
Ni19 -0.00005 0.00045 -0.00033
Ni20 -0.00012 0.00016 0.00031
Ni21 -0.00029 0.00011 0.00001
Ni22 -0.00005 0.00027 -0.00037
Ni23 -0.00010 -0.00009 0.00003
Ni24 0.00010 0.00001 -0.00015
In1 0.00008 0.00042 -0.00001
In2 -0.00015 -0.00035 0.00007
In3 0.00017 -0.00041 -0.00028
In4 0.00002 0.00008 -0.00007
In5 0.00080 -0.00021 0.00030
In6 -0.00012 -0.03491 -0.00420
In7 0.00022 0.04685 0.01201
In8 -0.00043 -0.00003 0.00032
In9 0.00006 0.00040 -0.00008
In10 -0.00008 -0.00042 -0.00003
In11 0.00022 -0.00010 0.00029
In12 0.00008 0.00432 0.00000
In13 0.00011 0.00041 0.00078
In14 -0.00010 0.00012 -0.00023
In15 -0.00017 0.00058 0.00109
In16 -0.00007 -0.00034 0.00041

In7 moved by -0.00049 -0.00091 0.01496; energy -245367.655702
Si1 0.00007 0.00004 0.00044
Si2 0.00002 0.00085 0.00062
Si3 -0.00012 -0.00025 0.00025
Si4 0.00023 0.00012 0.00006
Si5 -0.00010 0.00011 -0.00053
Si6 0.00011 -0.00029 -0.00036
Si7 -0.00007 0.00013 0.00308
Si8 -0.00013 0.00004 0.00028
Si9 0.00014 -0.00032 -0.00028
Si10 0.00001 -0.00276 0.00970
Si11 -0.00050 0.01050 0.00608
Si12 -0.00045 0.00030 -0.00028
Si13 -0.00003 0.00008 -0.00006
Si14 -0.00002 -0.00011 -0.00009
Si15 -0.00023 0.00006 -0.00009
Si16 0.00020 0.00002 0.00009
Si17 -0.00003 0.00001 0.00015
Si18 0.00000 -0.00005 -0.00030
Si19 0.00002 -0.00032 -0.00016
Si20 -0.00002 0.00001 0.00037
Si21 -0.00009 0.00010 0.00008
Si22 0.00013 -0.00025 -0.00018
Si23 0.00003 -0.00023 0.00039
Si24 -0.00003 -0.00019 -0.00031
Ni1 -0.00015 0.00007 -0.00009
Ni2 0.00030 -0.00008 0.00001
Ni3 -0.00017 -0.00007 0.00005
Ni4 0.00011 0.00000 -0.00051
Ni5 -0.00010 -0.00022 0.00010
Ni6 0.00004 0.00005 0.00005
Ni7 0.00078 0.00719 0.02332
Ni8 -0.00038 0.00024 -0.00022
Ni9 0.00001 0.00007 -0.00040
Ni10 -0.00040 -0.00049 -0.00055
Ni11 0.00036 -0.00004 -0.00003
Ni12 -0.00039 -0.00808 0.01814
Ni13 -0.00025 -0.00005 0.00004
Ni14 0.00019 -0.00024 0.00054
Ni15 -0.00008 -0.00003 -0.00014
Ni16 0.00045 -0.00002 -0.00016
Ni17 -0.00014 -0.00014 -0.00006
Ni18 0.00020 0.00002 -0.00006
Ni19 -0.00004 0.00045 -0.00029
Ni20 -0.00013 0.00003 0.00021
Ni21 -0.00029 0.00007 0.00003
Ni22 -0.00006 0.00033 -0.00035
Ni23 -0.00009 -0.00014 0.00066
Ni24 0.00009 0.00002 -0.00015
In1 0.00010 0.00039 0.00004
In2 -0.00017 -0.00039 0.00014
In3 0.00016 -0.00041 -0.00030
In4 0.00002 0.00005 -0.00009
In5 0.00081 -0.00010 0.00041
In6 -0.00089 0.00468 -0.00005
In7 0.00130 -0.01079 -0.07138
In8 -0.00045 -0.00004 0.00044
In9 0.00006 0.00041 -0.00006
In10 -0.00009 -0.00041 0.00000
In11 0.00022 -0.00011 0.00027
In12 0.00010 -0.00082 0.00995
In13 0.00012 -0.00052 0.00045
In14 -0.00007 0.00010 -0.00023
In15 -0.00017 0.00060 0.00110
In16 -0.00009 0.00082 0.00023

In7 moved by 0.00049 0.00091 -0.01496; energy -245367.655664
Si1 0.00005 -0.00006 -0.00004
Si2 0.00004 -0.00103 -0.00049
Si3 -0.00015 0.00033 -0.00025
Si4 0.00021 0.00010 -0.00023
Si5 -0.00009 0.00009 -0.00024
Si6 0.00016 -0.00013 0.00023
Si7 -0.00013 0.00004 -0.00311
Si8 -0.00013 0.00007 0.00043
Si9 0.00015 -0.00041 -0.00014
Si10 -0.00004 0.00245 -0.00966
Si11 0.00077 -0.01016 -0.00549
Si12 -0.00045 0.00042 -0.00024
Si13 -0.00002 0.00043 0.00000
Si14 0.00001 -0.00016 -0.00008
Si15 -0.00022 0.00010 -0.00004
Si16 0.00019 -0.00017 0.00010
Si17 -0.00002 0.00014 0.00012
Si18 0.00000 -0.00003 -0.00026
Si19 0.00002 -0.00032 -0.00017
Si20 -0.00003 -0.00044 -0.00015
Si21 -0.00006 0.00024 0.00013
Si22 0.00012 -0.00023 -0.00014
Si23 0.00002 -0.00023 0.00041
Si24 -0.00006 0.00017 0.00025
Ni1 -0.00013 0.00010 0.00024
Ni2 0.00030 0.00010 -0.00011
Ni3 -0.00019 0.00008 -0.00005
Ni4 0.00012 -0.00007 -0.00034
Ni5 -0.00011 0.00019 -0.00001
Ni6 0.00002 0.00012 0.00028
Ni7 -0.00040 -0.00665 -0.02184
Ni8 -0.00037 0.00019 -0.00035
Ni9 0.00006 0.00006 0.00029
Ni10 -0.00044 0.00035 0.00053
Ni11 0.00037 -0.00004 0.00006
Ni12 0.00058 0.00766 -0.01726
Ni13 -0.00024 -0.00009 -0.00001
Ni14 0.00016 -0.00024 0.00054
Ni15 -0.00009 -0.00002 0.00008
Ni16 0.00045 0.00000 -0.00013
Ni17 -0.00013 -0.00014 -0.00011
Ni18 0.00019 -0.00004 -0.00002
Ni19 -0.00004 0.00045 -0.00035
Ni20 -0.00012 0.00036 0.00047
Ni21 -0.00029 0.00013 0.00005
Ni22 -0.00005 0.00025 -0.00036
Ni23 -0.00010 0.00003 -0.00063
Ni24 0.00009 0.00001 -0.00017
In1 0.00006 0.00025 0.00004
In2 -0.00013 -0.00033 -0.00003
In3 0.00018 -0.00041 -0.00027
In4 0.00001 0.00007 -0.00006
In5 0.00080 -0.00015 0.00024
In6 0.00090 -0.00486 -0.00021
In7 -0.00138 0.01004 0.06847
In8 -0.00042 -0.00007 0.00031
In9 0.00006 0.00036 -0.00018
In10 -0.00007 -0.00037 -0.00004
In11 0.00022 -0.00011 0.00027
In12 0.00005 0.00123 -0.01092
In13 0.00009 0.00085 -0.00024
In14 -0.00012 0.00011 -0.00025
In15 -0.00017 0.00059 0.00110
In16 -0.00007 -0.00126 0.00001

In8 moved by 0.01500 0.00000 -0.00028; energy -245367.655930
Si1 0.00004 -0.00003 0.00019
Si2 0.00004 -0.00011 0.00009
Si3 -0.00013 0.00004 0.00002
Si4 0.00020 0.00012 -0.00012
Si5 -0.00009 0.00009 -0.00040
Si6 0.00016 -0.00021 -0.00006
Si7 -0.00010 0.00011 -0.00005
Si8 0.00008 0.00005 0.00036
Si9 0.00016 -0.00039 -0.00027
Si10 -0.00002 -0.00010 -0.00005
Si11 0.00014 0.00005 0.00024
Si12 0.00079 0.00038 -0.00013
Si13 -0.00002 0.00025 -0.00002
Si14 0.00001 -0.00016 -0.00009
Si15 -0.00023 0.00010 -0.00001
Si16 0.00019 -0.00007 0.00010
Si17 -0.00001 0.00009 0.00013
Si18 0.00006 -0.00003 -0.00029
Si19 0.00006 -0.00018 -0.00012
Si20 -0.00003 -0.00021 0.00011
Si21 -0.00007 0.00016 0.00010
Si22 0.00006 -0.00044 -0.00005
Si23 -0.00007 -0.00009 0.00040
Si24 -0.00005 0.00000 -0.00004
Ni1 -0.00011 0.00009 0.00008
Ni2 0.00031 0.00001 -0.00007
Ni3 -0.00006 -0.00002 0.00003
Ni4 0.00059 -0.00001 -0.00041
Ni5 -0.00009 -0.00001 0.00003
Ni6 0.00004 0.00007 0.00018
Ni7 0.00017 0.00001 -0.00024
Ni8 -0.00052 0.00024 -0.00034
Ni9 0.00003 0.00006 -0.00008
Ni10 -0.00043 -0.00006 -0.00004
Ni11 -0.00050 -0.00007 0.00000
Ni12 0.00014 0.00000 -0.00002
Ni13 -0.00024 -0.00006 -0.00001
Ni14 0.00020 -0.00023 0.00050
Ni15 -0.00008 -0.00004 -0.00001
Ni16 0.00045 -0.00001 -0.00015
Ni17 -0.00017 -0.00017 -0.00012
Ni18 0.00020 -0.00002 -0.00006
Ni19 -0.00002 0.00042 -0.00033
Ni20 -0.00013 0.00019 0.00036
Ni21 -0.00021 0.00007 -0.00022
Ni22 -0.00009 0.00033 -0.00037
Ni23 -0.00010 -0.00005 0.00001
Ni24 -0.00005 0.00004 -0.00006
In1 0.00012 0.00034 0.00005
In2 -0.00019 -0.00037 0.00007
In3 -0.00030 -0.00047 -0.00024
In4 0.01179 -0.00063 -0.00087
In5 0.02111 -0.00105 -0.00064
In6 -0.00001 -0.00012 -0.00025
In7 -0.00005 -0.00014 0.00012
In8 -0.03281 0.00144 0.00222
In9 0.00005 0.00039 -0.00009
In10 -0.00008 -0.00040 0.00001
In11 -0.00023 0.00006 0.00031
In12 0.00007 0.00015 -0.00026
In13 0.00010 0.00018 0.00006
In14 0.00001 0.00008 -0.00037
In15 -0.00001 0.00057 0.00109
In16 -0.00007 -0.00024 0.00012

In8 moved by -0.01500 0.00000 0.00028; energy -245367.655982
Si1 0.00008 0.00002 0.00023
Si2 0.00002 -0.00009 0.00006
Si3 -0.00013 0.00003 -0.00001
Si4 0.00024 0.00009 -0.00005
Si5 -0.00010 0.00011 -0.00038
Si6 0.00011 -0.00021 -0.00007
Si7 -0.00010 0.00008 -0.00005
Si8 -0.00034 0.00006 0.00037
Si9 0.00012 -0.00036 -0.00014
Si10 -0.00001 -0.00008 -0.00006
Si11 0.00019 0.00003 0.00025
Si12 -0.00168 0.00035 -0.00019
Si13 -0.00003 0.00026 -0.00004
Si14 -0.00003 -0.00011 -0.00009
Si15 -0.00023 0.00006 -0.00011
Si16 0.00021 -0.00008 0.00009
Si17 -0.00004 0.00005 0.00014
Si18 -0.00006 -0.00004 -0.00027
Si19 -0.00001 -0.00046 -0.00021
Si20 -0.00002 -0.00022 0.00011
Si21 -0.00008 0.00016 0.00010
Si22 0.00019 -0.00005 -0.00028
Si23 0.00010 -0.00037 0.00042
Si24 -0.00004 -0.00003 -0.00002
Ni1 -0.00017 0.00008 0.00006
Ni2 0.00030 0.00001 -0.00003
Ni3 -0.00030 0.00003 -0.00004
Ni4 -0.00036 -0.00005 -0.00045
Ni5 -0.00012 -0.00001 0.00006
Ni6 0.00003 0.00010 0.00016
Ni7 0.00016 0.00000 -0.00024
Ni8 -0.00022 0.00021 -0.00034
Ni9 0.00003 0.00006 -0.00006
Ni10 -0.00041 -0.00007 -0.00003
Ni11 0.00123 -0.00001 0.00004
Ni12 0.00014 0.00000 -0.00004
Ni13 -0.00026 -0.00008 0.00004
Ni14 0.00015 -0.00025 0.00059
Ni15 -0.00009 -0.00003 -0.00003
Ni16 0.00045 -0.00001 -0.00012
Ni17 -0.00010 -0.00010 -0.00006
Ni18 0.00019 0.00000 -0.00002
Ni19 -0.00005 0.00048 -0.00030
Ni20 -0.00011 0.00020 0.00033
Ni21 -0.00037 0.00013 0.00030
Ni22 -0.00002 0.00025 -0.00034
Ni23 -0.00010 -0.00006 0.00001
Ni24 0.00023 -0.00001 -0.00027
In1 0.00004 0.00031 0.00003
In2 -0.00011 -0.00035 0.00006
In3 0.00063 -0.00036 -0.00035
In4 -0.01177 0.00116 0.00134
In5 -0.01951 0.00005 0.00069
In6 -0.00002 -0.00013 -0.00026
In7 -0.00007 -0.00012 0.00015
In8 0.03196 -0.00124 -0.00156
In9 0.00007 0.00038 -0.00015
In10 -0.00008 -0.00038 -0.00004
In11 0.00067 -0.00028 0.00017
In12 0.00007 0.00015 -0.00028
In13 0.00012 0.00018 0.00006
In14 -0.00020 0.00014 -0.00010
In15 -0.00032 0.00063 0.00111
In16 -0.00009 -0.00023 0.00012

In8 moved by -0.00002 0.01500 -0.00033; energy -245367.655739
Si1 0.00007 -0.00009 -0.00011
Si2 0.00004 -0.00005 0.00014
Si3 -0.00013 0.00002 0.00005
Si4 0.00021 0.00006 0.00001
Si5 -0.00008 0.00004 -0.00075
Si6 0.00015 -0.00025 0.00001
Si7 -0.00010 0.00010 -0.00004
Si8 -0.00014 0.00058 -0.00022
Si9 0.00015 -0.00020 0.00123
Si10 0.00000 -0.00006 -0.00004
Si11 0.00016 0.00005 0.00025
Si12 -0.00073 0.00328 -0.01110
Si13 -0.00003 0.00024 -0.00003
Si14 0.00007 -0.00011 -0.00022
Si15 -0.00028 0.00006 -0.00012
Si16 0.00021 -0.00008 0.00013
Si17 -0.00003 0.00011 0.00016
Si18 0.00000 0.00003 -0.00026
Si19 0.00005 -0.00023 0.00000
Si20 -0.00003 -0.00021 0.00010
Si21 -0.00008 0.00016 0.00010
Si22 0.00007 -0.00038 -0.00011
Si23 0.00011 -0.00049 0.00023
Si24 -0.00004 -0.00003 0.00000
Ni1 -0.00013 0.00027 0.00057
Ni2 0.00032 0.00000 -0.00006
Ni3 -0.00019 0.00010 0.00021
Ni4 0.00014 -0.00006 0.00022
Ni5 -0.00013 -0.00002 0.00003
Ni6 0.00004 0.00010 0.00032
Ni7 0.00016 -0.00001 -0.00031
Ni8 -0.00042 -0.00010 -0.00120
Ni9 0.00003 0.00009 -0.00009
Ni10 -0.00042 -0.00007 -0.00010
Ni11 0.00038 0.00008 -0.00155
Ni12 0.00016 -0.00002 -0.00007
Ni13 -0.00025 -0.00006 -0.00005
Ni14 0.00012 -0.00029 0.00062
Ni15 -0.00009 -0.00005 -0.00002
Ni16 0.00046 0.00000 -0.00014
Ni17 -0.00013 -0.00020 -0.00008
Ni18 0.00019 0.00001 -0.00006
Ni19 0.00015 0.00026 -0.00031
Ni20 -0.00011 0.00021 0.00032
Ni21 -0.00030 0.00024 0.00004
Ni22 -0.00025 0.00016 -0.00024
Ni23 -0.00009 -0.00007 0.00002
Ni24 0.00008 0.00061 -0.00019
In1 0.00008 0.00046 0.00013
In2 -0.00017 -0.00038 -0.00010
In3 0.00025 -0.00001 -0.00080
In4 -0.00059 0.01276 0.01377
In5 0.00039 0.04216 0.00976
In6 -0.00002 -0.00012 -0.00025
In7 -0.00006 -0.00016 0.00014
In8 0.00071 -0.05839 -0.01045
In9 0.00006 0.00044 -0.00007
In10 -0.00008 -0.00041 -0.00002
In11 0.00038 -0.00064 -0.00042
In12 0.00007 0.00015 -0.00025
In13 0.00010 0.00017 0.00006
In14 -0.00014 -0.00022 -0.00024
In15 -0.00021 0.00066 0.00134
In16 -0.00009 -0.00022 0.00011

In8 moved by 0.00002 -0.01500 0.00033; energy -245367.655779
Si1 0.00005 0.00008 0.00052
Si2 0.00003 -0.00015 0.00001
Si3 -0.00013 0.00005 -0.00005
Si4 0.00023 0.00016 -0.00019
Si5 -0.00011 0.00016 -0.00005
Si6 0.00012 -0.00017 -0.00013
Si7 -0.00010 0.00008 -0.00006
Si8 -0.00012 -0.00047 0.00092
Si9 0.00013 -0.00055 -0.00167
Si10 -0.00003 -0.00011 -0.00007
Si11 0.00017 0.00004 0.00024
Si12 -0.00017 -0.00270 0.01036
Si13 -0.00002 0.00027 -0.00004
Si14 -0.00008 -0.00016 0.00004
Si15 -0.00018 0.00010 0.00000
Si16 0.00019 -0.00006 0.00005
Si17 -0.00002 0.00003 0.00011
Si18 0.00000 -0.00011 -0.00030
Si19 0.00000 -0.00039 -0.00033
Si20 -0.00001 -0.00022 0.00012
Si21 -0.00008 0.00016 0.00010
Si22 0.00018 -0.00011 -0.00021
Si23 -0.00007 0.00001 0.00059
Si24 -0.00005 0.00001 -0.00006
Ni1 -0.00015 -0.00010 -0.00041
Ni2 0.00029 0.00003 -0.00004
Ni3 -0.00017 -0.00009 -0.00021
Ni4 0.00009 0.00000 -0.00107
Ni5 -0.00008 0.00001 0.00007
Ni6 0.00003 0.00007 0.00002
Ni7 0.00017 0.00002 -0.00017
Ni8 -0.00032 0.00051 0.00064
Ni9 0.00004 0.00002 -0.00005
Ni10 -0.00042 -0.00006 0.00004
Ni11 0.00035 -0.00015 0.00156
Ni12 0.00013 0.00002 0.00001
Ni13 -0.00025 -0.00008 0.00008
Ni14 0.00024 -0.00019 0.00047
Ni15 -0.00008 -0.00001 -0.00003
Ni16 0.00044 -0.00002 -0.00014
Ni17 -0.00014 -0.00007 -0.00009
Ni18 0.00021 -0.00002 -0.00002
Ni19 -0.00023 0.00064 -0.00033
Ni20 -0.00013 0.00018 0.00036
Ni21 -0.00029 -0.00004 0.00003
Ni22 0.00015 0.00041 -0.00047
Ni23 -0.00010 -0.00004 0.00000
Ni24 0.00010 -0.00057 -0.00014
In1 0.00008 0.00020 -0.00004
In2 -0.00013 -0.00034 0.00023
In3 0.00010 -0.00084 0.00022
In4 0.00060 -0.01267 -0.01348
In5 0.00124 -0.04286 -0.01006
In6 -0.00001 -0.00014 -0.00026
In7 -0.00006 -0.00011 0.00012
In8 -0.00158 0.05889 0.01190
In9 0.00005 0.00033 -0.00018
In10 -0.00008 -0.00038 -0.00002
In11 0.00007 0.00045 0.00100
In12 0.00007 0.00014 -0.00029
In13 0.00011 0.00019 0.00006
In14 -0.00007 0.00046 -0.00024
In15 -0.00013 0.00053 0.00086
In16 -0.00007 -0.00025 0.00013

In8 moved by -0.00049 -0.00091 0.01496; energy -245367.655755
Si1 0.00006 0.00001 0.00004
Si2 0.00003 -0.00015 -0.00003
Si3 -0.00013 0.00004 0.00000
Si4 0.00021 0.00016 -0.00001
Si5 -0.00008 0.00014 -0.00001
Si6 0.00015 -0.00012 -0.00007
Si7 -0.00011 0.00014 -0.00008
Si8 -0.00012 -0.00100 0.00098
Si9 0.00021 -0.00064 0.00396
Si10 -0.00002 -0.00012 -0.00010
Si11 0.00017 0.00002 0.00018
Si12 0.00012 -0.01210 0.02560
Si13 -0.00004 0.00024 -0.00008
Si14 -0.00018 -0.00013 0.00012
Si15 -0.00009 0.00009 0.00010
Si16 0.00019 -0.00005 0.00005
Si17 -0.00003 0.00005 0.00000
Si18 -0.00001 -0.00004 -0.00022
Si19 -0.00023 -0.00038 -0.00027
Si20 -0.00003 -0.00022 0.00010
Si21 -0.00007 0.00016 0.00010
Si22 0.00021 -0.00022 -0.00027
Si23 0.00018 -0.00012 -0.00026
Si24 -0.00005 -0.00001 -0.00007
Ni1 -0.00013 -0.00020 -0.00040
Ni2 0.00029 0.00002 -0.00001
Ni3 -0.00019 0.00051 0.00030
Ni4 0.00009 0.00020 -0.00004
Ni5 -0.00011 -0.00001 0.00016
Ni6 0.00002 -0.00014 0.00024
Ni7 0.00017 0.00000 -0.00018
Ni8 -0.00038 0.00096 0.00218
Ni9 0.00004 0.00004 -0.00002
Ni10 -0.00042 -0.00003 0.00001
Ni11 0.00039 0.00214 0.00234
Ni12 0.00014 0.00003 0.00002
Ni13 -0.00026 -0.00009 0.00013
Ni14 0.00028 -0.00023 0.00028
Ni15 -0.00006 0.00001 0.00000
Ni16 0.00044 -0.00004 -0.00010
Ni17 -0.00017 -0.00003 -0.00011
Ni18 0.00020 -0.00001 0.00006
Ni19 0.00001 0.00093 -0.00078
Ni20 -0.00014 0.00020 0.00039
Ni21 -0.00029 0.00000 0.00017
Ni22 -0.00010 0.00043 -0.00014
Ni23 -0.00009 -0.00005 0.00002
Ni24 0.00016 -0.00066 -0.00054
In1 0.00007 0.00028 -0.00003
In2 -0.00015 -0.00031 0.00024
In3 0.00034 -0.00097 0.00123
In4 -0.00127 0.01574 0.01352
In5 -0.00066 0.00844 -0.00033
In6 -0.00002 -0.00016 -0.00021
In7 -0.00006 -0.00008 0.00020
In8 0.00133 -0.00954 -0.05979
In9 0.00001 0.00035 -0.00004
In10 -0.00007 -0.00040 -0.00006
In11 0.00058 -0.00383 0.01130
In12 0.00006 0.00014 -0.00031
In13 0.00011 0.00015 0.00003
In14 -0.00018 0.00043 -0.00007
In15 -0.00028 0.00025 0.00048
In16 -0.00008 -0.00020 0.00012

In8 moved by 0.00049 0.00091 -0.01496; energy -245367.655736
Si1 0.00006 -0.00001 0.00037
Si2 0.00003 -0.00004 0.00018
Si3 -0.00014 0.00003 0.00000
Si4 0.00023 0.00005 -0.00017
Si5 -0.00011 0.00006 -0.00077
Si6 0.00013 -0.00030 -0.00005
Si7 -0.00009 0.00004 -0.00003
Si8 -0.00014 0.00109 -0.00028
Si9 0.00007 -0.00008 -0.00446
Si10 -0.00002 -0.00006 -0.00002
Si11 0.00016 0.00007 0.00031
Si12 -0.00108 0.01366 -0.02797
Si13 -0.00001 0.00027 0.00002
Si14 0.00016 -0.00013 -0.00030
Si15 -0.00037 0.00007 -0.00022
Si16 0.00020 -0.00010 0.00014
Si17 -0.00002 0.00009 0.00027
Si18 0.00001 -0.00004 -0.00034
Si19 0.00029 -0.00025 -0.00006
Si20 -0.00002 -0.00021 0.00012
Si21 -0.00008 0.00016 0.00011
Si22 0.00004 -0.00027 -0.00005
Si23 -0.00014 -0.00034 0.00110
Si24 -0.00004 -0.00001 0.00002
Ni1 -0.00015 0.00036 0.00055
Ni2 0.00031 0.00000 -0.00009
Ni3 -0.00017 -0.00050 -0.00032
Ni4 0.00014 -0.00027 -0.00084
Ni5 -0.00010 0.00000 -0.00006
Ni6 0.00005 0.00031 0.00010
Ni7 0.00016 0.00000 -0.00030
Ni8 -0.00036 -0.00053 -0.00285
Ni9 0.00003 0.00008 -0.00012
Ni10 -0.00042 -0.00009 -0.00007
Ni11 0.00033 -0.00240 -0.00257
Ni12 0.00015 -0.00003 -0.00008
Ni13 -0.00024 -0.00005 -0.00010
Ni14 0.00007 -0.00025 0.00080
Ni15 -0.00010 -0.00008 -0.00004
Ni16 0.00046 0.00003 -0.00018
Ni17 -0.00010 -0.00023 -0.00006
Ni18 0.00019 0.00000 -0.00013
Ni19 -0.00008 -0.00003 0.00013
Ni20 -0.00010 0.00018 0.00029
Ni21 -0.00030 0.00019 -0.00008
Ni22 0.00000 0.00015 -0.00056
Ni23 -0.00010 -0.00006 0.00000
Ni24 0.00003 0.00069 0.00021
In1 0.00009 0.00037 0.00011
In2 -0.00016 -0.00041 -0.00012
In3 0.00001 0.00016 -0.00182
In4 0.00120 -0.01521 -0.01352
In5 0.00232 -0.00857 0.00124
In6 -0.00002 -0.00009 -0.00030
In7 -0.00006 -0.00018 0.00007
In8 -0.00213 0.00841 0.06185
In9 0.00011 0.00042 -0.00021
In10 -0.00009 -0.00038 0.00002
In11 -0.00011 0.00343 -0.01018
In12 0.00008 0.00016 -0.00023
In13 0.00010 0.00021 0.00009
In14 -0.00002 -0.00023 -0.00037
In15 -0.00005 0.00094 0.00172
In16 -0.00008 -0.00026 0.00011

In9 moved by 0.01500 0.00000 -0.00028; energy -245367.655777
Si1 0.00007 0.00001 0.00022
Si2 0.00003 -0.00011 0.00009
Si3 -0.00013 0.00005 -0.00001
Si4 0.00021 0.00009 -0.00007
Si5 -0.00009 0.00010 -0.00041
Si6 0.00012 -0.00021 -0.00004
Si7 -0.00009 0.00010 -0.00007
Si8 -0.00014 0.00006 0.00037
Si9 0.00016 -0.00036 -0.00023
Si10 -0.00002 -0.00009 -0.00007
Si11 0.00016 0.00004 0.00025
Si12 -0.00047 0.00032 -0.00023
Si13 0.00016 0.00024 -0.00005
Si14 0.00089 -0.00004 0.00011
Si15 0.00179 -0.00012 -0.00001
Si16 0.00098 -0.00010 0.00015
Si17 -0.00287 0.00018 -0.00002
Si18 0.01784 -0.00013 -0.00117
Si19 0.00019 -0.00045 -0.00013
Si20 -0.00009 -0.00021 0.00004
Si21 -0.00012 0.00017 0.00005
Si22 0.00005 -0.00005 0.00022
Si23 0.00004 -0.00025 0.00039
Si24 0.00001 -0.00001 -0.00002
Ni1 -0.00014 0.00006 0.00003
Ni2 0.00030 0.00003 -0.00004
Ni3 -0.00017 -0.00002 0.00000
Ni4 0.00013 0.00000 -0.00041
Ni5 -0.00011 0.00000 0.00004
Ni6 0.00004 0.00011 0.00016
Ni7 0.00015 -0.00001 -0.00023
Ni8 -0.00038 0.00024 -0.00030
Ni9 0.00003 0.00005 -0.00006
Ni10 -0.00041 -0.00006 -0.00002
Ni11 0.00037 -0.00002 0.00002
Ni12 0.00016 0.00001 -0.00002
Ni13 -0.00005 -0.00007 0.00006
Ni14 -0.00596 -0.00017 0.00086
Ni15 0.00005 -0.00002 -0.00003
Ni16 0.00111 -0.00002 -0.00012
Ni17 0.01870 0.00009 -0.00137
Ni18 0.00058 0.00000 -0.00024
Ni19 0.00002 0.00046 -0.00015
Ni20 -0.00005 0.00019 0.00046
Ni21 -0.00008 -0.00011 -0.00021
Ni22 -0.00080 0.00040 -0.00059
Ni23 -0.00003 -0.00007 0.00004
Ni24 0.00012 0.00000 -0.00015
In1 0.00009 0.00030 0.00004
In2 -0.00016 -0.00033 0.00005
In3 0.00020 -0.00047 -0.00041
In4 0.00003 -0.00003 0.00000
In5 0.00079 -0.00011 0.00026
In6 0.00002 -0.00014 -0.00026
In7 -0.00009 -0.00013 0.00013
In8 -0.00045 -0.00005 0.00032
In9 -0.05886 -0.00014 0.00205
In10 0.02619 0.00012 -0.00028
In11 0.00019 -0.00008 0.00030
In12 0.00005 0.00014 -0.00029
In13 -0.00003 0.00017 0.00006
In14 -0.00010 0.00009 -0.00032
In15 -0.00017 0.00061 0.00109
In16 0.00003 -0.00022 0.00015

In9 moved by -0.01500 0.00000 0.00028; energy -245367.655736
Si1 0.00005 -0.00002 0.00019
Si2 0.00004 -0.00009 0.00007
Si3 -0.00014 0.00002 0.00001
Si4 0.00023 0.00012 -0.00010
Si5 -0.00010 0.00010 -0.00038
Si6 0.00015 -0.00021 -0.00008
Si7 -0.00012 0.00008 -0.00004
Si8 -0.00012 0.00006 0.00035
Si9 0.00012 -0.00037 -0.00019
Si10 -0.00001 -0.00008 -0.00005
Si11 0.00017 0.00004 0.00025
Si12 -0.00043 0.00041 -0.00030
Si13 -0.00021 0.00027 -0.00006
Si14 -0.00091 -0.00024 -0.00028
Si15 -0.00224 0.00032 0.00002
Si16 -0.00058 -0.00003 0.00007
Si17 0.00282 0.00007 -0.00002
Si18 -0.01785 -0.00050 -0.00019
Si19 -0.00014 -0.00017 -0.00021
Si20 0.00004 -0.00022 0.00017
Si21 -0.00004 0.00015 0.00014
Si22 0.00020 -0.00044 -0.00055
Si23 0.00000 -0.00022 0.00041
Si24 -0.00011 -0.00001 -0.00004
Ni1 -0.00014 0.00011 0.00011
Ni2 0.00031 -0.00001 -0.00005
Ni3 -0.00019 0.00003 0.00000
Ni4 0.00011 -0.00006 -0.00045
Ni5 -0.00010 -0.00001 0.00005
Ni6 0.00003 0.00007 0.00017
Ni7 0.00018 0.00001 -0.00024
Ni8 -0.00036 0.00019 -0.00027
Ni9 0.00003 0.00007 -0.00008
Ni10 -0.00043 -0.00007 -0.00004
Ni11 0.00036 -0.00007 0.00002
Ni12 0.00013 -0.00001 -0.00004
Ni13 -0.00044 -0.00008 0.00008
Ni14 0.00633 -0.00026 0.00032
Ni15 -0.00022 -0.00004 -0.00002
Ni16 -0.00020 0.00000 -0.00013
Ni17 -0.01898 0.00023 -0.00005
Ni18 -0.00019 -0.00006 0.00005
Ni19 -0.00010 0.00045 -0.00049
Ni20 -0.00019 0.00019 0.00023
Ni21 -0.00049 0.00030 0.00027
Ni22 0.00069 0.00017 -0.00013
Ni23 -0.00016 -0.00003 -0.00001
Ni24 0.00006 0.00002 -0.00016
In1 0.00007 0.00035 0.00005
In2 -0.00015 -0.00038 0.00007
In3 0.00015 -0.00035 -0.00017
In4 0.00000 0.00014 -0.00015
In5 0.00082 -0.00015 0.00039
In6 -0.00006 -0.00012 -0.00025
In7 -0.00003 -0.00013 0.00013
In8 -0.00042 -0.00006 0.00042
In9 0.05899 -0.00012 -0.00068
In10 -0.02635 -0.00005 0.00076
In11 0.00024 -0.00014 0.00024
In12 0.00010 0.00015 -0.00025
In13 0.00024 0.00019 0.00006
In14 -0.00010 0.00012 -0.00017
In15 -0.00017 0.00057 0.00112
In16 -0.00019 -0.00024 0.00010

In9 moved by -0.00002 0.01500 -0.00033; energy -245367.655545
Si1 0.00005 -0.00001 0.00019
Si2 0.00004 -0.00010 0.00005
Si3 -0.00014 0.00004 -0.00003
Si4 0.00022 0.00013 -0.00006
Si5 -0.00009 0.00005 -0.00041
Si6 0.00015 -0.00024 -0.00005
Si7 -0.00010 0.00012 -0.00011
Si8 -0.00013 0.00008 0.00035
Si9 0.00014 -0.00038 -0.00017
Si10 -0.00002 -0.00011 -0.00008
Si11 0.00017 0.00005 0.00020
Si12 -0.00045 0.00039 -0.00022
Si13 -0.00006 0.00160 -0.00136
Si14 0.00000 -0.00158 -0.00008
Si15 -0.00024 0.00610 -0.00152
Si16 0.00024 -0.00016 0.00116
Si17 -0.00035 0.00567 -0.01808
Si18 0.00007 0.01387 0.01218
Si19 0.00010 -0.00020 -0.00024
Si20 -0.00002 -0.00059 -0.00008
Si21 -0.00008 0.00003 0.00010
Si22 0.00004 -0.00017 -0.00011
Si23 -0.00007 -0.00031 0.00022
Si24 -0.00006 0.00005 -0.00008
Ni1 -0.00012 0.00010 0.00009
Ni2 0.00030 0.00003 -0.00005
Ni3 -0.00019 0.00000 0.00002
Ni4 0.00013 -0.00002 -0.00045
Ni5 -0.00010 -0.00002 0.00005
Ni6 0.00003 0.00010 0.00017
Ni7 0.00018 -0.00002 -0.00019
Ni8 -0.00037 0.00022 -0.00036
Ni9 0.00003 0.00004 -0.00004
Ni10 -0.00042 -0.00006 0.00000
Ni11 0.00038 -0.00004 -0.00004
Ni12 0.00014 0.00002 0.00003
Ni13 -0.00015 -0.00030 0.00239
Ni14 0.00041 0.00100 0.00622
Ni15 -0.00003 -0.00019 0.00060
Ni16 0.00044 0.00001 0.00075
Ni17 -0.00033 0.00095 -0.00618
Ni18 0.00032 0.00210 0.00183
Ni19 0.00009 0.00027 -0.00001
Ni20 -0.00014 0.00037 0.00059
Ni21 -0.00004 0.00048 0.00006
Ni22 -0.00014 0.00006 -0.00200
Ni23 -0.00009 0.00005 -0.00008
Ni24 -0.00035 0.00033 0.00014
In1 0.00008 0.00033 0.00006
In2 -0.00015 -0.00035 0.00004
In3 0.00015 -0.00038 -0.00032
In4 0.00001 0.00004 0.00005
In5 0.00081 -0.00014 0.00028
In6 -0.00001 -0.00012 -0.00022
In7 -0.00007 -0.00014 0.00015
In8 -0.00043 0.00000 0.00034
In9 -0.00002 -0.08538 -0.00734
In10 0.00019 0.05562 0.01063
In11 0.00023 -0.00016 0.00031
In12 0.00007 0.00013 -0.00020
In13 0.00011 0.00021 0.00002
In14 -0.00009 0.00009 -0.00038
In15 -0.00016 0.00068 0.00116
In16 -0.00007 -0.00020 0.00013

In9 moved by 0.00002 -0.01500 0.00033; energy -245367.655572
Si1 0.00007 0.00000 0.00022
Si2 0.00002 -0.00009 0.00010
Si3 -0.00012 0.00003 0.00003
Si4 0.00022 0.00009 -0.00010
Si5 -0.00010 0.00015 -0.00038
Si6 0.00012 -0.00018 -0.00007
Si7 -0.00010 0.00007 0.00000
Si8 -0.00012 0.00004 0.00037
Si9 0.00014 -0.00035 -0.00025
Si10 -0.00001 -0.00007 -0.00003
Si11 0.00016 0.00003 0.00030
Si12 -0.00045 0.00034 -0.00029
Si13 0.00002 -0.00107 0.00127
Si14 -0.00001 0.00131 -0.00011
Si15 -0.00022 -0.00599 0.00136
Si16 0.00016 0.00003 -0.00096
Si17 0.00031 -0.00537 0.01878
Si18 -0.00007 -0.01401 -0.01312
Si19 -0.00005 -0.00044 -0.00009
Si20 -0.00003 0.00016 0.00029
Si21 -0.00007 0.00029 0.00011
Si22 0.00021 -0.00031 -0.00021
Si23 0.00011 -0.00015 0.00059
Si24 -0.00003 -0.00007 0.00002
Ni1 -0.00016 0.00007 0.00005
Ni2 0.00030 -0.00001 -0.00005
Ni3 -0.00017 0.00001 -0.00002
Ni4 0.00010 -0.00004 -0.00041
Ni5 -0.00011 0.00001 0.00004
Ni6 0.00004 0.00008 0.00016
Ni7 0.00016 0.00003 -0.00028
Ni8 -0.00037 0.00021 -0.00022
Ni9 0.00004 0.00007 -0.00010
Ni10 -0.00043 -0.00007 -0.00006
Ni11 0.00035 -0.00004 0.00007
Ni12 0.00015 -0.00002 -0.00008
Ni13 -0.00035 0.00015 -0.00230
Ni14 -0.00005 -0.00135 -0.00496
Ni15 -0.00014 0.00012 -0.00065
Ni16 0.00046 -0.00003 -0.00100
Ni17 0.00006 -0.00136 0.00566
Ni18 0.00008 -0.00219 -0.00166
Ni19 -0.00017 0.00063 -0.00064
Ni20 -0.00010 0.00002 0.00009
Ni21 -0.00055 -0.00028 0.00002
Ni22 0.00003 0.00052 0.00130
Ni23 -0.00010 -0.00016 0.00011
Ni24 0.00054 -0.00031 -0.00047
In1 0.00008 0.00032 0.00003
In2 -0.00015 -0.00037 0.00009
In3 0.00019 -0.00044 -0.00026
In4 0.00002 0.00007 -0.00020
In5 0.00080 -0.00011 0.00038
In6 -0.00002 -0.00014 -0.00029
In7 -0.00006 -0.00012 0.00011
In8 -0.00044 -0.00011 0.00041
In9 0.00011 0.08561 0.00609
In10 -0.00034 -0.05587 -0.00982
In11 0.00021 -0.00005 0.00024
In12 0.00007 0.00016 -0.00034
In13 0.00011 0.00015 0.00009
In14 -0.00011 0.00012 -0.00011
In15 -0.00018 0.00050 0.00105
In16 -0.00009 -0.00026 0.00011

In9 moved by -0.00049 -0.00091 0.01496; energy -245367.655098
Si1 0.00008 0.00000 0.00027
Si2 0.00003 -0.00014 0.00008
Si3 -0.00013 0.00002 0.00000
Si4 0.00022 0.00011 -0.00006
Si5 -0.00010 0.00013 -0.00040
Si6 0.00014 -0.00021 -0.00003
Si7 -0.00009 0.00010 -0.00006
Si8 -0.00012 0.00002 0.00028
Si9 0.00015 -0.00032 -0.00019
Si10 -0.00001 -0.00008 -0.00009
Si11 0.00015 0.00005 0.00016
Si12 -0.00048 0.00038 -0.00033
Si13 -0.00003 -0.00032 0.00167
Si14 0.00005 -0.00019 0.00395
Si15 -0.00012 -0.00136 0.00876
Si16 0.00029 -0.00047 0.00583
Si17 0.00091 -0.02121 0.04186
Si18 -0.00099 0.01341 0.00931
Si19 -0.00019 0.00008 -0.00036
Si20 -0.00001 -0.00002 -0.00020
Si21 -0.00009 0.00021 0.00006
Si22 0.00014 -0.00032 -0.00037
Si23 -0.00018 -0.00017 0.00055
Si24 -0.00004 0.00021 0.00007
Ni1 -0.00014 0.00010 0.00004
Ni2 0.00029 -0.00002 -0.00008
Ni3 -0.00018 0.00000 0.00006
Ni4 0.00010 -0.00007 -0.00043
Ni5 -0.00010 0.00001 0.00003
Ni6 0.00003 0.00009 0.00018
Ni7 0.00017 -0.00004 -0.00027
Ni8 -0.00038 0.00024 -0.00020
Ni9 0.00004 0.00006 -0.00009
Ni10 -0.00043 -0.00003 0.00000
Ni11 0.00035 -0.00005 0.00000
Ni12 0.00015 -0.00004 0.00004
Ni13 -0.00017 0.00087 0.00257
Ni14 0.00159 0.00843 0.04057
Ni15 -0.00009 0.00045 0.00014
Ni16 0.00043 0.00000 0.00022
Ni17 -0.00089 -0.01090 0.02060
Ni18 0.00051 0.00898 0.01660
Ni19 0.00017 0.00069 -0.00043
Ni20 -0.00012 -0.00014 0.00024
Ni21 -0.00002 -0.00019 -0.00057
Ni22 -0.00024 -0.00014 -0.00110
Ni23 -0.00011 -0.00021 0.00018
Ni24 -0.00007 -0.00017 0.00004
In1 0.00008 0.00034 0.00006
In2 -0.00015 -0.00037 0.00006
In3 0.00017 -0.00050 -0.00020
In4 0.00004 0.00009 -0.00001
In5 0.00077 -0.00021 0.00022
In6 -0.00002 -0.00012 -0.00019
In7 -0.00005 -0.00017 0.00019
In8 -0.00040 0.00000 0.00047
In9 0.00043 -0.00377 -0.15085
In10 -0.00145 0.00615 -0.00017
In11 0.00018 -0.00012 0.00027
In12 0.00008 0.00016 -0.00029
In13 0.00013 0.00021 0.00001
In14 -0.00006 0.00015 -0.00021
In15 -0.00011 0.00059 0.00140
In16 -0.00009 -0.00029 0.00012

In9 moved by 0.00049 0.00091 -0.01496; energy -245367.655041
Si1 0.00004 -0.00001 0.00014
Si2 0.00003 -0.00006 0.00007
Si3 -0.00013 0.00005 0.00000
Si4 0.00022 0.00010 -0.00011
Si5 -0.00009 0.00007 -0.00039
Si6 0.00014 -0.00021 -0.00009
Si7 -0.00011 0.00009 -0.00005
Si8 -0.00014 0.00010 0.00044
Si9 0.00013 -0.00041 -0.00023
Si10 -0.00002 -0.00009 -0.00002
Si11 0.00018 0.00003 0.00034
Si12 -0.00042 0.00035 -0.00019
Si13 -0.00002 0.00086 -0.00176
Si14 -0.00007 -0.00009 -0.00428
Si15 -0.00034 0.00161 -0.00906
Si16 0.00011 0.00033 -0.00556
Si17 -0.00089 0.02008 -0.03924
Si18 0.00107 -0.01395 -0.01001
Si19 0.00024 -0.00070 -0.00001
Si20 -0.00004 -0.00042 0.00040
Si21 -0.00006 0.00011 0.00014
Si22 0.00011 -0.00018 0.00002
Si23 0.00023 -0.00030 0.00025
Si24 -0.00006 -0.00023 -0.00014
Ni1 -0.00014 0.00007 0.00010
Ni2 0.00031 0.00004 -0.00002
Ni3 -0.00018 0.00000 -0.00006
Ni4 0.00013 0.00001 -0.00043
Ni5 -0.00011 -0.00003 0.00006
Ni6 0.00004 0.00009 0.00016
Ni7 0.00017 0.00004 -0.00021
Ni8 -0.00036 0.00019 -0.00038
Ni9 0.00003 0.00006 -0.00005
Ni10 -0.00041 -0.00010 -0.00007
Ni11 0.00038 -0.00003 0.00004
Ni12 0.00013 0.00004 -0.00009
Ni13 -0.00033 -0.00103 -0.00242
Ni14 -0.00133 -0.00969 -0.04260
Ni15 -0.00008 -0.00051 -0.00017
Ni16 0.00047 -0.00002 -0.00044
Ni17 0.00075 0.01119 -0.02161
Ni18 -0.00009 -0.00838 -0.01554
Ni19 -0.00025 0.00021 -0.00020
Ni20 -0.00012 0.00053 0.00045
Ni21 -0.00056 0.00042 0.00065
Ni22 0.00013 0.00068 0.00040
Ni23 -0.00008 0.00010 -0.00014
Ni24 0.00025 0.00020 -0.00036
In1 0.00008 0.00031 0.00003
In2 -0.00016 -0.00035 0.00006
In3 0.00017 -0.00031 -0.00037
In4 -0.00001 0.00003 -0.00014
In5 0.00084 -0.00004 0.00044
In6 -0.00001 -0.00014 -0.00033
In7 -0.00007 -0.00009 0.00008
In8 -0.00047 -0.00011 0.00028
In9 -0.00048 0.00598 0.15156
In10 0.00124 -0.00713 -0.00012
In11 0.00026 -0.00010 0.00028
In12 0.00006 0.00014 -0.00025
In13 0.00009 0.00014 0.00010
In14 -0.00013 0.00005 -0.00029
In15 -0.00023 0.00059 0.00081
In16 -0.00007 -0.00017 0.00012

In10 moved by 0.01500 0.00000 -0.00028; energy -245367.655751
Si1 0.00006 -0.00001 0.00021
Si2 0.00004 -0.00009 0.00008
Si3 -0.00014 0.00003 0.00001
Si4 0.00022 0.00012 -0.00007
Si5 -0.00010 0.00010 -0.00040
Si6 0.00014 -0.00021 -0.00006
Si7 -0.00011 0.00009 -0.00005
Si8 -0.00012 0.00006 0.00035
Si9 0.00014 -0.00037 -0.00019
Si10 -0.00002 -0.00008 -0.00004
Si11 0.00017 0.00004 0.00025
Si12 -0.00045 0.00037 -0.00028
Si13 0.00034 0.00031 -0.00005
Si14 0.00021 -0.00005 -0.00001
Si15 0.00048 0.00007 -0.00003
Si16 0.00251 -0.00010 -0.00005
Si17 0.01767 0.00044 0.00033
Si18 -0.00294 -0.00031 0.00006
Si19 0.00003 -0.00039 -0.00019
Si20 0.00042 -0.00026 0.00012
Si21 -0.00017 0.00016 0.00010
Si22 0.00016 -0.00022 -0.00023
Si23 0.00002 -0.00022 0.00035
Si24 0.00007 -0.00001 -0.00002
Ni1 -0.00014 0.00009 0.00007
Ni2 0.00031 0.00000 -0.00005
Ni3 -0.00018 0.00001 0.00001
Ni4 0.00011 -0.00004 -0.00043
Ni5 -0.00010 -0.00001 0.00005
Ni6 0.00003 0.00009 0.00017
Ni7 0.00018 0.00001 -0.00024
Ni8 -0.00036 0.00021 -0.00028
Ni9 0.00003 0.00007 -0.00008
Ni10 -0.00043 -0.00007 -0.00005
Ni11 0.00037 -0.00004 0.00000
Ni12 0.00012 0.00000 -0.00003
Ni13 -0.00598 -0.00007 -0.00005
Ni14 0.00047 -0.00026 0.00036
Ni15 0.00008 -0.00004 -0.00002
Ni16 -0.00040 -0.00002 -0.00015
Ni17 0.00029 -0.00005 -0.00005
Ni18 0.02038 -0.00036 0.00042
Ni19 -0.00011 0.00048 -0.00014
Ni20 -0.00012 0.00022 0.00031
Ni21 -0.00018 0.00014 0.00007
Ni22 0.00051 0.00026 -0.00050
Ni23 -0.00027 -0.00005 0.00000
Ni24 0.00008 -0.00003 -0.00009
In1 0.00007 0.00034 0.00005
In2 -0.00015 -0.00037 0.00006
In3 0.00017 -0.00037 -0.00025
In4 0.00001 0.00011 -0.00010
In5 0.00082 -0.00015 0.00032
In6 -0.00006 -0.00012 -0.00026
In7 -0.00003 -0.00013 0.00012
In8 -0.00043 -0.00005 0.00039
In9 0.02633 0.00007 -0.00087
In10 -0.06010 0.00008 0.00003
In11 0.00025 -0.00015 0.00025
In12 0.00010 0.00015 -0.00025
In13 0.00021 0.00018 0.00007
In14 -0.00012 0.00008 -0.00015
In15 -0.00018 0.00057 0.00102
In16 -0.00016 -0.00023 0.00011

In10 moved by -0.01500 0.00000 0.00028; energy -245367.655746
Si1 0.00006 0.00000 0.00020
Si2 0.00003 -0.00011 0.00007
Si3 -0.00012 0.00004 0.00000
Si4 0.00021 0.00010 -0.00009
Si5 -0.00009 0.00010 -0.00039
Si6 0.00013 -0.00021 -0.00006
Si7 -0.00009 0.00010 -0.00006
Si8 -0.00013 0.00006 0.00037
Si9 0.00014 -0.00036 -0.00023
Si10 -0.00001 -0.00009 -0.00007
Si11 0.00016 0.00004 0.00025
Si12 -0.00045 0.00035 -0.00025
Si13 -0.00039 0.00021 -0.00001
Si14 -0.00022 -0.00023 -0.00013
Si15 -0.00094 0.00008 -0.00012
Si16 -0.00211 -0.00009 0.00011
Si17 -0.01770 0.00026 0.00074
Si18 0.00295 0.00013 -0.00032
Si19 0.00001 -0.00024 -0.00013
Si20 -0.00046 -0.00018 0.00009
Si21 0.00002 0.00017 0.00010
Si22 0.00010 -0.00027 -0.00009
Si23 0.00002 -0.00024 0.00045
Si24 -0.00016 -0.00001 -0.00004
Ni1 -0.00014 0.00008 0.00007
Ni2 0.00029 0.00002 -0.00004
Ni3 -0.00018 -0.00001 -0.00001
Ni4 0.00012 -0.00002 -0.00043
Ni5 -0.00011 0.00000 0.00004
Ni6 0.00004 0.00009 0.00017
Ni7 0.00016 -0.00001 -0.00024
Ni8 -0.00038 0.00022 -0.00029
Ni9 0.00004 0.00005 -0.00006
Ni10 -0.00042 -0.00005 -0.00002
Ni11 0.00036 -0.00005 0.00004
Ni12 0.00016 0.00001 -0.00002
Ni13 0.00548 -0.00010 -0.00003
Ni14 -0.00012 -0.00021 0.00061
Ni15 -0.00025 -0.00002 -0.00001
Ni16 0.00130 0.00001 -0.00012
Ni17 -0.00056 -0.00018 -0.00001
Ni18 -0.01996 -0.00030 0.00085
Ni19 0.00004 0.00043 -0.00051
Ni20 -0.00012 0.00016 0.00036
Ni21 -0.00039 0.00005 -0.00001
Ni22 -0.00062 0.00031 -0.00022
Ni23 0.00008 -0.00005 0.00003
Ni24 0.00010 0.00005 -0.00022
In1 0.00009 0.00031 0.00004
In2 -0.00016 -0.00035 0.00006
In3 0.00018 -0.00045 -0.00033
In4 0.00001 0.00000 -0.00005
In5 0.00080 -0.00010 0.00033
In6 0.00003 -0.00013 -0.00025
In7 -0.00009 -0.00013 0.00014
In8 -0.00043 -0.00006 0.00036
In9 -0.02622 -0.00016 0.00011
In10 0.05990 0.00022 -0.00177
In11 0.00019 -0.00007 0.00030
In12 0.00005 0.00014 -0.00028
In13 0.00001 0.00018 0.00005
In14 -0.00007 0.00013 -0.00034
In15 -0.00016 0.00061 0.00119
In16 0.00000 -0.00023 0.00013

In10 moved by -0.00002 0.01500 -0.00033; energy -245367.655557
Si1 0.00006 0.00001 0.00020
Si2 0.00002 -0.00010 0.00012
Si3 -0.00012 0.00004 0.00003
Si4 0.00022 0.00010 -0.00010
Si5 -0.00009 0.00013 -0.00037
Si6 0.00012 -0.00019 -0.00006
Si7 -0.00010 0.00009 -0.00002
Si8 -0.00013 0.00003 0.00038
Si9 0.00013 -0.00034 -0.00024
Si10 -0.00002 -0.00007 -0.00001
Si11 0.00017 0.00007 0.00026
Si12 -0.00045 0.00037 -0.00023
Si13 0.00002 -0.00108 0.00031
Si14 0.00001 0.00128 -0.00146
Si15 -0.00022 -0.00007 0.00098
Si16 0.00016 0.00613 -0.00146
Si17 0.00020 0.01394 0.01314
Si18 -0.00053 0.00526 -0.01878
Si19 0.00011 -0.00052 -0.00022
Si20 -0.00003 0.00005 -0.00008
Si21 -0.00006 0.00042 0.00022
Si22 0.00012 -0.00014 -0.00025
Si23 0.00006 -0.00041 0.00049
Si24 -0.00003 -0.00014 0.00026
Ni1 -0.00015 0.00007 0.00006
Ni2 0.00030 0.00001 -0.00004
Ni3 -0.00018 0.00001 0.00000
Ni4 0.00011 -0.00004 -0.00043
Ni5 -0.00011 0.00000 0.00002
Ni6 0.00003 0.00008 0.00016
Ni7 0.00016 0.00003 -0.00026
Ni8 -0.00036 0.00021 -0.00028
Ni9 0.00004 0.00007 -0.00009
Ni10 -0.00042 -0.00010 -0.00008
Ni11 0.00035 -0.00005 0.00004
Ni12 0.00014 -0.00001 -0.00007
Ni13 -0.00019 0.00124 0.00552
Ni14 0.00023 -0.00051 0.00288
Ni15 -0.00012 0.00037 0.00025
Ni16 0.00044 -0.00016 -0.00183
Ni17 0.00002 0.00188 0.00159
Ni18 0.00001 0.00092 -0.00658
Ni19 -0.00025 0.00049 -0.00017
Ni20 -0.00012 0.00006 -0.00015
Ni21 -0.00054 -0.00017 0.00086
Ni22 0.00009 0.00045 0.00055
Ni23 -0.00009 -0.00026 -0.00018
Ni24 0.00038 -0.00006 -0.00028
In1 0.00009 0.00032 0.00003
In2 -0.00016 -0.00037 0.00007
In3 0.00014 -0.00038 -0.00022
In4 0.00003 0.00006 -0.00014
In5 0.00082 -0.00015 0.00037
In6 -0.00002 -0.00013 -0.00022
In7 -0.00005 -0.00010 0.00011
In8 -0.00045 -0.00007 0.00036
In9 0.00029 0.05586 0.00950
In10 -0.00017 -0.08504 -0.00539
In11 0.00023 -0.00004 0.00027
In12 0.00008 0.00017 -0.00029
In13 0.00011 0.00001 0.00010
In14 -0.00010 0.00009 -0.00021
In15 -0.00016 0.00057 0.00103
In16 -0.00009 -0.00015 0.00003

In10 moved by 0.00002 -0.01500 0.00033; energy -245367.655569
Si1 0.00006 -0.00002 0.00021
Si2 0.00004 -0.00009 0.00004
Si3 -0.00014 0.00003 -0.00003
Si4 0.00021 0.00011 -0.00007
Si5 -0.00009 0.00008 -0.00041
Si6 0.00015 -0.00023 -0.00006
Si7 -0.00010 0.00009 -0.00008
Si8 -0.00013 0.00009 0.00033
Si9 0.00015 -0.00039 -0.00017
Si10 -0.00002 -0.00011 -0.00010
Si11 0.00016 0.00001 0.00024
Si12 -0.00045 0.00036 -0.00029
Si13 -0.00006 0.00159 -0.00037
Si14 -0.00003 -0.00157 0.00131
Si15 -0.00024 0.00022 -0.00112
Si16 0.00024 -0.00623 0.00169
Si17 -0.00025 -0.01373 -0.01249
Si18 0.00052 -0.00549 0.01779
Si19 -0.00006 -0.00011 -0.00011
Si20 -0.00002 -0.00048 0.00029
Si21 -0.00009 -0.00009 -0.00003
Si22 0.00013 -0.00034 -0.00007
Si23 -0.00002 -0.00006 0.00032
Si24 -0.00006 0.00011 -0.00033
Ni1 -0.00013 0.00010 0.00008
Ni2 0.00030 0.00001 -0.00006
Ni3 -0.00019 0.00000 0.00000
Ni4 0.00012 -0.00002 -0.00043
Ni5 -0.00010 -0.00001 0.00007
Ni6 0.00003 0.00009 0.00017
Ni7 0.00017 -0.00002 -0.00022
Ni8 -0.00038 0.00022 -0.00030
Ni9 0.00003 0.00005 -0.00006
Ni10 -0.00042 -0.00003 0.00001
Ni11 0.00038 -0.00003 -0.00001
Ni12 0.00014 0.00001 0.00001
Ni13 -0.00031 -0.00151 -0.00566
Ni14 0.00013 0.00004 -0.00185
Ni15 -0.00005 -0.00044 -0.00030
Ni16 0.00047 0.00016 0.00155
Ni17 -0.00029 -0.00208 -0.00199
Ni18 0.00039 -0.00078 0.00685
Ni19 0.00018 0.00042 -0.00048
Ni20 -0.00013 0.00032 0.00085
Ni21 -0.00003 0.00037 -0.00080
Ni22 -0.00020 0.00012 -0.00127
Ni23 -0.00010 0.00015 0.00021
Ni24 -0.00020 0.00008 -0.00004
In1 0.00007 0.00033 0.00006
In2 -0.00014 -0.00035 0.00005
In3 0.00020 -0.00044 -0.00036
In4 0.00000 0.00006 -0.00001
In5 0.00079 -0.00010 0.00029
In6 -0.00002 -0.00013 -0.00030
In7 -0.00007 -0.00016 0.00015
In8 -0.00042 -0.00004 0.00038
In9 -0.00018 -0.05562 -0.01059
In10 0.00002 0.08475 0.00634
In11 0.00021 -0.00018 0.00028
In12 0.00006 0.00013 -0.00026
In13 0.00011 0.00035 0.00002
In14 -0.00010 0.00012 -0.00028
In15 -0.00017 0.00061 0.00118
In16 -0.00007 -0.00031 0.00021

In10 moved by -0.00049 -0.00091 0.01496; energy -245367.655055
Si1 0.00006 -0.00003 0.00024
Si2 0.00003 -0.00008 0.00011
Si3 -0.00014 0.00004 0.00004
Si4 0.00021 0.00011 -0.00005
Si5 -0.00009 0.00011 -0.00046
Si6 0.00014 -0.00020 -0.00004
Si7 -0.00010 0.00009 -0.00005
Si8 -0.00014 0.00008 0.00034
Si9 0.00014 -0.00038 -0.00025
Si10 -0.00002 -0.00007 -0.00008
Si11 0.00017 0.00002 0.00020
Si12 -0.00046 0.00033 -0.00025
Si13 0.00003 0.00018 0.00300
Si14 -0.00004 -0.00075 0.00185
Si15 -0.00011 -0.00010 0.00544
Si16 0.00021 -0.00166 0.00881
Si17 -0.00062 0.01315 0.00970
Si18 0.00111 -0.02023 0.03824
Si19 -0.00008 -0.00027 -0.00044
Si20 -0.00006 0.00047 0.00068
Si21 -0.00007 0.00003 0.00008
Si22 0.00030 -0.00012 -0.00001
Si23 0.00008 -0.00020 0.00034
Si24 -0.00007 0.00016 -0.00020
Ni1 -0.00014 0.00009 0.00009
Ni2 0.00030 -0.00001 -0.00008
Ni3 -0.00018 0.00001 -0.00001
Ni4 0.00011 -0.00003 -0.00037
Ni5 -0.00011 0.00000 0.00002
Ni6 0.00004 0.00010 0.00014
Ni7 0.00017 0.00004 -0.00013
Ni8 -0.00036 0.00021 -0.00027
Ni9 0.00002 0.00010 -0.00008
Ni10 -0.00041 -0.00010 -0.00004
Ni11 0.00036 -0.00002 0.00008
Ni12 0.00015 -0.00002 0.00001
Ni13 0.00078 0.00940 0.04031
Ni14 0.00030 0.00071 0.00322
Ni15 -0.00007 -0.00025 -0.00020
Ni16 0.00048 -0.00046 -0.00078
Ni17 -0.00004 0.00805 0.01510
Ni18 -0.00052 -0.01163 0.02306
Ni19 0.00011 0.00035 -0.00078
Ni20 -0.00009 0.00000 0.00069
Ni21 -0.00025 0.00083 -0.00007
Ni22 -0.00025 0.00010 -0.00006
Ni23 -0.00008 -0.00020 -0.00007
Ni24 -0.00005 0.00009 -0.00012
In1 0.00009 0.00033 0.00006
In2 -0.00016 -0.00036 0.00005
In3 0.00020 -0.00028 -0.00029
In4 0.00000 0.00003 -0.00003
In5 0.00081 -0.00010 0.00023
In6 -0.00001 -0.00018 -0.00030
In7 -0.00007 -0.00012 0.00015
In8 -0.00041 -0.00006 0.00033
In9 -0.00130 0.00729 0.00000
In10 0.00010 -0.00506 -0.14808
In11 0.00019 -0.00012 0.00039
In12 0.00006 0.00014 -0.00052
In13 0.00011 0.00030 0.00005
In14 -0.00011 0.00006 -0.00011
In15 -0.00017 0.00052 0.00105
In16 -0.00008 -0.00040 0.00011

In10 moved by 0.00049 0.00091 -0.01496; energy -245367.655139
Si1 0.00006 0.00001 0.00017
Si2 0.00003 -0.00012 0.00004
Si3 -0.00013 0.00002 -0.00004
Si4 0.00022 0.00011 -0.00012
Si5 -0.00010 0.00009 -0.00033
Si6 0.00013 -0.00022 -0.00009
Si7 -0.00010 0.00010 -0.00006
Si8 -0.00012 0.00004 0.00038
Si9 0.00014 -0.00035 -0.00017
Si10 -0.00001 -0.00010 -0.00003
Si11 0.00016 0.00006 0.00029
Si12 -0.00044 0.00039 -0.00027
Si13 -0.00007 0.00036 -0.00297
Si14 0.00002 0.00045 -0.00200
Si15 -0.00035 0.00025 -0.00566
Si16 0.00019 0.00142 -0.00848
Si17 0.00050 -0.01259 -0.00927
Si18 -0.00119 0.02140 -0.04109
Si19 0.00012 -0.00036 0.00012
Si20 0.00001 -0.00093 -0.00046
Si21 -0.00008 0.00031 0.00013
Si22 -0.00004 -0.00037 -0.00031
Si23 -0.00004 -0.00026 0.00047
Si24 -0.00002 -0.00018 0.00013
Ni1 -0.00014 0.00008 0.00005
Ni2 0.00030 0.00003 -0.00002
Ni3 -0.00018 0.00000 0.00001
Ni4 0.00012 -0.00003 -0.00049
Ni5 -0.00010 -0.00001 0.00007
Ni6 0.00003 0.00008 0.00020
Ni7 0.00016 -0.00004 -0.00035
Ni8 -0.00038 0.00022 -0.00031
Ni9 0.00004 0.00002 -0.00006
Ni10 -0.00043 -0.00003 -0.00002
Ni11 0.00037 -0.00007 -0.00004
Ni12 0.00013 0.00003 -0.00007
Ni13 -0.00120 -0.00878 -0.03731
Ni14 0.00006 -0.00116 -0.00227
Ni15 -0.00009 0.00017 0.00018
Ni16 0.00043 0.00046 0.00054
Ni17 -0.00025 -0.00891 -0.01640
Ni18 0.00079 0.01105 -0.02228
Ni19 -0.00018 0.00055 0.00012
Ni20 -0.00016 0.00038 -0.00001
Ni21 -0.00032 -0.00062 0.00012
Ni22 0.00014 0.00047 -0.00069
Ni23 -0.00011 0.00010 0.00010
Ni24 0.00023 -0.00006 -0.00020
In1 0.00007 0.00032 0.00002
In2 -0.00014 -0.00035 0.00008
In3 0.00014 -0.00053 -0.00029
In4 0.00002 0.00009 -0.00012
In5 0.00081 -0.00015 0.00043
In6 -0.00003 -0.00008 -0.00021
In7 -0.00005 -0.00014 0.00011
In8 -0.00046 -0.00005 0.00041
In9 0.00146 -0.00633 0.00003
In10 -0.00009 0.00291 0.14719
In11 0.00025 -0.00010 0.00016
In12 0.00008 0.00015 -0.00002
In13 0.00011 0.00006 0.00006
In14 -0.00009 0.00015 -0.00038
In15 -0.00016 0.00066 0.00116
In16 -0.00008 -0.00006 0.00014

In11 moved by 0.01500 0.00000 -0.00028; energy -245367.656008
Si1 -0.00003 0.00001 0.00021
Si2 0.00004 -0.00009 0.00007
Si3 -0.00012 0.00003 0.00000
Si4 0.00028 0.00009 -0.00008
Si5 -0.00015 0.00010 -0.00036
Si6 0.00013 -0.00019 -0.00006
Si7 -0.00010 0.00008 -0.00005
Si8 -0.00032 0.00002 0.00038
Si9 0.00014 -0.00035 -0.00019
Si10 -0.00002 -0.00008 -0.00007
Si11 0.00018 0.00004 0.00026
Si12 -0.00062 0.00049 -0.00029
Si13 -0.00002 0.00026 -0.00002
Si14 -0.00002 -0.00002 -0.00014
Si15 -0.00022 0.00007 -0.00006
Si16 0.00021 -0.00008 0.00008
Si17 -0.00004 0.00005 0.00015
Si18 -0.00001 -0.00010 -0.00025
Si19 0.00006 -0.00063 -0.00019
Si20 -0.00002 -0.00021 0.00012
Si21 -0.00008 0.00016 0.00009
Si22 0.00023 -0.00010 -0.00001
Si23 -0.00015 -0.00028 0.00064
Si24 -0.00004 -0.00002 -0.00004
Ni1 -0.00012 0.00009 0.00007
Ni2 0.00030 0.00001 -0.00004
Ni3 -0.00015 0.00005 -0.00001
Ni4 0.00012 -0.00005 -0.00046
Ni5 -0.00010 -0.00001 0.00004
Ni6 0.00005 0.00007 0.00016
Ni7 0.00017 0.00000 -0.00023
Ni8 -0.00030 0.00023 -0.00037
Ni9 0.00003 0.00007 -0.00006
Ni10 -0.00041 -0.00007 -0.00003
Ni11 0.00080 -0.00006 0.00004
Ni12 0.00014 0.00000 -0.00003
Ni13 -0.00024 -0.00006 -0.00002
Ni14 0.00018 -0.00028 0.00055
Ni15 -0.00009 -0.00004 -0.00004
Ni16 0.00045 0.00000 -0.00013
Ni17 -0.00014 -0.00014 -0.00005
Ni18 0.00018 0.00000 -0.00002
Ni19 -0.00005 0.00052 -0.00023
Ni20 -0.00011 0.00019 0.00035
Ni21 -0.00049 0.00024 0.00045
Ni22 0.00003 0.00022 -0.00055
Ni23 -0.00010 -0.00005 0.00001
Ni24 0.00043 -0.00013 -0.00066
In1 0.00009 0.00032 0.00002
In2 -0.00015 -0.00035 0.00007
In3 0.00005 -0.00037 -0.00056
In4 0.01468 -0.00124 -0.00144
In5 0.00109 -0.00028 0.00033
In6 -0.00002 -0.00012 -0.00026
In7 -0.00006 -0.00014 0.00013
In8 -0.00088 0.00013 0.00055
In9 0.00003 0.00040 -0.00016
In10 -0.00005 -0.00038 -0.00005
In11 -0.02674 0.00139 0.00213
In12 0.00007 0.00014 -0.00028
In13 0.00011 0.00017 0.00006
In14 0.01249 -0.00031 -0.00079
In15 -0.00049 0.00081 0.00118
In16 -0.00008 -0.00022 0.00013

In11 moved by -0.01500 0.00000 0.00028; energy -245367.655983
Si1 0.00015 -0.00002 0.00020
Si2 0.00003 -0.00011 0.00009
Si3 -0.00014 0.00004 0.00001
Si4 0.00016 0.00012 -0.00009
Si5 -0.00004 0.00010 -0.00043
Si6 0.00014 -0.00022 -0.00006
Si7 -0.00010 0.00010 -0.00005
Si8 0.00006 0.00008 0.00034
Si9 0.00015 -0.00038 -0.00021
Si10 -0.00002 -0.00009 -0.00004
Si11 0.00014 0.00004 0.00024
Si12 -0.00028 0.00027 -0.00023
Si13 -0.00002 0.00026 -0.00004
Si14 0.00001 -0.00024 -0.00004
Si15 -0.00024 0.00008 -0.00007
Si16 0.00019 -0.00007 0.00011
Si17 -0.00001 0.00009 0.00012
Si18 0.00001 0.00002 -0.00032
Si19 0.00000 -0.00001 -0.00014
Si20 -0.00003 -0.00022 0.00010
Si21 -0.00007 0.00016 0.00011
Si22 0.00002 -0.00038 -0.00032
Si23 0.00019 -0.00022 0.00019
Si24 -0.00006 0.00000 -0.00002
Ni1 -0.00016 0.00008 0.00007
Ni2 0.00031 0.00001 -0.00006
Ni3 -0.00021 -0.00003 0.00001
Ni4 0.00011 -0.00001 -0.00040
Ni5 -0.00011 -0.00001 0.00004
Ni6 0.00002 0.00011 0.00018
Ni7 0.00017 0.00000 -0.00025
Ni8 -0.00044 0.00021 -0.00022
Ni9 0.00004 0.00005 -0.00008
Ni10 -0.00044 -0.00006 -0.00004
Ni11 -0.00007 -0.00003 -0.00002
Ni12 0.00015 0.00000 -0.00003
Ni13 -0.00026 -0.00008 0.00005
Ni14 0.00018 -0.00020 0.00054
Ni15 -0.00008 -0.00002 -0.00001
Ni16 0.00045 -0.00001 -0.00014
Ni17 -0.00013 -0.00014 -0.00012
Ni18 0.00021 -0.00001 -0.00005
Ni19 -0.00004 0.00038 -0.00042
Ni20 -0.00013 0.00019 0.00033
Ni21 -0.00009 -0.00003 -0.00037
Ni22 -0.00013 0.00035 -0.00017
Ni23 -0.00009 -0.00006 0.00001
Ni24 -0.00025 0.00016 0.00036
In1 0.00007 0.00033 0.00007
In2 -0.00016 -0.00037 0.00005
In3 0.00030 -0.00047 -0.00012
In4 -0.01467 0.00074 0.00069
In5 0.00052 0.00000 0.00033
In6 -0.00001 -0.00013 -0.00025
In7 -0.00006 -0.00013 0.00013
In8 0.00001 -0.00020 0.00027
In9 0.00008 0.00038 -0.00008
In10 -0.00011 -0.00040 0.00001
In11 0.02718 -0.00154 -0.00161
In12 0.00007 0.00015 -0.00026
In13 0.00010 0.00019 0.00006
In14 -0.01268 0.00106 0.00095
In15 0.00015 0.00039 0.00102
In16 -0.00008 -0.00025 0.00010

In11 moved by -0.00002 0.01500 -0.00033; energy -245367.655847
Si1 0.00005 0.00017 0.00026
Si2 0.00004 -0.00010 0.00004
Si3 -0.00015 0.00003 -0.00008
Si4 0.00024 0.00014 -0.00005
Si5 -0.00008 0.00006 -0.00030
Si6 0.00015 -0.00015 -0.00006
Si7 -0.00010 0.00008 -0.00008
Si8 -0.00015 -0.00025 0.00048
Si9 0.00013 -0.00027 0.00023
Si10 0.00000 -0.00012 -0.00007
Si11 0.00015 0.00006 0.00022
Si12 -0.00050 0.00038 -0.00129
Si13 -0.00002 0.00029 -0.00008
Si14 -0.00004 -0.00019 -0.00033
Si15 -0.00032 0.00015 -0.00011
Si16 0.00020 -0.00010 0.00007
Si17 -0.00004 0.00005 0.00006
Si18 0.00002 -0.00012 -0.00019
Si19 0.00000 -0.00021 -0.00056
Si20 -0.00003 -0.00022 0.00012
Si21 -0.00007 0.00017 0.00013
Si22 0.00016 0.00012 -0.00057
Si23 0.00006 -0.00055 -0.00057
Si24 -0.00005 -0.00002 -0.00007
Ni1 -0.00015 0.00002 -0.00006
Ni2 0.00030 0.00005 0.00000
Ni3 -0.00020 -0.00002 -0.00020
Ni4 0.00011 0.00007 -0.00060
Ni5 -0.00011 0.00000 0.00007
Ni6 0.00004 -0.00004 0.00022
Ni7 0.00015 -0.00001 -0.00023
Ni8 -0.00034 0.00016 0.00016
Ni9 0.00004 0.00000 -0.00008
Ni10 -0.00042 -0.00002 0.00001
Ni11 0.00036 -0.00022 -0.00018
Ni12 0.00016 0.00003 0.00000
Ni13 -0.00027 -0.00009 0.00002
Ni14 0.00019 -0.00018 0.00050
Ni15 -0.00009 -0.00003 -0.00001
Ni16 0.00047 0.00003 -0.00010
Ni17 -0.00008 -0.00003 -0.00007
Ni18 0.00020 -0.00001 0.00005
Ni19 0.00002 0.00058 0.00030
Ni20 -0.00012 0.00020 0.00032
Ni21 -0.00030 -0.00016 0.00061
Ni22 0.00007 0.00030 -0.00007
Ni23 -0.00011 -0.00005 0.00002
Ni24 0.00008 -0.00028 0.00083
In1 0.00009 0.00029 0.00003
In2 -0.00017 -0.00023 0.00016
In3 0.00006 -0.00120 -0.00179
In4 -0.00073 0.02972 0.01285
In5 0.00074 -0.00050 0.00121
In6 -0.00001 -0.00014 -0.00024
In7 -0.00006 -0.00014 0.00013
In8 -0.00034 -0.00069 -0.00357
In9 0.00009 0.00033 -0.00014
In10 -0.00012 -0.00032 -0.00003
In11 0.00123 -0.04540 -0.02406
In12 0.00009 0.00013 -0.00029
In13 0.00010 0.00019 0.00007
In14 -0.00053 0.01765 0.01507
In15 -0.00003 0.00086 0.00176
In16 -0.00007 -0.00025 0.00014

In11 moved by 0.00002 -0.01500 0.00033; energy -245367.655880
Si1 0.00007 -0.00018 0.00016
Si2 0.00003 -0.00009 0.00011
Si3 -0.00011 0.00004 0.00008
Si4 0.00019 0.00008 -0.00012
Si5 -0.00011 0.00014 -0.00049
Si6 0.00012 -0.00027 -0.00006
Si7 -0.00010 0.00011 -0.00003
Si8 -0.00011 0.00035 0.00023
Si9 0.00015 -0.00046 -0.00064
Si10 -0.00003 -0.00005 -0.00004
Si11 0.00018 0.00002 0.00027
Si12 -0.00040 0.00034 0.00076
Si13 -0.00003 0.00022 0.00002
Si14 0.00002 -0.00008 0.00015
Si15 -0.00014 0.00000 -0.00001
Si16 0.00020 -0.00005 0.00012
Si17 -0.00001 0.00009 0.00022
Si18 -0.00002 0.00005 -0.00037
Si19 0.00005 -0.00042 0.00024
Si20 -0.00002 -0.00021 0.00010
Si21 -0.00008 0.00015 0.00008
Si22 0.00009 -0.00061 0.00025
Si23 -0.00002 0.00007 0.00144
Si24 -0.00005 0.00000 0.00002
Ni1 -0.00013 0.00014 0.00019
Ni2 0.00030 -0.00003 -0.00009
Ni3 -0.00016 0.00004 0.00019
Ni4 0.00012 -0.00014 -0.00025
Ni5 -0.00010 -0.00001 0.00002
Ni6 0.00003 0.00021 0.00011
Ni7 0.00019 0.00002 -0.00025
Ni8 -0.00040 0.00028 -0.00074
Ni9 0.00003 0.00011 -0.00006
Ni10 -0.00042 -0.00011 -0.00008
Ni11 0.00037 0.00015 0.00023
Ni12 0.00013 -0.00003 -0.00006
Ni13 -0.00023 -0.00005 0.00001
Ni14 0.00016 -0.00030 0.00059
Ni15 -0.00008 -0.00003 -0.00003
Ni16 0.00043 -0.00004 -0.00018
Ni17 -0.00019 -0.00024 -0.00011
Ni18 0.00019 -0.00001 -0.00013
Ni19 -0.00010 0.00032 -0.00097
Ni20 -0.00012 0.00018 0.00036
Ni21 -0.00029 0.00036 -0.00053
Ni22 -0.00017 0.00027 -0.00065
Ni23 -0.00008 -0.00006 0.00001
Ni24 0.00011 0.00031 -0.00117
In1 0.00007 0.00036 0.00005
In2 -0.00014 -0.00049 -0.00003
In3 0.00028 0.00041 0.00121
In4 0.00079 -0.02982 -0.01374
In5 0.00088 0.00024 -0.00054
In6 -0.00003 -0.00012 -0.00027
In7 -0.00006 -0.00012 0.00013
In8 -0.00053 0.00054 0.00424
In9 0.00003 0.00044 -0.00011
In10 -0.00005 -0.00046 -0.00001
In11 -0.00080 0.04518 0.02483
In12 0.00005 0.00017 -0.00025
In13 0.00011 0.00017 0.00005
In14 0.00031 -0.01725 -0.01500
In15 -0.00030 0.00036 0.00045
In16 -0.00009 -0.00022 0.00010

In11 moved by -0.00049 -0.00091 0.01496; energy -245367.655971
Si1 0.00006 0.00016 0.00004
Si2 0.00003 -0.00006 0.00019
Si3 -0.00013 0.00003 0.00005
Si4 0.00022 0.00017 -0.00001
Si5 -0.00009 0.00008 -0.00072
Si6 0.00013 -0.00029 0.00008
Si7 -0.00010 0.00008 -0.00004
Si8 -0.00011 0.00005 0.00118
Si9 0.00012 -0.00045 -0.00012
Si10 -0.00002 -0.00007 -0.00004
Si11 0.00016 0.00002 0.00026
Si12 -0.00045 0.00060 0.00057
Si13 0.00000 0.00023 0.00007
Si14 0.00010 -0.00002 0.00004
Si15 -0.00030 0.00006 0.00009
Si16 0.00019 -0.00008 0.00012
Si17 -0.00004 0.00009 0.00028
Si18 0.00002 0.00002 -0.00032
Si19 0.00013 -0.00028 0.00044
Si20 -0.00001 -0.00019 0.00013
Si21 -0.00008 0.00015 0.00009
Si22 -0.00004 -0.00045 -0.00011
Si23 0.00003 -0.00100 0.00045
Si24 -0.00004 -0.00001 0.00001
Ni1 -0.00015 0.00020 0.00038
Ni2 0.00030 0.00001 -0.00012
Ni3 -0.00019 0.00003 -0.00008
Ni4 0.00010 -0.00008 -0.00098
Ni5 -0.00012 -0.00004 -0.00012
Ni6 0.00005 0.00017 0.00012
Ni7 0.00017 0.00002 -0.00028
Ni8 -0.00042 0.00098 -0.00220
Ni9 0.00003 0.00002 -0.00010
Ni10 -0.00042 -0.00006 -0.00012
Ni11 0.00033 0.00008 -0.00070
Ni12 0.00015 -0.00001 -0.00006
Ni13 -0.00026 -0.00006 -0.00006
Ni14 0.00007 -0.00030 0.00036
Ni15 -0.00009 -0.00006 -0.00004
Ni16 0.00044 -0.00002 -0.00019
Ni17 -0.00013 -0.00024 -0.00008
Ni18 0.00017 0.00001 -0.00017
Ni19 0.00015 0.00001 -0.00061
Ni20 -0.00012 0.00017 0.00032
Ni21 -0.00041 0.00022 -0.00037
Ni22 -0.00019 0.00026 -0.00054
Ni23 -0.00010 -0.00005 0.00000
Ni24 0.00009 0.00058 -0.00087
In1 0.00009 0.00037 0.00017
In2 -0.00016 -0.00040 -0.00014
In3 0.00063 -0.00216 0.00971
In4 -0.00113 0.00987 0.00201
In5 0.00080 0.00082 0.00187
In6 -0.00002 -0.00012 -0.00024
In7 -0.00005 -0.00015 0.00013
In8 -0.00017 -0.00041 0.01101
In9 0.00009 0.00042 -0.00012
In10 -0.00010 -0.00040 0.00010
In11 0.00230 -0.02259 -0.03131
In12 0.00008 0.00017 -0.00027
In13 0.00011 0.00020 0.00008
In14 -0.00146 0.01264 0.00897
In15 -0.00016 0.00128 0.00174
In16 -0.00008 -0.00025 0.00009

In11 moved by 0.00049 0.00091 -0.01496; energy -245367.655972
Si1 0.00006 -0.00017 0.00038
Si2 0.00003 -0.00014 -0.00004
Si3 -0.00014 0.00004 -0.00005
Si4 0.00022 0.00004 -0.00016
Si5 -0.00010 0.00013 -0.00007
Si6 0.00014 -0.00013 -0.00020
Si7 -0.00011 0.00011 -0.00006
Si8 -0.00014 0.00007 -0.00049
Si9 0.00016 -0.00028 -0.00030
Si10 -0.00001 -0.00011 -0.00007
Si11 0.00017 0.00005 0.00023
Si12 -0.00044 0.00011 -0.00107
Si13 -0.00004 0.00028 -0.00013
Si14 -0.00011 -0.00026 -0.00021
Si15 -0.00016 0.00010 -0.00021
Si16 0.00021 -0.00007 0.00007
Si17 -0.00001 0.00005 -0.00001
Si18 -0.00002 -0.00010 -0.00026
Si19 -0.00007 -0.00035 -0.00076
Si20 -0.00004 -0.00024 0.00009
Si21 -0.00007 0.00017 0.00011
Si22 0.00029 -0.00003 -0.00021
Si23 0.00001 0.00053 0.00030
Si24 -0.00005 -0.00002 -0.00007
Ni1 -0.00013 -0.00003 -0.00024
Ni2 0.00030 0.00001 0.00002
Ni3 -0.00017 -0.00003 0.00008
Ni4 0.00013 0.00002 0.00014
Ni5 -0.00009 0.00002 0.00021
Ni6 0.00002 0.00000 0.00021
Ni7 0.00016 -0.00001 -0.00020
Ni8 -0.00031 -0.00056 0.00160
Ni9 0.00003 0.00010 -0.00004
Ni10 -0.00042 -0.00007 0.00005
Ni11 0.00040 -0.00016 0.00075
Ni12 0.00014 0.00001 0.00000
Ni13 -0.00024 -0.00008 0.00010
Ni14 0.00029 -0.00018 0.00073
Ni15 -0.00008 0.00000 -0.00001
Ni16 0.00046 0.00001 -0.00008
Ni17 -0.00014 -0.00003 -0.00008
Ni18 0.00022 -0.00003 0.00010
Ni19 -0.00022 0.00089 -0.00003
Ni20 -0.00012 0.00021 0.00037
Ni21 -0.00018 -0.00002 0.00043
Ni22 0.00008 0.00031 -0.00017
Ni23 -0.00009 -0.00006 0.00002
Ni24 0.00009 -0.00056 0.00058
In1 0.00008 0.00028 -0.00008
In2 -0.00015 -0.00031 0.00027
In3 -0.00026 0.00117 -0.00964
In4 0.00121 -0.00983 -0.00194
In5 0.00081 -0.00109 -0.00130
In6 -0.00001 -0.00013 -0.00027
In7 -0.00007 -0.00011 0.00013
In8 -0.00073 0.00047 -0.01086
In9 0.00003 0.00035 -0.00012
In10 -0.00006 -0.00038 -0.00013
In11 -0.00185 0.02216 0.03164
In12 0.00007 0.00013 -0.00028
In13 0.00011 0.00016 0.00004
In14 0.00120 -0.01213 -0.00946
In15 -0.00018 -0.00006 0.00049
In16 -0.00008 -0.00021 0.00014

In12 moved by 0.01500 0.00000 -0.00028; energy -245367.656088
Si1 0.00005 -0.00001 0.00020
Si2 0.00001 -0.00011 0.00007
Si3 -0.00014 0.00004 0.00000
Si4 0.00023 0.00011 -0.00009
Si5 -0.00009 0.00009 -0.00042
Si6 0.00014 -0.00021 -0.00006
Si7 -0.00015 0.00009 -0.00006
Si8 -0.00013 0.00006 0.00037
Si9 0.00014 -0.00037 -0.00021
Si10 -0.00004 -0.00009 -0.00006
Si11 0.00060 0.00003 0.00022
Si12 -0.00045 0.00037 -0.00025
Si13 -0.00003 0.00027 -0.00005
Si14 0.00000 -0.00012 -0.00008
Si15 -0.00024 0.00008 -0.00006
Si16 0.00020 -0.00008 0.00009
Si17 -0.00003 0.00007 0.00013
Si18 0.00002 -0.00004 -0.00027
Si19 0.00003 -0.00034 -0.00017
Si20 0.00004 -0.00022 0.00010
Si21 -0.00028 0.00016 0.00013
Si22 0.00013 -0.00024 -0.00016
Si23 0.00002 -0.00024 0.00041
Si24 -0.00009 -0.00001 -0.00001
Ni1 -0.00014 0.00008 0.00008
Ni2 0.00029 0.00001 -0.00006
Ni3 -0.00018 0.00000 0.00000
Ni4 0.00011 -0.00002 -0.00042
Ni5 -0.00007 -0.00001 0.00005
Ni6 0.00004 0.00010 0.00018
Ni7 0.00012 0.00000 -0.00023
Ni8 -0.00036 0.00021 -0.00030
Ni9 0.00023 0.00005 -0.00006
Ni10 -0.00055 -0.00005 -0.00002
Ni11 0.00036 -0.00004 0.00002
Ni12 -0.00014 0.00001 -0.00002
Ni13 -0.00023 -0.00006 0.00002
Ni14 0.00016 -0.00024 0.00054
Ni15 -0.00028 -0.00003 -0.00002
Ni16 0.00047 -0.00001 -0.00012
Ni17 -0.00014 -0.00014 -0.00009
Ni18 0.00014 0.00000 -0.00003
Ni19 -0.00004 0.00045 -0.00032
Ni20 -0.00038 0.00020 0.00031
Ni21 -0.00029 0.00011 0.00004
Ni22 -0.00006 0.00028 -0.00036
Ni23 -0.00070 -0.00005 0.00002
Ni24 0.00009 0.00002 -0.00016
In1 0.00009 0.00032 0.00006
In2 -0.00019 -0.00036 0.00006
In3 0.00017 -0.00041 -0.00029
In4 0.00003 0.00006 -0.00008
In5 0.00081 -0.00013 0.00033
In6 -0.00341 -0.00020 -0.00040
In7 0.00390 -0.00013 0.00015
In8 -0.00044 -0.00006 0.00036
In9 0.00004 0.00038 -0.00011
In10 -0.00006 -0.00038 -0.00002
In11 0.00022 -0.00009 0.00028
In12 -0.01400 0.00049 0.00057
In13 -0.00274 0.00016 0.00016
In14 -0.00011 0.00009 -0.00024
In15 -0.00016 0.00060 0.00110
In16 0.01745 -0.00050 -0.00070

In12 moved by -0.01500 0.00000 0.00028; energy -245367.656095
Si1 0.00007 0.00000 0.00021
Si2 0.00005 -0.00008 0.00008
Si3 -0.00012 0.00002 0.00001
Si4 0.00020 0.00010 -0.00008
Si5 -0.00010 0.00011 -0.00037
Si6 0.00013 -0.00020 -0.00006
Si7 -0.00006 0.00008 -0.00005
Si8 -0.00012 0.00005 0.00035
Si9 0.00014 -0.00036 -0.00021
Si10 0.00001 -0.00009 -0.00005
Si11 -0.00028 0.00003 0.00024
Si12 -0.00045 0.00036 -0.00027
Si13 -0.00002 0.00024 -0.00001
Si14 -0.00002 -0.00015 -0.00010
Si15 -0.00022 0.00008 -0.00006
Si16 0.00020 -0.00006 0.00010
Si17 -0.00002 0.00007 0.00014
Si18 -0.00002 -0.00003 -0.00029
Si19 0.00002 -0.00029 -0.00016
Si20 -0.00009 -0.00021 0.00012
Si21 0.00013 0.00016 0.00010
Si22 0.00012 -0.00025 -0.00017
Si23 0.00003 -0.00023 0.00040
Si24 0.00000 0.00000 -0.00003
Ni1 -0.00014 0.00009 0.00007
Ni2 0.00031 0.00000 -0.00004
Ni3 -0.00018 0.00001 0.00000
Ni4 0.00012 -0.00004 -0.00044
Ni5 -0.00014 0.00000 0.00004
Ni6 0.00003 0.00008 0.00016
Ni7 0.00021 0.00000 -0.00025
Ni8 -0.00038 0.00022 -0.00027
Ni9 -0.00016 0.00007 -0.00008
Ni10 -0.00029 -0.00007 -0.00004
Ni11 0.00037 -0.00005 0.00002
Ni12 0.00043 0.00000 -0.00004
Ni13 -0.00027 -0.00008 0.00001
Ni14 0.00019 -0.00024 0.00055
Ni15 0.00011 -0.00004 -0.00003
Ni16 0.00043 0.00000 -0.00014
Ni17 -0.00013 -0.00013 -0.00008
Ni18 0.00025 -0.00001 -0.00004
Ni19 -0.00004 0.00046 -0.00032
Ni20 0.00014 0.00019 0.00035
Ni21 -0.00029 0.00009 0.00004
Ni22 -0.00005 0.00029 -0.00034
Ni23 0.00051 -0.00005 0.00000
Ni24 0.00009 0.00001 -0.00015
In1 0.00007 0.00033 0.00003
In2 -0.00012 -0.00036 0.00006
In3 0.00017 -0.00041 -0.00029
In4 0.00000 0.00005 -0.00008
In5 0.00080 -0.00012 0.00033
In6 0.00338 -0.00013 -0.00034
In7 -0.00402 -0.00013 0.00023
In8 -0.00043 -0.00005 0.00038
In9 0.00008 0.00039 -0.00013
In10 -0.00010 -0.00040 -0.00001
In11 0.00022 -0.00013 0.00027
In12 0.01417 0.00045 -0.00006
In13 0.00296 0.00018 0.00004
In14 -0.00008 0.00012 -0.00024
In15 -0.00017 0.00059 0.00110
In16 -0.01763 -0.00054 -0.00006

In12 moved by -0.00002 0.01500 -0.00033; energy -245367.655824
Si1 0.00006 -0.00002 0.00013
Si2 0.00003 0.00007 0.00022
Si3 -0.00013 0.00001 0.00004
Si4 0.00021 0.00011 -0.00003
Si5 -0.00008 0.00005 -0.00043
Si6 0.00014 -0.00025 0.00003
Si7 -0.00010 0.00007 0.00024
Si8 -0.00013 0.00011 0.00041
Si9 0.00014 -0.00040 -0.00019
Si10 -0.00004 0.00003 -0.00132
Si11 0.00016 -0.00087 -0.00046
Si12 -0.00044 0.00036 -0.00024
Si13 -0.00001 0.00034 0.00010
Si14 -0.00001 -0.00012 -0.00010
Si15 -0.00022 0.00005 -0.00010
Si16 0.00019 -0.00002 0.00010
Si17 -0.00001 0.00011 0.00013
Si18 -0.00001 0.00002 -0.00027
Si19 0.00003 -0.00036 -0.00017
Si20 -0.00003 -0.00065 0.00026
Si21 -0.00007 0.00022 0.00053
Si22 0.00013 -0.00024 -0.00019
Si23 0.00002 -0.00023 0.00040
Si24 -0.00007 0.00159 -0.00069
Ni1 -0.00013 0.00014 0.00016
Ni2 0.00030 0.00011 -0.00033
Ni3 -0.00018 -0.00005 0.00000
Ni4 0.00012 0.00003 -0.00039
Ni5 -0.00011 -0.00003 -0.00004
Ni6 0.00003 0.00010 0.00002
Ni7 0.00016 -0.00133 -0.00036
Ni8 -0.00038 0.00020 -0.00041
Ni9 0.00002 -0.00010 -0.00031
Ni10 -0.00041 -0.00019 -0.00029
Ni11 0.00036 -0.00004 0.00001
Ni12 0.00019 -0.00060 0.00278
Ni13 -0.00025 -0.00016 0.00033
Ni14 0.00018 -0.00022 0.00055
Ni15 -0.00008 0.00035 0.00006
Ni16 0.00044 -0.00029 -0.00058
Ni17 -0.00015 -0.00017 -0.00010
Ni18 0.00019 -0.00003 -0.00019
Ni19 -0.00004 0.00045 -0.00028
Ni20 -0.00012 0.00089 0.00030
Ni21 -0.00028 0.00008 0.00003
Ni22 -0.00006 0.00030 -0.00034
Ni23 -0.00009 -0.00071 -0.00034
Ni24 0.00008 0.00003 -0.00018
In1 0.00009 0.00025 0.00015
In2 -0.00015 -0.00029 0.00003
In3 0.00018 -0.00038 -0.00028
In4 0.00003 0.00011 -0.00010
In5 0.00080 -0.00011 0.00038
In6 0.00010 0.03616 0.00791
In7 -0.00011 -0.00431 -0.00145
In8 -0.00043 -0.00005 0.00037
In9 0.00005 0.00037 -0.00011
In10 -0.00008 -0.00037 -0.00002
In11 0.00021 -0.00013 0.00029
In12 -0.00025 -0.04027 -0.01995
In13 0.00002 0.00194 -0.00554
In14 -0.00011 0.00005 -0.00022
In15 -0.00017 0.00059 0.00108
In16 0.00029 0.00769 0.01896

In12 moved by 0.00002 -0.01500 0.00033; energy -245367.655973
Si1 0.00006 0.00001 0.00028
Si2 0.00003 -0.00027 -0.00007
Si3 -0.00013 0.00006 -0.00004
Si4 0.00023 0.00010 -0.00014
Si5 -0.00011 0.00015 -0.00036
Si6 0.00013 -0.00018 -0.00015
Si7 -0.00010 0.00011 -0.00035
Si8 -0.00013 0.00001 0.00030
Si9 0.00014 -0.00033 -0.00023
Si10 0.00001 -0.00020 0.00122
Si11 0.00017 0.00093 0.00091
Si12 -0.00046 0.00036 -0.00028
Si13 -0.00003 0.00017 -0.00017
Si14 0.00000 -0.00015 -0.00007
Si15 -0.00024 0.00011 -0.00003
Si16 0.00021 -0.00012 0.00009
Si17 -0.00004 0.00003 0.00013
Si18 0.00000 -0.00010 -0.00030
Si19 0.00002 -0.00028 -0.00017
Si20 -0.00002 0.00023 -0.00007
Si21 -0.00008 0.00010 -0.00034
Si22 0.00012 -0.00024 -0.00014
Si23 0.00002 -0.00023 0.00041
Si24 -0.00003 -0.00159 0.00069
Ni1 -0.00015 0.00003 -0.00002
Ni2 0.00031 -0.00009 0.00025
Ni3 -0.00018 0.00006 0.00000
Ni4 0.00011 -0.00009 -0.00047
Ni5 -0.00010 0.00002 0.00012
Ni6 0.00004 0.00008 0.00032
Ni7 0.00017 0.00133 -0.00016
Ni8 -0.00036 0.00023 -0.00017
Ni9 0.00004 0.00022 0.00018
Ni10 -0.00043 0.00005 0.00021
Ni11 0.00037 -0.00005 0.00003
Ni12 0.00010 0.00057 -0.00284
Ni13 -0.00025 0.00003 -0.00028
Ni14 0.00017 -0.00025 0.00054
Ni15 -0.00008 -0.00041 -0.00010
Ni16 0.00046 0.00027 0.00031
Ni17 -0.00012 -0.00010 -0.00008
Ni18 0.00020 0.00001 0.00011
Ni19 -0.00003 0.00046 -0.00036
Ni20 -0.00013 -0.00051 0.00039
Ni21 -0.00029 0.00012 0.00004
Ni22 -0.00005 0.00027 -0.00037
Ni23 -0.00010 0.00059 0.00037
Ni24 0.00010 0.00000 -0.00014
In1 0.00008 0.00040 -0.00006
In2 -0.00015 -0.00043 0.00009
In3 0.00016 -0.00044 -0.00030
In4 0.00000 0.00001 -0.00005
In5 0.00082 -0.00014 0.00028
In6 -0.00011 -0.03616 -0.00675
In7 -0.00001 0.00408 0.00158
In8 -0.00043 -0.00006 0.00038
In9 0.00006 0.00040 -0.00013
In10 -0.00009 -0.00041 -0.00002
In11 0.00023 -0.00009 0.00025
In12 0.00038 0.04019 0.01827
In13 0.00019 -0.00161 0.00551
In14 -0.00008 0.00015 -0.00027
In15 -0.00017 0.00059 0.00112
In16 -0.00045 -0.00800 -0.01894

In12 moved by -0.00049 -0.00091 0.01496; energy -245367.655646
Si1 0.00006 -0.00006 0.00018
Si2 0.00003 -0.00040 -0.00002
Si3 -0.00012 0.00004 0.00019
Si4 0.00021 0.00011 -0.00012
Si5 -0.00010 0.00015 -0.00041
Si6 0.00013 -0.00031 -0.00007
Si7 -0.00008 0.00049 0.00087
Si8 -0.00013 0.00011 0.00040
Si9 0.00014 -0.00040 -0.00028
Si10 0.00001 -0.00076 0.00171
Si11 0.00015 0.00262 0.00055
Si12 -0.00045 0.00039 -0.00020
Si13 -0.00002 0.00011 -0.00014
Si14 -0.00003 -0.00013 -0.00005
Si15 -0.00021 0.00005 -0.00003
Si16 0.00020 0.00004 0.00005
Si17 -0.00003 0.00022 0.00010
Si18 -0.00001 -0.00001 -0.00014
Si19 0.00002 -0.00032 -0.00015
Si20 -0.00003 -0.00008 0.00000
Si21 -0.00005 -0.00012 0.00150
Si22 0.00011 -0.00026 -0.00016
Si23 0.00001 -0.00020 0.00042
Si24 -0.00001 0.00086 0.00180
Ni1 -0.00014 0.00011 0.00003
Ni2 0.00031 -0.00015 0.00020
Ni3 -0.00019 -0.00001 0.00000
Ni4 0.00012 -0.00002 -0.00038
Ni5 -0.00010 -0.00002 0.00041
Ni6 0.00004 0.00020 0.00037
Ni7 0.00011 -0.00069 -0.00394
Ni8 -0.00038 0.00018 -0.00036
Ni9 0.00000 0.00028 -0.00138
Ni10 -0.00042 0.00021 0.00016
Ni11 0.00037 -0.00003 0.00005
Ni12 0.00011 0.00094 -0.00138
Ni13 -0.00024 -0.00005 0.00037
Ni14 0.00018 -0.00021 0.00043
Ni15 -0.00008 -0.00012 -0.00016
Ni16 0.00043 0.00009 -0.00031
Ni17 -0.00014 -0.00011 -0.00011
Ni18 0.00021 -0.00011 -0.00011
Ni19 -0.00001 0.00046 -0.00036
Ni20 -0.00016 0.00018 -0.00253
Ni21 -0.00026 0.00014 -0.00001
Ni22 -0.00006 0.00024 -0.00037
Ni23 -0.00016 0.00018 -0.00434
Ni24 0.00008 0.00002 -0.00012
In1 0.00007 0.00033 -0.00025
In2 -0.00015 -0.00033 -0.00007
In3 0.00017 -0.00042 -0.00028
In4 -0.00001 0.00007 -0.00007
In5 0.00081 -0.00015 0.00034
In6 0.00046 0.00387 0.02018
In7 -0.00001 0.00014 0.01084
In8 -0.00042 -0.00004 0.00034
In9 0.00004 0.00045 -0.00015
In10 -0.00007 -0.00042 -0.00027
In11 0.00021 -0.00013 0.00027
In12 -0.00036 -0.01769 -0.06279
In13 0.00052 -0.00765 0.01497
In14 -0.00010 0.00010 -0.00025
In15 -0.00016 0.00061 0.00114
In16 -0.00046 0.01741 0.02394

In12 moved by 0.00049 0.00091 -0.01496; energy -245367.655821
Si1 0.00006 0.00004 0.00024
Si2 0.00003 0.00021 0.00016
Si3 -0.00014 0.00003 -0.00017
Si4 0.00023 0.00011 -0.00006
Si5 -0.00009 0.00005 -0.00037
Si6 0.00014 -0.00011 -0.00006
Si7 -0.00013 -0.00031 -0.00095
Si8 -0.00013 0.00000 0.00032
Si9 0.00014 -0.00033 -0.00013
Si10 -0.00004 0.00058 -0.00184
Si11 0.00018 -0.00254 -0.00002
Si12 -0.00045 0.00034 -0.00032
Si13 -0.00003 0.00039 0.00007
Si14 0.00001 -0.00014 -0.00013
Si15 -0.00025 0.00011 -0.00010
Si16 0.00020 -0.00018 0.00014
Si17 -0.00002 -0.00008 0.00018
Si18 0.00001 -0.00006 -0.00043
Si19 0.00003 -0.00031 -0.00019
Si20 -0.00002 -0.00037 0.00020
Si21 -0.00011 0.00043 -0.00133
Si22 0.00014 -0.00022 -0.00017
Si23 0.00003 -0.00027 0.00039
Si24 -0.00008 -0.00083 -0.00194
Ni1 -0.00014 0.00006 0.00011
Ni2 0.00030 0.00018 -0.00028
Ni3 -0.00018 0.00001 0.00000
Ni4 0.00011 -0.00004 -0.00048
Ni5 -0.00011 0.00001 -0.00032
Ni6 0.00003 -0.00002 -0.00003
Ni7 0.00023 0.00064 0.00339
Ni8 -0.00036 0.00025 -0.00021
Ni9 0.00006 -0.00016 0.00122
Ni10 -0.00042 -0.00034 -0.00021
Ni11 0.00036 -0.00006 -0.00001
Ni12 0.00018 -0.00095 0.00134
Ni13 -0.00025 -0.00008 -0.00034
Ni14 0.00017 -0.00027 0.00066
Ni15 -0.00009 0.00005 0.00011
Ni16 0.00047 -0.00009 0.00006
Ni17 -0.00012 -0.00016 -0.00005
Ni18 0.00018 0.00009 0.00003
Ni19 -0.00006 0.00045 -0.00027
Ni20 -0.00008 0.00020 0.00321
Ni21 -0.00032 0.00006 0.00009
Ni22 -0.00005 0.00033 -0.00034
Ni23 -0.00003 -0.00028 0.00449
Ni24 0.00010 0.00001 -0.00019
In1 0.00009 0.00033 0.00034
In2 -0.00015 -0.00039 0.00019
In3 0.00017 -0.00040 -0.00030
In4 0.00003 0.00004 -0.00008
In5 0.00080 -0.00011 0.00032
In6 -0.00047 -0.00416 -0.02034
In7 -0.00011 -0.00045 -0.01019
In8 -0.00044 -0.00007 0.00041
In9 0.00008 0.00032 -0.00010
In10 -0.00009 -0.00037 0.00023
In11 0.00023 -0.00009 0.00027
In12 0.00042 0.01834 0.06307
In13 -0.00033 0.00848 -0.01584
In14 -0.00010 0.00011 -0.00023
In15 -0.00018 0.00058 0.00106
In16 0.00038 -0.01856 -0.02428

In13 moved by 0.01500 0.00000 -0.00028; energy -245367.655850
Si1 0.00007 0.00000 0.00021
Si2 0.00002 -0.00009 0.00008
Si3 -0.00012 0.00003 0.00001
Si4 0.00021 0.00011 -0.00008
Si5 -0.00010 0.00011 -0.00038
Si6 0.00010 -0.00021 -0.00006
Si7 -0.00015 0.00009 -0.00006
Si8 -0.00013 0.00005 0.00036
Si9 0.00014 -0.00036 -0.00021
Si10 0.00004 -0.00008 -0.00006
Si11 0.00017 0.00003 0.00023
Si12 -0.00044 0.00036 -0.00027
Si13 0.00034 0.00026 -0.00001
Si14 -0.00002 -0.00014 -0.00011
Si15 -0.00023 0.00009 -0.00007
Si16 0.00005 -0.00008 0.00011
Si17 0.00011 0.00007 0.00013
Si18 0.00006 -0.00005 -0.00030
Si19 0.00003 -0.00031 -0.00017
Si20 0.00080 -0.00022 0.00008
Si21 0.00260 0.00019 0.00009
Si22 0.00012 -0.00025 -0.00017
Si23 0.00002 -0.00023 0.00040
Si24 0.01516 -0.00024 -0.00062
Ni1 -0.00013 0.00009 0.00007
Ni2 0.00029 0.00001 -0.00005
Ni3 -0.00018 0.00000 0.00000
Ni4 0.00012 -0.00003 -0.00043
Ni5 -0.00008 0.00000 0.00004
Ni6 0.00004 0.00009 0.00016
Ni7 0.00019 0.00000 -0.00022
Ni8 -0.00038 0.00021 -0.00029
Ni9 0.00003 0.00006 -0.00007
Ni10 -0.00042 -0.00006 -0.00003
Ni11 0.00036 -0.00004 0.00002
Ni12 0.00029 0.00000 -0.00003
Ni13 -0.00019 -0.00007 0.00001
Ni14 0.00018 -0.00024 0.00055
Ni15 0.00027 -0.00003 -0.00005
Ni16 -0.00031 -0.00001 -0.00013
Ni17 -0.00018 -0.00013 -0.00007
Ni18 0.00005 -0.00001 -0.00003
Ni19 -0.00003 0.00044 -0.00032
Ni20 -0.00396 0.00021 0.00046
Ni21 -0.00030 0.00010 0.00005
Ni22 -0.00004 0.00029 -0.00035
Ni23 0.01234 0.00013 -0.00071
Ni24 0.00009 0.00002 -0.00015
In1 0.00011 0.00033 0.00004
In2 -0.00018 -0.00036 0.00006
In3 0.00017 -0.00040 -0.00029
In4 0.00001 0.00007 -0.00008
In5 0.00081 -0.00012 0.00033
In6 -0.00003 -0.00013 -0.00025
In7 -0.00014 -0.00013 0.00012
In8 -0.00044 -0.00006 0.00038
In9 -0.00008 0.00039 -0.00011
In10 0.00002 -0.00039 -0.00001
In11 0.00022 -0.00011 0.00027
In12 -0.00278 0.00018 -0.00029
In13 -0.04717 -0.00025 0.00148
In14 -0.00009 0.00010 -0.00023
In15 -0.00017 0.00059 0.00109
In16 0.02281 0.00018 -0.00005

In13 moved by -0.01500 0.00000 0.00028; energy -245367.655835
Si1 0.00005 -0.00001 0.00020
Si2 0.00005 -0.00010 0.00007
Si3 -0.00015 0.00004 -0.00001
Si4 0.00023 0.00011 -0.00009
Si5 -0.00009 0.00009 -0.00040
Si6 0.00018 -0.00021 -0.00006
Si7 -0.00006 0.00009 -0.00007
Si8 -0.00013 0.00006 0.00036
Si9 0.00014 -0.00037 -0.00021
Si10 -0.00007 -0.00009 -0.00006
Si11 0.00016 0.00005 0.00023
Si12 -0.00046 0.00037 -0.00025
Si13 -0.00039 0.00026 -0.00004
Si14 0.00000 -0.00013 -0.00007
Si15 -0.00022 0.00007 -0.00006
Si16 0.00035 -0.00007 0.00009
Si17 -0.00016 0.00007 0.00014
Si18 -0.00006 -0.00002 -0.00027
Si19 0.00002 -0.00032 -0.00016
Si20 -0.00085 -0.00022 0.00013
Si21 -0.00275 0.00019 0.00021
Si22 0.00013 -0.00023 -0.00016
Si23 0.00002 -0.00024 0.00041
Si24 -0.01527 -0.00033 -0.00012
Ni1 -0.00015 0.00008 0.00007
Ni2 0.00031 0.00000 -0.00005
Ni3 -0.00018 0.00000 0.00000
Ni4 0.00012 -0.00003 -0.00043
Ni5 -0.00013 -0.00001 0.00006
Ni6 0.00002 0.00009 0.00017
Ni7 0.00014 0.00001 -0.00022
Ni8 -0.00037 0.00021 -0.00029
Ni9 0.00003 0.00006 -0.00006
Ni10 -0.00042 -0.00006 -0.00003
Ni11 0.00037 -0.00005 0.00002
Ni12 0.00000 0.00000 -0.00002
Ni13 -0.00031 -0.00007 0.00001
Ni14 0.00017 -0.00024 0.00054
Ni15 -0.00043 -0.00003 0.00000
Ni16 0.00121 -0.00001 -0.00015
Ni17 -0.00008 -0.00014 -0.00010
Ni18 0.00034 -0.00001 -0.00005
Ni19 -0.00004 0.00046 -0.00032
Ni20 0.00371 0.00020 0.00029
Ni21 -0.00028 0.00010 0.00003
Ni22 -0.00007 0.00028 -0.00036
Ni23 -0.01255 0.00011 -0.00015
Ni24 0.00009 0.00000 -0.00017
In1 0.00005 0.00032 0.00005
In2 -0.00013 -0.00036 0.00006
In3 0.00018 -0.00041 -0.00028
In4 0.00001 0.00005 -0.00008
In5 0.00081 -0.00013 0.00033
In6 0.00000 -0.00012 -0.00026
In7 0.00001 -0.00015 0.00011
In8 -0.00043 -0.00005 0.00037
In9 0.00019 0.00038 -0.00014
In10 -0.00018 -0.00039 -0.00002
In11 0.00022 -0.00010 0.00027
In12 0.00292 0.00016 -0.00037
In13 0.04740 0.00009 -0.00030
In14 -0.00011 0.00010 -0.00025
In15 -0.00016 0.00060 0.00111
In16 -0.02296 -0.00003 0.00079

In13 moved by -0.00002 0.01500 -0.00033; energy -245367.655716
Si1 0.00006 0.00000 0.00015
Si2 0.00003 0.00003 -0.00008
Si3 -0.00014 -0.00002 -0.00005
Si4 0.00022 0.00009 -0.00012
Si5 -0.00010 0.00011 -0.00038
Si6 0.00015 -0.00023 0.00006
Si7 -0.00011 -0.00010 -0.00057
Si8 -0.00013 0.00007 0.00034
Si9 0.00014 -0.00036 -0.00022
Si10 0.00000 -0.00020 0.00032
Si11 0.00015 0.00077 -0.00023
Si12 -0.00045 0.00033 -0.00026
Si13 -0.00004 0.00004 -0.00009
Si14 -0.00001 -0.00019 -0.00005
Si15 -0.00024 0.00006 -0.00014
Si16 0.00022 0.00016 0.00050
Si17 0.00000 -0.00002 0.00044
Si18 0.00003 -0.00002 -0.00031
Si19 0.00002 -0.00023 -0.00016
Si20 -0.00002 -0.00038 0.00079
Si21 -0.00011 0.00518 -0.00123
Si22 0.00011 -0.00027 -0.00018
Si23 -0.00001 -0.00023 0.00040
Si24 0.00026 0.01166 0.01437
Ni1 -0.00014 0.00009 0.00004
Ni2 0.00031 -0.00001 0.00014
Ni3 -0.00018 0.00001 0.00002
Ni4 0.00012 -0.00001 -0.00041
Ni5 -0.00010 -0.00008 0.00000
Ni6 0.00004 0.00007 0.00027
Ni7 0.00016 -0.00020 -0.00010
Ni8 -0.00037 0.00022 -0.00026
Ni9 0.00004 0.00034 0.00002
Ni10 -0.00042 -0.00011 0.00023
Ni11 0.00035 -0.00004 0.00004
Ni12 0.00015 0.00012 0.00031
Ni13 -0.00025 -0.00002 -0.00071
Ni14 0.00019 -0.00026 0.00062
Ni15 -0.00007 0.00005 0.00022
Ni16 0.00042 0.00010 -0.00202
Ni17 -0.00016 -0.00016 -0.00023
Ni18 0.00018 -0.00012 -0.00044
Ni19 -0.00002 0.00047 -0.00033
Ni20 -0.00003 0.00164 0.00472
Ni21 -0.00027 0.00009 0.00008
Ni22 -0.00005 0.00031 -0.00036
Ni23 -0.00019 -0.00078 -0.00565
Ni24 0.00009 0.00001 -0.00016
In1 0.00007 0.00032 0.00003
In2 -0.00015 -0.00034 0.00002
In3 0.00018 -0.00040 -0.00028
In4 0.00003 0.00004 -0.00008
In5 0.00080 -0.00012 0.00031
In6 -0.00001 0.00048 0.00012
In7 -0.00008 -0.00034 -0.00059
In8 -0.00043 -0.00007 0.00034
In9 0.00005 0.00041 -0.00009
In10 -0.00008 -0.00056 0.00010
In11 0.00021 -0.00010 0.00029
In12 -0.00009 0.00188 -0.00847
In13 -0.00019 -0.06629 -0.01010
In14 -0.00010 0.00011 -0.00023
In15 -0.00016 0.00057 0.00107
In16 0.00013 0.04644 0.00822

In13 moved by 0.00002 -0.01500 0.00033; energy -245367.655691
Si1 0.00006 -0.00001 0.00026
Si2 0.00003 -0.00022 0.00023
Si3 -0.00012 0.00009 0.00005
Si4 0.00022 0.00013 -0.00005
Si5 -0.00009 0.00009 -0.00041
Si6 0.00012 -0.00019 -0.00018
Si7 -0.00009 0.00027 0.00046
Si8 -0.00013 0.00005 0.00038
Si9 0.00014 -0.00037 -0.00020
Si10 -0.00003 0.00003 -0.00043
Si11 0.00018 -0.00070 0.00073
Si12 -0.00045 0.00039 -0.00026
Si13 -0.00001 0.00047 0.00004
Si14 -0.00001 -0.00008 -0.00012
Si15 -0.00022 0.00010 0.00001
Si16 0.00018 -0.00031 -0.00030
Si17 -0.00005 0.00016 -0.00016
Si18 -0.00003 -0.00005 -0.00026
Si19 0.00002 -0.00041 -0.00017
Si20 -0.00003 -0.00004 -0.00058
Si21 -0.00004 -0.00489 0.00137
Si22 0.00014 -0.00022 -0.00015
Si23 0.00005 -0.00024 0.00040
Si24 -0.00036 -0.01182 -0.01470
Ni1 -0.00015 0.00008 0.00010
Ni2 0.00030 0.00003 -0.00023
Ni3 -0.00018 0.00000 -0.00002
Ni4 0.00011 -0.00005 -0.00045
Ni5 -0.00011 0.00006 0.00009
Ni6 0.00003 0.00010 0.00006
Ni7 0.00018 0.00021 -0.00036
Ni8 -0.00037 0.00021 -0.00032
Ni9 0.00003 -0.00022 -0.00015
Ni10 -0.00042 -0.00002 -0.00029
Ni11 0.00038 -0.00005 0.00000
Ni12 0.00014 -0.00011 -0.00036
Ni13 -0.00025 -0.00012 0.00072
Ni14 0.00016 -0.00022 0.00047
Ni15 -0.00009 -0.00010 -0.00026
Ni16 0.00049 -0.00013 0.00174
Ni17 -0.00011 -0.00012 0.00006
Ni18 0.00021 0.00011 0.00036
Ni19 -0.00005 0.00043 -0.00030
Ni20 -0.00021 -0.00119 -0.00394
Ni21 -0.00030 0.00011 0.00000
Ni22 -0.00006 0.00026 -0.00035
Ni23 0.00000 0.00051 0.00549
Ni24 0.00009 0.00002 -0.00016
In1 0.00009 0.00033 0.00005
In2 -0.00016 -0.00037 0.00010
In3 0.00016 -0.00042 -0.00029
In4 -0.00001 0.00007 -0.00007
In5 0.00081 -0.00014 0.00035
In6 -0.00003 -0.00071 -0.00067
In7 -0.00005 0.00009 0.00083
In8 -0.00043 -0.00004 0.00040
In9 0.00007 0.00035 -0.00016
In10 -0.00008 -0.00022 -0.00012
In11 0.00023 -0.00012 0.00025
In12 0.00024 -0.00154 0.00817
In13 0.00039 0.06653 0.00967
In14 -0.00010 0.00010 -0.00026
In15 -0.00017 0.00061 0.00113
In16 -0.00029 -0.04659 -0.00723

In13 moved by -0.00049 -0.00091 0.01496; energy -245367.655707
Si1 0.00005 0.00001 0.00022
Si2 0.00003 -0.00019 0.00003
Si3 -0.00013 0.00014 0.00004
Si4 0.00022 0.00009 -0.00013
Si5 -0.00010 0.00009 -0.00033
Si6 0.00014 -0.00024 -0.00015
Si7 -0.00010 0.00009 0.00001
Si8 -0.00013 0.00005 0.00038
Si9 0.00013 -0.00036 -0.00023
Si10 -0.00001 -0.00004 0.00028
Si11 0.00017 -0.00003 0.00081
Si12 -0.00044 0.00036 -0.00026
Si13 -0.00002 0.00125 0.00081
Si14 0.00001 -0.00014 -0.00010
Si15 -0.00025 0.00008 -0.00006
Si16 0.00021 -0.00032 0.00050
Si17 -0.00004 0.00001 -0.00012
Si18 0.00001 -0.00004 -0.00047
Si19 0.00004 -0.00032 -0.00018
Si20 0.00000 -0.00014 0.00270
Si21 -0.00010 -0.00132 0.00798
Si22 0.00012 -0.00021 -0.00019
Si23 0.00000 -0.00029 0.00043
Si24 -0.00056 0.01137 0.00981
Ni1 -0.00015 0.00012 0.00005
Ni2 0.00031 0.00011 0.00010
Ni3 -0.00018 -0.00001 -0.00001
Ni4 0.00011 -0.00003 -0.00047
Ni5 -0.00011 0.00001 -0.00015
Ni6 0.00003 0.00003 0.00015
Ni7 0.00015 -0.00006 -0.00055
Ni8 -0.00036 0.00020 -0.00029
Ni9 0.00004 -0.00013 0.00018
Ni10 -0.00042 -0.00012 -0.00025
Ni11 0.00035 -0.00002 0.00003
Ni12 0.00012 -0.00019 -0.00064
Ni13 -0.00027 -0.00015 -0.00008
Ni14 0.00016 -0.00023 0.00063
Ni15 -0.00010 -0.00009 -0.00032
Ni16 0.00047 -0.00046 -0.00086
Ni17 -0.00015 -0.00013 -0.00006
Ni18 0.00022 -0.00026 -0.00005
Ni19 -0.00006 0.00044 -0.00029
Ni20 0.00053 0.00582 0.02551
Ni21 -0.00028 0.00008 0.00009
Ni22 -0.00006 0.00030 -0.00036
Ni23 -0.00048 -0.00747 0.01364
Ni24 0.00010 0.00002 -0.00020
In1 0.00007 0.00030 0.00004
In2 -0.00013 -0.00035 0.00014
In3 0.00017 -0.00036 -0.00030
In4 0.00003 0.00006 -0.00006
In5 0.00081 -0.00013 0.00032
In6 0.00000 0.00116 0.00075
In7 -0.00005 -0.00080 0.00043
In8 -0.00044 -0.00005 0.00035
In9 0.00007 0.00034 -0.00017
In10 -0.00007 -0.00034 -0.00002
In11 0.00022 -0.00010 0.00029
In12 0.00053 -0.00536 0.01584
In13 0.00110 -0.00678 -0.07449
In14 -0.00010 0.00007 -0.00025
In15 -0.00018 0.00058 0.00109
In16 -0.00132 0.00408 -0.00150

In13 moved by 0.00049 0.00091 -0.01496; energy -245367.655556
Si1 0.00006 -0.00002 0.00019
Si2 0.00003 0.00000 0.00013
Si3 -0.00013 -0.00007 -0.00003
Si4 0.00021 0.00013 -0.00004
Si5 -0.00009 0.00011 -0.00045
Si6 0.00013 -0.00018 0.00002
Si7 -0.00010 0.00010 -0.00011
Si8 -0.00013 0.00007 0.00034
Si9 0.00015 -0.00038 -0.00019
Si10 -0.00002 -0.00014 -0.00041
Si11 0.00016 0.00011 -0.00028
Si12 -0.00046 0.00037 -0.00026
Si13 -0.00002 -0.00073 -0.00090
Si14 -0.00003 -0.00013 -0.00008
Si15 -0.00021 0.00008 -0.00007
Si16 0.00018 0.00017 -0.00031
Si17 -0.00001 0.00013 0.00041
Si18 -0.00001 -0.00004 -0.00009
Si19 0.00000 -0.00032 -0.00015
Si20 -0.00005 -0.00032 -0.00257
Si21 -0.00005 0.00170 -0.00797
Si22 0.00013 -0.00027 -0.00013
Si23 0.00004 -0.00018 0.00038
Si24 0.00054 -0.01174 -0.00995
Ni1 -0.00013 0.00005 0.00009
Ni2 0.00029 -0.00009 -0.00020
Ni3 -0.00019 0.00001 0.00001
Ni4 0.00012 -0.00003 -0.00039
Ni5 -0.00010 -0.00002 0.00024
Ni6 0.00004 0.00014 0.00018
Ni7 0.00018 0.00006 0.00006
Ni8 -0.00038 0.00023 -0.00029
Ni9 0.00002 0.00025 -0.00032
Ni10 -0.00042 -0.00001 0.00019
Ni11 0.00038 -0.00007 0.00001
Ni12 0.00016 0.00021 0.00060
Ni13 -0.00023 0.00001 0.00013
Ni14 0.00019 -0.00025 0.00046
Ni15 -0.00007 0.00003 0.00027
Ni16 0.00043 0.00044 0.00058
Ni17 -0.00012 -0.00014 -0.00010
Ni18 0.00017 0.00026 -0.00003
Ni19 -0.00002 0.00047 -0.00035
Ni20 -0.00083 -0.00596 -0.02697
Ni21 -0.00030 0.00012 -0.00001
Ni22 -0.00005 0.00028 -0.00035
Ni23 0.00037 0.00773 -0.01426
Ni24 0.00008 0.00000 -0.00012
In1 0.00009 0.00035 0.00005
In2 -0.00017 -0.00037 -0.00001
In3 0.00017 -0.00046 -0.00027
In4 -0.00001 0.00005 -0.00009
In5 0.00081 -0.00012 0.00033
In6 -0.00003 -0.00139 -0.00130
In7 -0.00008 0.00057 -0.00026
In8 -0.00043 -0.00006 0.00040
In9 0.00005 0.00042 -0.00008
In10 -0.00009 -0.00044 0.00000
In11 0.00022 -0.00012 0.00025
In12 -0.00036 0.00520 -0.01531
In13 -0.00095 0.00824 0.07719
In14 -0.00009 0.00013 -0.00023
In15 -0.00016 0.00060 0.00111
In16 0.00110 -0.00477 0.00132

In14 moved by 0.01500 0.00000 -0.00028; energy -245367.656083
Si1 0.00007 -0.00003 0.00021
Si2 0.00002 -0.00011 0.00008
Si3 -0.00014 0.00004 0.00002
Si4 0.00015 0.00012 -0.00007
Si5 -0.00010 0.00011 -0.00042
Si6 0.00013 -0.00022 -0.00006
Si7 -0.00012 0.00012 -0.00004
Si8 -0.00003 0.00007 0.00032
Si9 0.00022 -0.00040 -0.00026
Si10 0.00000 -0.00008 -0.00006
Si11 0.00018 0.00003 0.00024
Si12 -0.00017 0.00028 -0.00024
Si13 -0.00001 0.00023 -0.00002
Si14 -0.00002 -0.00027 -0.00009
Si15 -0.00028 0.00008 -0.00008
Si16 0.00019 -0.00007 0.00013
Si17 -0.00002 0.00007 0.00012
Si18 0.00004 -0.00001 -0.00036
Si19 0.00016 0.00002 -0.00012
Si20 -0.00001 -0.00020 0.00012
Si21 -0.00008 0.00017 0.00012
Si22 -0.00017 -0.00059 -0.00021
Si23 -0.00027 -0.00002 0.00003
Si24 -0.00006 -0.00002 -0.00001
Ni1 -0.00011 0.00009 0.00004
Ni2 0.00031 0.00000 -0.00005
Ni3 -0.00009 -0.00001 0.00003
Ni4 0.00012 0.00000 -0.00040
Ni5 -0.00010 0.00000 0.00002
Ni6 0.00008 0.00009 0.00018
Ni7 0.00017 0.00001 -0.00022
Ni8 -0.00049 0.00020 -0.00019
Ni9 0.00002 0.00008 -0.00008
Ni10 -0.00041 -0.00008 -0.00005
Ni11 0.00011 -0.00008 0.00003
Ni12 0.00013 -0.00001 -0.00003
Ni13 -0.00027 -0.00008 -0.00003
Ni14 0.00013 -0.00019 0.00035
Ni15 -0.00008 -0.00002 -0.00002
Ni16 0.00045 0.00000 -0.00016
Ni17 -0.00010 -0.00018 -0.00002
Ni18 0.00020 0.00000 -0.00002
Ni19 0.00026 0.00032 -0.00083
Ni20 -0.00013 0.00018 0.00031
Ni21 -0.00023 -0.00004 -0.00002
Ni22 -0.00013 0.00025 0.00024
Ni23 -0.00008 -0.00006 0.00001
Ni24 0.00002 0.00033 -0.00007
In1 0.00006 0.00033 0.00006
In2 -0.00014 -0.00038 0.00006
In3 0.01200 0.00035 0.00064
In4 -0.00232 0.00010 0.00048
In5 0.00030 -0.00004 0.00042
In6 -0.00001 -0.00011 -0.00026
In7 -0.00007 -0.00013 0.00016
In8 -0.00033 -0.00010 0.00030
In9 0.00007 0.00040 -0.00009
In10 -0.00011 -0.00039 -0.00003
In11 0.01279 -0.00109 -0.00117
In12 0.00006 0.00013 -0.00027
In13 0.00012 0.00018 0.00006
In14 -0.01934 0.00043 0.00015
In15 -0.00246 0.00042 0.00105
In16 -0.00008 -0.00022 0.00010

In14 moved by -0.01500 0.00000 0.00028; energy -245367.656026
Si1 0.00005 0.00001 0.00020
Si2 0.00005 -0.00008 0.00008
Si3 -0.00013 0.00003 -0.00002
Si4 0.00029 0.00010 -0.00010
Si5 -0.00009 0.00009 -0.00037
Si6 0.00014 -0.00020 -0.00007
Si7 -0.00009 0.00007 -0.00007
Si8 -0.00023 0.00005 0.00040
Si9 0.00006 -0.00033 -0.00016
Si10 -0.00003 -0.00009 -0.00005
Si11 0.00015 0.00005 0.00025
Si12 -0.00072 0.00044 -0.00027
Si13 -0.00003 0.00028 -0.00005
Si14 0.00001 0.00000 -0.00009
Si15 -0.00018 0.00007 -0.00004
Si16 0.00021 -0.00007 0.00006
Si17 -0.00003 0.00008 0.00015
Si18 -0.00004 -0.00007 -0.00020
Si19 -0.00011 -0.00065 -0.00022
Si20 -0.00003 -0.00023 0.00010
Si21 -0.00008 0.00015 0.00009
Si22 0.00042 0.00010 -0.00012
Si23 0.00031 -0.00041 0.00076
Si24 -0.00003 0.00000 -0.00004
Ni1 -0.00018 0.00008 0.00010
Ni2 0.00029 0.00002 -0.00005
Ni3 -0.00027 0.00002 -0.00003
Ni4 0.00011 -0.00006 -0.00045
Ni5 -0.00011 -0.00001 0.00007
Ni6 -0.00001 0.00008 0.00016
Ni7 0.00017 0.00000 -0.00025
Ni8 -0.00025 0.00023 -0.00038
Ni9 0.00004 0.00004 -0.00006
Ni10 -0.00043 -0.00005 -0.00001
Ni11 0.00063 -0.00001 0.00001
Ni12 0.00015 0.00001 -0.00002
Ni13 -0.00023 -0.00006 0.00006
Ni14 0.00023 -0.00029 0.00073
Ni15 -0.00009 -0.00004 -0.00003
Ni16 0.00046 -0.00001 -0.00012
Ni17 -0.00016 -0.00009 -0.00016
Ni18 0.00020 -0.00002 -0.00006
Ni19 -0.00032 0.00058 0.00022
Ni20 -0.00011 0.00020 0.00037
Ni21 -0.00036 0.00023 0.00010
Ni22 0.00001 0.00033 -0.00093
Ni23 -0.00011 -0.00005 0.00001
Ni24 0.00017 -0.00032 -0.00027
In1 0.00010 0.00031 0.00003
In2 -0.00017 -0.00033 0.00006
In3 -0.01164 -0.00059 -0.00064
In4 0.00237 0.00001 -0.00047
In5 0.00131 -0.00020 0.00024
In6 -0.00002 -0.00014 -0.00025
In7 -0.00005 -0.00013 0.00011
In8 -0.00053 -0.00002 0.00046
In9 0.00005 0.00037 -0.00016
In10 -0.00005 -0.00039 -0.00001
In11 -0.01237 0.00032 0.00110
In12 0.00009 0.00016 -0.00027
In13 0.00010 0.00018 0.00007
In14 0.01912 -0.00025 -0.00051
In15 0.00211 0.00076 0.00090
In16 -0.00008 -0.00025 0.00013

In14 moved by -0.00002 0.01500 -0.00033; energy -245367.655942
Si1 0.00006 -0.00019 0.00013
Si2 0.00003 -0.00014 0.00006
Si3 -0.00013 0.00001 0.00000
Si4 0.00021 0.00010 -0.00007
Si5 -0.00010 0.00016 -0.00037
Si6 0.00013 -0.00014 -0.00009
Si7 -0.00010 0.00014 -0.00005
Si8 -0.00013 0.00008 -0.00029
Si9 0.00014 -0.00041 -0.00031
Si10 -0.00002 -0.00008 -0.00007
Si11 0.00018 0.00001 0.00024
Si12 -0.00043 0.00068 -0.00027
Si13 -0.00004 0.00023 0.00004
Si14 -0.00009 -0.00021 0.00025
Si15 -0.00017 0.00007 0.00012
Si16 0.00020 -0.00003 0.00011
Si17 0.00001 0.00001 0.00018
Si18 0.00006 0.00002 -0.00015
Si19 0.00022 -0.00019 0.00031
Si20 -0.00002 -0.00019 0.00012
Si21 -0.00007 0.00015 0.00011
Si22 0.00022 -0.00039 -0.00088
Si23 -0.00011 -0.00098 0.00166
Si24 -0.00005 -0.00001 -0.00001
Ni1 -0.00014 0.00017 0.00007
Ni2 0.00030 -0.00002 -0.00008
Ni3 -0.00014 -0.00005 0.00035
Ni4 0.00012 0.00004 -0.00005
Ni5 -0.00009 -0.00001 0.00010
Ni6 0.00003 0.00007 0.00010
Ni7 0.00017 0.00004 -0.00018
Ni8 -0.00040 0.00007 0.00027
Ni9 0.00003 0.00009 -0.00005
Ni10 -0.00041 -0.00009 -0.00004
Ni11 0.00039 0.00009 -0.00044
Ni12 0.00014 -0.00002 -0.00004
Ni13 -0.00025 -0.00007 0.00003
Ni14 0.00017 -0.00015 0.00043
Ni15 -0.00008 -0.00004 -0.00005
Ni16 0.00045 -0.00002 -0.00017
Ni17 -0.00025 -0.00016 -0.00025
Ni18 0.00018 0.00001 -0.00021
Ni19 -0.00006 0.00050 -0.00067
Ni20 -0.00012 0.00020 0.00035
Ni21 -0.00046 -0.00003 -0.00018
Ni22 -0.00023 0.00038 -0.00072
Ni23 -0.00007 -0.00004 0.00002
Ni24 0.00018 0.00052 0.00029
In1 0.00008 0.00036 0.00005
In2 -0.00015 -0.00043 0.00010
In3 0.00115 0.02048 0.01393
In4 -0.00023 -0.00102 -0.00618
In5 0.00079 0.00056 0.00014
In6 -0.00002 -0.00008 -0.00026
In7 -0.00007 -0.00015 0.00012
In8 -0.00045 -0.00040 0.00067
In9 0.00004 0.00037 -0.00008
In10 -0.00011 -0.00041 -0.00007
In11 -0.00022 0.01723 0.01328
In12 0.00005 0.00010 -0.00028
In13 0.00011 0.00018 0.00003
In14 0.00000 -0.03541 -0.01348
In15 -0.00032 -0.00140 -0.00777
In16 -0.00009 -0.00021 0.00014

In14 moved by 0.00002 -0.01500 0.00033; energy -245367.655929
Si1 0.00006 0.00017 0.00029
Si2 0.00003 -0.00005 0.00009
Si3 -0.00014 0.00005 0.00000
Si4 0.00022 0.00012 -0.00010
Si5 -0.00009 0.00004 -0.00042
Si6 0.00014 -0.00027 -0.00004
Si7 -0.00010 0.00004 -0.00006
Si8 -0.00013 0.00003 0.00099
Si9 0.00014 -0.00033 -0.00009
Si10 -0.00001 -0.00010 -0.00004
Si11 0.00014 0.00007 0.00025
Si12 -0.00047 0.00004 -0.00025
Si13 0.00000 0.00027 -0.00010
Si14 0.00007 -0.00005 -0.00043
Si15 -0.00028 0.00008 -0.00024
Si16 0.00020 -0.00011 0.00007
Si17 -0.00006 0.00013 0.00009
Si18 -0.00006 -0.00009 -0.00041
Si19 -0.00017 -0.00045 -0.00066
Si20 -0.00003 -0.00023 0.00010
Si21 -0.00008 0.00017 0.00009
Si22 0.00003 -0.00010 0.00055
Si23 0.00016 0.00056 -0.00081
Si24 -0.00004 -0.00001 -0.00004
Ni1 -0.00014 0.00000 0.00008
Ni2 0.00030 0.00004 -0.00001
Ni3 -0.00022 0.00006 -0.00034
Ni4 0.00011 -0.00010 -0.00079
Ni5 -0.00012 -0.00001 0.00000
Ni6 0.00004 0.00010 0.00024
Ni7 0.00017 -0.00004 -0.00030
Ni8 -0.00034 0.00036 -0.00086
Ni9 0.00004 0.00003 -0.00009
Ni10 -0.00043 -0.00004 -0.00002
Ni11 0.00034 -0.00017 0.00047
Ni12 0.00015 0.00002 -0.00002
Ni13 -0.00025 -0.00006 0.00000
Ni14 0.00018 -0.00034 0.00064
Ni15 -0.00008 -0.00003 0.00000
Ni16 0.00045 0.00001 -0.00010
Ni17 -0.00002 -0.00011 0.00007
Ni18 0.00021 -0.00002 0.00013
Ni19 -0.00001 0.00039 0.00005
Ni20 -0.00013 0.00018 0.00033
Ni21 -0.00012 0.00022 0.00025
Ni22 0.00012 0.00020 0.00002
Ni23 -0.00012 -0.00007 0.00001
Ni24 0.00000 -0.00051 -0.00062
In1 0.00008 0.00029 0.00004
In2 -0.00016 -0.00029 0.00002
In3 -0.00077 -0.02103 -0.01390
In4 0.00026 0.00107 0.00607
In5 0.00082 -0.00081 0.00047
In6 -0.00001 -0.00018 -0.00025
In7 -0.00005 -0.00011 0.00014
In8 -0.00041 0.00027 0.00005
In9 0.00007 0.00040 -0.00017
In10 -0.00005 -0.00038 0.00003
In11 0.00066 -0.01759 -0.01322
In12 0.00009 0.00020 -0.00027
In13 0.00011 0.00018 0.00009
In14 -0.00025 0.03544 0.01298
In15 -0.00002 0.00271 0.00987
In16 -0.00007 -0.00026 0.00010

In14 moved by -0.00049 -0.00091 0.01496; energy -245367.655777
Si1 0.00007 -0.00025 0.00040
Si2 0.00003 -0.00007 0.00010
Si3 -0.00013 0.00001 0.00002
Si4 0.00023 0.00024 0.00020
Si5 -0.00009 -0.00002 -0.00046
Si6 0.00015 -0.00017 -0.00011
Si7 -0.00010 0.00005 -0.00006
Si8 -0.00016 0.00008 0.00013
Si9 0.00019 -0.00056 0.00058
Si10 -0.00002 -0.00006 -0.00008
Si11 0.00018 0.00003 0.00027
Si12 -0.00056 0.00045 -0.00159
Si13 -0.00001 0.00027 0.00004
Si14 -0.00006 -0.00017 0.00041
Si15 -0.00011 0.00001 -0.00001
Si16 0.00018 -0.00011 0.00012
Si17 -0.00002 0.00012 0.00012
Si18 0.00006 0.00015 -0.00054
Si19 -0.00019 -0.00073 -0.00049
Si20 -0.00002 -0.00022 0.00009
Si21 -0.00006 0.00015 0.00011
Si22 0.00001 -0.00069 0.00028
Si23 0.00021 0.00249 -0.00162
Si24 -0.00008 0.00000 -0.00004
Ni1 -0.00012 0.00007 -0.00013
Ni2 0.00030 -0.00008 -0.00007
Ni3 -0.00019 0.00028 -0.00025
Ni4 0.00013 -0.00007 -0.00030
Ni5 -0.00011 0.00005 0.00011
Ni6 0.00002 0.00005 0.00028
Ni7 0.00017 0.00000 -0.00023
Ni8 -0.00043 0.00032 -0.00025
Ni9 0.00004 0.00007 -0.00009
Ni10 -0.00042 -0.00005 0.00000
Ni11 0.00033 -0.00015 -0.00111
Ni12 0.00015 -0.00002 -0.00002
Ni13 -0.00022 -0.00011 -0.00003
Ni14 0.00031 -0.00033 0.00033
Ni15 -0.00007 0.00002 -0.00010
Ni16 0.00045 -0.00003 -0.00010
Ni17 -0.00024 -0.00017 0.00017
Ni18 0.00018 -0.00002 -0.00002
Ni19 -0.00061 0.00204 -0.00132
Ni20 -0.00015 0.00018 0.00039
Ni21 -0.00026 0.00020 -0.00042
Ni22 0.00040 0.00058 -0.00034
Ni23 -0.00010 -0.00005 0.00001
Ni24 0.00020 -0.00184 -0.00104
In1 0.00007 0.00041 0.00008
In2 -0.00014 -0.00042 0.00001
In3 0.00051 0.01141 0.00775
In4 0.00087 -0.00614 0.02338
In5 0.00084 -0.00085 0.00029
In6 -0.00004 -0.00014 -0.00025
In7 -0.00005 -0.00015 0.00014
In8 -0.00057 -0.00002 0.00049
In9 -0.00002 0.00025 -0.00010
In10 0.00002 -0.00035 0.00013
In11 -0.00081 0.01391 0.00960
In12 0.00007 0.00018 -0.00028
In13 0.00012 0.00020 0.00006
In14 -0.00053 -0.01245 -0.07302
In15 0.00031 -0.00755 0.03830
In16 -0.00007 -0.00025 0.00011

In14 moved by 0.00049 0.00091 -0.01496; energy -245367.655548
Si1 0.00005 0.00024 0.00002
Si2 0.00004 -0.00013 0.00006
Si3 -0.00013 0.00006 -0.00002
Si4 0.00021 -0.00003 -0.00037
Si5 -0.00009 0.00021 -0.00033
Si6 0.00013 -0.00025 -0.00001
Si7 -0.00010 0.00013 -0.00004
Si8 -0.00010 0.00003 0.00059
Si9 0.00009 -0.00017 -0.00100
Si10 -0.00001 -0.00011 -0.00004
Si11 0.00015 0.00005 0.00023
Si12 -0.00034 0.00027 0.00106
Si13 -0.00004 0.00025 -0.00010
Si14 0.00003 -0.00010 -0.00059
Si15 -0.00035 0.00016 -0.00011
Si16 0.00022 -0.00004 0.00006
Si17 -0.00003 0.00002 0.00015
Si18 -0.00006 -0.00023 -0.00002
Si19 0.00026 0.00010 0.00016
Si20 -0.00003 -0.00021 0.00013
Si21 -0.00009 0.00017 0.00009
Si22 0.00026 0.00023 -0.00061
Si23 -0.00018 -0.00292 0.00254
Si24 -0.00001 -0.00002 -0.00002
Ni1 -0.00016 0.00009 0.00028
Ni2 0.00031 0.00010 -0.00002
Ni3 -0.00017 -0.00027 0.00023
Ni4 0.00011 0.00001 -0.00057
Ni5 -0.00010 -0.00006 -0.00002
Ni6 0.00005 0.00013 0.00006
Ni7 0.00016 0.00001 -0.00025
Ni8 -0.00031 0.00010 -0.00034
Ni9 0.00003 0.00004 -0.00005
Ni10 -0.00042 -0.00008 -0.00006
Ni11 0.00040 0.00006 0.00120
Ni12 0.00014 0.00002 -0.00003
Ni13 -0.00028 -0.00002 0.00007
Ni14 0.00005 -0.00014 0.00076
Ni15 -0.00009 -0.00008 0.00005
Ni16 0.00046 0.00002 -0.00017
Ni17 -0.00003 -0.00010 -0.00035
Ni18 0.00022 0.00000 -0.00006
Ni19 0.00053 -0.00114 0.00062
Ni20 -0.00009 0.00020 0.00029
Ni21 -0.00034 -0.00002 0.00053
Ni22 -0.00050 -0.00002 -0.00036
Ni23 -0.00010 -0.00006 0.00001
Ni24 -0.00001 0.00184 0.00075
In1 0.00009 0.00024 0.00001
In2 -0.00016 -0.00029 0.00011
In3 -0.00020 -0.01206 -0.00838
In4 -0.00091 0.00663 -0.02489
In5 0.00077 0.00059 0.00042
In6 0.00001 -0.00011 -0.00026
In7 -0.00007 -0.00011 0.00012
In8 -0.00030 -0.00008 0.00023
In9 0.00013 0.00052 -0.00015
In10 -0.00018 -0.00043 -0.00016
In11 0.00133 -0.01442 -0.00907
In12 0.00007 0.00012 -0.00027
In13 0.00010 0.00017 0.00007
In14 0.00030 0.01286 0.07182
In15 -0.00059 0.00826 -0.03411
In16 -0.00009 -0.00021 0.00013

In15 moved by 0.01500 0.00000 -0.00028; energy -245367.656090
Si1 0.00008 0.00001 0.00020
Si2 0.00003 -0.00010 0.00006
Si3 -0.00014 0.00004 -0.00001
Si4 0.00017 0.00011 -0.00010
Si5 -0.00005 0.00010 -0.00038
Si6 0.00014 -0.00021 -0.00008
Si7 -0.00010 0.00009 -0.00006
Si8 -0.00009 0.00001 0.00029
Si9 0.00020 -0.00037 -0.00028
Si10 -0.00002 -0.00009 -0.00006
Si11 0.00017 0.00004 0.00027
Si12 -0.00034 0.00031 -0.00030
Si13 -0.00002 0.00024 0.00000
Si14 0.00001 0.00004 -0.00035
Si15 -0.00025 0.00003 0.00029
Si16 0.00019 -0.00007 0.00008
Si17 -0.00004 0.00009 0.00021
Si18 0.00001 -0.00008 -0.00016
Si19 0.00053 -0.00075 -0.00027
Si20 -0.00003 -0.00020 0.00014
Si21 -0.00008 0.00017 0.00010
Si22 0.00404 0.00027 -0.00072
Si23 0.00146 -0.00065 0.00013
Si24 -0.00004 -0.00003 -0.00003
Ni1 -0.00013 0.00009 0.00006
Ni2 0.00030 0.00002 -0.00004
Ni3 -0.00018 -0.00002 0.00004
Ni4 0.00017 0.00000 -0.00043
Ni5 -0.00011 -0.00001 0.00008
Ni6 0.00000 0.00008 0.00017
Ni7 0.00016 0.00000 -0.00026
Ni8 -0.00052 0.00021 -0.00020
Ni9 0.00001 0.00004 -0.00006
Ni10 -0.00041 -0.00005 -0.00003
Ni11 0.00044 -0.00012 0.00010
Ni12 0.00015 0.00000 -0.00004
Ni13 -0.00025 -0.00006 0.00003
Ni14 0.00011 -0.00017 -0.00017
Ni15 -0.00008 -0.00003 -0.00003
Ni16 0.00045 -0.00002 -0.00015
Ni17 -0.00014 -0.00015 0.00004
Ni18 0.00019 -0.00001 -0.00009
Ni19 -0.00038 0.00107 0.00069
Ni20 -0.00011 0.00019 0.00032
Ni21 -0.00032 0.00024 0.00096
Ni22 -0.00008 0.00016 -0.00049
Ni23 -0.00010 -0.00006 0.00002
Ni24 -0.00182 -0.00046 0.00046
In1 0.00008 0.00031 0.00004
In2 -0.00015 -0.00035 0.00009
In3 0.01240 -0.00071 -0.00061
In4 -0.00043 -0.00007 -0.00002
In5 0.00053 -0.00005 0.00049
In6 -0.00001 -0.00012 -0.00026
In7 -0.00007 -0.00013 0.00013
In8 -0.00028 -0.00010 0.00027
In9 0.00006 0.00039 -0.00007
In10 -0.00009 -0.00039 -0.00002
In11 -0.00010 0.00003 0.00025
In12 0.00008 0.00015 -0.00026
In13 0.00010 0.00019 0.00005
In14 -0.00239 0.00010 -0.00050
In15 -0.01285 0.00102 0.00032
In16 -0.00009 -0.00022 0.00010

In15 moved by -0.01500 0.00000 0.00028; energy -245367.656119
Si1 0.00004 -0.00002 0.00021
Si2 0.00003 -0.00010 0.00009
Si3 -0.00013 0.00003 0.00002
Si4 0.00027 0.00011 -0.00007
Si5 -0.00014 0.00010 -0.00041
Si6 0.00013 -0.00021 -0.00005
Si7 -0.00010 0.00009 -0.00005
Si8 -0.00017 0.00010 0.00043
Si9 0.00008 -0.00036 -0.00014
Si10 -0.00001 -0.00009 -0.00005
Si11 0.00016 0.00004 0.00023
Si12 -0.00056 0.00042 -0.00021
Si13 -0.00003 0.00028 -0.00007
Si14 -0.00003 -0.00032 0.00016
Si15 -0.00021 0.00013 -0.00043
Si16 0.00020 -0.00008 0.00011
Si17 -0.00001 0.00005 0.00006
Si18 -0.00001 0.00000 -0.00041
Si19 -0.00050 0.00012 -0.00010
Si20 -0.00002 -0.00023 0.00008
Si21 -0.00008 0.00015 0.00011
Si22 -0.00377 -0.00074 0.00050
Si23 -0.00142 0.00019 0.00085
Si24 -0.00005 0.00000 -0.00002
Ni1 -0.00015 0.00008 0.00008
Ni2 0.00030 0.00000 -0.00005
Ni3 -0.00018 0.00002 -0.00004
Ni4 0.00006 -0.00006 -0.00043
Ni5 -0.00009 -0.00001 0.00001
Ni6 0.00007 0.00009 0.00016
Ni7 0.00017 0.00001 -0.00022
Ni8 -0.00022 0.00021 -0.00038
Ni9 0.00005 0.00007 -0.00008
Ni10 -0.00043 -0.00008 -0.00004
Ni11 0.00029 0.00003 -0.00006
Ni12 0.00014 0.00000 -0.00002
Ni13 -0.00025 -0.00007 0.00000
Ni14 0.00024 -0.00031 0.00127
Ni15 -0.00008 -0.00004 -0.00002
Ni16 0.00045 0.00001 -0.00013
Ni17 -0.00013 -0.00012 -0.00021
Ni18 0.00020 -0.00001 0.00001
Ni19 0.00032 -0.00017 -0.00152
Ni20 -0.00013 0.00019 0.00037
Ni21 -0.00028 -0.00003 -0.00086
Ni22 -0.00004 0.00041 -0.00021
Ni23 -0.00009 -0.00005 0.00000
Ni24 0.00200 0.00041 -0.00097
In1 0.00008 0.00034 0.00005
In2 -0.00015 -0.00037 0.00004
In3 -0.01208 -0.00061 -0.00045
In4 0.00046 0.00017 -0.00012
In5 0.00109 -0.00020 0.00017
In6 -0.00002 -0.00013 -0.00025
In7 -0.00005 -0.00013 0.00013
In8 -0.00058 -0.00002 0.00048
In9 0.00006 0.00038 -0.00018
In10 -0.00008 -0.00039 -0.00001
In11 0.00054 -0.00022 0.00026
In12 0.00007 0.00015 -0.00028
In13 0.00011 0.00018 0.00007
In14 0.00219 0.00010 0.00012
In15 0.01256 0.00075 0.00237
In16 -0.00008 -0.00024 0.00013

In15 moved by -0.00002 0.01500 -0.00033; energy -245367.655904
Si1 0.00005 -0.00002 0.00021
Si2 0.00003 -0.00009 0.00014
Si3 -0.00013 0.00002 0.00002
Si4 0.00022 0.00013 0.00000
Si5 -0.00010 0.00011 -0.00042
Si6 0.00014 -0.00017 0.00001
Si7 -0.00011 0.00008 -0.00005
Si8 -0.00012 0.00002 0.00040
Si9 0.00013 -0.00034 0.00001
Si10 -0.00001 -0.00008 -0.00005
Si11 0.00016 0.00004 0.00025
Si12 -0.00053 0.00029 -0.00036
Si13 -0.00003 0.00026 -0.00006
Si14 -0.00002 -0.00025 -0.00005
Si15 -0.00016 0.00005 -0.00014
Si16 0.00020 -0.00007 0.00008
Si17 -0.00008 0.00015 0.00015
Si18 -0.00003 -0.00005 -0.00024
Si19 -0.00061 0.00152 -0.00041
Si20 -0.00002 -0.00024 0.00010
Si21 -0.00007 0.00016 0.00010
Si22 0.00039 -0.00120 -0.00029
Si23 -0.00048 0.00793 -0.00144
Si24 -0.00005 0.00001 -0.00001
Ni1 -0.00014 0.00008 -0.00006
Ni2 0.00030 -0.00001 -0.00013
Ni3 -0.00018 0.00007 -0.00008
Ni4 0.00010 -0.00007 -0.00046
Ni5 -0.00010 -0.00001 0.00000
Ni6 0.00004 0.00004 0.00019
Ni7 0.00017 0.00001 -0.00021
Ni8 -0.00038 0.00030 -0.00027
Ni9 0.00003 0.00006 -0.00010
Ni10 -0.00042 -0.00007 -0.00005
Ni11 0.00033 -0.00004 -0.00065
Ni12 0.00014 0.00000 -0.00006
Ni13 -0.00022 -0.00004 -0.00004
Ni14 0.00007 -0.00024 0.00067
Ni15 -0.00011 -0.00007 0.00004
Ni16 0.00046 0.00003 -0.00014
Ni17 -0.00007 -0.00016 0.00005
Ni18 0.00020 0.00003 0.00003
Ni19 0.00113 0.00556 -0.01254
Ni20 -0.00012 0.00020 0.00033
Ni21 0.00073 0.00047 -0.00077
Ni22 -0.00147 0.00019 0.00133
Ni23 -0.00008 -0.00006 0.00000
Ni24 0.00015 0.00860 0.01859
In1 0.00007 0.00037 0.00009
In2 -0.00014 -0.00037 0.00006
In3 0.00066 0.02281 0.01159
In4 -0.00018 0.00003 -0.00038
In5 0.00085 -0.00013 0.00045
In6 -0.00003 -0.00014 -0.00026
In7 -0.00005 -0.00012 0.00014
In8 -0.00047 0.00000 0.00005
In9 0.00008 0.00048 -0.00012
In10 -0.00010 -0.00042 -0.00009
In11 0.00044 0.00013 0.00096
In12 0.00008 0.00015 -0.00026
In13 0.00010 0.00016 0.00005
In14 -0.00043 -0.00201 -0.00909
In15 -0.00012 -0.04385 -0.00693
In16 -0.00007 -0.00023 0.00012

In15 moved by 0.00002 -0.01500 0.00033; energy -245367.655824
Si1 0.00006 0.00001 0.00020
Si2 0.00004 -0.00011 0.00001
Si3 -0.00013 0.00005 -0.00002
Si4 0.00022 0.00009 -0.00017
Si5 -0.00009 0.00008 -0.00037
Si6 0.00013 -0.00025 -0.00014
Si7 -0.00009 0.00011 -0.00006
Si8 -0.00014 0.00010 0.00031
Si9 0.00015 -0.00039 -0.00042
Si10 -0.00002 -0.00010 -0.00006
Si11 0.00017 0.00004 0.00024
Si12 -0.00037 0.00044 -0.00016
Si13 -0.00002 0.00025 -0.00001
Si14 0.00000 0.00000 -0.00013
Si15 -0.00029 0.00010 0.00002
Si16 0.00020 -0.00008 0.00010
Si17 0.00003 -0.00002 0.00012
Si18 0.00003 -0.00003 -0.00033
Si19 0.00066 -0.00218 0.00008
Si20 -0.00002 -0.00019 0.00012
Si21 -0.00008 0.00016 0.00010
Si22 -0.00013 0.00073 -0.00012
Si23 0.00045 -0.00832 0.00263
Si24 -0.00005 -0.00003 -0.00005
Ni1 -0.00014 0.00009 0.00020
Ni2 0.00030 0.00003 0.00004
Ni3 -0.00018 -0.00007 0.00009
Ni4 0.00013 0.00001 -0.00039
Ni5 -0.00011 0.00000 0.00009
Ni6 0.00003 0.00014 0.00015
Ni7 0.00016 -0.00001 -0.00026
Ni8 -0.00036 0.00013 -0.00030
Ni9 0.00003 0.00006 -0.00004
Ni10 -0.00042 -0.00005 -0.00002
Ni11 0.00039 -0.00005 0.00068
Ni12 0.00014 0.00000 0.00000
Ni13 -0.00028 -0.00009 0.00008
Ni14 0.00028 -0.00024 0.00040
Ni15 -0.00005 0.00001 -0.00009
Ni16 0.00045 -0.00004 -0.00013
Ni17 -0.00020 -0.00011 -0.00022
Ni18 0.00019 -0.00004 -0.00010
Ni19 -0.00117 -0.00473 0.01239
Ni20 -0.00012 0.00018 0.00036
Ni21 -0.00131 -0.00027 0.00085
Ni22 0.00136 0.00039 -0.00206
Ni23 -0.00011 -0.00005 0.00002
Ni24 0.00007 -0.00857 -0.01837
In1 0.00009 0.00028 -0.00001
In2 -0.00016 -0.00035 0.00007
In3 -0.00034 -0.02387 -0.01294
In4 0.00021 0.00008 0.00021
In5 0.00077 -0.00014 0.00020
In6 -0.00001 -0.00012 -0.00025
In7 -0.00007 -0.00014 0.00013
In8 -0.00040 -0.00010 0.00071
In9 0.00004 0.00030 -0.00012
In10 -0.00006 -0.00037 0.00005
In11 0.00000 -0.00037 -0.00041
In12 0.00007 0.00015 -0.00029
In13 0.00011 0.00020 0.00007
In14 0.00024 0.00210 0.00862
In15 -0.00020 0.04541 0.00855
In16 -0.00009 -0.00023 0.00012

In15 moved by -0.00049 -0.00091 0.01496; energy -245367.655216
Si1 0.00005 -0.00001 -0.00004
Si2 0.00003 -0.00009 0.00012
Si3 -0.00014 0.00003 -0.00001
Si4 0.00023 0.00006 -0.00032
Si5 -0.00011 0.00008 -0.00033
Si6 0.00012 -0.00027 -0.00006
Si7 -0.00010 0.00010 -0.00004
Si8 -0.00013 -0.00002 0.00051
Si9 0.00015 -0.00042 -0.00027
Si10 -0.00001 -0.00009 -0.00006
Si11 0.00015 0.00001 0.00025
Si12 -0.00045 0.00086 -0.00030
Si13 -0.00004 0.00028 0.00000
Si14 -0.00033 0.00025 0.00125
Si15 -0.00023 0.00011 0.00051
Si16 0.00022 -0.00005 0.00008
Si17 -0.00003 -0.00001 0.00002
Si18 0.00007 -0.00010 -0.00004
Si19 0.00337 -0.00021 0.00734
Si20 -0.00005 -0.00023 0.00016
Si21 -0.00007 0.00020 0.00013
Si22 0.00027 -0.00127 0.01410
Si23 -0.00094 0.00257 -0.00450
Si24 -0.00005 0.00001 -0.00002
Ni1 -0.00013 0.00012 0.00038
Ni2 0.00030 0.00002 -0.00010
Ni3 -0.00019 0.00001 0.00009
Ni4 0.00011 -0.00008 -0.00053
Ni5 -0.00009 -0.00001 0.00008
Ni6 0.00004 0.00011 0.00019
Ni7 0.00017 0.00000 -0.00024
Ni8 -0.00039 0.00010 -0.00072
Ni9 0.00003 0.00006 -0.00012
Ni10 -0.00042 -0.00007 -0.00002
Ni11 0.00040 -0.00014 0.00079
Ni12 0.00014 0.00001 -0.00001
Ni13 -0.00030 -0.00004 0.00009
Ni14 0.00008 -0.00028 -0.00037
Ni15 -0.00009 0.00001 0.00000
Ni16 0.00050 -0.00003 -0.00022
Ni17 -0.00011 -0.00019 -0.00031
Ni18 0.00019 0.00000 -0.00017
Ni19 -0.00034 -0.01681 0.03215
Ni20 -0.00012 0.00019 0.00030
Ni21 -0.00056 -0.00020 -0.00084
Ni22 0.00038 0.00049 -0.00153
Ni23 -0.00009 -0.00007 -0.00001
Ni24 0.00104 0.02272 0.04191
In1 0.00008 0.00033 0.00007
In2 -0.00015 -0.00039 0.00002
In3 -0.00039 0.00843 0.00327
In4 -0.00004 -0.00109 -0.00002
In5 0.00078 -0.00040 0.00014
In6 -0.00001 -0.00011 -0.00029
In7 -0.00006 -0.00012 0.00013
In8 -0.00046 0.00018 -0.00021
In9 0.00005 0.00044 0.00017
In10 -0.00017 -0.00047 -0.00008
In11 0.00031 0.00054 0.00086
In12 0.00008 0.00013 -0.00024
In13 0.00010 0.00015 0.00005
In14 0.00071 -0.00753 0.03497
In15 -0.00330 -0.00760 -0.12825
In16 -0.00009 -0.00020 0.00014

In15 moved by 0.00049 0.00091 -0.01496; energy -245367.655275
Si1 0.00007 0.00000 0.00045
Si2 0.00003 -0.00011 0.00003
Si3 -0.00013 0.00004 0.00001
Si4 0.00021 0.00015 0.00016
Si5 -0.00008 0.00011 -0.00046
Si6 0.00015 -0.00015 -0.00006
Si7 -0.00011 0.00009 -0.00007
Si8 -0.00013 0.00013 0.00020
Si9 0.00013 -0.00030 -0.00014
Si10 -0.00002 -0.00008 -0.00005
Si11 0.00018 0.00007 0.00024
Si12 -0.00045 -0.00014 -0.00021
Si13 -0.00001 0.00024 -0.00006
Si14 0.00031 -0.00052 -0.00146
Si15 -0.00023 0.00005 -0.00064
Si16 0.00017 -0.00010 0.00010
Si17 -0.00002 0.00015 0.00025
Si18 -0.00007 0.00002 -0.00052
Si19 -0.00326 -0.00042 -0.00754
Si20 0.00000 -0.00020 0.00005
Si21 -0.00009 0.00012 0.00007
Si22 -0.00003 0.00078 -0.01418
Si23 0.00093 -0.00300 0.00527
Si24 -0.00004 -0.00003 -0.00003
Ni1 -0.00015 0.00005 -0.00024
Ni2 0.00030 0.00000 0.00000
Ni3 -0.00018 0.00000 -0.00009
Ni4 0.00012 0.00001 -0.00033
Ni5 -0.00012 0.00000 0.00001
Ni6 0.00002 0.00007 0.00014
Ni7 0.00016 0.00001 -0.00024
Ni8 -0.00035 0.00033 0.00013
Ni9 0.00004 0.00006 -0.00002
Ni10 -0.00042 -0.00006 -0.00004
Ni11 0.00032 0.00006 -0.00075
Ni12 0.00015 -0.00001 -0.00005
Ni13 -0.00020 -0.00010 -0.00006
Ni14 0.00027 -0.00019 0.00147
Ni15 -0.00008 -0.00008 -0.00005
Ni16 0.00041 0.00001 -0.00006
Ni17 -0.00016 -0.00009 0.00015
Ni18 0.00020 -0.00001 0.00009
Ni19 0.00043 0.01647 -0.03078
Ni20 -0.00012 0.00020 0.00038
Ni21 -0.00005 0.00040 0.00095
Ni22 -0.00052 0.00008 0.00086
Ni23 -0.00010 -0.00003 0.00003
Ni24 -0.00067 -0.02121 -0.03993
In1 0.00008 0.00032 0.00001
In2 -0.00016 -0.00033 0.00010
In3 0.00078 -0.00935 -0.00364
In4 0.00007 0.00119 -0.00007
In5 0.00083 0.00015 0.00050
In6 -0.00003 -0.00014 -0.00022
In7 -0.00006 -0.00014 0.00013
In8 -0.00040 -0.00027 0.00096
In9 0.00007 0.00033 -0.00042
In10 0.00000 -0.00032 0.00005
In11 0.00013 -0.00076 -0.00039
In12 0.00007 0.00016 -0.00031
In13 0.00012 0.00021 0.00007
In14 -0.00097 0.00822 -0.03747
In15 0.00271 0.00811 0.12760
In16 -0.00007 -0.00027 0.00010

In16 moved by 0.01500 0.00000 -0.00028; energy -245367.655882
Si1 0.00006 0.00000 0.00020
Si2 0.00001 -0.00010 0.00008
Si3 -0.00016 0.00003 0.00001
Si4 0.00023 0.00011 -0.00009
Si5 -0.00010 0.00010 -0.00039
Si6 0.00016 -0.00022 -0.00007
Si7 -0.00013 0.00009 -0.00006
Si8 -0.00013 0.00006 0.00035
Si9 0.00014 -0.00037 -0.00021
Si10 0.00001 -0.00008 -0.00004
Si11 0.00062 0.00005 0.00025
Si12 -0.00045 0.00037 -0.00027
Si13 0.00001 0.00024 -0.00003
Si14 -0.00001 -0.00013 -0.00009
Si15 -0.00023 0.00007 -0.00006
Si16 0.00017 -0.00006 0.00009
Si17 -0.00005 0.00008 0.00014
Si18 -0.00005 -0.00004 -0.00028
Si19 0.00002 -0.00033 -0.00017
Si20 0.00010 -0.00021 0.00012
Si21 0.00003 0.00014 0.00008
Si22 0.00013 -0.00024 -0.00017
Si23 0.00003 -0.00023 0.00039
Si24 0.00097 -0.00002 0.00007
Ni1 -0.00012 0.00009 0.00006
Ni2 0.00029 -0.00001 -0.00006
Ni3 -0.00018 0.00001 0.00000
Ni4 0.00011 -0.00003 -0.00042
Ni5 -0.00012 0.00001 0.00006
Ni6 0.00001 0.00008 0.00018
Ni7 0.00055 0.00001 -0.00025
Ni8 -0.00037 0.00020 -0.00028
Ni9 -0.00001 0.00007 -0.00008
Ni10 -0.00038 -0.00007 -0.00003
Ni11 0.00037 -0.00004 0.00003
Ni12 0.00032 -0.00001 -0.00003
Ni13 -0.00021 -0.00006 0.00002
Ni14 0.00017 -0.00025 0.00054
Ni15 0.00009 -0.00003 -0.00002
Ni16 0.00101 -0.00001 -0.00015
Ni17 -0.00011 -0.00013 -0.00009
Ni18 0.00033 -0.00002 -0.00005
Ni19 -0.00004 0.00046 -0.00032
Ni20 -0.00026 0.00019 0.00029
Ni21 -0.00028 0.00010 0.00003
Ni22 -0.00006 0.00030 -0.00035
Ni23 -0.00081 -0.00005 0.00006
Ni24 0.00008 0.00002 -0.00016
In1 0.00005 0.00033 0.00004
In2 -0.00012 -0.00036 0.00006
In3 0.00018 -0.00041 -0.00027
In4 0.00001 0.00006 -0.00008
In5 0.00081 -0.00012 0.00033
In6 0.00017 -0.00015 -0.00024
In7 0.00018 -0.00014 0.00011
In8 -0.00043 -0.00006 0.00038
In9 0.00017 0.00039 -0.00013
In10 -0.00016 -0.00040 -0.00002
In11 0.00021 -0.00010 0.00027
In12 0.01762 0.00047 -0.00007
In13 0.02299 -0.00008 -0.00067
In14 -0.00010 0.00010 -0.00023
In15 -0.00017 0.00060 0.00109
In16 -0.04316 -0.00025 0.00060

In16 moved by -0.01500 0.00000 0.00028; energy -245367.655866
Si1 0.00006 -0.00001 0.00021
Si2 0.00005 -0.00010 0.00007
Si3 -0.00011 0.00003 0.00000
Si4 0.00021 0.00010 -0.00008
Si5 -0.00009 0.00010 -0.00040
Si6 0.00012 -0.00020 -0.00005
Si7 -0.00007 0.00010 -0.00005
Si8 -0.00013 0.00006 0.00036
Si9 0.00014 -0.00036 -0.00021
Si10 -0.00004 -0.00009 -0.00008
Si11 -0.00029 0.00003 0.00024
Si12 -0.00045 0.00036 -0.00026
Si13 -0.00006 0.00026 -0.00003
Si14 -0.00001 -0.00014 -0.00009
Si15 -0.00023 0.00008 -0.00007
Si16 0.00023 -0.00008 0.00010
Si17 0.00000 0.00006 0.00013
Si18 0.00005 -0.00003 -0.00028
Si19 0.00003 -0.00031 -0.00016
Si20 -0.00014 -0.00022 0.00013
Si21 -0.00018 0.00016 0.00012
Si22 0.00012 -0.00024 -0.00016
Si23 0.00002 -0.00023 0.00041
Si24 -0.00106 -0.00001 0.00011
Ni1 -0.00016 0.00008 0.00008
Ni2 0.00032 0.00003 -0.00005
Ni3 -0.00018 0.00000 0.00000
Ni4 0.00012 -0.00003 -0.00043
Ni5 -0.00009 -0.00002 0.00003
Ni6 0.00006 0.00009 0.00016
Ni7 -0.00021 -0.00001 -0.00020
Ni8 -0.00037 0.00022 -0.00030
Ni9 0.00008 0.00004 -0.00006
Ni10 -0.00046 -0.00006 -0.00003
Ni11 0.00036 -0.00004 0.00001
Ni12 -0.00004 0.00001 0.00000
Ni13 -0.00029 -0.00008 0.00001
Ni14 0.00018 -0.00023 0.00054
Ni15 -0.00025 -0.00003 -0.00004
Ni16 -0.00011 0.00000 -0.00012
Ni17 -0.00015 -0.00014 -0.00009
Ni18 0.00006 0.00000 -0.00003
Ni19 -0.00004 0.00045 -0.00032
Ni20 0.00002 0.00021 0.00029
Ni21 -0.00029 0.00010 0.00004
Ni22 -0.00005 0.00027 -0.00036
Ni23 0.00062 -0.00006 -0.00003
Ni24 0.00010 0.00001 -0.00016
In1 0.00011 0.00032 0.00005
In2 -0.00018 -0.00035 0.00006
In3 0.00016 -0.00041 -0.00031
In4 0.00002 0.00006 -0.00007
In5 0.00081 -0.00013 0.00033
In6 -0.00020 -0.00014 -0.00025
In7 -0.00030 -0.00013 0.00012
In8 -0.00044 -0.00005 0.00037
In9 -0.00005 0.00038 -0.00011
In10 0.00000 -0.00038 -0.00002
In11 0.00022 -0.00012 0.00027
In12 -0.01746 0.00040 0.00051
In13 -0.02278 -0.00028 0.00020
In14 -0.00010 0.00011 -0.00025
In15 -0.00016 0.00058 0.00111
In16 0.04299 0.00000 -0.00094

In16 moved by -0.00002 0.01500 -0.00033; energy -245367.655777
Si1 0.00006 -0.00001 0.00024
Si2 0.00003 -0.00013 0.00017
Si3 -0.00012 0.00006 -0.00010
Si4 0.00022 0.00013 -0.00009
Si5 -0.00009 0.00011 -0.00040
Si6 0.00012 -0.00022 -0.00007
Si7 -0.00009 0.00006 0.00033
Si8 -0.00013 0.00004 0.00036
Si9 0.00014 -0.00037 -0.00020
Si10 -0.00003 -0.00007 -0.00011
Si11 0.00017 -0.00040 0.00048
Si12 -0.00046 0.00038 -0.00026
Si13 -0.00002 0.00038 -0.00035
Si14 -0.00002 -0.00010 -0.00007
Si15 -0.00022 0.00009 0.00002
Si16 0.00019 -0.00015 0.00007
Si17 -0.00004 0.00007 0.00008
Si18 -0.00002 -0.00007 -0.00017
Si19 0.00003 -0.00034 -0.00019
Si20 -0.00004 0.00000 -0.00111
Si21 -0.00004 0.00037 0.00136
Si22 0.00014 -0.00022 -0.00016
Si23 0.00003 -0.00023 0.00041
Si24 -0.00038 0.00510 -0.01669
Ni1 -0.00015 0.00008 0.00011
Ni2 0.00030 -0.00007 -0.00010
Ni3 -0.00018 0.00001 -0.00002
Ni4 0.00011 -0.00006 -0.00042
Ni5 -0.00011 0.00005 0.00014
Ni6 0.00004 0.00012 0.00012
Ni7 0.00017 0.00028 -0.00033
Ni8 -0.00037 0.00022 -0.00030
Ni9 0.00003 -0.00014 -0.00013
Ni10 -0.00043 0.00006 -0.00024
Ni11 0.00038 -0.00004 0.00002
Ni12 0.00013 0.00002 -0.00082
Ni13 -0.00025 -0.00021 0.00032
Ni14 0.00017 -0.00025 0.00044
Ni15 -0.00007 0.00013 0.00050
Ni16 0.00048 0.00002 0.00107
Ni17 -0.00012 -0.00009 0.00003
Ni18 0.00022 0.00007 0.00015
Ni19 -0.00005 0.00043 -0.00032
Ni20 -0.00013 0.00014 0.00092
Ni21 -0.00029 0.00011 0.00002
Ni22 -0.00006 0.00025 -0.00038
Ni23 -0.00009 0.00030 0.00048
Ni24 0.00010 0.00001 -0.00015
In1 0.00009 0.00036 0.00005
In2 -0.00016 -0.00039 0.00007
In3 0.00015 -0.00042 -0.00029
In4 -0.00001 0.00006 -0.00006
In5 0.00082 -0.00014 0.00031
In6 -0.00005 -0.00048 -0.00151
In7 -0.00004 0.00000 0.00117
In8 -0.00044 -0.00004 0.00041
In9 0.00007 0.00042 -0.00018
In10 -0.00008 -0.00031 -0.00018
In11 0.00023 -0.00013 0.00025
In12 0.00041 0.00790 0.01785
In13 0.00031 0.04646 0.00689
In14 -0.00009 0.00013 -0.00026
In15 -0.00016 0.00059 0.00113
In16 -0.00034 -0.05993 -0.01032

In16 moved by 0.00002 -0.01500 0.00033; energy -245367.655721
Si1 0.00006 0.00000 0.00017
Si2 0.00003 -0.00006 -0.00002
Si3 -0.00015 0.00001 0.00010
Si4 0.00022 0.00009 -0.00008
Si5 -0.00010 0.00010 -0.00039
Si6 0.00015 -0.00020 -0.00006
Si7 -0.00011 0.00013 -0.00044
Si8 -0.00013 0.00008 0.00036
Si9 0.00014 -0.00036 -0.00021
Si10 -0.00001 -0.00010 0.00000
Si11 0.00016 0.00047 0.00002
Si12 -0.00044 0.00034 -0.00026
Si13 -0.00003 0.00012 0.00029
Si14 0.00000 -0.00017 -0.00011
Si15 -0.00024 0.00006 -0.00014
Si16 0.00021 0.00000 0.00010
Si17 -0.00001 0.00008 0.00020
Si18 0.00002 -0.00001 -0.00040
Si19 0.00002 -0.00030 -0.00014
Si20 -0.00001 -0.00043 0.00131
Si21 -0.00011 -0.00006 -0.00115
Si22 0.00011 -0.00026 -0.00017
Si23 0.00001 -0.00023 0.00040
Si24 0.00029 -0.00529 0.01636
Ni1 -0.00013 0.00010 0.00003
Ni2 0.00031 0.00009 0.00000
Ni3 -0.00018 0.00000 0.00002
Ni4 0.00012 0.00000 -0.00044
Ni5 -0.00010 -0.00006 -0.00005
Ni6 0.00003 0.00006 0.00021
Ni7 0.00016 -0.00028 -0.00015
Ni8 -0.00037 0.00020 -0.00028
Ni9 0.00003 0.00026 -0.00001
Ni10 -0.00041 -0.00019 0.00018
Ni11 0.00035 -0.00004 0.00002
Ni12 0.00015 -0.00002 0.00077
Ni13 -0.00025 0.00007 -0.00028
Ni14 0.00018 -0.00023 0.00064
Ni15 -0.00010 -0.00019 -0.00054
Ni16 0.00042 -0.00004 -0.00135
Ni17 -0.00015 -0.00018 -0.00020
Ni18 0.00018 -0.00008 -0.00023
Ni19 -0.00002 0.00048 -0.00032
Ni20 -0.00011 0.00023 -0.00020
Ni21 -0.00029 0.00008 0.00006
Ni22 -0.00005 0.00032 -0.00032
Ni23 -0.00010 -0.00042 -0.00056
Ni24 0.00008 0.00001 -0.00016
In1 0.00007 0.00029 0.00004
In2 -0.00015 -0.00033 0.00005
In3 0.00019 -0.00040 -0.00028
In4 0.00003 0.00005 -0.00009
In5 0.00080 -0.00011 0.00034
In6 0.00001 0.00021 0.00101
In7 -0.00008 -0.00025 -0.00093
In8 -0.00043 -0.00007 0.00034
In9 0.00005 0.00035 -0.00006
In10 -0.00008 -0.00047 0.00015
In11 0.00021 -0.00009 0.00029
In12 -0.00026 -0.00775 -0.01809
In13 -0.00011 -0.04655 -0.00769
In14 -0.00011 0.00008 -0.00023
In15 -0.00018 0.00059 0.00107
In16 0.00020 0.06030 0.01151

In16 moved by -0.00049 -0.00091 0.01496; energy -245367.655684
Si1 0.00006 -0.00002 0.00022
Si2 0.00003 -0.00024 0.00019
Si3 -0.00012 -0.00009 -0.00010
Si4 0.00023 0.00013 -0.00010
Si5 -0.00010 0.00004 -0.00038
Si6 0.00011 -0.00011 -0.00024
Si7 -0.00009 0.00024 0.00007
Si8 -0.00013 0.00005 0.00038
Si9 0.00013 -0.00036 -0.00020
Si10 -0.00003 -0.00041 -0.00045
Si11 0.00013 -0.00013 -0.00033
Si12 -0.00044 0.00036 -0.00026
Si13 -0.00003 0.00041 -0.00023
Si14 0.00002 -0.00020 -0.00015
Si15 -0.00024 0.00009 -0.00006
Si16 0.00019 -0.00007 0.00022
Si17 -0.00001 0.00013 0.00037
Si18 0.00000 -0.00006 -0.00026
Si19 0.00003 -0.00022 -0.00018
Si20 -0.00001 -0.00108 0.00104
Si21 0.00001 -0.00010 0.00424
Si22 0.00013 -0.00027 -0.00014
Si23 0.00002 -0.00024 0.00038
Si24 0.00053 -0.01558 0.03334
Ni1 -0.00015 0.00011 0.00011
Ni2 0.00029 0.00006 -0.00015
Ni3 -0.00018 0.00003 -0.00001
Ni4 0.00012 -0.00004 -0.00043
Ni5 -0.00010 -0.00001 0.00013
Ni6 0.00004 0.00006 0.00018
Ni7 0.00015 -0.00057 -0.00033
Ni8 -0.00037 0.00019 -0.00032
Ni9 0.00003 -0.00002 -0.00035
Ni10 -0.00041 0.00026 0.00047
Ni11 0.00036 -0.00005 0.00002
Ni12 0.00017 0.00040 0.00147
Ni13 -0.00025 -0.00041 -0.00019
Ni14 0.00014 -0.00025 0.00064
Ni15 -0.00007 0.00039 0.00055
Ni16 0.00044 0.00036 0.00038
Ni17 -0.00013 -0.00015 -0.00007
Ni18 0.00019 -0.00009 -0.00004
Ni19 -0.00005 0.00045 -0.00032
Ni20 -0.00009 0.00130 0.00296
Ni21 -0.00030 0.00014 0.00009
Ni22 -0.00006 0.00026 -0.00040
Ni23 0.00004 0.00359 0.00518
Ni24 0.00011 0.00001 -0.00017
In1 0.00009 0.00039 0.00013
In2 -0.00015 -0.00042 0.00011
In3 0.00017 -0.00042 -0.00027
In4 0.00001 0.00005 -0.00006
In5 0.00082 -0.00014 0.00032
In6 -0.00001 -0.00249 0.00118
In7 -0.00007 -0.00041 0.00016
In8 -0.00043 -0.00007 0.00038
In9 0.00008 0.00040 -0.00012
In10 -0.00009 -0.00049 -0.00003
In11 0.00024 -0.00009 0.00025
In12 -0.00041 0.01946 0.02416
In13 -0.00106 0.00513 -0.00116
In14 -0.00011 0.00012 -0.00025
In15 -0.00018 0.00059 0.00111
In16 0.00077 -0.00992 -0.07268

In16 moved by 0.00049 0.00091 -0.01496; energy -245367.655614
Si1 0.00006 0.00001 0.00019
Si2 0.00003 0.00005 -0.00004
Si3 -0.00014 0.00016 0.00011
Si4 0.00020 0.00008 -0.00007
Si5 -0.00009 0.00016 -0.00040
Si6 0.00016 -0.00031 0.00011
Si7 -0.00011 -0.00006 -0.00018
Si8 -0.00013 0.00007 0.00034
Si9 0.00015 -0.00037 -0.00022
Si10 0.00000 0.00024 0.00034
Si11 0.00020 0.00023 0.00086
Si12 -0.00046 0.00037 -0.00026
Si13 -0.00001 0.00011 0.00017
Si14 -0.00003 -0.00007 -0.00003
Si15 -0.00022 0.00007 -0.00007
Si16 0.00021 -0.00008 -0.00003
Si17 -0.00004 0.00001 -0.00009
Si18 -0.00001 -0.00002 -0.00031
Si19 0.00002 -0.00041 -0.00015
Si20 -0.00004 0.00061 -0.00083
Si21 -0.00016 0.00043 -0.00412
Si22 0.00012 -0.00022 -0.00019
Si23 0.00002 -0.00022 0.00042
Si24 -0.00068 0.01658 -0.03546
Ni1 -0.00013 0.00006 0.00003
Ni2 0.00031 -0.00004 0.00006
Ni3 -0.00018 -0.00002 0.00001
Ni4 0.00011 -0.00002 -0.00043
Ni5 -0.00011 -0.00001 -0.00005
Ni6 0.00003 0.00012 0.00015
Ni7 0.00018 0.00057 -0.00015
Ni8 -0.00038 0.00024 -0.00026
Ni9 0.00004 0.00014 0.00023
Ni10 -0.00043 -0.00039 -0.00054
Ni11 0.00037 -0.00003 0.00002
Ni12 0.00012 -0.00039 -0.00151
Ni13 -0.00025 0.00027 0.00023
Ni14 0.00021 -0.00023 0.00045
Ni15 -0.00009 -0.00046 -0.00060
Ni16 0.00046 -0.00037 -0.00069
Ni17 -0.00014 -0.00012 -0.00010
Ni18 0.00020 0.00007 -0.00004
Ni19 -0.00002 0.00046 -0.00032
Ni20 -0.00016 -0.00091 -0.00236
Ni21 -0.00028 0.00005 -0.00001
Ni22 -0.00005 0.00032 -0.00031
Ni23 -0.00023 -0.00396 -0.00566
Ni24 0.00007 0.00002 -0.00015
In1 0.00007 0.00025 -0.00005
In2 -0.00015 -0.00030 0.00002
In3 0.00017 -0.00040 -0.00031
In4 0.00002 0.00007 -0.00009
In5 0.00080 -0.00012 0.00034
In6 -0.00002 0.00220 -0.00166
In7 -0.00005 0.00017 0.00010
In8 -0.00044 -0.00004 0.00037
In9 0.00004 0.00037 -0.00013
In10 -0.00007 -0.00029 0.00000
In11 0.00020 -0.00013 0.00029
In12 0.00047 -0.01847 -0.02418
In13 0.00133 -0.00458 0.00161
In14 -0.00008 0.00008 -0.00023
In15 -0.00015 0.00059 0.00108
In16 -0.00084 0.00782 0.07474
```

The force constants are Φ(iα, jβ) = −ΔF(jβ)/Δu(iα), with the forces at rest taken off. In the first cell the force on Si1 changes by -0.20368 eV/Å along its shift, so its spring that way is 0.20368/0.015 = 13.579 eV/Å² from this one sense. The two senses are averaged, and symmetry supplies the other atoms.

An exact Φ is symmetric, and each row sums to zero over the atoms, since moving the whole crystal costs nothing. The raw one is asymmetric by 9.7e-05 eV/Å² in root mean square and 0.0028 at most, and its sums miss zero by up to 0.00024. Both faults were taken out. That repair, weighted by the masses and applied to a mode's eigenvector, measures the mode's noise, which is taken as no less than the root-mean-square asymmetry divided by the mode's mean mass, weighted by the squared displacements. For the lowest mode its size is 8.11e-06 eV/Å²/amu, which is worth 521.47 × √8.11e-06 = 1.5 cm⁻¹. A mode whose frequency is under its own noise can't be told from zero.

Each site's own block of Φ gives the springs that hold it when all other atoms stand still, and the frequencies at which it would rattle alone:

| Site | Atoms | Principal springs (eV/Å²) | Lone frequencies (cm⁻¹) |
| --- | --- | --- | --- |
| Si1 | 1 | 3.98 7.97 13.58 | 196 278 363 |
| Si2 | 1 | 3.83 8.01 13.53 | 193 278 362 |
| Si3 | 1 | 7.39 10.09 11.46 | 268 313 333 |
| Si4 | 1 | 7.42 10.10 11.52 | 268 313 334 |
| Si5 | 1 | 6.91 9.44 12.05 | 259 302 342 |
| Si6 | 1 | 6.88 9.36 12.01 | 258 301 341 |
| Si7 | 1 | 4.20 7.75 13.69 | 202 274 364 |
| Si8 | 1 | 4.39 7.80 13.62 | 206 275 363 |
| Si9 | 1 | 8.29 9.54 11.82 | 283 304 338 |
| Si10 | 1 | 8.27 9.21 11.74 | 283 299 337 |
| Si11 | 1 | 6.91 8.06 10.49 | 259 279 319 |
| Si12 | 1 | 6.69 8.29 10.81 | 255 283 323 |
| Si13 | 1 | 3.90 7.97 13.56 | 194 278 362 |
| Si14 | 1 | 4.00 8.22 12.78 | 197 282 352 |
| Si15 | 1 | 7.23 9.73 11.32 | 265 307 331 |
| Si16 | 1 | 7.33 10.06 11.49 | 266 312 334 |
| Si17 | 1 | 6.94 9.28 12.04 | 259 300 341 |
| Si18 | 1 | 6.94 9.21 12.35 | 259 299 346 |
| Si19 | 1 | 7.48 8.82 14.14 | 269 292 370 |
| Si20 | 1 | 4.22 7.84 13.61 | 202 275 363 |
| Si21 | 1 | 8.31 9.38 11.77 | 284 301 338 |
| Si22 | 1 | 7.09 7.35 14.63 | 262 267 376 |
| Si23 | 1 | 4.66 5.37 8.44 | 212 228 286 |
| Si24 | 1 | 7.17 8.39 11.11 | 263 285 328 |
| Ni1 | 1 | 8.95 9.33 12.07 | 204 208 236 |
| Ni2 | 1 | 8.87 9.17 11.96 | 203 206 235 |
| Ni3 | 1 | 7.37 9.03 19.36 | 185 205 300 |
| Ni4 | 1 | 4.02 9.60 19.80 | 136 211 303 |
| Ni5 | 1 | 4.37 8.93 10.51 | 142 203 221 |
| Ni6 | 1 | 4.36 8.97 10.55 | 142 204 221 |
| Ni7 | 1 | 8.89 9.04 11.76 | 203 205 233 |
| Ni8 | 1 | 9.02 9.14 12.14 | 204 206 237 |
| Ni9 | 1 | 7.36 8.91 19.42 | 185 203 300 |
| Ni10 | 1 | 4.11 9.67 19.92 | 138 212 304 |
| Ni11 | 1 | 3.93 10.11 10.79 | 135 216 224 |
| Ni12 | 1 | 3.92 9.94 10.67 | 135 215 222 |
| Ni13 | 1 | 8.88 9.23 11.94 | 203 207 235 |
| Ni14 | 1 | 9.11 9.60 12.01 | 205 211 236 |
| Ni15 | 1 | 7.43 9.11 19.40 | 186 205 300 |
| Ni16 | 1 | 4.01 9.61 19.86 | 136 211 303 |
| Ni17 | 1 | 4.74 8.92 10.75 | 148 203 223 |
| Ni18 | 1 | 4.44 8.89 10.47 | 143 203 220 |
| Ni19 | 1 | 6.64 8.86 18.05 | 175 203 289 |
| Ni20 | 1 | 9.18 9.25 11.97 | 206 207 236 |
| Ni21 | 1 | 7.47 8.46 18.72 | 186 198 294 |
| Ni22 | 1 | 6.23 8.32 18.81 | 170 196 295 |
| Ni23 | 1 | 3.86 9.79 10.80 | 134 213 224 |
| Ni24 | 1 | 7.20 8.31 18.08 | 183 196 289 |
| In1 | 1 | 4.00 5.58 10.06 | 97 115 154 |
| In2 | 1 | 4.00 5.59 10.08 | 97 115 155 |
| In3 | 1 | 1.75 1.91 4.76 | 64 67 106 |
| In4 | 1 | 1.44 2.41 4.92 | 58 76 108 |
| In5 | 1 | 3.23 3.92 7.29 | 87 96 131 |
| In6 | 1 | 0.92 4.10 5.01 | 47 99 109 |
| In7 | 1 | 2.76 3.48 5.13 | 81 91 110 |
| In8 | 1 | 2.16 3.18 4.86 | 71 87 107 |
| In9 | 1 | 3.93 5.62 10.25 | 96 115 156 |
| In10 | 1 | 4.00 5.59 10.00 | 97 115 154 |
| In11 | 1 | 0.90 1.79 4.37 | 46 65 102 |
| In12 | 1 | 0.94 1.92 5.08 | 47 67 110 |
| In13 | 1 | 3.15 3.94 5.62 | 86 97 115 |
| In14 | 1 | 1.28 2.04 5.25 | 55 70 111 |
| In15 | 1 | 0.84 2.90 8.69 | 45 83 143 |
| In16 | 1 | 2.87 3.54 5.47 | 82 92 114 |

### The modes

Dividing Φ by the square roots of the two masses gives the dynamical matrix, whose eigenvalues are the squared frequencies. Three are the crystal's rigid translations, which leaves 189 optical modes. The matrix was first split by the point group's representations, so that each mode has a label however close two frequencies lie. By symmetry the optical modes are 189A, allowed in both Raman and infrared spectra.

For the highest mode the eigenvalue is 0.6335 eV/Å²/amu, and 521.47 × √0.6335 = 415.1 cm⁻¹. The number of atoms that take part is the inverse of the sum of the squares of their shares of the kinetic energy.

| Mode | cm⁻¹ | THz | Symmetry | Allowed in | Atoms taking part | Kinetic energy and motion |
| --- | --- | --- | --- | --- | --- | --- |
| 1 | 8.1 | 0.24 | A | Raman and infrared | 45.3 | In 42%, Ni 40%, Si 19% |
| 2 | 10.2 | 0.31 | A | Raman and infrared | 47.1 | Ni 48%, In 29%, Si 23% |
| 3 | 15.2 | 0.46 | A | Raman and infrared | 12.1 | In 84% |
| 4 | 15.6 | 0.47 | A | Raman and infrared | 14.5 | In 83% |
| 5 | 20.0 | 0.60 | A | Raman and infrared | 10.5 | In 77%, Ni 16% |
| 6 | 21.3 | 0.64 | A | Raman and infrared | 48.1 | In 41%, Ni 41%, Si 19% |
| 7 | 23.5 | 0.70 | A | Raman and infrared | 15.3 | In 73%, Ni 19% |
| 8 | 24.4 | 0.73 | A | Raman and infrared | 15.7 | In 68%, Ni 22% |
| 9 | 27.2 | 0.81 | A | Raman and infrared | 39.5 | Ni 44%, In 35%, Si 21% |
| 10 | 28.2 | 0.85 | A | Raman and infrared | 10.4 | In 79% |
| 11 | 30.8 | 0.92 | A | Raman and infrared | 3.2 | In 89% |
| 12 | 32.4 | 0.97 | A | Raman and infrared | 26.4 | Ni 41%, In 40%, Si 19% |
| 13 | 34.9 | 1.05 | A | Raman and infrared | 13.3 | In 76%, Ni 16% |
| 14 | 36.8 | 1.10 | A | Raman and infrared | 22.5 | In 51%, Ni 33%, Si 15% |
| 15 | 37.2 | 1.12 | A | Raman and infrared | 15.7 | In 62%, Ni 26% |
| 16 | 41.6 | 1.25 | A | Raman and infrared | 11.6 | In 85% |
| 17 | 45.6 | 1.37 | A | Raman and infrared | 7.5 | In 75%, Ni 17% |
| 18 | 47.8 | 1.43 | A | Raman and infrared | 21.4 | In 62%, Ni 26% |
| 19 | 50.4 | 1.51 | A | Raman and infrared | 19.4 | In 65%, Ni 24% |
| 20 | 50.7 | 1.52 | A | Raman and infrared | 16.2 | In 50%, Ni 35% |
| 21 | 52.8 | 1.58 | A | Raman and infrared | 34.5 | In 49%, Ni 35%, Si 16% |
| 22 | 52.9 | 1.59 | A | Raman and infrared | 20.0 | In 58%, Ni 29% |
| 23 | 56.7 | 1.70 | A | Raman and infrared | 19.4 | In 73%, Ni 19% |
| 24 | 60.0 | 1.80 | A | Raman and infrared | 18.4 | In 67%, Ni 24% |
| 25 | 62.3 | 1.87 | A | Raman and infrared | 18.3 | In 61%, Ni 27% |
| 26 | 63.7 | 1.91 | A | Raman and infrared | 13.6 | In 58%, Ni 30% |
| 27 | 65.7 | 1.97 | A | Raman and infrared | 13.5 | In 62%, Ni 27% |
| 28 | 66.9 | 2.01 | A | Raman and infrared | 19.0 | In 60%, Ni 29% |
| 29 | 70.5 | 2.11 | A | Raman and infrared | 8.4 | In 81% |
| 30 | 73.2 | 2.19 | A | Raman and infrared | 15.6 | In 59%, Ni 29% |
| 31 | 74.2 | 2.22 | A | Raman and infrared | 5.9 | In 78%, Ni 16% |
| 32 | 75.7 | 2.27 | A | Raman and infrared | 22.5 | In 49%, Ni 38% |
| 33 | 77.5 | 2.32 | A | Raman and infrared | 12.0 | In 67%, Ni 25% |
| 34 | 79.0 | 2.37 | A | Raman and infrared | 24.0 | Ni 49%, In 35%, Si 16% |
| 35 | 81.4 | 2.44 | A | Raman and infrared | 27.1 | Ni 53%, In 28%, Si 19% |
| 36 | 82.1 | 2.46 | A | Raman and infrared | 30.2 | In 50%, Ni 38% |
| 37 | 83.2 | 2.49 | A | Raman and infrared | 30.6 | In 47%, Ni 40% |
| 38 | 83.8 | 2.51 | A | Raman and infrared | 15.3 | In 68%, Ni 25% |
| 39 | 84.8 | 2.54 | A | Raman and infrared | 14.3 | Ni 50%, In 39% |
| 40 | 86.8 | 2.60 | A | Raman and infrared | 12.0 | In 54%, Ni 38% |
| 41 | 87.3 | 2.62 | A | Raman and infrared | 18.5 | Ni 47%, In 40% |
| 42 | 90.6 | 2.72 | A | Raman and infrared | 17.7 | In 50%, Ni 41% |
| 43 | 91.0 | 2.73 | A | Raman and infrared | 25.9 | In 47%, Ni 41% |
| 44 | 93.2 | 2.79 | A | Raman and infrared | 13.4 | In 57%, Ni 35% |
| 45 | 95.4 | 2.86 | A | Raman and infrared | 16.8 | In 61%, Ni 31% |
| 46 | 96.2 | 2.88 | A | Raman and infrared | 13.9 | In 55%, Ni 33% |
| 47 | 97.5 | 2.92 | A | Raman and infrared | 22.2 | In 49%, Ni 38% |
| 48 | 99.8 | 2.99 | A | Raman and infrared | 9.9 | Ni 57%, In 31% |
| 49 | 102.7 | 3.08 | A | Raman and infrared | 27.7 | Ni 48%, In 36%, Si 16% |
| 50 | 103.0 | 3.09 | A | Raman and infrared | 21.5 | Ni 53%, In 27%, Si 20% |
| 51 | 105.4 | 3.16 | A | Raman and infrared | 19.4 | Ni 49%, In 30%, Si 21% |
| 52 | 108.2 | 3.24 | A | Raman and infrared | 22.2 | In 47%, Ni 41% |
| 53 | 108.5 | 3.25 | A | Raman and infrared | 4.1 | In 54%, Ni 39% |
| 54 | 108.9 | 3.27 | A | Raman and infrared | 25.8 | In 45%, Ni 41% |
| 55 | 109.6 | 3.29 | A | Raman and infrared | 4.0 | In 57%, Ni 36% |
| 56 | 110.0 | 3.30 | A | Raman and infrared | 29.3 | Ni 65%, Si 29% |
| 57 | 110.6 | 3.32 | A | Raman and infrared | 5.9 | In 64%, Ni 28% |
| 58 | 110.7 | 3.32 | A | Raman and infrared | 33.0 | Ni 50%, In 28%, Si 21% |
| 59 | 115.9 | 3.48 | A | Raman and infrared | 6.4 | In 86% |
| 60 | 121.5 | 3.64 | A | Raman and infrared | 6.4 | Ni 58%, In 39% |
| 61 | 122.1 | 3.66 | A | Raman and infrared | 11.0 | In 51%, Ni 45% |
| 62 | 122.4 | 3.67 | A | Raman and infrared | 21.9 | In 55%, Ni 39% |
| 63 | 124.3 | 3.73 | A | Raman and infrared | 5.6 | Ni 82% |
| 64 | 124.8 | 3.74 | A | Raman and infrared | 5.0 | In 76%, Ni 17% |
| 65 | 125.1 | 3.75 | A | Raman and infrared | 3.8 | In 75%, Ni 18% |
| 66 | 125.3 | 3.76 | A | Raman and infrared | 6.5 | Ni 53%, In 41% |
| 67 | 125.6 | 3.77 | A | Raman and infrared | 7.5 | Ni 60%, In 34% |
| 68 | 125.9 | 3.78 | A | Raman and infrared | 5.8 | Ni 66%, In 28% |
| 69 | 127.7 | 3.83 | A | Raman and infrared | 23.7 | Ni 51%, In 39% |
| 70 | 128.9 | 3.87 | A | Raman and infrared | 26.2 | Ni 63%, In 27% |
| 71 | 130.3 | 3.91 | A | Raman and infrared | 20.0 | Ni 62%, In 29% |
| 72 | 131.7 | 3.95 | A | Raman and infrared | 18.3 | In 50%, Ni 45% |
| 73 | 132.4 | 3.97 | A | Raman and infrared | 22.9 | Ni 53%, In 41% |
| 74 | 135.9 | 4.07 | A | Raman and infrared | 20.3 | In 48%, Ni 44% |
| 75 | 137.1 | 4.11 | A | Raman and infrared | 15.0 | Ni 53%, In 38% |
| 76 | 138.7 | 4.16 | A | Raman and infrared | 9.4 | Ni 79% |
| 77 | 139.6 | 4.18 | A | Raman and infrared | 12.8 | In 62%, Ni 33% |
| 78 | 144.7 | 4.34 | A | Raman and infrared | 9.5 | In 55%, Ni 38% |
| 79 | 146.0 | 4.38 | A | Raman and infrared | 4.9 | Ni 81% |
| 80 | 148.4 | 4.45 | A | Raman and infrared | 6.4 | In 76%, Ni 21% |
| 81 | 150.2 | 4.50 | A | Raman and infrared | 11.4 | Ni 48%, In 38% |
| 82 | 152.0 | 4.56 | A | Raman and infrared | 8.7 | Ni 50%, In 42% |
| 83 | 153.4 | 4.60 | A | Raman and infrared | 13.2 | Ni 52%, In 28%, Si 20% |
| 84 | 154.2 | 4.62 | A | Raman and infrared | 12.6 | Ni 49%, In 34%, Si 17% |
| 85 | 155.6 | 4.66 | A | Raman and infrared | 9.3 | In 48%, Ni 39% |
| 86 | 157.7 | 4.73 | A | Raman and infrared | 8.9 | Ni 61%, In 27% |
| 87 | 161.6 | 4.84 | A | Raman and infrared | 9.4 | Ni 51%, In 39% |
| 88 | 162.2 | 4.86 | A | Raman and infrared | 9.0 | In 50%, Ni 42% |
| 89 | 169.3 | 5.08 | A | Raman and infrared | 2.5 | Ni 98% |
| 90 | 173.2 | 5.19 | A | Raman and infrared | 3.8 | Ni 84% |
| 91 | 178.7 | 5.36 | A | Raman and infrared | 13.3 | Si 42%, Ni 41%, In 17% |
| 92 | 182.2 | 5.46 | A | Raman and infrared | 11.8 | Ni 43%, Si 34%, In 24% |
| 93 | 187.8 | 5.63 | A | Raman and infrared | 13.0 | Ni 45%, Si 31%, In 24% |
| 94 | 189.9 | 5.69 | A | Raman and infrared | 13.0 | Ni 41%, Si 39%, In 21% |
| 95 | 195.5 | 5.86 | A | Raman and infrared | 6.4 | Ni 76%, Si 23% |
| 96 | 195.7 | 5.87 | A | Raman and infrared | 6.8 | Ni 77%, Si 22% |
| 97 | 199.4 | 5.98 | A | Raman and infrared | 9.7 | Ni 76%, Si 23% |
| 98 | 200.1 | 6.00 | A | Raman and infrared | 7.6 | Ni 76%, Si 24% |
| 99 | 202.4 | 6.07 | A | Raman and infrared | 5.3 | Ni 76%, Si 23% |
| 100 | 202.6 | 6.07 | A | Raman and infrared | 5.4 | Ni 76%, Si 24% |
| 101 | 203.5 | 6.10 | A | Raman and infrared | 6.2 | Ni 76%, Si 24% |
| 102 | 208.7 | 6.26 | A | Raman and infrared | 6.5 | Ni 68%, Si 28% |
| 103 | 211.9 | 6.35 | A | Raman and infrared | 4.5 | Ni 59%, Si 40%; stretches Ni–Si |
| 104 | 213.7 | 6.41 | A | Raman and infrared | 4.4 | Ni 65%, Si 34% |
| 105 | 214.7 | 6.44 | A | Raman and infrared | 4.3 | Ni 75%, Si 24% |
| 106 | 216.1 | 6.48 | A | Raman and infrared | 6.7 | Ni 75%, Si 25% |
| 107 | 217.5 | 6.52 | A | Raman and infrared | 6.6 | Ni 56%, Si 43% |
| 108 | 217.7 | 6.53 | A | Raman and infrared | 11.0 | Ni 60%, Si 40% |
| 109 | 218.2 | 6.54 | A | Raman and infrared | 7.4 | Ni 51%, Si 48%; stretches Ni–Si |
| 110 | 230.5 | 6.91 | A | Raman and infrared | 2.1 | Si 72%, Ni 25% |
| 111 | 232.4 | 6.97 | A | Raman and infrared | 14.1 | Si 53%, Ni 47%; stretches Ni–Si |
| 112 | 233.3 | 6.99 | A | Raman and infrared | 8.4 | Si 51%, Ni 49%; stretches Ni–Si |
| 113 | 234.0 | 7.01 | A | Raman and infrared | 6.3 | Ni 61%, Si 38% |
| 114 | 236.5 | 7.09 | A | Raman and infrared | 11.0 | Ni 60%, Si 39% |
| 115 | 237.4 | 7.12 | A | Raman and infrared | 6.0 | Ni 74%, Si 25% |
| 116 | 239.4 | 7.18 | A | Raman and infrared | 5.6 | Si 56%, Ni 42% |
| 117 | 239.8 | 7.19 | A | Raman and infrared | 7.1 | Ni 74%, Si 25% |
| 118 | 246.4 | 7.39 | A | Raman and infrared | 5.4 | Si 53%, Ni 45% |
| 119 | 248.5 | 7.45 | A | Raman and infrared | 4.5 | Si 77%, Ni 19% |
| 120 | 250.8 | 7.52 | A | Raman and infrared | 11.0 | Si 65%, Ni 33% |
| 121 | 251.7 | 7.54 | A | Raman and infrared | 10.4 | Si 67%, Ni 28% |
| 122 | 254.0 | 7.61 | A | Raman and infrared | 9.3 | Si 76%, Ni 20% |
| 123 | 254.5 | 7.63 | A | Raman and infrared | 11.9 | Si 66%, Ni 27% |
| 124 | 255.0 | 7.64 | A | Raman and infrared | 15.3 | Si 61%, Ni 33% |
| 125 | 258.5 | 7.75 | A | Raman and infrared | 17.0 | Si 58%, Ni 41% |
| 126 | 259.9 | 7.79 | A | Raman and infrared | 3.0 | Si 79%, Ni 18% |
| 127 | 263.8 | 7.91 | A | Raman and infrared | 5.6 | Si 75%, Ni 24%; stretches Ni–Si |
| 128 | 265.7 | 7.96 | A | Raman and infrared | 6.5 | Si 67%, Ni 29% |
| 129 | 266.7 | 8.00 | A | Raman and infrared | 6.8 | Si 66%, Ni 30% |
| 130 | 267.3 | 8.01 | A | Raman and infrared | 5.1 | Si 72%, Ni 28%; stretches Ni–Si |
| 131 | 268.3 | 8.04 | A | Raman and infrared | 5.5 | Si 72%, Ni 28%; stretches Ni–Si |
| 132 | 269.3 | 8.07 | A | Raman and infrared | 4.9 | Si 71%, Ni 29%; stretches Ni–Si |
| 133 | 270.1 | 8.10 | A | Raman and infrared | 5.3 | Si 71%, Ni 29%; stretches Ni–Si |
| 134 | 273.5 | 8.20 | A | Raman and infrared | 3.5 | Si 73%, Ni 27%; stretches Ni–Si |
| 135 | 277.5 | 8.32 | A | Raman and infrared | 3.4 | Si 73%, Ni 27%; stretches Ni–Si |
| 136 | 277.6 | 8.32 | A | Raman and infrared | 3.4 | Si 73%, Ni 27%; stretches Ni–Si |
| 137 | 284.7 | 8.54 | A | Raman and infrared | 2.4 | Si 85%; stretches Ni–Si |
| 138 | 286.4 | 8.58 | A | Raman and infrared | 6.1 | Si 65%, Ni 35%; stretches Ni–Si |
| 139 | 287.0 | 8.60 | A | Raman and infrared | 6.0 | Si 71%, Ni 27%; stretches Ni–Si |
| 140 | 287.4 | 8.62 | A | Raman and infrared | 8.4 | Si 58%, Ni 40%; stretches Ni–Si |
| 141 | 287.9 | 8.63 | A | Raman and infrared | 5.6 | Si 65%, Ni 34%; stretches Ni–Si |
| 142 | 291.7 | 8.74 | A | Raman and infrared | 5.1 | Si 93%; stretches Ni–Si |
| 143 | 292.0 | 8.75 | A | Raman and infrared | 4.1 | Si 93%; stretches Ni–Si |
| 144 | 292.9 | 8.78 | A | Raman and infrared | 4.3 | Si 93%; stretches Ni–Si |
| 145 | 302.6 | 9.07 | A | Raman and infrared | 3.0 | Si 80%, Ni 20%; stretches Ni–Si |
| 146 | 308.3 | 9.24 | A | Raman and infrared | 5.0 | Si 82%, Ni 17%; stretches Ni–Si |
| 147 | 316.4 | 9.49 | A | Raman and infrared | 3.5 | Si 86%; stretches Ni–Si |
| 148 | 324.3 | 9.72 | A | Raman and infrared | 3.5 | Si 79%, Ni 21%; stretches Ni–Si |
| 149 | 326.7 | 9.79 | A | Raman and infrared | 3.1 | Si 79%, Ni 21%; stretches Ni–Si |
| 150 | 327.3 | 9.81 | A | Raman and infrared | 3.3 | Si 78%, Ni 22%; stretches Ni–Si |
| 151 | 335.8 | 10.07 | A | Raman and infrared | 2.6 | Si 85%, Ni 15%; stretches Ni–Si |
| 152 | 335.9 | 10.07 | A | Raman and infrared | 3.9 | Si 85%, Ni 15%; stretches Ni–Si |
| 153 | 336.4 | 10.09 | A | Raman and infrared | 4.2 | Si 89%; stretches Ni–Si |
| 154 | 336.5 | 10.09 | A | Raman and infrared | 4.5 | Si 84%, Ni 15%; stretches Ni–Si |
| 155 | 345.7 | 10.36 | A | Raman and infrared | 3.2 | Si 79%, Ni 21%; stretches Ni–Si |
| 156 | 348.3 | 10.44 | A | Raman and infrared | 3.5 | Si 78%, Ni 21%; stretches Ni–Si |
| 157 | 348.4 | 10.44 | A | Raman and infrared | 4.6 | Si 82%, Ni 18%; stretches Ni–Si |
| 158 | 348.9 | 10.46 | A | Raman and infrared | 3.3 | Si 79%, Ni 20%; stretches Ni–Si |
| 159 | 351.6 | 10.54 | A | Raman and infrared | 4.5 | Si 83%, Ni 17%; stretches Ni–Si |
| 160 | 351.6 | 10.54 | A | Raman and infrared | 5.5 | Si 81%, Ni 18%; stretches Ni–Si |
| 161 | 354.4 | 10.62 | A | Raman and infrared | 4.4 | Si 83%, Ni 17%; stretches Ni–Si |
| 162 | 359.2 | 10.77 | A | Raman and infrared | 2.3 | Si 74%, Ni 25%; stretches Ni–Si |
| 163 | 363.1 | 10.88 | A | Raman and infrared | 2.5 | Si 74%, Ni 25%; stretches Ni–Si |
| 164 | 365.6 | 10.96 | A | Raman and infrared | 2.5 | Si 75%, Ni 25%; stretches Ni–Si |
| 165 | 367.6 | 11.02 | A | Raman and infrared | 3.0 | Si 81%, Ni 19%; stretches Ni–Si |
| 166 | 368.3 | 11.04 | A | Raman and infrared | 4.9 | Si 79%, Ni 21%; stretches Ni–Si |
| 167 | 369.9 | 11.09 | A | Raman and infrared | 4.5 | Si 78%, Ni 22%; stretches Ni–Si |
| 168 | 370.2 | 11.10 | A | Raman and infrared | 6.3 | Si 63%, Ni 37%; stretches Ni–Si |
| 169 | 370.6 | 11.11 | A | Raman and infrared | 4.5 | Si 81%, Ni 19%; stretches Ni–Si |
| 170 | 375.1 | 11.24 | A | Raman and infrared | 1.9 | Si 81%, Ni 19%; stretches Ni–Si |
| 171 | 376.1 | 11.28 | A | Raman and infrared | 2.6 | Si 78%, Ni 21%; stretches Ni–Si |
| 172 | 376.2 | 11.28 | A | Raman and infrared | 2.9 | Si 78%, Ni 22%; stretches Ni–Si |
| 173 | 377.3 | 11.31 | A | Raman and infrared | 13.3 | Si 73%, Ni 26%; stretches Ni–Si |
| 174 | 377.4 | 11.31 | A | Raman and infrared | 11.2 | Si 76%, Ni 24%; stretches Ni–Si |
| 175 | 378.7 | 11.35 | A | Raman and infrared | 7.8 | Si 55%, Ni 45%; stretches Ni–Si |
| 176 | 380.8 | 11.42 | A | Raman and infrared | 4.7 | Si 75%, Ni 24%; stretches Ni–Si |
| 177 | 383.1 | 11.48 | A | Raman and infrared | 4.0 | Si 71%, Ni 28%; stretches Ni–Si |
| 178 | 384.8 | 11.54 | A | Raman and infrared | 2.7 | Si 95%; stretches Ni–Si |
| 179 | 384.9 | 11.54 | A | Raman and infrared | 2.6 | Si 95%; stretches Ni–Si |
| 180 | 384.9 | 11.54 | A | Raman and infrared | 2.4 | Si 95%; stretches Ni–Si |
| 181 | 390.0 | 11.69 | A | Raman and infrared | 4.6 | Ni 71%, Si 29%; stretches Ni–Si |
| 182 | 392.6 | 11.77 | A | Raman and infrared | 3.3 | Si 75%, Ni 25%; stretches Ni–Si |
| 183 | 392.8 | 11.78 | A | Raman and infrared | 4.3 | Si 75%, Ni 25%; stretches Ni–Si |
| 184 | 392.9 | 11.78 | A | Raman and infrared | 6.4 | Si 51%, Ni 49%; stretches Ni–Si |
| 185 | 393.1 | 11.78 | A | Raman and infrared | 7.6 | Ni 64%, Si 36%; stretches Ni–Si |
| 186 | 393.5 | 11.80 | A | Raman and infrared | 4.6 | Ni 85%, Si 15%; stretches Ni–Si |
| 187 | 393.6 | 11.80 | A | Raman and infrared | 8.3 | Ni 84%, Si 16%; stretches Ni–Si |
| 188 | 405.7 | 12.16 | A | Raman and infrared | 3.7 | Si 70%, Ni 30%; stretches Ni–Si |
| 189 | 415.1 | 12.44 | A | Raman and infrared | 2.9 | Si 72%, Ni 28%; stretches Ni–Si |

The eigenvectors of the lowest and highest modes follow, weighted by mass and of unit length, with one partner of any degenerate set:

| Atom | 8 cm⁻¹ (A) | 10 cm⁻¹ (A) | 15 cm⁻¹ (A) | 406 cm⁻¹ (A) | 415 cm⁻¹ (A) |
| --- | --- | --- | --- | --- | --- |
| Si1 | 0.094 0.009 -0.001 | 0.007 -0.097 -0.002 | 0.010 0.005 -0.001 | 0.000 0.000 0.000 | 0.001 0.000 0.000 |
| Si2 | 0.085 0.008 -0.001 | 0.007 -0.103 0.000 | -0.050 -0.010 0.000 | 0.000 0.000 0.000 | 0.000 0.000 0.000 |
| Si3 | 0.088 0.008 -0.001 | 0.007 -0.104 -0.001 | -0.040 -0.008 0.000 | 0.000 0.000 0.000 | 0.000 0.000 0.000 |
| Si4 | 0.094 0.008 -0.001 | 0.007 -0.100 -0.002 | -0.004 0.003 -0.001 | 0.000 -0.001 0.000 | 0.000 0.000 0.000 |
| Si5 | 0.094 0.008 -0.001 | 0.007 -0.101 -0.001 | -0.006 0.002 -0.001 | 0.000 0.001 0.000 | 0.000 0.000 0.000 |
| Si6 | 0.089 0.008 -0.001 | 0.007 -0.105 0.000 | -0.038 -0.007 0.000 | 0.000 -0.001 0.000 | 0.000 0.000 0.000 |
| Si7 | 0.082 0.008 -0.001 | 0.007 -0.104 -0.002 | -0.054 -0.011 0.001 | 0.000 0.000 0.000 | 0.000 0.000 0.000 |
| Si8 | 0.094 0.009 -0.001 | 0.007 -0.096 -0.004 | 0.016 0.006 -0.002 | 0.000 0.000 0.000 | 0.001 0.000 0.000 |
| Si9 | 0.094 0.008 -0.001 | 0.007 -0.090 -0.004 | 0.026 0.009 -0.003 | 0.000 -0.001 -0.001 | 0.000 0.001 0.000 |
| Si10 | 0.077 0.007 -0.001 | 0.006 -0.096 -0.001 | -0.062 -0.013 0.002 | 0.000 0.000 0.000 | 0.000 0.000 0.000 |
| Si11 | 0.075 0.007 -0.001 | 0.006 -0.096 0.004 | -0.063 -0.013 0.001 | 0.000 0.000 0.000 | 0.000 0.000 0.000 |
| Si12 | 0.093 0.008 -0.001 | 0.006 -0.089 0.001 | 0.029 0.009 -0.001 | 0.000 0.001 0.001 | 0.000 -0.001 0.000 |
| Si13 | -0.084 -0.007 0.001 | -0.008 0.098 -0.002 | -0.063 -0.015 0.004 | 0.000 0.000 -0.001 | 0.000 0.000 0.001 |
| Si14 | -0.093 -0.007 0.001 | -0.008 0.094 0.001 | 0.017 0.002 0.001 | -0.149 -0.014 0.031 | 0.088 0.013 -0.025 |
| Si15 | -0.093 -0.008 0.001 | -0.008 0.097 0.001 | -0.001 0.002 0.005 | 0.021 0.016 0.072 | -0.014 -0.005 -0.031 |
| Si16 | -0.088 -0.007 0.001 | -0.008 0.100 -0.001 | -0.050 -0.012 0.005 | 0.000 -0.001 -0.001 | 0.000 0.000 0.000 |
| Si17 | -0.088 -0.008 0.001 | -0.008 0.101 -0.001 | -0.047 -0.011 0.005 | 0.000 0.004 -0.002 | 0.000 0.000 0.000 |
| Si18 | -0.093 -0.008 0.001 | -0.008 0.098 0.001 | -0.004 0.001 0.003 | -0.017 -0.026 -0.004 | 0.012 -0.003 0.005 |
| Si19 | -0.093 -0.008 0.001 | -0.008 0.091 0.002 | 0.024 0.005 0.001 | -0.604 -0.003 -0.271 | 0.360 -0.005 0.206 |
| Si20 | -0.082 -0.007 0.001 | -0.008 0.099 -0.002 | -0.069 -0.016 0.005 | -0.002 0.000 0.000 | 0.000 0.001 0.000 |
| Si21 | -0.078 -0.007 0.001 | -0.007 0.092 -0.001 | -0.079 -0.017 0.006 | 0.000 0.000 0.000 | 0.000 0.000 0.000 |
| Si22 | -0.093 -0.007 0.001 | -0.008 0.092 0.002 | 0.054 0.004 -0.005 | 0.479 0.004 0.072 | 0.723 0.000 0.098 |
| Si23 | -0.093 -0.007 0.001 | -0.008 0.088 0.004 | 0.054 0.005 -0.003 | 0.030 0.006 0.021 | 0.061 0.004 -0.060 |
| Si24 | -0.077 -0.007 0.002 | -0.007 0.092 -0.008 | -0.080 -0.018 0.005 | 0.000 0.000 0.000 | 0.000 -0.001 0.000 |
| Ni1 | 0.135 0.012 -0.001 | 0.010 -0.145 -0.002 | -0.007 0.004 -0.001 | 0.000 0.000 0.000 | 0.000 0.000 0.000 |
| Ni2 | 0.128 0.012 -0.002 | 0.010 -0.152 -0.001 | -0.056 -0.011 0.000 | 0.000 0.000 0.000 | 0.000 0.000 0.000 |
| Ni3 | 0.136 0.012 -0.001 | 0.010 -0.140 -0.004 | 0.019 0.008 -0.002 | 0.000 0.000 0.000 | -0.001 0.000 0.000 |
| Ni4 | 0.136 0.012 -0.001 | 0.010 -0.139 -0.004 | 0.019 0.008 -0.002 | 0.000 -0.001 0.000 | 0.000 0.000 0.000 |
| Ni5 | 0.128 0.012 -0.002 | 0.010 -0.152 -0.003 | -0.055 -0.010 0.000 | 0.000 0.000 0.000 | 0.000 0.000 0.000 |
| Ni6 | 0.136 0.012 -0.001 | 0.010 -0.146 -0.005 | -0.009 0.003 -0.001 | 0.000 0.000 0.000 | 0.000 0.000 0.000 |
| Ni7 | 0.109 0.011 -0.001 | 0.009 -0.143 0.000 | -0.090 -0.018 0.002 | 0.000 0.000 0.000 | 0.000 0.000 0.000 |
| Ni8 | 0.136 0.012 -0.001 | 0.009 -0.132 -0.004 | 0.038 0.012 -0.003 | 0.000 0.000 0.000 | 0.000 0.000 0.000 |
| Ni9 | 0.121 0.011 -0.002 | 0.010 -0.148 0.000 | -0.076 -0.015 0.001 | 0.000 0.000 0.000 | 0.000 0.000 0.000 |
| Ni10 | 0.121 0.011 -0.002 | 0.010 -0.148 -0.002 | -0.075 -0.015 0.001 | 0.000 0.000 0.000 | 0.000 0.000 0.000 |
| Ni11 | 0.136 0.012 -0.001 | 0.009 -0.131 -0.014 | 0.040 0.012 -0.004 | 0.000 -0.001 0.000 | 0.000 0.000 0.000 |
| Ni12 | 0.110 0.011 -0.001 | 0.009 -0.143 -0.013 | -0.091 -0.018 0.004 | 0.000 0.000 0.000 | 0.000 0.000 0.000 |
| Ni13 | -0.127 -0.011 0.002 | -0.011 0.145 -0.003 | -0.070 -0.017 0.007 | 0.000 0.000 0.001 | 0.000 0.000 0.000 |
| Ni14 | -0.135 -0.012 0.002 | -0.011 0.141 0.001 | -0.003 0.003 0.007 | 0.040 -0.001 -0.019 | -0.026 0.003 -0.002 |
| Ni15 | -0.120 -0.010 0.002 | -0.011 0.141 -0.003 | -0.095 -0.022 0.008 | 0.001 -0.002 0.001 | 0.000 0.000 0.000 |
| Ni16 | -0.121 -0.010 0.002 | -0.011 0.141 -0.001 | -0.096 -0.022 0.008 | 0.000 0.002 0.001 | 0.000 0.000 0.000 |
| Ni17 | -0.135 -0.012 0.001 | -0.011 0.141 0.001 | -0.006 0.002 0.008 | -0.009 0.013 -0.002 | 0.005 -0.001 0.002 |
| Ni18 | -0.128 -0.011 0.002 | -0.011 0.146 0.000 | -0.068 -0.016 0.008 | 0.000 -0.001 0.000 | 0.000 0.000 0.000 |
| Ni19 | -0.134 -0.010 0.002 | -0.012 0.128 0.006 | 0.079 0.009 -0.018 | -0.143 -0.247 0.083 | -0.288 0.196 -0.050 |
| Ni20 | -0.112 -0.010 0.002 | -0.010 0.135 -0.001 | -0.113 -0.025 0.008 | 0.000 0.000 0.000 | 0.000 0.000 0.000 |
| Ni21 | -0.135 -0.011 0.001 | -0.011 0.135 0.003 | 0.034 0.005 0.007 | 0.217 -0.143 -0.030 | -0.149 -0.081 -0.024 |
| Ni22 | -0.135 -0.011 0.001 | -0.011 0.135 0.001 | 0.035 0.004 0.007 | 0.189 0.149 -0.013 | -0.131 0.070 -0.037 |
| Ni23 | -0.112 -0.010 0.002 | -0.010 0.134 -0.001 | -0.115 -0.026 0.008 | 0.000 0.000 0.000 | 0.000 0.000 0.000 |
| Ni24 | -0.134 -0.010 0.001 | -0.012 0.128 0.001 | 0.074 0.008 -0.009 | -0.125 0.243 0.062 | -0.251 -0.191 -0.035 |
| In1 | 0.185 0.017 -0.002 | 0.015 -0.212 -0.004 | -0.059 -0.006 -0.002 | 0.000 0.000 0.000 | 0.000 0.000 0.000 |
| In2 | 0.189 0.017 -0.002 | 0.015 -0.212 -0.003 | -0.033 -0.005 0.001 | 0.000 0.000 0.000 | 0.000 0.000 0.000 |
| In3 | -0.147 -0.012 0.001 | -0.008 0.091 0.006 | 0.314 0.056 -0.009 | -0.001 0.000 -0.003 | -0.001 -0.001 0.003 |
| In4 | 0.082 0.001 -0.002 | 0.011 -0.015 -0.008 | 0.302 0.082 -0.023 | 0.000 0.000 0.000 | 0.000 0.000 0.000 |
| In5 | 0.184 0.014 -0.001 | 0.012 -0.121 -0.022 | 0.090 0.042 -0.013 | 0.000 0.000 0.000 | 0.000 0.000 0.000 |
| In6 | 0.241 0.006 -0.006 | 0.021 -0.074 0.037 | -0.121 -0.051 -0.002 | 0.000 0.000 0.000 | 0.000 0.000 0.000 |
| In7 | 0.160 0.009 -0.002 | 0.013 -0.112 -0.008 | -0.141 -0.045 0.006 | 0.000 0.000 0.000 | 0.000 0.000 0.000 |
| In8 | 0.155 0.012 -0.002 | 0.013 -0.113 0.026 | 0.168 0.042 0.005 | 0.000 0.000 0.000 | 0.000 0.000 0.000 |
| In9 | -0.188 -0.016 0.002 | -0.016 0.204 0.000 | -0.038 -0.011 0.011 | 0.002 0.001 0.001 | -0.001 0.000 0.001 |
| In10 | -0.184 -0.016 0.002 | -0.016 0.204 0.000 | -0.072 -0.012 0.008 | 0.000 0.000 -0.002 | 0.000 0.000 0.000 |
| In11 | 0.015 -0.007 0.003 | 0.008 0.002 0.009 | 0.359 0.071 -0.002 | 0.000 0.000 0.001 | 0.000 0.000 0.000 |
| In12 | -0.147 0.003 0.001 | -0.014 -0.029 0.020 | -0.275 -0.058 0.011 | 0.000 0.000 0.000 | 0.000 0.000 0.000 |
| In13 | -0.150 -0.009 0.001 | -0.014 0.131 0.021 | -0.195 -0.046 0.013 | 0.000 0.000 0.000 | 0.000 0.000 0.000 |
| In14 | -0.069 -0.010 -0.002 | 0.003 0.049 0.002 | 0.384 0.087 -0.029 | 0.000 0.000 0.001 | 0.000 0.000 -0.001 |
| In15 | -0.190 -0.015 0.001 | -0.011 0.138 0.009 | 0.276 0.046 -0.029 | -0.004 -0.002 -0.016 | -0.006 0.002 0.006 |
| In16 | -0.140 -0.010 0.005 | -0.015 0.140 -0.044 | -0.232 -0.046 0.006 | 0.000 0.000 0.000 | 0.000 0.000 0.000 |

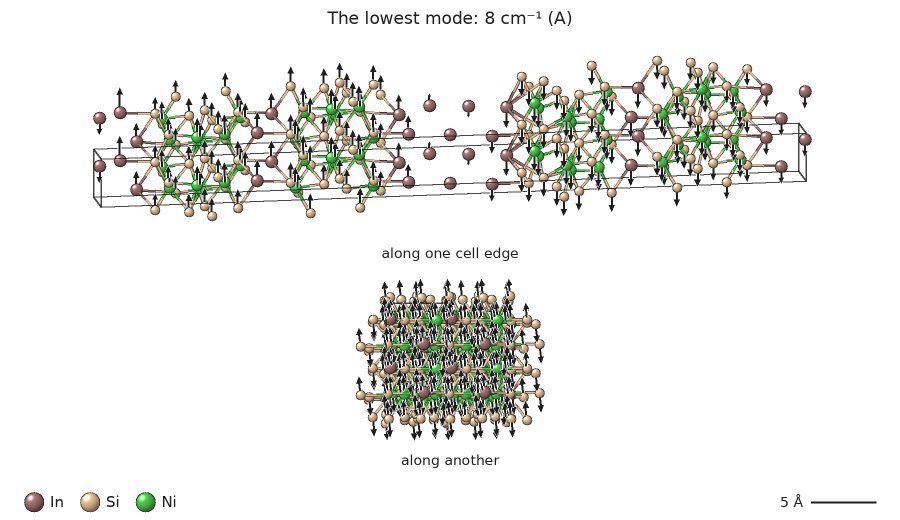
The lowest mode of polymorph S26 of In2Ni3Si3, at 8 cm⁻¹ (A). Its kinetic energy and motion: In 42%, Ni 40%, Si 19%. The arrows give the atoms' displacements, much enlarged and seen along two edges of the cell. Those under 15% of the largest are left out.

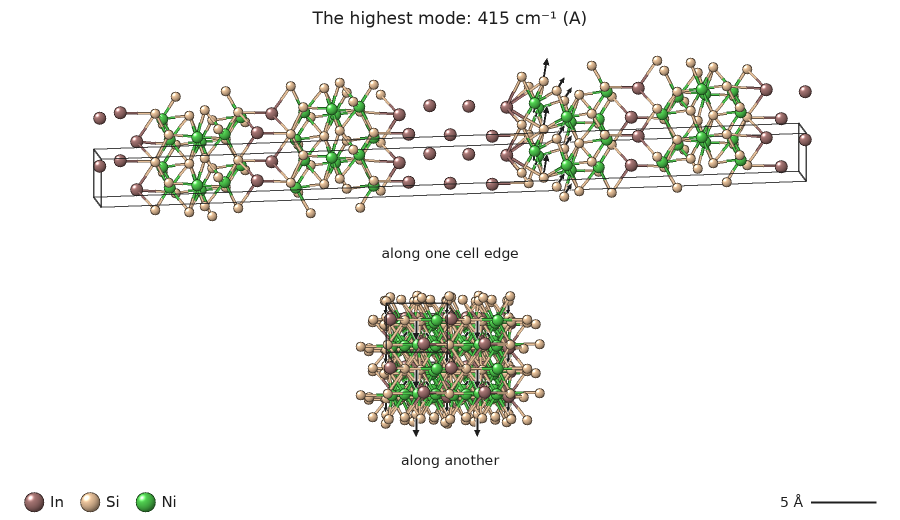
The highest mode of polymorph S26 of In2Ni3Si3, at 415 cm⁻¹ (A). Its kinetic energy and motion: Si 72%, Ni 28%; stretches Ni–Si. The arrows give the atoms' displacements, much enlarged and seen along two edges of the cell. Those under 15% of the largest are left out.

### Convergence and error bars

To test the settings, a mode was frozen in, by 0.03 Å for the atom that moves most, in both senses. The table has its normal coordinate Q in Å √amu, and the returned forces projected on it, in eV/(Å √amu). The frequency is 521.47 times the root of (F₋ − F₊)/2Q.

| Mode | k-mesh | Cutoff (eV) | Q | F₊ | F₋ | cm⁻¹ |
| --- | --- | --- | --- | --- | --- | --- |
| 8 cm⁻¹ (A) | 9×8×1 | 500 | 1.33347 | -0.000330 | 0.000320 | 8.14 |
| 8 cm⁻¹ (A) | 14×11×1 | 500 | 1.33347 | -0.000163 | 0.000378 | 7.43 |
| 8 cm⁻¹ (A) | 9×8×1 | 650 | 1.33347 | -0.000330 | 0.000320 | 8.14 |
| 415 cm⁻¹ (A) | 9×8×1 | 500 | 0.21797 | -0.137454 | 0.138931 | 415.22 |
| 415 cm⁻¹ (A) | 14×11×1 | 500 | 0.21797 | -0.138897 | 0.138206 | 415.75 |
| 415 cm⁻¹ (A) | 9×8×1 | 650 | 0.21797 | -0.137421 | 0.138980 | 415.23 |

So the mode at 8 cm⁻¹ (A) moves by 0.71 for the finer mesh, 0.00 for the higher cutoff, 0.00 for freezing the mode in place of single atoms and 0.13 for the noise in the force constants, which add in quadrature to ±0.8 cm⁻¹.

So the mode at 415 cm⁻¹ (A) moves by 0.54 for the finer mesh, 0.01 for the higher cutoff, 0.15 for freezing the mode in place of single atoms and 0.01 for the noise in the force constants, which add in quadrature to ±0.6 cm⁻¹.

The error bars are numerical, and rounded up. They leave out the functional's own error, which is usually the larger, and all effects of temperature.

### Against the learned potential

The search kept no frequencies for this cell, so they can't be compared.


```
Our DFT code, r²SCAN+rVV10, a relaxation of the cell and the atoms: 64 atoms (P1 at rest), 9×8×1 k-points, 500 eV, 56 s on one NVIDIA H100 GPU
Our DFT code, r²SCAN+rVV10, the forces and stress at rest: 64 atoms (P1 at rest), 9×8×1 k-points, 500 eV, 10 s on one NVIDIA H100 GPU
Our DFT code, r²SCAN+rVV10, the forces of a displaced cell: 64 atoms (P1 at rest), 9×8×1 k-points, 500 eV, 10 s (median of 384 runs) on one NVIDIA H100 GPU
Our DFT code, r²SCAN+rVV10, the forces of a frozen mode: 64 atoms (P1 at rest), 9×8×1 k-points, 500 eV, 9 s (median of 4 runs) on one NVIDIA H100 GPU
Our DFT code, r²SCAN+rVV10, the forces of a frozen mode: 64 atoms (P1 at rest), 14×11×1 k-points, 500 eV, 17 s (median of 4 runs) on one NVIDIA H100 GPU
Our DFT code, r²SCAN+rVV10, the forces of a frozen mode: 64 atoms (P1 at rest), 9×8×1 k-points, 650 eV, 12 s (median of 4 runs) on one NVIDIA H100 GPU
```

### Limits

Only Γ was calculated, so these modes say nothing of distortions that enlarge the cell. They are harmonic, at 0 K.

## Isotope shifts of the vibrations: polymorph S26 of In2Ni3Si3

The modes are from r²SCAN+rVV10, in our DFT code. The log of the vibrations tells of the occupations.

Changing an isotope changes the masses and leaves the force constants alone, so the shifts show which atoms each line belongs to. The dynamical matrix was built again from the force constants that were calculated for the vibrations at Γ, with each of the elements below in turn given another mass, and modes were paired by the overlap of their eigenvectors. A star marks a pair whose squared overlap is under 0.7, where the new mass mixes neighbouring modes and the shift means little. The masses are physical constants.

| Element | Usual mass (amu) | Substituted mass (amu) |
| --- | --- | --- |
| Si | 28.085 | 29.974 |
| Ni | 58.693 | 61.928 |

| cm⁻¹ | Symmetry | Si's share (%), and shift with ³⁰Si (cm⁻¹) | Ni's share (%), and shift with ⁶²Ni (cm⁻¹) |
| --- | --- | --- | --- |
| 8.1 | A | 19, -0.05 | 40, -0.09 |
| 10.2 | A | 23, -0.08 | 48, -0.13 |
| 15.2 | A | 5, -0.03 | 11, -0.05 |
| 15.6 | A | 5, -0.03 | 11, -0.05 |
| 20.0 | A | 8, -0.05 | 16, -0.09 |
| 21.3 | A | 19, -0.13 | 41, -0.24 |
| 23.5 | A | 9, -0.07 | 19, -0.12 |
| 24.4 | A | 10, -0.08 | 22, -0.14 |
| 27.2 | A | 21, -0.19 | 44, -0.33 |
| 28.2 | A | 7, -0.06 | 14, -0.11 |
| 30.8 | A | 4, -0.04 | 7, -0.06 |
| 32.4 | A | 19, -0.20 | 41, -0.36 |
| 34.9 | A | 7, -0.09 | 16, -0.15 |
| 36.8 | A | 15, -0.19 | 33, -0.36 |
| 37.2 | A | 12, -0.14 | 26, -0.24 |
| 41.6 | A | 5, -0.07 | 11, -0.12 |
| 45.6 | A | 7, -0.11 | 17, -0.21 |
| 47.8 | A | 12, -0.18 | 26, -0.34 |
| 50.4 | A | 11, -0.18 | 24, -0.33 |
| 50.7 | A | 15, -0.25 | 35, -0.48 |
| 52.8 | A | 16, -0.28 | 35, -0.50 |
| 52.9 | A | 12, -0.22 | 29, -0.42 |
| 56.7 | A | 8, -0.15 | 19, -0.29 |
| 60.0 | A | 9, -0.19 | 24, -0.39 |
| 62.3 | A | 13, -0.26 | 27, -0.45 |
| 63.7 | A | 12, -0.25 | 30, -0.53 |
| 65.7 | A | 11, -0.24 | 27, -0.50 |
| 66.9 | A | 11, -0.24 | 29, -0.51 |
| 70.5 | A | 5, -0.13 | 13, -0.26 |
| 73.2 | A | 12, -0.30 | 29, -0.62 |
| 74.2 | A | 6, -0.15 | 16, -0.34 |
| 75.7 | A | 13, -0.34 | 38, -0.79 |
| 77.5 | A | 8, -0.20 | 25, -0.49 |
| 79.0 | A | 16, -0.41 | 49, -1.04 |
| 81.4 | A | 19, -0.54 | 53, -1.19 |
| 82.1 | A | 11, -0.30 | 38, -0.86 |
| 83.2 | A | 13, -0.34 | 40, -0.91 |
| 83.8 | A | 7, -0.19 | 25, -0.61 |
| 84.8 | A | 11, -0.32 | 50, -1.09 |
| 86.8 | A | 8, -0.24 | 38, -0.91 |
| 87.3 | A | 13, -0.38 | 47, -1.09 |
| 90.6 | A | 10, -0.32 | 41, -0.98 |
| 91.0 | A | 12, -0.34 | 41, -0.98 |
| 93.2 | A | 8, -0.27 | 35, -0.95 |
| 95.4 | A | 8, -0.26 | 31, -0.86 |
| 96.2 | A | 12, -0.41 | 33, -0.76 |
| 97.5 | A | 13, -0.44 | 38, -1.00 |
| 99.8 | A | 12, -0.41 | 57, -1.52 |
| 102.7 | A | 16, -0.79* | 48, -1.62* |
| 103.0 | A | 20, -0.45* | 53, -1.18* |
| 105.4 | A | 21, -0.74 | 49, -1.38 |
| 108.2 | A | 12, -0.46 | 41, -1.31 |
| 108.5 | A | 7, -0.26 | 39, -1.10 |
| 108.9 | A | 14, -0.51 | 41, -1.09 |
| 109.6 | A | 7, -0.24 | 36, -1.01 |
| 110.0 | A | 29, -1.08 | 65, -1.90 |
| 110.6 | A | 8, -0.12 | 28, -0.58 |
| 110.7 | A | 21, -0.93 | 50, -1.65 |
| 115.9 | A | 3, -0.11 | 11, -0.35 |
| 121.5 | A | 3, -0.14 | 58, -2.17 |
| 122.1 | A | 5, -0.20 | 45, -1.93* |
| 122.4 | A | 6, -0.22 | 39, -1.26 |
| 124.3 | A | 6, -0.25 | 82, -2.78 |
| 124.8 | A | 8, -0.34 | 17, -0.52* |
| 125.1 | A | 7, -0.29 | 18, -0.46 |
| 125.3 | A | 6, -0.25 | 53, -2.00 |
| 125.6 | A | 7, -0.28 | 60, -1.94* |
| 125.9 | A | 6, -0.27 | 66, -1.80 |
| 127.7 | A | 9, -0.41 | 51, -2.17* |
| 128.9 | A | 10, -0.43 | 63, -1.86* |
| 130.3 | A | 9, -0.38 | 62, -2.11 |
| 131.7 | A | 5, -0.24 | 45, -2.19* |
| 132.4 | A | 6, -0.27 | 53, -1.04* |
| 135.9 | A | 8, -0.37 | 44, -1.61 |
| 137.1 | A | 9, -0.42 | 53, -1.97 |
| 138.7 | A | 6, -0.30 | 79, -2.88 |
| 139.6 | A | 5, -0.23 | 33, -1.10 |
| 144.7 | A | 6, -0.32 | 38, -1.25 |
| 146.0 | A | 7, -0.34 | 81, -3.36 |
| 148.4 | A | 3, -0.19 | 21, -1.04 |
| 150.2 | A | 14, -0.71 | 48, -2.03 |
| 152.0 | A | 8, -0.44 | 50, -2.07 |
| 153.4 | A | 20, -1.02 | 52, -2.00 |
| 154.2 | A | 17, -0.86 | 49, -1.84 |
| 155.6 | A | 13, -0.65 | 39, -1.80 |
| 157.7 | A | 12, -0.64 | 61, -2.59 |
| 161.6 | A | 10, -0.51 | 51, -1.98 |
| 162.2 | A | 9, -0.45 | 42, -1.52 |
| 169.3 | A | 1, -0.07 | 98, -4.40 |
| 173.2 | A | 7, -0.44 | 84, -3.87 |
| 178.7 | A | 42, -2.59 | 41, -2.01 |
| 182.2 | A | 34, -2.16 | 43, -2.09 |
| 187.8 | A | 31, -2.05 | 45, -2.31 |
| 189.9 | A | 39, -2.61 | 41, -2.19 |
| 195.5 | A | 23, -1.54 | 76, -3.99 |
| 195.7 | A | 22, -1.50 | 77, -4.04 |
| 199.4 | A | 23, -1.58 | 76, -4.08 |
| 200.1 | A | 24, -1.63 | 76, -4.07 |
| 202.4 | A | 23, -1.61 | 76, -4.16 |
| 202.6 | A | 24, -1.64 | 76, -4.13 |
| 203.5 | A | 24, -1.66 | 76, -4.13 |
| 208.7 | A | 28, -2.28 | 68, -3.97 |
| 211.9 | A | 40, -2.77 | 59, -3.53 |
| 213.7 | A | 34, -2.53 | 65, -3.92 |
| 214.7 | A | 24, -2.15 | 75, -4.51 |
| 216.1 | A | 25, -1.63 | 75, -4.10 |
| 217.5 | A | 43, -2.45* | 56, -3.02 |
| 217.7 | A | 40, -3.37* | 60, -3.56 |
| 218.2 | A | 48, -2.28* | 51, -2.44 |
| 230.5 | A | 72, -5.24 | 25, -1.73* |
| 232.4 | A | 53, -3.98 | 47, -3.16* |
| 233.3 | A | 51, -3.87 | 49, -2.72* |
| 234.0 | A | 38, -3.17 | 61, -3.96* |
| 236.5 | A | 39, -2.58 | 60, -3.51 |
| 237.4 | A | 25, -1.54 | 74, -4.79 |
| 239.4 | A | 56, -5.28* | 42, -2.82 |
| 239.8 | A | 25, -1.86 | 74, -4.69 |
| 246.4 | A | 53, -4.11* | 45, -2.76 |
| 248.5 | A | 77, -6.19* | 19, -1.50 |
| 250.8 | A | 65, -5.45 | 33, -2.35 |
| 251.7 | A | 67, -5.46 | 28, -2.19 |
| 254.0 | A | 76, -6.10 | 20, -1.35 |
| 254.5 | A | 66, -5.16 | 27, -1.73* |
| 255.0 | A | 61, -4.95 | 33, -1.94* |
| 258.5 | A | 58, -4.95* | 41, -2.86 |
| 259.9 | A | 79, -6.62* | 18, -1.23 |
| 263.8 | A | 75, -6.27 | 24, -1.61 |
| 265.7 | A | 67, -5.72 | 29, -2.01 |
| 266.7 | A | 66, -5.79 | 30, -2.16 |
| 267.3 | A | 72, -6.12 | 28, -1.93 |
| 268.3 | A | 72, -6.16 | 28, -1.93 |
| 269.3 | A | 71, -6.06 | 29, -2.02 |
| 270.1 | A | 71, -6.11 | 29, -2.00 |
| 273.5 | A | 73, -6.37 | 27, -1.91 |
| 277.5 | A | 73, -6.44 | 27, -1.96 |
| 277.6 | A | 73, -6.46 | 27, -1.95 |
| 284.7 | A | 85, -7.71 | 15, -1.14 |
| 286.4 | A | 65, -6.00* | 35, -2.58 |
| 287.0 | A | 71, -6.69* | 27, -2.19 |
| 287.4 | A | 58, -5.35 | 40, -2.93 |
| 287.9 | A | 65, -6.15* | 34, -2.35 |
| 291.7 | A | 93, -8.44 | 6, -0.44 |
| 292.0 | A | 93, -8.21 | 7, -0.45 |
| 292.9 | A | 93, -8.47 | 7, -0.47 |
| 302.6 | A | 80, -7.57 | 20, -1.55 |
| 308.3 | A | 82, -8.07 | 17, -1.39 |
| 316.4 | A | 86, -8.69 | 14, -1.20 |
| 324.3 | A | 79, -8.23 | 21, -1.83 |
| 326.7 | A | 79, -8.41 | 21, -1.86 |
| 327.3 | A | 78, -8.32 | 22, -1.98 |
| 335.8 | A | 85, -8.55* | 15, -1.20 |
| 335.9 | A | 85, -8.76 | 15, -1.19 |
| 336.4 | A | 89, -9.80* | 11, -0.93 |
| 336.5 | A | 84, -8.74 | 15, -1.25 |
| 345.7 | A | 79, -8.65 | 21, -1.87 |
| 348.3 | A | 78, -8.66 | 21, -1.94 |
| 348.4 | A | 82, -9.08 | 18, -1.66 |
| 348.9 | A | 79, -8.81 | 20, -1.84 |
| 351.6 | A | 83, -9.27 | 17, -1.52 |
| 351.6 | A | 81, -9.10 | 18, -1.69 |
| 354.4 | A | 83, -9.37 | 17, -1.52 |
| 359.2 | A | 74, -8.53 | 25, -2.40 |
| 363.1 | A | 74, -8.63 | 25, -2.43 |
| 365.6 | A | 75, -8.73 | 25, -2.43 |
| 367.6 | A | 81, -9.51 | 19, -1.66 |
| 368.3 | A | 79, -9.30 | 21, -1.99 |
| 369.9 | A | 78, -9.47 | 22, -1.79 |
| 370.2 | A | 63, -8.52 | 37, -5.51* |
| 370.6 | A | 81, -9.54 | 19, -1.86 |
| 375.1 | A | 81, -9.72 | 19, -2.10 |
| 376.1 | A | 78, -9.60 | 21, -2.49 |
| 376.2 | A | 78, -9.63 | 22, -2.58 |
| 377.3 | A | 73, -9.45* | 26, -4.89* |
| 377.4 | A | 76, -9.94* | 24, -1.85* |
| 378.7 | A | 55, -6.10* | 45, -2.38* |
| 380.8 | A | 75, -9.35 | 24, -2.90 |
| 383.1 | A | 71, -7.44* | 28, -3.18 |
| 384.8 | A | 95, -11.68 | 5, -0.47 |
| 384.9 | A | 95, -11.69 | 5, -0.47 |
| 384.9 | A | 95, -11.67 | 5, -0.46 |
| 390.0 | A | 29, -3.27 | 71, -6.56 |
| 392.6 | A | 75, -9.42 | 25, -2.52 |
| 392.8 | A | 75, -9.43 | 25, -2.51 |
| 392.9 | A | 51, -9.41* | 49, -2.43* |
| 393.1 | A | 36, -1.16* | 64, -8.78* |
| 393.5 | A | 15, -1.38 | 85, -7.82 |
| 393.6 | A | 16, -1.38 | 84, -7.80 |
| 405.7 | A | 70, -8.49 | 30, -2.91 |
| 415.1 | A | 72, -9.23 | 28, -2.88 |

For a small change of mass, or a mode that the element dominates, and unless the mode mixes with a near one of its own symmetry, a shift is close to ω[√(1 − s(1 − m/m′)) − 1], where m and m′ are the two masses and s is the element's share of the kinetic energy. That is exact for a diatomic molecule, and for any mode to first order in the change of mass. For the mode at 385 cm⁻¹ (A) with ³⁰Si that is 384.9 × [√(1 − 0.951 × 0.0630) − 1] = -11.72 cm⁻¹, against -11.69 from the whole matrix. The shifts are harmonic, and leave out the change of volume and the disorder of a mixture of isotopes.

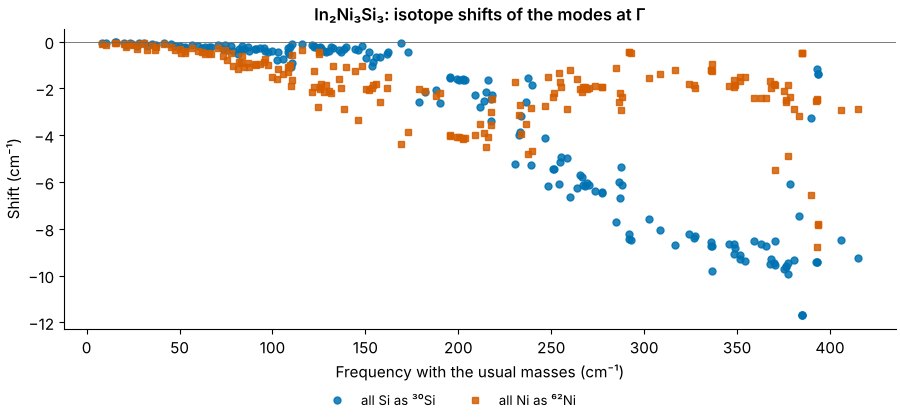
How far each real mode at Γ of polymorph S26 of In2Ni3Si3 moves when all atoms of one element are given another isotope's mass.
